# Simulated properties of Sc2SnI8, polymorph F1

The nominal charges in Sc2SnI8 are Sc +3, Sn +2 and I -1. A structure search gave the polymorphs and their orderings their names. “The learned potential” is the interatomic potential of that search. PET-MAD and PET-OMat are open learned potentials, and are named wherever they're used. Our DFT code, like VASP, is a plane-wave DFT code. These logs supplement a report on the compound, whose other calculations supply the inputs that aren't derived here.

F1-1, one ordering of polymorph F1, as relaxed in r²SCAN+rVV10 with no U, in fractional coordinates:
P-1; a 7.393, b 8.035, c 16.878, α 78.2, β 77.5, γ 62.9
Sc 2i 0.250 0.559 0.441
Sc 2i 0.245 0.800 0.199
Sn 2i 0.744 0.930 0.075
I 2i 0.264 0.146 0.114
I 2i 0.807 0.768 0.475
I 2i 0.219 0.691 0.049
I 2i 0.278 0.894 0.349
I 2i 0.685 0.591 0.164
I 2i 0.804 0.014 0.229
I 2i 0.692 0.342 0.414
I 2i 0.781 0.536 0.710
Sc has 6 I at 2.88–2.91 Å; Sn has 6 I at 2.99–3.41 Å.
By those neighbours, the Sc polyhedra share edges with one another and form chains; the Sn polyhedra share edges with one another and form chains. All the bonds between cations and anions together form sheets.

A calculation below may use another cell or other axes, or relax the structure again.

## Elastic constants of Sc2SnI8, polymorph F1

The elastic tensor says how hard the crystal is to deform in each way, and so whether it is mechanically stable, how stiff a polycrystal or a film of it would be, and how fast sound travels in it. It is found here by straining the cell a little, relaxing the atoms and reading the stress.

The values are for this polymorph's structure F1-1.

### The set-up

The calculations are in VASP, with the projector augmented-wave method, plane waves up to 600 eV and r²SCAN+rVV10. The cell has 22 atoms, and its k-mesh is 3×3×2, centred on Γ. There is no spin polarisation or spin–orbit coupling. Every distorted cell keeps that mesh and the same Fourier grids, of which the finer is 108×120×250, so that the errors of the grids cancel between cells. VASP calculates one fixed geometry at a time, which is called a point, and a quasi-Newton optimiser outside it moves the atoms between points, with a first guess at the curvatures that it corrects as it goes. The first point of a run starts from rough orbitals in PBE.

These settings move the minimum a little, so the cell was relaxed again, from where an earlier relaxation had ended, and then the atoms alone. The points' volumes were 864.81, 847.62, 863.75, 863.75, 863.75, 863.75, 863.75, 863.75, 863.75, 863.75, 863.75, 863.75, 863.75, 863.75, 863.75, 863.75, 863.75, 863.75, 863.75, 863.75, 863.75 and 863.75 Å³. The second is a deliberate change, which tests the stress against the energy. A soft crystal's stress depends strongly on where its atoms sit, so the limit on forces is 3 meV/Å, or 6 after eight points. VASP's input for the last of these points was:

```
ENCUT = 600
PREC = Normal
LASPH = True
GGA_COMPAT = False
LMAXMIX = 6
LREAL = False
ISIF = 2
ALGO = Normal
EDIFF = 1.1e-06
NELM = 100
NELMIN = 14
NBANDS = 112
ISMEAR = 0
SIGMA = 0.03
NGXF = 108
NGYF = 120
NGZF = 250
NGX = 48
NGY = 50
NGZ = 108
AMIX = 0.4
AMIX_MAG = 0.6
BMIX_MAG = 0.3
AMIN = 0.1
METAGGA = R2SCAN
LUSE_VDW = True
IVDW_NL = 2
BPARAM = 11.95
CPARAM = 0.0093
```

At the first point the electrons settled in these cycles, whose columns are the step, the energy in eV, its change, the change of the band energy, the number of evaluations, and the residuals of the orbitals and of the density:

```
DAV:   1    -0.518354902892E+03   -0.51835E+03   -0.58532E+00  3984   0.127E+01    0.467E+00
DAV:   2    -0.518397082140E+03   -0.42179E-01   -0.51725E-01  4352   0.501E+00    0.323E+00
DAV:   3    -0.518402786652E+03   -0.57045E-02   -0.81835E-02  4320   0.197E+00    0.793E-01
DAV:   4    -0.518405290373E+03   -0.25037E-02   -0.25036E-02  4248   0.820E-01    0.419E-01
DAV:   5    -0.518405416655E+03   -0.12628E-03   -0.29555E-03  4360   0.348E-01    0.362E-01
DAV:   6    -0.518405342677E+03    0.73977E-04   -0.70284E-04  4136   0.150E-01    0.209E-01
DAV:   7    -0.518405104284E+03    0.23839E-03   -0.56642E-04  4072   0.109E-01    0.717E-02
DAV:   8    -0.518405067059E+03    0.37225E-04   -0.12977E-04  3840   0.748E-02    0.617E-02
DAV:   9    -0.518405064993E+03    0.20664E-05   -0.24516E-05  3736   0.276E-02    0.401E-02
DAV:  10    -0.518405049185E+03    0.15808E-04   -0.26507E-06  1944   0.146E-02    0.363E-02
DAV:  11    -0.518404991738E+03    0.57447E-04   -0.10505E-05  2664   0.189E-02    0.114E-02
DAV:  12    -0.518404988015E+03    0.37230E-05   -0.53022E-06  2440   0.154E-02    0.747E-03
DAV:  13    -0.518404987760E+03    0.25493E-06   -0.89011E-07  1760   0.161E-02
```

For each point the next listing has VASP's last cycle, its energy in eV and its stress, and then the largest force. The stress is in kbar, in the order xx, yy, zz, xy, yz, zx, and is positive in compression. Below, stresses are multiplied by −0.1, to be in GPa and positive in tension, and are put in the order xx, yy, zz, yz, xz, xy.

```
point 1
DAV:  13    -0.518404987760E+03    0.25493E-06   -0.89011E-07  1760   0.161E-02
   1 F= -.51840499E+03 E0= -.51840499E+03  d E =-.166179E-17
  in kB      -1.33072    -1.31411    -1.50645    -0.03669     0.13327     0.00279
  largest force 24.8 meV/Å
point 2
DAV:  11    -0.518391560749E+03   -0.82725E-06   -0.57308E-07  1752   0.166E-02
   1 F= -.51839156E+03 E0= -.51839156E+03  d E =-.672756E-48
  in kB       1.35223     1.51822     1.19964    -0.04724     0.20113    -0.01888
  largest force 22.0 meV/Å
point 3
DAV:  11    -0.518405544528E+03    0.47989E-06   -0.54543E-07  1712   0.151E-02
   1 F= -.51840554E+03 E0= -.51840554E+03  d E =-.106387E-43
  in kB      -1.27999    -1.31376    -1.29828    -0.01099    -0.00743     0.01096
  largest force 2.9 meV/Å
point 4
DAV:   5    -0.518405544222E+03    0.48878E-07   -0.17888E-07  1552   0.845E-03
   1 F= -.51840554E+03 E0= -.51840554E+03  d E =-.195853E-40
  in kB      -1.27083    -1.30688    -1.28976    -0.01078    -0.00828     0.01114
  largest force 3.3 meV/Å
point 5
DAV:   8    -0.518405551612E+03    0.22571E-06   -0.50063E-07  1416   0.994E-03
   1 F= -.51840555E+03 E0= -.51840555E+03  d E =-.103366E-36
  in kB      -1.26812    -1.27628    -1.28862    -0.02627    -0.00370    -0.00232
  largest force 2.7 meV/Å
point 6
DAV:  12    -0.518405081100E+03   -0.41310E-06   -0.44117E-06  2152   0.167E-02
   1 F= -.51840508E+03 E0= -.51840508E+03  d E =-.716480E-40
  in kB      -1.28931    -1.18917    -1.29064    -0.05914     0.00285    -0.06048
  largest force 20.9 meV/Å
point 7
DAV:  13    -0.518405540119E+03   -0.59945E-07   -0.17106E-06  1528   0.176E-02
   1 F= -.51840554E+03 E0= -.51840554E+03  d E =-.195457E-38
  in kB      -1.28932    -1.28795    -1.30405    -0.02766    -0.00554    -0.00805
  largest force 3.3 meV/Å
point 8
DAV:  14    -0.518405430365E+03   -0.51004E-07   -0.43158E-07  1304   0.143E-02
   1 F= -.51840543E+03 E0= -.51840543E+03  d E =-.306926E-37
  in kB      -1.28747    -1.27634    -1.29635    -0.02873    -0.00913    -0.02905
  largest force 10.3 meV/Å
point 9
DAV:  14    -0.518405527417E+03   -0.83764E-08   -0.50951E-07  1296   0.133E-02
   1 F= -.51840553E+03 E0= -.51840553E+03  d E =-.842309E-37
  in kB      -1.28337    -1.28461    -1.29671    -0.02429    -0.00701    -0.01090
  largest force 3.2 meV/Å
point 10
DAV:  14    -0.518405441786E+03   -0.86149E-07   -0.58093E-07  1304   0.118E-02
   1 F= -.51840544E+03 E0= -.51840544E+03  d E =-.301867E-36
  in kB      -1.31354    -1.31303    -1.29645    -0.00289    -0.01142    -0.03450
  largest force 10.6 meV/Å
point 11
DAV:  14    -0.518405519309E+03   -0.48398E-07   -0.35573E-07  1312   0.112E-02
   1 F= -.51840552E+03 E0= -.51840552E+03  d E =-.374704E-36
  in kB      -1.29483    -1.29650    -1.30118    -0.01701    -0.00719    -0.01585
  largest force 4.8 meV/Å
point 12
DAV:  14    -0.518405458530E+03   -0.47829E-07   -0.38022E-07  1312   0.111E-02
   1 F= -.51840546E+03 E0= -.51840546E+03  d E =-.691712E-36
  in kB      -1.32339    -1.32958    -1.31437     0.00411    -0.00870    -0.02866
  largest force 16.1 meV/Å
point 13
DAV:  14    -0.518405516560E+03   -0.35139E-07   -0.37520E-07  1312   0.120E-02
   1 F= -.51840552E+03 E0= -.51840552E+03  d E =-.725337E-36
  in kB      -1.30266    -1.30536    -1.30723    -0.01121    -0.00689    -0.01914
  largest force 2.5 meV/Å
point 14
DAV:  14    -0.518405428176E+03    0.44112E-07   -0.52573E-07  1368   0.134E-02
   1 F= -.51840543E+03 E0= -.51840543E+03  d E =-.860460E-36
  in kB      -1.31772    -1.31157    -1.31809     0.01901    -0.00635    -0.04342
  largest force 12.2 meV/Å
point 15
DAV:  14    -0.518405512101E+03   -0.38828E-07   -0.37514E-07  1352   0.123E-02
   1 F= -.51840551E+03 E0= -.51840551E+03  d E =-.105554E-35
  in kB      -1.30073    -1.29996    -1.30519    -0.00437    -0.00546    -0.02674
  largest force 3.8 meV/Å
point 16
DAV:  14    -0.518405427874E+03   -0.10759E-07   -0.35635E-07  1352   0.114E-02
   1 F= -.51840543E+03 E0= -.51840543E+03  d E =-.105046E-35
  in kB      -1.30895    -1.29202    -1.30951     0.01723     0.00059    -0.04889
  largest force 9.1 meV/Å
point 17
DAV:  14    -0.518405500337E+03   -0.12366E-06   -0.33250E-07  1320   0.131E-02
   1 F= -.51840550E+03 E0= -.51840550E+03  d E =-.138182E-35
  in kB      -1.30085    -1.29677    -1.31165     0.00236    -0.00301    -0.03384
  largest force 3.8 meV/Å
point 18
DAV:  14    -0.518405409568E+03   -0.35769E-07   -0.39172E-07  1320   0.119E-02
   1 F= -.51840541E+03 E0= -.51840541E+03  d E =-.139444E-35
  in kB      -1.29115    -1.27796    -1.30249     0.01563     0.00352    -0.04528
  largest force 10.5 meV/Å
point 19
DAV:  14    -0.518405488398E+03   -0.53718E-07   -0.45603E-07  1344   0.115E-02
   1 F= -.51840549E+03 E0= -.51840549E+03  d E =-.178438E-35
  in kB      -1.29480    -1.28794    -1.30698     0.00554    -0.00096    -0.03733
  largest force 4.2 meV/Å
point 20
DAV:  14    -0.518405405125E+03   -0.39634E-07   -0.68970E-07  1328   0.154E-02
   1 F= -.51840541E+03 E0= -.51840541E+03  d E =-.163167E-35
  in kB      -1.29235    -1.28016    -1.30654     0.01609     0.00154    -0.04649
  largest force 8.4 meV/Å
point 21
DAV:  14    -0.518405477308E+03   -0.56334E-08   -0.20058E-07  1328   0.978E-03
   1 F= -.51840548E+03 E0= -.51840548E+03  d E =-.180415E-35
  in kB      -1.29113    -1.28530    -1.30755     0.00649    -0.00189    -0.03599
  largest force 3.3 meV/Å
point 22
DAV:  14    -0.518405477466E+03   -0.14461E-08   -0.38124E-08  1264   0.392E-03
   1 F= -.51840548E+03 E0= -.51840548E+03  d E =-.189548E-35
  in kB      -1.29067    -1.28495    -1.30679     0.00632    -0.00146    -0.03597
  largest force 3.2 meV/Å
```

The last point's cell, and its atoms' positions in Å and forces in eV/Å, follow. The atoms are in the order 4 Sc, 2 Sn and 16 I.

```
  volume of cell :      863.75
      direct lattice vectors                 reciprocal lattice vectors
     7.394865207  0.006624970  0.005017653     0.135305871 -0.069336148 -0.021788223
     3.665714927  7.151602734  0.005882144    -0.000113572  0.139901269 -0.017336722
     3.671177498  2.028295534 16.343584433    -0.000041499 -0.000029064  0.061199017

 POSITION                                       TOTAL-FORCE (eV/Angst)
 -----------------------------------------------------------------------------------
      5.51493      4.90054      7.21033         0.000019     -0.002442     -0.002028
      5.47056      6.13467      3.24795        -0.000525     -0.001434     -0.000026
      9.21683      4.28598      9.14415        -0.000019      0.002442      0.002028
      9.26120      3.05186     13.10654         0.000525      0.001434      0.000026
      9.18209      6.80645      1.23015        -0.000434      0.000502      0.000589
      5.54967      2.38007     15.12433         0.000434     -0.000502     -0.000589
      2.90288      1.28805      1.86800        -0.000079     -0.000688     -0.000720
     10.51945      6.46186      7.77207         0.000516     -0.000229     -0.000265
      4.33288      5.03992      0.80620         0.000149     -0.001248     -0.000605
      6.61247      7.11250      5.71062         0.000058     -0.001406     -0.000373
      7.83284      4.55756      2.67756         0.000316     -0.001172     -0.000712
      6.83658      0.57592      3.75244         0.000519     -0.000810      0.000224
     10.39888      4.14661     15.54828        -0.000149      0.001248      0.000605
      7.89916      3.29874      6.77514         0.000395     -0.000024      0.000105
      6.83260      5.88778      9.57934        -0.000395      0.000024     -0.000105
      6.89892      4.62896     13.67693        -0.000316      0.001172      0.000712
      4.21231      2.72467      8.58242        -0.000516      0.000229      0.000265
      7.89518      8.61060     12.60204        -0.000519      0.000810     -0.000224
      8.11929      2.07402     10.64387        -0.000058      0.001406      0.000373
     10.34111      5.27441     11.61804         0.000066      0.000945      0.000528
      4.39065      3.91211      4.73644        -0.000066     -0.000945     -0.000528
     11.82887      7.89848     14.48649         0.000079      0.000688      0.000720
 -----------------------------------------------------------------------------------
    total drift:                               -0.000000     -0.000000     -0.000000
```

This is the unstrained structure of polymorph F1. Reduced by its symmetry, with the conventional cell in Å and degrees and one atom of each site, it is:

```
P-1; a 7.395, b 8.036, c 16.873, α 78.1, β 77.4, γ 62.8
Sc 2i 0.249 0.560 0.441
Sc 2i 0.244 0.801 0.198
Sn 2i 0.744 0.930 0.075
I 2i 0.263 0.147 0.114
I 2i 0.806 0.768 0.475
I 2i 0.219 0.691 0.049
I 2i 0.277 0.895 0.349
I 2i 0.685 0.590 0.163
I 2i 0.803 0.015 0.229
I 2i 0.692 0.343 0.414
I 2i 0.780 0.535 0.710
Sc has 6 I at 2.88–2.91 Å; Sn has 6 I at 3.00–3.41 Å.
```

Tensors and directions refer to the frame that has x along a and y in the plane of a and b. In it the conventional cell's vectors, in Å, are:

```
a = 7.3949 0.0066 0.0050
b = 3.6657 7.1516 0.0059
c = 3.6712 2.0283 16.3436
```

### The strained cells

Hooke's law in Voigt's notation is σ = C ε, where the indices 1 to 6 stand for xx, yy, zz, yz, xz and xy, and a shear is the engineering strain, twice the tensor's entry. The symmetry of this cell leaves 21 independent constants. Each strain gives six stresses, and 6 strains fix them all. Each is taken with both signs, and half the difference of the two stresses is used, which cancels the stress at rest and the term of second order. In each run the first point has the atoms carried along by the strain, and the later ones relax them at a fixed cell. The last geometry is calculated again, from its own orbitals, since the stress settles later than the energy. The forces' change between such repeats is their noise, and can take them a little over the limit.

Strain 1 is ε₁ = 1%.

```
point 1
DAV:  12    -0.518390191932E+03    0.28515E-06   -0.65385E-06  2760   0.142E-02
   1 F= -.51839019E+03 E0= -.51839019E+03  d E =-.479242E-28
  in kB      -6.90893    -3.57086    -3.18564     0.96507    -0.15166     0.28328
  largest force 78.9 meV/Å
point 2
DAV:  10    -0.518397434579E+03    0.44929E-06   -0.26808E-06  2016   0.121E-02
   1 F= -.51839743E+03 E0= -.51839743E+03  d E =-.255316E-17
  in kB      -4.03325    -1.78364    -2.14820     0.03540     0.11273     0.06642
  largest force 9.0 meV/Å
point 3
DAV:   8    -0.518397463159E+03    0.18441E-06   -0.23625E-06  1952   0.113E-02
   1 F= -.51839746E+03 E0= -.51839746E+03  d E =-.469527E-11
  in kB      -4.29182    -1.83443    -2.13897     0.15783     0.09610     0.08223
  largest force 2.4 meV/Å
point 4
DAV:   6    -0.518397464158E+03   -0.55714E-06   -0.23396E-06  1808   0.108E-02
   1 F= -.51839746E+03 E0= -.51839746E+03  d E =-.458850E-39
  in kB      -4.28712    -1.86081    -2.16465     0.15549     0.08914     0.08651
  largest force 8.0 meV/Å
point 5
DAV:  14    -0.518397233760E+03    0.10169E-06   -0.55401E-07  1464   0.134E-02
   1 F= -.51839723E+03 E0= -.51839723E+03  d E =-.133455E-40
  in kB      -4.30503    -2.03451    -2.30188     0.14565     0.06283     0.12123
  largest force 18.1 meV/Å
point 6
DAV:  14    -0.518397481505E+03   -0.42093E-07   -0.48611E-07  1360   0.127E-02
   1 F= -.51839748E+03 E0= -.51839748E+03  d E =-.704611E-39
  in kB      -4.26861    -1.87127    -2.17608     0.14434     0.08774     0.09055
  largest force 10.9 meV/Å
point 7
DAV:  14    -0.518397458669E+03   -0.56762E-07   -0.54589E-07  1288   0.137E-02
   1 F= -.51839746E+03 E0= -.51839746E+03  d E =-.573854E-38
  in kB      -4.23455    -1.89815    -2.21710     0.11860     0.08908     0.09975
  largest force 15.5 meV/Å
point 8
DAV:  14    -0.518397496700E+03   -0.41984E-07   -0.30253E-07  1312   0.111E-02
   1 F= -.51839750E+03 E0= -.51839750E+03  d E =-.207018E-37
  in kB      -4.26152    -1.85677    -2.16916     0.14129     0.08953     0.09393
  largest force 5.2 meV/Å
point 9
DAV:  14    -0.518397323168E+03   -0.21661E-07   -0.15372E-07  1376   0.768E-03
   1 F= -.51839732E+03 E0= -.51839732E+03  d E =-.778277E-37
  in kB      -4.25726    -1.85876    -2.13335     0.11739     0.07763     0.12312
  largest force 22.7 meV/Å
point 10
DAV:  14    -0.518397501780E+03   -0.66415E-07   -0.66566E-07  1360   0.113E-02
   1 F= -.51839750E+03 E0= -.51839750E+03  d E =-.161252E-36
  in kB      -4.22946    -1.82797    -2.14043     0.13361     0.09373     0.09962
  largest force 8.6 meV/Å
point 11
DAV:  14    -0.518397487508E+03   -0.22685E-07   -0.59003E-07  1336   0.145E-02
   1 F= -.51839749E+03 E0= -.51839749E+03  d E =-.337933E-36
  in kB      -4.25679    -1.84722    -2.15522     0.12530     0.08840     0.11179
  largest force 5.0 meV/Å
point 12
DAV:  14    -0.518397504316E+03   -0.28613E-07   -0.22960E-07  1328   0.895E-03
   1 F= -.51839750E+03 E0= -.51839750E+03  d E =-.619736E-36
  in kB      -4.25739    -1.85042    -2.15695     0.12839     0.09078     0.10410
  largest force 4.0 meV/Å
point 13
DAV:  14    -0.518397504265E+03    0.79544E-08   -0.32847E-08  1304   0.351E-03
   1 F= -.51839750E+03 E0= -.51839750E+03  d E =-.106307E-35
  in kB      -4.25990    -1.85225    -2.15935     0.12859     0.09049     0.10370
  largest force 2.1 meV/Å
```

The last point's cell, positions and forces are:

```
  volume of cell :      872.39
      direct lattice vectors                 reciprocal lattice vectors
     7.468813900  0.006625000  0.005017700     0.133966208 -0.069336147 -0.021788224
     3.702372000  7.151602700  0.005882100    -0.000112448  0.139901270 -0.017336721
     3.707889300  2.028295500 16.343584400    -0.000041089 -0.000029064  0.061199017

 POSITION                                       TOTAL-FORCE (eV/Angst)
 -----------------------------------------------------------------------------------
      5.57105      4.89397      7.21465         0.000234     -0.001361     -0.000759
      5.52920      6.12664      3.24032         0.001974     -0.000418     -0.000384
      9.30803      4.29255      9.13984        -0.000234      0.001361      0.000759
      9.34987      3.05988     13.11416        -0.001974      0.000418      0.000384
      9.27690      6.79979      1.23564        -0.001210     -0.000204      0.000017
      5.60218      2.38673     15.11884         0.001210      0.000204     -0.000017
      2.94241      1.27478      1.86381         0.000758      0.000105     -0.000116
     10.63701      6.45423      7.76879        -0.000188     -0.000039      0.000289
      4.37030      5.04385      0.80373         0.000852      0.000148      0.000262
      6.66220      7.10722      5.70838         0.000553      0.000395      0.000148
      7.90060      4.55591      2.66851         0.000814      0.000116      0.000303
      6.92402      0.56075      3.74764         0.000516      0.000255     -0.000526
     10.50878      4.14268     15.55075        -0.000852     -0.000148     -0.000262
      7.96973      3.30176      6.78162        -0.000154     -0.000006      0.000070
      6.90935      5.88476      9.57287         0.000154      0.000006     -0.000070
      6.97847      4.63062     13.68597        -0.000814     -0.000116     -0.000303
      4.24206      2.73229      8.58569         0.000188      0.000039     -0.000289
      7.95506      8.62577     12.60685        -0.000516     -0.000255      0.000526
      8.21687      2.07930     10.64611        -0.000553     -0.000395     -0.000148
     10.41890      5.28690     11.61991        -0.000014     -0.000708     -0.000009
      4.46018      3.89962      4.73457         0.000014      0.000708      0.000009
     11.93666      7.91175     14.49068        -0.000758     -0.000105      0.000116
 -----------------------------------------------------------------------------------
    total drift:                               -0.000000     -0.000000     -0.000000
```

Strain 1 reversed is ε₁ = −1%.

```
point 1
DAV:  13    -0.518389396723E+03    0.30329E-06   -0.84713E-07  1680   0.172E-02
   1 F= -.51838940E+03 E0= -.51838940E+03  d E =-.116951E-13
  in kB       4.66303     1.10287     0.62351    -1.12199     0.16837    -0.41232
  largest force 83.4 meV/Å
point 2
DAV:  10    -0.518396633461E+03   -0.34029E-06   -0.62011E-06  2368   0.200E-02
   1 F= -.51839663E+03 E0= -.51839663E+03  d E =-.144341E-38
  in kB       1.81984    -0.70242    -0.40953    -0.17117    -0.10925    -0.11619
  largest force 6.6 meV/Å
point 3
DAV:  10    -0.518396666174E+03   -0.57480E-09   -0.20566E-06  1768   0.240E-02
   1 F= -.51839667E+03 E0= -.51839667E+03  d E =-.692239E-11
  in kB       1.99732    -0.67106    -0.39729    -0.20114    -0.09951    -0.13876
  largest force 13.2 meV/Å
point 4
DAV:  10    -0.518396669540E+03    0.47964E-06   -0.12189E-06  1576   0.179E-02
   1 F= -.51839667E+03 E0= -.51839667E+03  d E =-.234133E-39
  in kB       2.07207    -0.63578    -0.35897    -0.24235    -0.09756    -0.12018
  largest force 6.2 meV/Å
point 5
DAV:  14    -0.518396680371E+03   -0.35574E-07   -0.36207E-07  1352   0.114E-02
   1 F= -.51839668E+03 E0= -.51839668E+03  d E =-.470509E-38
  in kB       1.90231    -0.69180    -0.39845    -0.19499    -0.10743    -0.13086
  largest force 4.8 meV/Å
point 6
DAV:  14    -0.518396691572E+03   -0.42102E-07   -0.24920E-07  1328   0.988E-03
   1 F= -.51839669E+03 E0= -.51839669E+03  d E =-.134687E-37
  in kB       1.93946    -0.68683    -0.39817    -0.20108    -0.10401    -0.12588
  largest force 6.4 meV/Å
point 7
DAV:  14    -0.518396688902E+03    0.20082E-08   -0.25545E-07  1328   0.111E-02
   1 F= -.51839669E+03 E0= -.51839669E+03  d E =-.177865E-37
  in kB       1.97879    -0.68153    -0.38558    -0.20899    -0.10352    -0.11955
  largest force 7.5 meV/Å
point 8
DAV:  14    -0.518396694148E+03    0.18799E-07   -0.21163E-07  1312   0.990E-03
   1 F= -.51839669E+03 E0= -.51839669E+03  d E =-.266196E-37
  in kB       1.93414    -0.68194    -0.38976    -0.20277    -0.10421    -0.12697
  largest force 4.7 meV/Å
point 9
DAV:  14    -0.518396692546E+03    0.75728E-06   -0.94673E-07  1480   0.117E-02
   1 F= -.51839669E+03 E0= -.51839669E+03  d E =-.383665E-37
  in kB       1.97338    -0.65654    -0.36132    -0.20239    -0.10527    -0.12236
  largest force 6.1 meV/Å
point 10
DAV:  14    -0.518396578853E+03   -0.12556E-06   -0.33274E-07  1336   0.101E-02
   1 F= -.51839658E+03 E0= -.51839658E+03  d E =-.603156E-37
  in kB       1.95882    -0.70925    -0.39415    -0.20358    -0.11604    -0.10594
  largest force 7.9 meV/Å
point 11
DAV:  14    -0.518396684576E+03   -0.10683E-07   -0.23891E-07  1304   0.872E-03
   1 F= -.51839668E+03 E0= -.51839668E+03  d E =-.535368E-37
  in kB       1.95764    -0.68897    -0.38645    -0.20396    -0.10793    -0.11809
  largest force 5.5 meV/Å
point 12
DAV:  14    -0.518396684327E+03   -0.21646E-08   -0.43575E-08  1328   0.400E-03
   1 F= -.51839668E+03 E0= -.51839668E+03  d E =-.717217E-37
  in kB       1.96152    -0.68548    -0.38346    -0.20450    -0.10764    -0.11788
  largest force 4.1 meV/Å
```

The last point's cell, positions and forces are:

```
  volume of cell :      855.12
      direct lattice vectors                 reciprocal lattice vectors
     7.320916500  0.006625000  0.005017700     0.136672598 -0.069336150 -0.021788223
     3.629057800  7.151602700  0.005882100    -0.000114720  0.139901270 -0.017336721
     3.634465700  2.028295500 16.343584400    -0.000041919 -0.000029064  0.061199017

 POSITION                                       TOTAL-FORCE (eV/Angst)
 -----------------------------------------------------------------------------------
      5.46008      4.89868      7.20485         0.000203     -0.001706      0.000379
      5.41591      6.12862      3.25276        -0.000135     -0.002957      0.001360
      9.12436      4.28785      9.14964        -0.000203      0.001706     -0.000379
      9.16853      3.05791     13.10173         0.000135      0.002957     -0.001360
      9.09065      6.80965      1.22725        -0.000380     -0.000903     -0.003994
      5.49379      2.37688     15.12724         0.000380      0.000903      0.003994
      2.86378      1.29121      1.87158        -0.000004      0.000304     -0.000564
     10.40518      6.46881      7.77033        -0.000156     -0.000019      0.000126
      4.29720      5.02983      0.80460         0.000234      0.000254     -0.000119
      6.56489      7.10708      5.70928         0.000618      0.000395     -0.000052
      7.76954      4.54902      2.68116        -0.000042      0.000336     -0.000849
      6.75406      0.57773      3.76139         0.000089      0.000668     -0.000990
     10.28724      4.15669     15.54989        -0.000234     -0.000254      0.000119
      7.83151      3.29144      6.77207         0.000019     -0.000149     -0.000073
      6.75293      5.89509      9.58241        -0.000019      0.000149      0.000073
      6.81490      4.63750     13.67332         0.000042     -0.000336      0.000849
      4.17926      2.71771      8.58415         0.000156      0.000019     -0.000126
      7.83038      8.60879     12.59310        -0.000089     -0.000668      0.000990
      8.01955      2.07945     10.64520        -0.000618     -0.000395      0.000052
     10.25704      5.27611     11.61733         0.000232     -0.000217      0.000517
      4.32740      3.91041      4.73716        -0.000232      0.000217     -0.000517
     11.72066      7.89532     14.48290         0.000004     -0.000304      0.000564
 -----------------------------------------------------------------------------------
    total drift:                                0.000000     -0.000000     -0.000000
```

Strain 2 is ε₂ = 1%.

```
point 1
DAV:  13    -0.518391550862E+03    0.43011E-06   -0.96125E-07  1752   0.175E-02
   1 F= -.51839155E+03 E0= -.51839155E+03  d E =-.117657E-11
  in kB      -3.55938    -6.39075    -3.28743    -0.19944     0.55451     0.46336
  largest force 104.0 meV/Å
point 2
DAV:  10    -0.518400504941E+03    0.96301E-06   -0.11660E-06  1776   0.133E-02
   1 F= -.51840050E+03 E0= -.51840050E+03  d E =-.899099E-12
  in kB      -1.69730    -2.84815    -1.95428    -0.03573    -0.12479     0.02268
  largest force 9.5 meV/Å
point 3
DAV:   9    -0.518400480340E+03   -0.75738E-06   -0.16837E-06  1776   0.128E-02
   1 F= -.51840048E+03 E0= -.51840048E+03  d E =-.428063E-47
  in kB      -1.82494    -3.11584    -1.99595    -0.00819    -0.03674     0.04913
  largest force 2.3 meV/Å
point 4
DAV:   5    -0.518400476365E+03   -0.49735E-07   -0.68493E-07  1528   0.151E-02
   1 F= -.51840048E+03 E0= -.51840048E+03  d E =-.338670E-43
  in kB      -1.81337    -3.10509    -1.98919    -0.00930    -0.04323     0.04517
  largest force 10.5 meV/Å
```

The last point's cell, positions and forces are:

```
  volume of cell :      872.39
      direct lattice vectors                 reciprocal lattice vectors
     7.394865200  0.006691300  0.005017700     0.135305872 -0.068649653 -0.021788223
     3.665714900  7.223118700  0.005882100    -0.000113574  0.138516110 -0.017336722
     3.671177500  2.048578500 16.343584400    -0.000041500 -0.000028776  0.061199017

 POSITION                                       TOTAL-FORCE (eV/Angst)
 -----------------------------------------------------------------------------------
      5.51529      4.94933      7.20989         0.002851     -0.007446     -0.001775
      5.47125      6.19776      3.24709         0.009197     -0.005013     -0.001187
      9.21647      4.32906      9.14460        -0.002851      0.007446      0.001775
      9.26051      3.08062     13.10739        -0.009197      0.005013      0.001187
      9.18320      6.87257      1.22985         0.002332      0.002310      0.003973
      5.54855      2.40581     15.12464        -0.002332     -0.002310     -0.003973
      2.90689      1.28715      1.87431         0.000808     -0.001790      0.000179
     10.52134      6.51076      7.77891         0.000098      0.000571      0.000438
      4.33453      5.10203      0.80457         0.000072     -0.000882     -0.000547
      6.61036      7.16843      5.71504         0.000864     -0.001188     -0.000096
      7.83483      4.61921      2.67241         0.001785     -0.000674      0.000434
      6.83955      0.57418      3.75100         0.001338     -0.001212     -0.000413
     10.39722      4.17636     15.54992        -0.000072      0.000882      0.000547
      7.89644      3.34020      6.77589         0.000236      0.000233      0.000092
      6.83531      5.93819      9.57860        -0.000236     -0.000233     -0.000092
      6.89693      4.65918     13.68208        -0.001785      0.000674     -0.000434
      4.21042      2.76763      8.57558        -0.000098     -0.000571     -0.000438
      7.89221      8.70421     12.60348        -0.001338      0.001212      0.000413
      8.12140      2.10996     10.63944        -0.000864      0.001188      0.000096
     10.33749      5.31052     11.62400         0.000159      0.000850      0.001369
      4.39426      3.96787      4.73048        -0.000159     -0.000850     -0.001369
     11.82487      7.99124     14.48017        -0.000808      0.001790     -0.000179
 -----------------------------------------------------------------------------------
    total drift:                                0.000000      0.000000     -0.000000
```

Strain 2 reversed is ε₂ = −1%.

```
point 1
DAV:  13    -0.518390973455E+03    0.36938E-06   -0.87823E-07  1744   0.182E-02
   1 F= -.51839097E+03 E0= -.51839097E+03  d E =-.188950E-25
  in kB       1.11043     4.09321     0.76245     0.26790    -0.67793    -0.60916
  largest force 106.4 meV/Å
point 2
DAV:   9    -0.518399772444E+03    0.22517E-07   -0.93945E-06  2944   0.170E-02
   1 F= -.51839977E+03 E0= -.51839977E+03  d E =-.600123E-16
  in kB      -0.66794     0.74813    -0.54660     0.01925     0.02611    -0.07707
  largest force 6.9 meV/Å
point 3
DAV:   9    -0.518399757889E+03    0.67030E-06   -0.14459E-06  1720   0.215E-02
   1 F= -.51839976E+03 E0= -.51839976E+03  d E =-.350765E-13
  in kB      -0.70322     0.81857    -0.58163     0.01367     0.01472    -0.10411
  largest force 10.7 meV/Å
point 4
DAV:   8    -0.518399810945E+03    0.66160E-06   -0.16643E-06  1736   0.168E-02
   1 F= -.51839981E+03 E0= -.51839981E+03  d E =-.524384E-11
  in kB      -0.66131     0.84305    -0.55211     0.00367     0.00589    -0.09484
  largest force 2.9 meV/Å
point 5
DAV:  14    -0.518399803320E+03   -0.29842E-07   -0.22511E-07  1344   0.872E-03
   1 F= -.51839980E+03 E0= -.51839980E+03  d E =-.122312E-42
  in kB      -0.63982     0.83853    -0.53463     0.00212     0.01838    -0.09330
  largest force 4.7 meV/Å
point 6
DAV:  14    -0.518399809868E+03   -0.50570E-07   -0.49302E-07  1336   0.124E-02
   1 F= -.51839981E+03 E0= -.51839981E+03  d E =-.192855E-38
  in kB      -0.64648     0.83258    -0.53693     0.01037     0.02315    -0.09898
  largest force 4.7 meV/Å
point 7
DAV:  14    -0.518399812131E+03   -0.10823E-07   -0.21448E-07  1344   0.997E-03
   1 F= -.51839981E+03 E0= -.51839981E+03  d E =-.388618E-35
  in kB      -0.64270     0.85133    -0.53353     0.00096     0.01245    -0.08935
  largest force 3.8 meV/Å
point 8
DAV:  14    -0.518399812560E+03   -0.28667E-07   -0.19208E-07  1352   0.773E-03
   1 F= -.51839981E+03 E0= -.51839981E+03  d E =-.782133E-40
  in kB      -0.64848     0.83425    -0.53974     0.00603     0.02062    -0.09756
  largest force 3.9 meV/Å
point 9
DAV:  14    -0.518399807878E+03    0.29035E-07   -0.18799E-07  1344   0.796E-03
   1 F= -.51839981E+03 E0= -.51839981E+03  d E =-.233015E-38
  in kB      -0.65087     0.83388    -0.53642     0.01247     0.02376    -0.10770
  largest force 5.5 meV/Å
point 10
DAV:  14    -0.518399808101E+03   -0.10004E-08   -0.37659E-08  1320   0.393E-03
   1 F= -.51839981E+03 E0= -.51839981E+03  d E =-.166820E-37
  in kB      -0.64964     0.83567    -0.53486     0.01250     0.02360    -0.10763
  largest force 3.9 meV/Å
```

The last point's cell, positions and forces are:

```
  volume of cell :      855.12
      direct lattice vectors                 reciprocal lattice vectors
     7.394865200  0.006558700  0.005017700     0.135305871 -0.070036513 -0.021788224
     3.665714900  7.080086700  0.005882100    -0.000113572  0.141314413 -0.017336721
     3.671177500  2.008012500 16.343584400    -0.000041500 -0.000029357  0.061199017

 POSITION                                       TOTAL-FORCE (eV/Angst)
 -----------------------------------------------------------------------------------
      5.51511      4.84670      7.21009        -0.001315      0.003372      0.001460
      5.46888      6.06465      3.24814        -0.002818      0.000265     -0.000367
      9.21665      4.24795      9.14439         0.001315     -0.003372     -0.001460
      9.26288      3.03001     13.10635         0.002818     -0.000265      0.000367
      9.17994      6.73806      1.23211         0.000938      0.000376      0.000078
      5.55182      2.35660     15.12238        -0.000938     -0.000376     -0.000078
      2.89698      1.28375      1.86242         0.000051     -0.000286     -0.000275
     10.51929      6.41235      7.76271         0.000103     -0.000235     -0.000092
      4.33063      4.97658      0.80543        -0.000254     -0.000474      0.000039
      6.61495      7.05024      5.70430         0.000708     -0.000679     -0.000220
      7.83030      4.49092      2.68030         0.000325      0.000279     -0.001117
      6.83303      0.57007      3.75672         0.000232     -0.000670      0.000212
     10.40113      4.11808     15.54906         0.000254      0.000474     -0.000039
      7.90377      3.25618      6.77570         0.000080      0.000014      0.000016
      6.82798      5.83847      9.57878        -0.000080     -0.000014     -0.000016
      6.90145      4.60374     13.67419        -0.000325     -0.000279      0.001117
      4.21247      2.68231      8.59177        -0.000103      0.000235      0.000092
      7.89873      8.52459     12.59776        -0.000232      0.000670     -0.000212
      8.11681      2.04442     10.65019        -0.000708      0.000679      0.000220
     10.34464      5.24468     11.61206        -0.000513      0.000303      0.000051
      4.38711      3.84998      4.74242         0.000513     -0.000303     -0.000051
     11.83478      7.81091     14.49206        -0.000051      0.000286      0.000275
 -----------------------------------------------------------------------------------
    total drift:                               -0.000000      0.000000     -0.000000
```

Strain 3 is ε₃ = 1%.

```
point 1
DAV:  15    -0.518389476501E+03    0.37482E-06   -0.27284E-07  1704   0.111E-02
   1 F= -.51838948E+03 E0= -.51838948E+03  d E =-.287320E-11
  in kB      -3.14638    -3.25488    -7.09135    -0.66995    -0.31997    -0.79618
  largest force 86.3 meV/Å
point 2
DAV:   9    -0.518397022389E+03    0.41017E-06   -0.64872E-06  2568   0.171E-02
   1 F= -.51839702E+03 E0= -.51839702E+03  d E =-.101266E-47
  in kB      -2.06695    -1.90949    -4.14523    -0.10302     0.52673    -0.08297
  largest force 8.9 meV/Å
point 3
DAV:  10    -0.518397053494E+03    0.88950E-06   -0.37747E-06  1896   0.206E-02
   1 F= -.51839705E+03 E0= -.51839705E+03  d E =-.229291E-45
  in kB      -2.09535    -1.94767    -4.38836    -0.14233     0.42426    -0.18291
  largest force 6.4 meV/Å
point 4
DAV:  10    -0.518397059954E+03   -0.12691E-06   -0.20366E-06  1728   0.144E-02
   1 F= -.51839706E+03 E0= -.51839706E+03  d E =-.725505E-45
  in kB      -2.13070    -1.99047    -4.47487    -0.17651     0.39116    -0.17958
  largest force 6.3 meV/Å
point 5
DAV:  14    -0.518397076092E+03   -0.86147E-07   -0.37997E-07  1352   0.131E-02
   1 F= -.51839708E+03 E0= -.51839708E+03  d E =-.206861E-44
  in kB      -2.12661    -1.97041    -4.34429    -0.14151     0.44417    -0.13548
  largest force 7.2 meV/Å
point 6
DAV:  14    -0.518397077368E+03   -0.65593E-08   -0.24060E-07  1344   0.863E-03
   1 F= -.51839708E+03 E0= -.51839708E+03  d E =-.664914E-44
  in kB      -2.11776    -1.97170    -4.38260    -0.15326     0.42933    -0.14634
  largest force 3.7 meV/Å
point 7
DAV:  14    -0.518397080617E+03   -0.17728E-07   -0.18283E-07  1336   0.666E-03
   1 F= -.51839708E+03 E0= -.51839708E+03  d E =-.455365E-43
  in kB      -2.12337    -1.97309    -4.37898    -0.15207     0.42599    -0.15471
  largest force 2.9 meV/Å
point 8
DAV:  14    -0.518397080673E+03   -0.71013E-08   -0.33599E-08  1320   0.305E-03
   1 F= -.51839708E+03 E0= -.51839708E+03  d E =-.430326E-42
  in kB      -2.12598    -1.97510    -4.38226    -0.15197     0.42562    -0.15485
  largest force 2.0 meV/Å
```

The last point's cell, positions and forces are:

```
  volume of cell :      872.39
      direct lattice vectors                 reciprocal lattice vectors
     7.394865200  0.006625000  0.005067900     0.135305871 -0.069336149 -0.021572499
     3.665714900  7.151602700  0.005940900    -0.000113573  0.139901270 -0.017165071
     3.671177500  2.028295500 16.507020200    -0.000041500 -0.000029063  0.060593087

 POSITION                                       TOTAL-FORCE (eV/Angst)
 -----------------------------------------------------------------------------------
      5.51536      4.89783      7.27696         0.001076     -0.000779     -0.000590
      5.47272      6.12583      3.28282         0.001361      0.000528     -0.001301
      9.21640      4.28869      9.24107        -0.001076      0.000779      0.000590
      9.25903      3.06070     13.23521        -0.001361     -0.000528      0.001301
      9.18402      6.80245      1.24831        -0.000450     -0.000224      0.000062
      5.54774      2.38407     15.26972         0.000450      0.000224     -0.000062
      2.90032      1.27462      1.89001        -0.000047     -0.000093     -0.000354
     10.52222      6.45824      7.85382        -0.000030     -0.000050      0.000085
      4.33814      5.03566      0.83578         0.000188      0.000005      0.000418
      6.60721      7.10256      5.75604         0.000204     -0.000178     -0.000692
      7.83995      4.55633      2.70480         0.000008     -0.000086     -0.000492
      6.83305      0.56587      3.77651         0.000123      0.000014     -0.000534
     10.39362      4.15087     15.68225        -0.000188     -0.000005     -0.000418
      7.90048      3.29297      6.86691         0.000176      0.000030      0.000243
      6.83128      5.89355      9.65112        -0.000176     -0.000030     -0.000243
      6.89181      4.63019     13.81323        -0.000008      0.000086      0.000492
      4.20954      2.72829      8.66421         0.000030      0.000050     -0.000085
      7.89871      8.62065     12.74152        -0.000123     -0.000014      0.000534
      8.12455      2.08396     10.76199        -0.000204      0.000178      0.000692
     10.33186      5.27775     11.72392        -0.000372     -0.000149      0.000008
      4.39990      3.90878      4.79411         0.000372      0.000149     -0.000008
     11.83143      7.91190     14.62802         0.000047      0.000093      0.000354
 -----------------------------------------------------------------------------------
    total drift:                                0.000000     -0.000000     -0.000000
```

Strain 3 reversed is ε₃ = −1%.

```
point 1
DAV:  14    -0.518388808786E+03    0.96891E-06   -0.26739E-07  1784   0.868E-03
   1 F= -.51838881E+03 E0= -.51838881E+03  d E =-.825199E-18
  in kB       0.65079     0.79176     4.93109     0.77112     0.38452     0.86794
  largest force 93.4 meV/Å
point 2
DAV:  10    -0.518396433824E+03   -0.26102E-08   -0.75167E-06  2568   0.225E-02
   1 F= -.51839643E+03 E0= -.51839643E+03  d E =-.357357E-35
  in kB      -0.38845    -0.54311     1.94435     0.12401    -0.51256     0.15891
  largest force 7.1 meV/Å
point 3
DAV:  10    -0.518396439728E+03   -0.36341E-06   -0.15731E-06  1696   0.147E-02
   1 F= -.51839644E+03 E0= -.51839644E+03  d E =-.149571E-37
  in kB      -0.40303    -0.53714     2.05409     0.15458    -0.46856     0.14440
  largest force 7.7 meV/Å
point 4
DAV:   9    -0.518396474542E+03    0.89397E-06   -0.31118E-06  1880   0.238E-02
   1 F= -.51839647E+03 E0= -.51839647E+03  d E =-.321708E-36
  in kB      -0.40846    -0.55426     2.04195     0.14174    -0.46402     0.16024
  largest force 4.9 meV/Å
point 5
DAV:  14    -0.518396454563E+03   -0.53646E-07   -0.31740E-07  1336   0.110E-02
   1 F= -.51839645E+03 E0= -.51839645E+03  d E =-.129789E-34
  in kB      -0.36012    -0.51711     2.03851     0.14682    -0.47403     0.14559
  largest force 5.3 meV/Å
point 6
DAV:  14    -0.518396468751E+03   -0.35461E-07   -0.25058E-07  1312   0.105E-02
   1 F= -.51839647E+03 E0= -.51839647E+03  d E =-.108453E-33
  in kB      -0.38280    -0.52724     2.02906     0.14272    -0.47539     0.14253
  largest force 6.5 meV/Å
point 7
DAV:  14    -0.518396468973E+03   -0.11415E-06   -0.30393E-07  1304   0.129E-02
   1 F= -.51839647E+03 E0= -.51839647E+03  d E =-.247182E-33
  in kB      -0.37777    -0.53291     2.05048     0.13371    -0.47535     0.16500
  largest force 6.4 meV/Å
point 8
DAV:  14    -0.518396472321E+03    0.25941E-07   -0.16422E-07  1304   0.886E-03
   1 F= -.51839647E+03 E0= -.51839647E+03  d E =-.588033E-33
  in kB      -0.36241    -0.51539     2.03806     0.14028    -0.47531     0.15313
  largest force 3.7 meV/Å
point 9
DAV:  14    -0.518396474058E+03   -0.80454E-08   -0.19062E-07  1328   0.657E-03
   1 F= -.51839647E+03 E0= -.51839647E+03  d E =-.967209E-33
  in kB      -0.38001    -0.53387     2.03019     0.13530    -0.47635     0.15786
  largest force 4.5 meV/Å
point 10
DAV:  14    -0.518396473909E+03   -0.20464E-08   -0.30486E-08  1304   0.308E-03
   1 F= -.51839647E+03 E0= -.51839647E+03  d E =-.163273E-32
  in kB      -0.36574    -0.51974     2.04356     0.13526    -0.47654     0.15758
  largest force 3.3 meV/Å
```

The last point's cell, positions and forces are:

```
  volume of cell :      855.12
      direct lattice vectors                 reciprocal lattice vectors
     7.394865200  0.006625000  0.004967500     0.135305871 -0.069336149 -0.022008307
     3.665714900  7.151602700  0.005823300    -0.000113573  0.139901270 -0.017511840
     3.671177500  2.028295500 16.180148600    -0.000041500 -0.000029064  0.061817189

 POSITION                                       TOTAL-FORCE (eV/Angst)
 -----------------------------------------------------------------------------------
      5.51556      4.89644      7.14202         0.000387     -0.002666      0.001944
      5.47235      6.13227      3.21070         0.001788      0.001034      0.000689
      9.21620      4.29008      9.04892        -0.000387      0.002666     -0.001944
      9.25941      3.05425     12.98024        -0.001788     -0.001034     -0.000689
      9.18302      6.80660      1.21502         0.000063     -0.000621     -0.000948
      5.54874      2.37992     14.97592        -0.000063      0.000621      0.000948
      2.90826      1.29364      1.84725         0.000195     -0.000085     -0.000451
     10.51980      6.46507      7.68760         0.000096      0.000121     -0.000132
      4.32958      5.03891      0.77364         0.000394     -0.000093      0.000240
      6.62141      7.11344      5.66209         0.000243     -0.000304      0.000360
      7.82956      4.54966      2.64581         0.000427      0.000042     -0.000035
      6.84525      0.57677      3.73013         0.000537      0.000141     -0.000049
     10.40218      4.14761     15.41730        -0.000394      0.000093     -0.000240
      7.89987      3.30086      6.68670        -0.000018     -0.000065      0.000086
      6.83188      5.88566      9.50424         0.000018      0.000065     -0.000086
      6.90219      4.63687     13.54513        -0.000427     -0.000042      0.000035
      4.21195      2.72145      8.50334        -0.000096     -0.000121      0.000132
      7.88651      8.60975     12.46081        -0.000537     -0.000141      0.000049
      8.11035      2.07309     10.52884        -0.000243      0.000304     -0.000360
     10.34743      5.28114     11.51363        -0.000340      0.000030      0.000022
      4.38433      3.90538      4.67731         0.000340     -0.000030     -0.000022
     11.82350      7.89288     14.34369        -0.000195      0.000085      0.000451
 -----------------------------------------------------------------------------------
    total drift:                               -0.000000     -0.000000     -0.000000
```

Strain 4 is ε₄ = 1.5%.

```
point 1
DAV:  13    -0.518392392853E+03    0.10521E-05   -0.88531E-07  1784   0.170E-02
   1 F= -.51839239E+03 E0= -.51839239E+03  d E =-.320296E-20
  in kB      -1.51125    -0.29749    -1.75294     0.86571    -3.21966    -1.07091
  largest force 67.6 meV/Å
point 2
DAV:  10    -0.518400740834E+03    0.63066E-06   -0.11492E-06  1784   0.161E-02
   1 F= -.51840074E+03 E0= -.51840074E+03  d E =-.121332E-44
  in kB      -1.06648    -1.29605    -0.41994     0.15241    -0.96849    -0.13439
  largest force 8.2 meV/Å
point 3
DAV:  11    -0.518400743316E+03    0.10825E-05   -0.63490E-06  2272   0.228E-02
   1 F= -.51840074E+03 E0= -.51840074E+03  d E =-.125992E-10
  in kB      -1.10877    -1.27701    -0.55227     0.19029    -1.14811    -0.22607
  largest force 9.8 meV/Å
point 4
DAV:  11    -0.518400805792E+03   -0.44928E-06   -0.42618E-06  2200   0.165E-02
   1 F= -.51840081E+03 E0= -.51840081E+03  d E =-.457444E-39
  in kB      -1.15261    -1.29401    -0.63001     0.17221    -1.20655    -0.21267
  largest force 8.9 meV/Å
point 5
DAV:  14    -0.518400819133E+03   -0.51559E-07   -0.30790E-07  1344   0.115E-02
   1 F= -.51840082E+03 E0= -.51840082E+03  d E =-.454429E-37
  in kB      -1.11542    -1.30133    -0.55201     0.17393    -1.10772    -0.19669
  largest force 6.8 meV/Å
point 6
DAV:  14    -0.518400818988E+03   -0.35650E-07   -0.31765E-07  1352   0.117E-02
   1 F= -.51840082E+03 E0= -.51840082E+03  d E =-.105936E-35
  in kB      -1.11656    -1.29180    -0.55715     0.17233    -1.12433    -0.20260
  largest force 6.2 meV/Å
point 7
DAV:  14    -0.518400826920E+03   -0.47748E-07   -0.22299E-07  1320   0.102E-02
   1 F= -.51840083E+03 E0= -.51840083E+03  d E =-.614807E-35
  in kB      -1.12542    -1.30404    -0.57956     0.16580    -1.14957    -0.19745
  largest force 5.9 meV/Å
point 8
DAV:  14    -0.518400821853E+03    0.18038E-06   -0.24359E-07  1312   0.726E-03
   1 F= -.51840082E+03 E0= -.51840082E+03  d E =-.225284E-34
  in kB      -1.11332    -1.29186    -0.55886     0.17249    -1.12025    -0.20062
  largest force 5.5 meV/Å
point 9
DAV:  14    -0.518400823322E+03   -0.19330E-07   -0.14086E-07  1304   0.753E-03
   1 F= -.51840082E+03 E0= -.51840082E+03  d E =-.582365E-34
  in kB      -1.11588    -1.29717    -0.56079     0.16819    -1.12643    -0.19639
  largest force 4.3 meV/Å
point 10
DAV:  14    -0.518400823467E+03   -0.65302E-08   -0.31601E-08  1320   0.339E-03
   1 F= -.51840082E+03 E0= -.51840082E+03  d E =-.124390E-33
  in kB      -1.12226    -1.30377    -0.56723     0.16815    -1.12626    -0.19619
  largest force 2.6 meV/Å
```

The last point's cell, positions and forces are:

```
  volume of cell :      863.70
      direct lattice vectors                 reciprocal lattice vectors
     7.394865200  0.006662600  0.005067400     0.135305871 -0.069176628 -0.021269399
     3.665714900  7.151646800  0.059519100    -0.000113572  0.140039173 -0.018387016
     3.671177500  2.150872400 16.358796600    -0.000041500 -0.000488084  0.061202678

 POSITION                                       TOTAL-FORCE (eV/Angst)
 -----------------------------------------------------------------------------------
      5.51517      4.95026      7.24846        -0.000726     -0.000280     -0.001214
      5.47406      6.15458      3.29148        -0.000525      0.002546     -0.000127
      9.21659      4.35892      9.17492         0.000726      0.000280      0.001214
      9.25770      3.15461     13.13190         0.000525     -0.002546      0.000127
      9.18293      6.81484      1.27983         0.000112     -0.001409      0.000053
      5.54883      2.49434     15.14355        -0.000112      0.001409     -0.000053
      2.90767      1.30487      1.85613        -0.000066      0.000206     -0.000393
     10.52414      6.52553      7.79958        -0.000012     -0.000027      0.000185
      4.33483      5.04605      0.85510         0.000040      0.000050      0.000186
      6.61526      7.15556      5.74483        -0.000017      0.000227      0.000407
      7.83138      4.56873      2.72908        -0.000231      0.000170     -0.000025
      6.84022      0.59844      3.74103        -0.000060      0.000407     -0.000137
     10.39693      4.26313     15.56828        -0.000040     -0.000050     -0.000186
      7.90191      3.35382      6.81250        -0.000124     -0.000216      0.000036
      6.82985      5.95536      9.61088         0.000124      0.000216     -0.000036
      6.90038      4.74046     13.69430         0.000231     -0.000170      0.000025
      4.20762      2.78365      8.62380         0.000012      0.000027     -0.000185
      7.89154      8.71075     12.68235         0.000060     -0.000407      0.000137
      8.11650      2.15363     10.67856         0.000017     -0.000227     -0.000407
     10.34143      5.36951     11.64074         0.000034     -0.000229      0.000084
      4.39032      3.93967      4.78264        -0.000034      0.000229     -0.000084
     11.82409      8.00431     14.56725         0.000066     -0.000206      0.000393
 -----------------------------------------------------------------------------------
    total drift:                               -0.000000     -0.000000     -0.000000
```

Strain 4 reversed is ε₄ = −1.5%.

```
point 1
DAV:  15    -0.518392466593E+03   -0.15734E-08   -0.47777E-07  1792   0.129E-02
   1 F= -.51839247E+03 E0= -.51839247E+03  d E =-.562230E-11
  in kB      -1.02206    -2.12930    -0.68476    -0.76280     3.19875     0.99406
  largest force 68.4 meV/Å
point 2
DAV:  10    -0.518400685970E+03   -0.78464E-07   -0.10932E-06  1800   0.139E-02
   1 F= -.51840069E+03 E0= -.51840069E+03  d E =-.346354E-43
  in kB      -1.41433    -1.07037    -1.97723    -0.11509     1.04205     0.18523
  largest force 7.1 meV/Å
point 3
DAV:  11    -0.518400692222E+03    0.66377E-06   -0.22184E-06  1768   0.160E-02
   1 F= -.51840069E+03 E0= -.51840069E+03  d E =-.614117E-37
  in kB      -1.40301    -1.19598    -1.93216    -0.15228     1.19773     0.20013
  largest force 8.0 meV/Å
point 4
DAV:  10    -0.518400747138E+03    0.75848E-07   -0.16427E-06  1496   0.234E-02
   1 F= -.51840075E+03 E0= -.51840075E+03  d E =-.257412E-35
  in kB      -1.38602    -1.21601    -1.89476    -0.18564     1.23515     0.22924
  largest force 7.6 meV/Å
point 5
DAV:  14    -0.518400738958E+03   -0.72796E-08   -0.55587E-07  1352   0.143E-02
   1 F= -.51840074E+03 E0= -.51840074E+03  d E =-.970385E-11
  in kB      -1.40188    -1.17228    -1.91246    -0.15013     1.18330     0.20454
  largest force 5.9 meV/Å
point 6
DAV:  14    -0.518400737610E+03   -0.19802E-07   -0.26067E-07  1304   0.104E-02
   1 F= -.51840074E+03 E0= -.51840074E+03  d E =-.158323E-40
  in kB      -1.40126    -1.17103    -1.92665    -0.15176     1.17986     0.19598
  largest force 4.6 meV/Å
point 7
DAV:  14    -0.518400748067E+03   -0.54395E-07   -0.25168E-07  1312   0.111E-02
   1 F= -.51840075E+03 E0= -.51840075E+03  d E =-.293732E-40
  in kB      -1.40490    -1.19838    -1.92219    -0.16283     1.19399     0.21093
  largest force 3.3 meV/Å
point 8
DAV:  14    -0.518400744993E+03   -0.80763E-07   -0.14401E-07  1336   0.871E-03
   1 F= -.51840074E+03 E0= -.51840074E+03  d E =-.712469E-40
  in kB      -1.41810    -1.19115    -1.93018    -0.15514     1.18738     0.20206
  largest force 3.9 meV/Å
point 9
DAV:  14    -0.518400746775E+03   -0.81813E-07   -0.16702E-07  1352   0.709E-03
   1 F= -.51840075E+03 E0= -.51840075E+03  d E =-.112680E-39
  in kB      -1.40484    -1.18124    -1.92533    -0.15758     1.18210     0.20505
  largest force 5.1 meV/Å
point 10
DAV:  14    -0.518400746848E+03   -0.76161E-08   -0.37463E-08  1344   0.369E-03
   1 F= -.51840075E+03 E0= -.51840075E+03  d E =-.172784E-39
  in kB      -1.40537    -1.18130    -1.92522    -0.15741     1.18215     0.20543
  largest force 3.7 meV/Å
```

The last point's cell, positions and forces are:

```
  volume of cell :      863.70
      direct lattice vectors                 reciprocal lattice vectors
     7.394865200  0.006587400  0.004968000     0.135305872 -0.069503470 -0.022309500
     3.665714900  7.151558600 -0.047754900    -0.000113573  0.139779107 -0.016288378
     3.671177500  1.905718600 16.328372200    -0.000041500  0.000429953  0.061202242

 POSITION                                       TOTAL-FORCE (eV/Angst)
 -----------------------------------------------------------------------------------
      5.51586      4.84415      7.17123         0.001356     -0.001723     -0.002982
      5.47165      6.10291      3.20222         0.001469      0.001752     -0.000259
      9.21590      4.21972      9.11435        -0.001356      0.001723      0.002982
      9.26011      2.96096     13.08336        -0.001469     -0.001752      0.000259
      9.18505      6.79596      1.18158        -0.000462     -0.000843     -0.000405
      5.54671      2.26791     15.10400         0.000462      0.000843      0.000405
      2.89994      1.26252      1.87867        -0.000122      0.000080     -0.000212
     10.51696      6.39716      7.73965         0.000241      0.000030     -0.000214
      4.33320      5.02811      0.75493        -0.000141     -0.000156      0.000104
      6.61387      7.05995      5.67296        -0.000085     -0.000186     -0.000197
      7.83997      4.53876      2.62196        -0.000281     -0.000342     -0.000113
      6.83866      0.54354      3.76545        -0.000167     -0.000306     -0.000116
     10.39856      4.03575     15.53065         0.000141      0.000156     -0.000104
      7.89879      3.23979      6.74109         0.000183     -0.000093      0.000124
      6.83296      5.82407      9.54450        -0.000183      0.000093     -0.000124
      6.89178      4.52510     13.66363         0.000281      0.000342      0.000113
      4.21480      2.66670      8.54593        -0.000241     -0.000030      0.000214
      7.89310      8.52032     12.52014         0.000167      0.000306      0.000116
      8.11789      2.00392     10.61263         0.000085      0.000186      0.000197
     10.33639      5.18990     11.59613         0.000122      0.000387      0.000098
      4.39537      3.87396      4.68945        -0.000122     -0.000387     -0.000098
     11.83182      7.80135     14.40692         0.000122     -0.000080      0.000212
 -----------------------------------------------------------------------------------
    total drift:                               -0.000000      0.000000      0.000000
```

Strain 5 is ε₅ = 1.5%.

```
point 1
DAV:  12    -0.518393437978E+03   -0.26982E-06   -0.73335E-06  2912   0.150E-02
   1 F= -.51839344E+03 E0= -.51839344E+03  d E =-.175634E-25
  in kB      -0.70810    -0.45974    -2.49332    -0.23990    -1.01682    -2.93198
  largest force 58.2 meV/Å
point 2
DAV:  14    -0.518399763366E+03   -0.14016E-06   -0.80986E-06  2832   0.162E-02
   1 F= -.51839976E+03 E0= -.51839976E+03  d E =-.134254E-41
  in kB      -1.09461    -1.19855    -1.44071     0.10685    -0.17156    -1.28655
  largest force 7.3 meV/Å
point 3
DAV:   7    -0.518399827934E+03    0.46706E-06   -0.76956E-06  3072   0.175E-02
   1 F= -.51839983E+03 E0= -.51839983E+03  d E =-.162924E-39
  in kB      -1.07468    -1.14736    -1.50052     0.06563    -0.20204    -1.40627
  largest force 6.2 meV/Å
point 4
DAV:   8    -0.518399787451E+03    0.22349E-06   -0.10983E-06  1696   0.101E-02
   1 F= -.51839979E+03 E0= -.51839979E+03  d E =-.336918E-38
  in kB      -1.07029    -1.12999    -1.52965     0.04250    -0.22096    -1.42845
  largest force 4.1 meV/Å
point 5
DAV:  14    -0.518399820378E+03   -0.26151E-06   -0.28174E-07  1344   0.951E-03
   1 F= -.51839982E+03 E0= -.51839982E+03  d E =-.198995E-36
  in kB      -1.10168    -1.17299    -1.54269     0.05642    -0.21141    -1.40494
  largest force 2.3 meV/Å
point 6
DAV:  14    -0.518399838070E+03   -0.42286E-07   -0.36490E-07  1304   0.119E-02
   1 F= -.51839984E+03 E0= -.51839984E+03  d E =-.570937E-11
  in kB      -1.07631    -1.16067    -1.48181     0.07597    -0.19373    -1.36526
  largest force 3.6 meV/Å
point 7
DAV:  14    -0.518399827342E+03   -0.24178E-07   -0.27754E-07  1312   0.968E-03
   1 F= -.51839983E+03 E0= -.51839983E+03  d E =-.194546E-40
  in kB      -1.07286    -1.14349    -1.49511     0.06477    -0.20064    -1.39235
  largest force 5.6 meV/Å
point 8
DAV:  14    -0.518399843024E+03    0.23900E-07   -0.20772E-07  1336   0.928E-03
   1 F= -.51839984E+03 E0= -.51839984E+03  d E =-.140384E-39
  in kB      -1.07673    -1.15081    -1.50879     0.06774    -0.20633    -1.40647
  largest force 3.4 meV/Å
point 9
DAV:  14    -0.518399833989E+03   -0.30515E-07   -0.20592E-07  1320   0.782E-03
   1 F= -.51839983E+03 E0= -.51839983E+03  d E =-.471175E-39
  in kB      -1.07985    -1.16129    -1.51427     0.06667    -0.20572    -1.39993
  largest force 5.8 meV/Å
point 10
DAV:  14    -0.518399833856E+03   -0.10465E-07   -0.32477E-08  1328   0.331E-03
   1 F= -.51839983E+03 E0= -.51839983E+03  d E =-.155175E-38
  in kB      -1.06496    -1.14608    -1.49940     0.06679    -0.20582    -1.39988
  largest force 4.3 meV/Å
```

The last point's cell, positions and forces are:

```
  volume of cell :      863.70
      direct lattice vectors                 reciprocal lattice vectors
     7.394902800  0.006625000  0.060479200     0.135476904 -0.069336149 -0.022804301
     3.665759000  7.151602700  0.033375000     0.000016454  0.139901270 -0.017336845
     3.793754400  2.028295500 16.371118200    -0.000500521 -0.000029064  0.061202771

 POSITION                                       TOTAL-FORCE (eV/Angst)
 -----------------------------------------------------------------------------------
      5.57814      4.89318      7.24999        -0.001505      0.004050      0.000238
      5.49588      6.11781      3.28506        -0.002489      0.002599      0.000982
      9.27628      4.29334      9.21498         0.001505     -0.004050     -0.000238
      9.35853      3.06871     13.17991         0.002489     -0.002599     -0.000982
      9.20815      6.80021      1.30088         0.000867     -0.001101     -0.000822
      5.64627      2.38631     15.16409        -0.000867      0.001101      0.000822
      2.92198      1.27358      1.87336         0.000034      0.000193     -0.000064
     10.58560      6.46705      7.85411        -0.000459      0.000172      0.000332
      4.35732      5.02375      0.84601         0.000028      0.000252      0.000134
      6.65811      7.10287      5.74034        -0.000316      0.000838      0.000305
      7.85834      4.53829      2.71732        -0.000712      0.000607      0.000634
      6.85880      0.55257      3.81204        -0.000746      0.000667     -0.000184
     10.49710      4.16278     15.61896        -0.000028     -0.000252     -0.000134
      7.96939      3.30066      6.83613        -0.000437      0.000134      0.000046
      6.88502      5.88586      9.62885         0.000437     -0.000134     -0.000046
      6.99608      4.64823     13.74766         0.000712     -0.000607     -0.000634
      4.26881      2.71947      8.61087         0.000459     -0.000172     -0.000332
      7.99561      8.63395     12.65293         0.000746     -0.000667      0.000184
      8.19631      2.08366     10.72463         0.000316     -0.000838     -0.000305
     10.41434      5.29184     11.68373         0.000307     -0.000717     -0.000393
      4.44007      3.89468      4.78124        -0.000307      0.000717      0.000393
     11.93244      7.91294     14.59161        -0.000034     -0.000193      0.000064
 -----------------------------------------------------------------------------------
    total drift:                               -0.000000      0.000000      0.000000
```

Strain 5 reversed is ε₅ = −1.5%.

```
point 1
DAV:  16    -0.518393951296E+03   -0.91259E-08   -0.22566E-07  1816   0.826E-03
   1 F= -.51839395E+03 E0= -.51839395E+03  d E =-.487506E-12
  in kB      -1.74169    -2.05820     0.00349     0.27958     1.04841     2.90587
  largest force 60.6 meV/Å
point 2
DAV:  13    -0.518399983901E+03    0.91890E-06   -0.10931E-06  1664   0.192E-02
   1 F= -.51839998E+03 E0= -.51839998E+03  d E =-.180400E-40
  in kB      -1.35241    -1.33062    -1.07594    -0.14322     0.16221     1.25941
  largest force 6.0 meV/Å
point 3
DAV:   8    -0.518399862844E+03    0.19215E-06   -0.16374E-06  1752   0.119E-02
   1 F= -.51839986E+03 E0= -.51839986E+03  d E =-.542262E-37
  in kB      -1.39396    -1.33985    -1.11854    -0.14436     0.15192     1.19988
  largest force 8.2 meV/Å
point 4
DAV:   7    -0.518399998427E+03    0.17026E-06   -0.58339E-06  2600   0.181E-02
   1 F= -.51840000E+03 E0= -.51840000E+03  d E =-.104194E-10
  in kB      -1.38111    -1.34752    -1.07507    -0.14072     0.17147     1.28131
  largest force 5.3 meV/Å
point 5
DAV:  14    -0.518400021607E+03    0.17189E-08   -0.22940E-07  1336   0.112E-02
   1 F= -.51840002E+03 E0= -.51840002E+03  d E =-.576174E-39
  in kB      -1.40194    -1.37354    -1.06021    -0.12679     0.19297     1.33465
  largest force 5.9 meV/Å
point 6
DAV:  14    -0.518400032692E+03   -0.27951E-07   -0.24685E-07  1320   0.986E-03
   1 F= -.51840003E+03 E0= -.51840003E+03  d E =-.187621E-38
  in kB      -1.40283    -1.38096    -1.04091    -0.12832     0.20646     1.36534
  largest force 4.3 meV/Å
point 7
DAV:  14    -0.518400037098E+03    0.96934E-08   -0.19342E-07  1328   0.872E-03
   1 F= -.51840004E+03 E0= -.51840004E+03  d E =-.343471E-38
  in kB      -1.39461    -1.37887    -1.04391    -0.12578     0.19964     1.34236
  largest force 4.5 meV/Å
point 8
DAV:  14    -0.518400044748E+03   -0.23470E-07   -0.16711E-07  1336   0.784E-03
   1 F= -.51840004E+03 E0= -.51840004E+03  d E =-.773972E-38
  in kB      -1.39931    -1.38898    -1.04150    -0.12823     0.20191     1.37186
  largest force 4.4 meV/Å
point 9
DAV:  14    -0.518400043258E+03    0.30523E-08   -0.17913E-07  1296   0.843E-03
   1 F= -.51840004E+03 E0= -.51840004E+03  d E =-.114064E-37
  in kB      -1.40295    -1.38411    -1.03777    -0.12240     0.20576     1.37544
  largest force 5.7 meV/Å
point 10
DAV:  14    -0.518400043280E+03   -0.38217E-07   -0.37793E-08  1336   0.369E-03
   1 F= -.51840004E+03 E0= -.51840004E+03  d E =-.197637E-37
  in kB      -1.40835    -1.38983    -1.04308    -0.12281     0.20594     1.37540
  largest force 4.0 meV/Å
```

The last point's cell, positions and forces are:

```
  volume of cell :      863.70
      direct lattice vectors                 reciprocal lattice vectors
     7.394827600  0.006625000 -0.050443800     0.135150061 -0.069336149 -0.020774598
     3.665670800  7.151602700 -0.021610800    -0.000243612  0.139901270 -0.017338549
     3.548600600  2.028295500 16.316050600     0.000417516 -0.000029063  0.061202148

 POSITION                                       TOTAL-FORCE (eV/Angst)
 -----------------------------------------------------------------------------------
      5.45357      4.89963      7.16877        -0.000979     -0.001058      0.002627
      5.45228      6.13958      3.20789        -0.001918     -0.003444      0.000630
      9.15553      4.28689      9.07523         0.000979      0.001058     -0.002627
      9.15682      3.04695     13.03611         0.001918      0.003444     -0.000630
      9.16020      6.80914      1.16026        -0.000214      0.000446      0.000656
      5.44889      2.37738     15.08374         0.000214     -0.000446     -0.000656
      2.88824      1.29393      1.86286        -0.000309      0.000021      0.000082
     10.45667      6.45562      7.68525        -0.000203     -0.000079     -0.000205
      4.31220      5.05069      0.76357        -0.000287     -0.000175      0.000213
      6.57179      7.11199      5.67748         0.000113     -0.000478     -0.000075
      7.81432      4.56738      2.63262        -0.000138     -0.000129     -0.000291
      6.82183      0.58925      3.69288        -0.000150     -0.000530      0.000309
     10.29690      4.13584     15.48043         0.000287      0.000175     -0.000213
      7.83177      3.29242      6.71755        -0.000033     -0.000113      0.000192
      6.77732      5.89411      9.52645         0.000033      0.000113     -0.000192
      6.79478      4.61914     13.61138         0.000138      0.000129      0.000291
      4.15243      2.73091      8.55874         0.000203      0.000079      0.000205
      7.78727      8.59728     12.55111         0.000150      0.000530     -0.000309
      8.03731      2.07453     10.56652        -0.000113      0.000478      0.000075
     10.26248      5.26773     11.55442        -0.000074      0.000536     -0.000181
      4.34662      3.91879      4.68957         0.000074     -0.000536      0.000181
     11.72086      7.89260     14.38113         0.000309     -0.000021     -0.000082
 -----------------------------------------------------------------------------------
    total drift:                                0.000000      0.000000      0.000000
```

Strain 6 is ε₆ = 1.5%.

```
point 1
DAV:  12    -0.518390701929E+03    0.31221E-06   -0.18673E-06  1880   0.129E-02
   1 F= -.51839070E+03 E0= -.51839070E+03  d E =-.197139E-25
  in kB       0.37620    -1.53237    -2.36623    -3.69279     0.81271    -0.33364
  largest force 80.6 meV/Å
point 2
DAV:  10    -0.518401607511E+03    0.23021E-06   -0.16512E-06  1728   0.169E-02
   1 F= -.51840161E+03 E0= -.51840161E+03  d E =-.986295E-15
  in kB      -1.01828    -1.16714    -1.44461    -0.85122     0.15602     0.09083
  largest force 5.5 meV/Å
point 3
DAV:   7    -0.518401633999E+03    0.69391E-06   -0.18612E-06  1840   0.170E-02
   1 F= -.51840163E+03 E0= -.51840163E+03  d E =-.149582E-12
  in kB      -0.99943    -1.24420    -1.49612    -0.97799     0.18371     0.09377
  largest force 4.7 meV/Å
point 4
DAV:   7    -0.518401623317E+03   -0.40387E-07   -0.13528E-06  1672   0.118E-02
   1 F= -.51840162E+03 E0= -.51840162E+03  d E =-.797275E-11
  in kB      -1.00946    -1.27298    -1.52252    -0.98954     0.19096     0.07250
  largest force 3.6 meV/Å
point 5
DAV:  14    -0.518401548351E+03   -0.46477E-07   -0.31702E-07  1376   0.869E-03
   1 F= -.51840155E+03 E0= -.51840155E+03  d E =-.103464E-42
  in kB      -0.99315    -1.27472    -1.52823    -0.99153     0.19353     0.03652
  largest force 9.3 meV/Å
point 6
DAV:  14    -0.518401637119E+03   -0.12800E-07   -0.39224E-07  1328   0.127E-02
   1 F= -.51840164E+03 E0= -.51840164E+03  d E =-.982815E-40
  in kB      -0.99216    -1.24177    -1.50011    -0.96625     0.18218     0.06226
  largest force 5.9 meV/Å
point 7
DAV:  14    -0.518401568520E+03   -0.72720E-07   -0.23987E-07  1320   0.104E-02
   1 F= -.51840157E+03 E0= -.51840157E+03  d E =-.285331E-38
  in kB      -0.98688    -1.19859    -1.47210    -0.90319     0.16460     0.04571
  largest force 12.8 meV/Å
point 8
DAV:  14    -0.518401636244E+03    0.70144E-07   -0.38712E-07  1312   0.143E-02
   1 F= -.51840164E+03 E0= -.51840164E+03  d E =-.166129E-37
  in kB      -0.99340    -1.23307    -1.48973    -0.94998     0.17533     0.06442
  largest force 4.9 meV/Å
point 9
DAV:  14    -0.518401606079E+03    0.48221E-08   -0.20870E-07  1296   0.986E-03
   1 F= -.51840161E+03 E0= -.51840161E+03  d E =-.586193E-37
  in kB      -1.00208    -1.22085    -1.48828    -0.93068     0.17179     0.07246
  largest force 9.0 meV/Å
point 10
DAV:  14    -0.518401637089E+03    0.25515E-07   -0.22489E-07  1304   0.103E-02
   1 F= -.51840164E+03 E0= -.51840164E+03  d E =-.955176E-37
  in kB      -1.00259    -1.24323    -1.50271    -0.95720     0.17967     0.07683
  largest force 4.5 meV/Å
point 11
DAV:  14    -0.518401637030E+03   -0.74979E-08   -0.34848E-08  1288   0.336E-03
   1 F= -.51840164E+03 E0= -.51840164E+03  d E =-.147521E-36
  in kB      -1.00095    -1.24148    -1.50143    -0.95724     0.17936     0.07638
  largest force 2.6 meV/Å
```

The last point's cell, positions and forces are:

```
  volume of cell :      863.70
      direct lattice vectors                 reciprocal lattice vectors
     7.394914900  0.062086500  0.005017700     0.135833533 -0.070354899 -0.021788224
     3.719351900  7.179095600  0.005882100    -0.001162898  0.139909991 -0.017336721
     3.686389700  2.055829300 16.343584400    -0.000041284 -0.000028754  0.061199017

 POSITION                                       TOTAL-FORCE (eV/Angst)
 -----------------------------------------------------------------------------------
      5.54825      4.93992      7.21027         0.001623      0.001812     -0.000059
      5.51519      6.18258      3.24930         0.002426      0.000480     -0.000622
      9.25241      4.35709      9.14422        -0.001623     -0.001812      0.000059
      9.28546      3.11444     13.10518        -0.002426     -0.000480      0.000622
      9.22644      6.88088      1.23039        -0.001205      0.000031      0.001399
      5.57422      2.41613     15.12410         0.001205     -0.000031     -0.001399
      2.88523      1.31588      1.87295         0.000509      0.000143     -0.000032
     10.54557      6.54306      7.77584         0.000164      0.000218      0.000078
      4.38545      5.07739      0.80716         0.000044     -0.000175      0.000189
      6.64664      7.15769      5.71554         0.000363      0.000430      0.000205
      7.88598      4.62349      2.67798         0.000570      0.000461      0.000200
      6.82015      0.64006      3.74900         0.000550      0.000272      0.000519
     10.41521      4.21962     15.54732        -0.000044      0.000175     -0.000189
      7.94097      3.35507      6.77619        -0.000094     -0.000136      0.000073
      6.85968      5.94194      9.57830         0.000094      0.000136     -0.000073
      6.91468      4.67352     13.67651        -0.000570     -0.000461     -0.000200
      4.25508      2.75395      8.57864        -0.000164     -0.000218     -0.000078
      7.98051      8.65695     12.60549        -0.000550     -0.000272     -0.000519
      8.15402      2.13932     10.63894        -0.000363     -0.000430     -0.000205
     10.36878      5.34133     11.62185        -0.000033      0.000018     -0.000352
      4.43187      3.95569      4.73263         0.000033     -0.000018      0.000352
     11.91542      7.98113     14.48153        -0.000509     -0.000143      0.000032
 -----------------------------------------------------------------------------------
    total drift:                                0.000000      0.000000      0.000000
```

Strain 6 reversed is ε₆ = −1.5%.

```
point 1
DAV:  12    -0.518390788670E+03    0.12048E-06   -0.86536E-06  3008   0.167E-02
   1 F= -.51839079E+03 E0= -.51839079E+03  d E =-.228642E-15
  in kB      -2.75288    -0.83584    -0.21067     3.60095    -0.81467     0.18680
  largest force 76.3 meV/Å
point 2
DAV:  12    -0.518402023529E+03    0.11554E-06   -0.17578E-06  1688   0.144E-02
   1 F= -.51840202E+03 E0= -.51840202E+03  d E =-.487685E-46
  in kB      -1.29734    -1.02313    -1.04259     0.59837    -0.11973    -0.16023
  largest force 6.5 meV/Å
point 3
DAV:   7    -0.518402096280E+03    0.23774E-06   -0.87280E-07  1728   0.112E-02
   1 F= -.51840210E+03 E0= -.51840210E+03  d E =-.334773E-42
  in kB      -1.48227    -1.16993    -1.08323     0.77844    -0.15110    -0.11459
  largest force 2.8 meV/Å
point 4
DAV:   6    -0.518402122249E+03   -0.82001E-06   -0.90187E-06  2976   0.179E-02
   1 F= -.51840212E+03 E0= -.51840212E+03  d E =-.414227E-39
  in kB      -1.55203    -1.21026    -1.08056     0.86975    -0.15712    -0.11272
  largest force 9.9 meV/Å
point 5
DAV:  15    -0.518399209761E+03    0.26558E-06   -0.34527E-07  1608   0.146E-02
   1 F= -.51839921E+03 E0= -.51839921E+03  d E =-.462492E-35
  in kB      -2.05791    -1.34822    -0.89348     1.69720    -0.20940    -0.13493
  largest force 30.6 meV/Å
point 6
DAV:  14    -0.518402120534E+03   -0.15771E-07   -0.22056E-07  1552   0.100E-02
   1 F= -.51840212E+03 E0= -.51840212E+03  d E =-.186808E-37
  in kB      -1.54043    -1.17424    -1.04453     0.90074    -0.15895    -0.12493
  largest force 2.6 meV/Å
point 7
DAV:  14    -0.518402127916E+03   -0.10663E-07   -0.18438E-07  1304   0.884E-03
   1 F= -.51840213E+03 E0= -.51840213E+03  d E =-.503685E-34
  in kB      -1.52211    -1.16363    -1.05439     0.87046    -0.15469    -0.12577
  largest force 4.9 meV/Å
point 8
DAV:  14    -0.518402128279E+03   -0.60105E-07   -0.17462E-07  1312   0.861E-03
   1 F= -.51840213E+03 E0= -.51840213E+03  d E =-.318095E-33
  in kB      -1.51613    -1.17206    -1.07116     0.84245    -0.14999    -0.12965
  largest force 3.4 meV/Å
point 9
DAV:  14    -0.518402136220E+03    0.54644E-07   -0.22653E-06  1552   0.155E-02
   1 F= -.51840214E+03 E0= -.51840214E+03  d E =-.993965E-33
  in kB      -1.63651    -1.28833    -1.18027     0.85028    -0.15514    -0.12794
  largest force 7.2 meV/Å
point 10
DAV:  14    -0.518402112905E+03   -0.94085E-07   -0.13435E-07  1312   0.754E-03
   1 F= -.51840211E+03 E0= -.51840211E+03  d E =-.361847E-32
  in kB      -1.53325    -1.17712    -1.07055     0.85505    -0.15358    -0.13603
  largest force 7.2 meV/Å
point 11
DAV:  14    -0.518402129127E+03    0.36799E-06   -0.33386E-07  1320   0.766E-03
   1 F= -.51840213E+03 E0= -.51840213E+03  d E =-.699868E-32
  in kB      -1.47661    -1.12910    -1.02973     0.84814    -0.15422    -0.13121
  largest force 2.9 meV/Å
point 12
DAV:  14    -0.518402129435E+03   -0.74997E-08   -0.28239E-08  1312   0.279E-03
   1 F= -.51840213E+03 E0= -.51840213E+03  d E =-.133438E-31
  in kB      -1.51235    -1.16547    -1.06534     0.84801    -0.15390    -0.13132
  largest force 2.4 meV/Å
```

The last point's cell, positions and forces are:

```
  volume of cell :      863.70
      direct lattice vectors                 reciprocal lattice vectors
     7.394815500 -0.048836500  0.005017700     0.134793432 -0.068325199 -0.021788224
     3.612077900  7.124109800  0.005882100     0.000935740  0.139908289 -0.017336722
     3.655965300  2.000761700 16.343584400    -0.000041720 -0.000029377  0.061199017

 POSITION                                       TOTAL-FORCE (eV/Angst)
 -----------------------------------------------------------------------------------
      5.48218      4.85288      7.20904         0.000778     -0.000566     -0.000736
      5.42885      6.07734      3.24505         0.000911      0.002076      0.000767
      9.18068      4.22315      9.14545        -0.000778      0.000566      0.000736
      9.23401      2.99869     13.10944        -0.000911     -0.002076     -0.000767
      9.14021      6.72769      1.23042         0.000127      0.002320     -0.000392
      5.52265      2.34834     15.12406        -0.000127     -0.002320      0.000392
      2.92237      1.25246      1.86231         0.000842     -0.000667      0.000749
     10.49664      6.38042      7.76472         0.000379     -0.000184     -0.000106
      4.28222      4.99830      0.80273         0.000950     -0.000206     -0.000726
      6.58164      7.05767      5.70309         0.000394     -0.000574     -0.000352
      7.78259      4.48443      2.67353         0.000091     -0.001685      0.000543
      6.85687      0.50354      3.75679         0.000245     -0.001057     -0.000458
     10.38064      4.07773     15.55175        -0.000950      0.000206      0.000726
      7.85966      3.23961      6.77673         0.000171     -0.000105      0.000279
      6.80320      5.83643      9.57776        -0.000171      0.000105     -0.000279
      6.88026      4.59161     13.68095        -0.000091      0.001685     -0.000543
      4.16621      2.69561      8.58977        -0.000379      0.000184      0.000106
      7.80599      8.57250     12.59770        -0.000245      0.001057      0.000458
      8.08122      2.01837     10.65139        -0.000394      0.000574      0.000352
     10.31205      5.21590     11.61528         0.000076      0.000813      0.000173
      4.35081      3.86013      4.73921        -0.000076     -0.000813     -0.000173
     11.74049      7.82357     14.49218        -0.000842      0.000667     -0.000749
 -----------------------------------------------------------------------------------
    total drift:                                0.000000      0.000000      0.000000
```

### From the stresses to their changes

With a finite basis, VASP's normal stresses carry an offset, which its energies don't, and which falls as one over the volume. It can be read from any strain that changes the volume, provided that both its cells settled and stayed in the same state. Between the two signs, Simpson's rule gives the work per volume as (σ₊ + 4σ₀ + σ₋)·ε/3, and the excess of that over the rise in energy per volume, divided by the change in relative volume, is the offset.

| strain | work (MPa) | rise in energy (MPa) | change in relative volume | offset (GPa) |
| --- | --- | --- | --- | --- |
| 1 | 2.49 | -0.15 | 0.020 | 0.132 |
| 2 | 2.47 | -0.12 | 0.020 | 0.130 |
| 3 | 2.52 | -0.11 | 0.020 | 0.132 |

Their median, 0.132 GPa, times the unstrained volume over the cell's own, is taken off every normal stress from here on. The values span 0.002 GPa. That leaves the unstrained cell with a stress of -0.003 -0.003 -0.001 0.000 0.004 -0.001 GPa.

Strain 1. Less the offset, the relaxed stress is 0.296 0.055 0.086 -0.009 -0.010 -0.013 GPa, and the opposite strain's -0.329 -0.065 -0.095 0.011 0.012 0.020. Half their difference is 0.312 0.060 0.090 -0.010 -0.011 -0.017 GPa. From the first points, with the atoms clamped, it is 0.580 0.235 0.192 0.016 -0.035 -0.104 GPa. The atoms relaxed away from where the strain put them. Taking half the difference between the two signs, the root mean square and the largest shift of each element are, in mÅ: Sc 6.0 and 6.6; Sn 6.6 and 6.6; I 16.0 and 23.2.

Strain 2. Less the offset, the relaxed stress is 0.051 0.180 0.068 0.004 -0.005 0.001 GPa, and the opposite strain's -0.068 -0.217 -0.080 -0.002 0.011 -0.001. Half their difference is 0.060 0.198 0.074 0.003 -0.008 0.001 GPa. From the first points, with the atoms clamped, it is 0.235 0.526 0.204 -0.062 -0.054 0.023 GPa. The atoms relaxed away from where the strain put them. Taking half the difference between the two signs, the root mean square and the largest shift of each element are, in mÅ: Sc 4.1 and 5.4; Sn 2.1 and 2.1; I 14.8 and 21.0.

Strain 3. Less the offset, the relaxed stress is 0.082 0.067 0.308 -0.043 0.015 0.015 GPa, and the opposite strain's -0.096 -0.081 -0.337 0.048 -0.016 -0.014. Half their difference is 0.089 0.074 0.323 -0.045 0.016 0.014 GPa. From the first points, with the atoms clamped, it is 0.191 0.204 0.602 0.035 0.083 0.072 GPa. The atoms relaxed away from where the strain put them. Taking half the difference between the two signs, the root mean square and the largest shift of each element are, in mÅ: Sc 4.8 and 4.8; Sn 4.8 and 4.8; I 15.4 and 23.5.

Strain 4. Less the offset, the relaxed stress is -0.020 -0.001 -0.075 0.113 0.020 -0.017 GPa, and the opposite strain's 0.009 -0.014 0.061 -0.118 -0.021 0.016. Half their difference is -0.014 0.006 -0.068 0.115 0.020 -0.016 GPa. From the first points, with the atoms clamped, it is 0.024 -0.092 0.053 0.321 0.103 -0.081 GPa. The atoms relaxed away from where the strain put them. Taking half the difference between the two signs, the root mean square and the largest shift of each element are, in mÅ: Sc 2.3 and 2.4; Sn 2.2 and 2.2; I 17.9 and 22.5.

Strain 5. Less the offset, the relaxed stress is -0.025 -0.017 0.018 0.021 0.140 -0.007 GPa, and the opposite strain's 0.009 0.007 -0.027 -0.021 -0.138 0.012. Half their difference is -0.017 -0.012 0.023 0.021 0.139 -0.009 GPa. From the first points, with the atoms clamped, it is -0.052 -0.080 0.125 0.103 0.292 0.026 GPa. The atoms relaxed away from where the strain put them. Taking half the difference between the two signs, the root mean square and the largest shift of each element are, in mÅ: Sc 10.2 and 11.4; Sn 15.5 and 15.5; I 19.8 and 23.0.

Strain 6. Less the offset, the relaxed stress is -0.032 -0.008 0.018 -0.018 -0.008 0.096 GPa, and the opposite strain's 0.020 -0.015 -0.025 0.015 0.013 -0.085. Half their difference is -0.026 0.004 0.022 -0.017 -0.010 0.090 GPa. From the first points, with the atoms clamped, it is -0.156 0.035 0.108 -0.081 0.026 0.365 GPa. The atoms relaxed away from where the strain put them. Taking half the difference between the two signs, the root mean square and the largest shift of each element are, in mÅ: Sc 9.1 and 12.1; Sn 11.1 and 11.1; I 22.7 and 30.4.

### Checks

The energies give a second estimate of each strain's stiffness, ε·Cε/|ε|², which owes nothing to the stresses. It can be much noisier, since the number of plane waves changes in steps with the cell, and so is only a check against gross errors. The sag is the work done on a cell, by the trapezoid rule, less its rise in energy, as a mean over the two signs. It is near zero if the response is linear, and large if the atoms or electrons fell into another state.

| strain | stiffness from the stresses (GPa) | from the energies (GPa) | mean sag (meV/atom) | largest shift of an atom (mÅ) | largest stress that the fit misses (GPa) |
| --- | --- | --- | --- | --- | --- |
| 1 | 31.2 | 31.1 | 0.002 | 28.6 | 0.000 |
| 2 | 19.8 | 19.8 | 0.001 | 24.0 | 0.001 |
| 3 | 32.3 | 32.3 | 0.000 | 24.7 | 0.000 |
| 4 | 7.7 | 7.7 | -0.001 | 23.6 | 0.000 |
| 5 | 9.3 | 9.1 | 0.003 | 27.6 | 0.000 |
| 6 | 6.0 | 5.9 | 0.003 | 32.8 | 0.001 |

To test the k-mesh, strain 1's relaxed cells were calculated again on a 4×4×2 mesh, without relaxing further. Less the offset, the stress came out, in GPa, as:

```
strain 1          0.2976 0.0577 0.0874 -0.0099 -0.0106 -0.0127
strain 1 reversed -0.3287 -0.0627 -0.0939 0.0098 0.0116 0.0206
```

Divided by the strain's smallest component, 1%, the change in half their difference moves a constant by at most 0.08 GPa.

To test the strain's size, strain 6 was repeated at half of it.

For ε₆ = 0.75%, the points were:

```
point 1
DAV:  11    -0.518401835588E+03    0.17865E-06   -0.26106E-06  2000   0.219E-02
   1 F= -.51840184E+03 E0= -.51840184E+03  d E =-.161049E-23
  in kB      -0.49094    -1.44429    -1.84878    -1.82998     0.40413    -0.17575
  largest force 39.8 meV/Å
point 2
DAV:   8    -0.518404546873E+03   -0.27337E-06   -0.25707E-06  1928   0.119E-02
   1 F= -.51840455E+03 E0= -.51840455E+03  d E =-.313910E-20
  in kB      -1.17619    -1.27128    -1.39863    -0.42071     0.06800     0.04814
  largest force 3.3 meV/Å
point 3
DAV:   8    -0.518404560477E+03    0.59188E-06   -0.67604E-07  1768   0.111E-02
   1 F= -.51840456E+03 E0= -.51840456E+03  d E =-.218074E-17
  in kB      -1.13456    -1.28349    -1.41630    -0.49873     0.08713     0.03698
  largest force 2.8 meV/Å
point 4
DAV:   5    -0.518404559854E+03   -0.56298E-07   -0.42819E-07  1528   0.118E-02
   1 F= -.51840456E+03 E0= -.51840456E+03  d E =-.188574E-15
  in kB      -1.14811    -1.29446    -1.42954    -0.49670     0.08542     0.03681
  largest force 6.8 meV/Å
```

For ε₆ = −0.75%, the points were:

```
point 1
DAV:  11    -0.518401749337E+03    0.47146E-06   -0.22427E-06  1976   0.202E-02
   1 F= -.51840175E+03 E0= -.51840175E+03  d E =-.986682E-21
  in kB      -2.05977    -1.10290    -0.77844     1.81565    -0.40865     0.08424
  largest force 38.6 meV/Å
point 2
DAV:  12    -0.518404667649E+03    0.40705E-07   -0.92091E-07  1720   0.140E-02
   1 F= -.51840467E+03 E0= -.51840467E+03  d E =-.425396E-42
  in kB      -1.32505    -1.21358    -1.20020     0.31106    -0.06216    -0.07516
  largest force 7.2 meV/Å
point 3
DAV:   7    -0.518404646562E+03    0.47186E-06   -0.17651E-06  1832   0.124E-02
   1 F= -.51840465E+03 E0= -.51840465E+03  d E =-.105242E-40
  in kB      -1.35703    -1.25526    -1.20873     0.34205    -0.07408    -0.06523
  largest force 6.7 meV/Å
point 4
DAV:   6    -0.518404679131E+03   -0.79256E-06   -0.19904E-06  1728   0.137E-02
   1 F= -.51840468E+03 E0= -.51840468E+03  d E =-.692120E-38
  in kB      -1.40046    -1.27417    -1.20606     0.40611    -0.08062    -0.05981
  largest force 5.2 meV/Å
point 5
DAV:  14    -0.518394651769E+03   -0.68818E-06   -0.71320E-06  2552   0.193E-02
   1 F= -.51839465E+03 E0= -.51839465E+03  d E =-.477116E-40
  in kB      -2.15342    -1.26055    -0.78175     1.89083    -0.23510    -0.00696
  largest force 61.2 meV/Å
point 6
DAV:  14    -0.518404679369E+03    0.99778E-06   -0.23904E-06  1848   0.152E-02
   1 F= -.51840468E+03 E0= -.51840468E+03  d E =-.120882E-38
  in kB      -1.39444    -1.22311    -1.15318     0.45877    -0.08306    -0.06205
  largest force 3.0 meV/Å
point 7
DAV:  14    -0.518404686402E+03    0.17978E-06   -0.20514E-07  1344   0.782E-03
   1 F= -.51840469E+03 E0= -.51840469E+03  d E =-.161293E-37
  in kB      -1.40227    -1.24276    -1.17813     0.43425    -0.08449    -0.05326
  largest force 4.5 meV/Å
point 8
DAV:  14    -0.518404686327E+03   -0.43461E-07   -0.31836E-07  1352   0.114E-02
   1 F= -.51840469E+03 E0= -.51840469E+03  d E =-.151057E-36
  in kB      -1.41642    -1.26397    -1.20901     0.42291    -0.08137    -0.06449
  largest force 6.1 meV/Å
point 9
DAV:  14    -0.518404685422E+03   -0.27083E-07   -0.15921E-07  1328   0.848E-03
   1 F= -.51840469E+03 E0= -.51840469E+03  d E =-.718082E-36
  in kB      -1.41035    -1.25871    -1.20460     0.41172    -0.07750    -0.07180
  largest force 4.7 meV/Å
point 10
DAV:  14    -0.518404685412E+03   -0.14588E-08   -0.31514E-08  1288   0.329E-03
   1 F= -.51840469E+03 E0= -.51840469E+03  d E =-.296823E-35
  in kB      -1.39862    -1.24713    -1.19306     0.41145    -0.07733    -0.07172
  largest force 2.9 meV/Å
```

Less the offset, the relaxed stress is -0.017 -0.002 0.011 -0.009 -0.004 0.050 GPa, and the opposite strain's 0.008 -0.007 -0.012 0.008 0.007 -0.041. Half their difference is -0.013 0.002 0.012 -0.008 -0.005 0.045 GPa. Doubled, that is -0.025 0.005 0.024 -0.016 -0.011 0.091 GPa, against the whole strain's -0.026 0.004 0.022 -0.017 -0.010 0.090. The difference has a part of 0.0011 GPa that is common to the three normal stresses, and at most 0.0007 GPa besides. The first is read as noise in the pressure, which any strain would have, and over a normal strain of 1% it is 0.11 GPa in a constant. The second holds noise as well as any curvature, and over the whole strain's smallest component, 1.5%, it is 0.05 GPa.

### The tensor

A least-squares fit of a tensor with the crystal's symmetry to all these stresses has 15 to spare. It leaves at most 0.10 GPa unexplained in a constant, and a standard deviation of 0.04 GPa. With the atoms relaxed it is, in GPa:

```
    31.2      6.0      9.0     -1.0     -1.1     -1.7
     6.0     19.8      7.4      0.4     -0.8      0.2
     9.0      7.4     32.3     -4.5      1.5      1.4
    -1.0      0.4     -4.5      7.7      1.4     -1.1
    -1.1     -0.8      1.5      1.4      9.3     -0.7
    -1.7      0.2      1.4     -1.1     -0.7      6.0
```

With the atoms clamped it is:

```
    58.0     23.5     19.1      1.6     -3.5    -10.4
    23.5     52.6     20.4     -6.1     -5.3      2.3
    19.1     20.4     60.2      3.5      8.3      7.2
     1.6     -6.1      3.5     21.4      6.9     -5.4
    -3.5     -5.3      8.3      6.9     19.5      1.7
   -10.4      2.3      7.2     -5.4      1.7     24.3
```

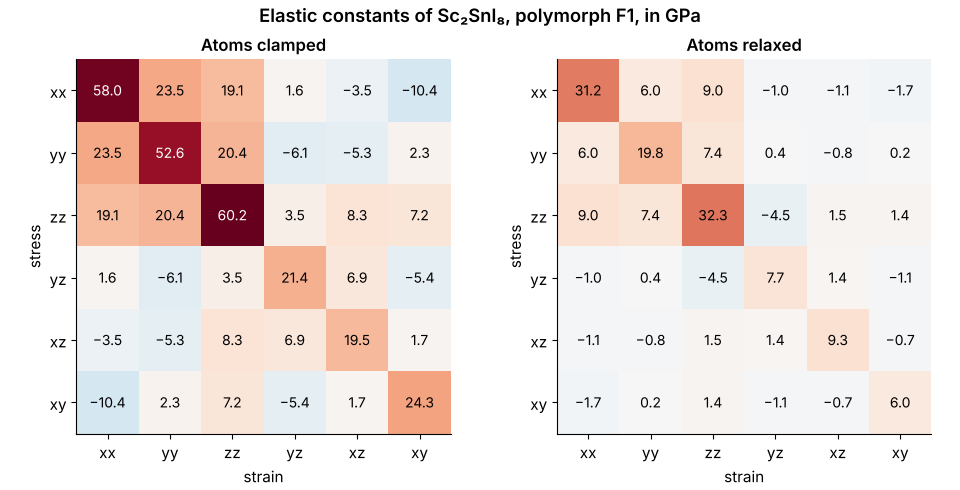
The elastic constants of polymorph F1 in GPa, with the atoms carried along by the strain (left) and after they relax (right). The atoms' own relaxation lowers the six diagonal constants by 46 to 75%.

The error bar of a constant is taken as the root of the summed squares of the fit's scatter, the change with the mesh and the change with the size of the strain, which is √(0.04² + 0.08² + 0.05²) = 0.10 GPa. A constant with an index of 1, 2 or 3 also has the noise in the pressure, which makes √(0.10² + 0.11²) = 0.15 GPa. It covers those alone, as far as the runs here test them. It leaves out the cutoff, the Fourier grids, the limit on forces, the stress left in the unstrained cell, the functional's error and the effect of temperature.

A crystal is mechanically stable if every strain costs energy, which needs all six eigenvalues to be positive in Kelvin's form, where each shear's row and column is multiplied by √2. They are 10.1, 10.7, 17.6, 20.4, 25.2 and 45.3 GPa. It is mechanically stable, since the tensor's least eigenvalue is 10.1 GPa, for a strain in the proportions ε₂ = −0.33, ε₃ = 0.28, ε₄ = 1, ε₅ = −0.38, ε₆ = 0.63. This tests uniform strains only. The atoms relax within each strained cell's own size and symmetry, so an unstable vibration need not show.

### A polycrystal's moduli

The compliance is the tensor's inverse. In 1/TPa it is:

```
   37.16    -7.51    -9.50     0.25     6.43    13.75
   -7.51    58.32   -13.48   -13.57     8.15    -2.47
   -9.50   -13.48    41.26    24.81   -13.45    -9.09
    0.25   -13.57    24.81   152.66   -26.22    19.54
    6.43     8.15   -13.45   -26.22   116.58    12.81
   13.75    -2.47    -9.09    19.54    12.81   177.30
```

Voigt's bound gives every grain the same strain. With A = C₁₁ + C₂₂ + C₃₃ = 83.3, B = C₁₂ + C₁₃ + C₂₃ = 22.3 and D = C₄₄ + C₅₅ + C₆₆ = 23.0 GPa, the bulk modulus is (A + 2B)/9 = 14.2 GPa and the shear modulus (A − B + 3D)/15 = 8.7 GPa. Reuss's bound gives every grain the same stress. The same sums of the compliance are A′ = 136.73, B′ = -30.48 and D′ = 446.53 per TPa, so the bulk modulus is 1/(A′ + 2B′) = 13.2 GPa and the shear modulus 15/(4A′ − 4B′ + 3D′) = 7.5 GPa.

Hill's means of the two bounds are K = 13.7 GPa and G = 8.1 GPa. Young's modulus is then 9KG/(3K + G) = 20.2 GPa, and Poisson's ratio (3K − 2G)/(6K + 2G) = 0.254. The universal index of anisotropy comes from the ratios of the bounds, as 5 × 8.659/7.468 + 14.223/13.198 − 6 = 0.87, where an isotropic solid has 0.

Pugh's ratio K/G is 1.70. The larger it is, the more easily the crystal shears for its resistance to compression.

### How it depends on direction

Written with four indices, C_ijkl is the entry of Voigt's matrix, and S_ijkl is that of the compliance above, halved for each of its two pairs of indices that is a shear. Along a unit vector n, Young's modulus is 1/(S_ijkl n_i n_j n_k n_l), and the linear compressibility, by which a pressure shortens that direction, is S_ijkk n_i n_j. The shear modulus and Poisson's ratio also depend on a second direction at right angles, so the table has their ranges. The squares of the three sound speeds are the eigenvalues of C_ijkl n_j n_l over the density. The directions are those of the conventional cell.

| direction | Young's modulus (GPa) | linear compressibility (1/TPa) | shear modulus (GPa) | Poisson's ratio | sound speeds (km/s) |
| --- | --- | --- | --- | --- | --- |
| [1 0 0] | 26.9 | 20.16 | 5.6 to 8.8 | 0.20 to 0.26 | 1.11, 1.41, 2.58 |
| [0 1 0] | 15.2 | 34.66 | 6.2 to 9.1 | 0.14 to 0.33 | 1.20, 1.44, 2.04 |
| [0 0 1] | 24.2 | 20.28 | 6.2 to 8.4 | 0.12 to 0.39 | 1.16, 1.40, 2.61 |
| [1 1 0] | 15.3 | 26.23 | 9.0 to 9.8 | 0.22 to 0.38 | 1.35, 1.46, 2.26 |
| [1 −1 0] | 15.6 | 32.76 | 6.0 to 8.6 | 0.13 to 0.36 | 1.20, 1.41, 2.08 |
| [1 0 1] | 25.3 | 20.68 | 5.9 to 8.3 | 0.20 to 0.27 | 1.15, 1.43, 2.56 |
| [1 0 −1] | 18.2 | 19.68 | 7.9 to 10.4 | 0.27 to 0.37 | 1.28, 1.50, 2.51 |
| [0 1 1] | 18.5 | 27.45 | 6.1 to 9.0 | 0.03 to 0.47 | 1.20, 1.38, 2.34 |
| [0 1 −1] | 30.6 | 16.70 | 5.1 to 10.1 | 0.02 to 0.47 | 1.04, 1.47, 2.74 |
| [1 1 1] | 18.7 | 25.86 | 7.5 to 7.7 | 0.12 to 0.39 | 1.28, 1.36, 2.36 |
| [1 1 −1] | 27.5 | 17.09 | 5.5 to 10.2 | 0.16 to 0.37 | 1.11, 1.52, 2.68 |
| [1 −1 1] | 26.8 | 17.40 | 5.4 to 10.1 | 0.16 to 0.37 | 1.09, 1.49, 2.66 |
| [1 −1 −1] | 15.7 | 27.75 | 6.9 to 10.4 | 0.12 to 0.44 | 1.27, 1.47, 2.24 |

Over all directions, given as Cartesian unit vectors, Young's modulus runs from 13.5 GPa along (-0.41, 0.83, -0.37) to 30.6 GPa along (-0.08, -0.34, 0.94), and the linear compressibility runs from 16.66 per TPa along (-0.07, -0.26, 0.96) to 39.01 per TPa along (0.06, 0.96, 0.27). The shear modulus runs from 5.1 to 12.7 GPa, and Poisson's ratio from 0.01 to 0.52.

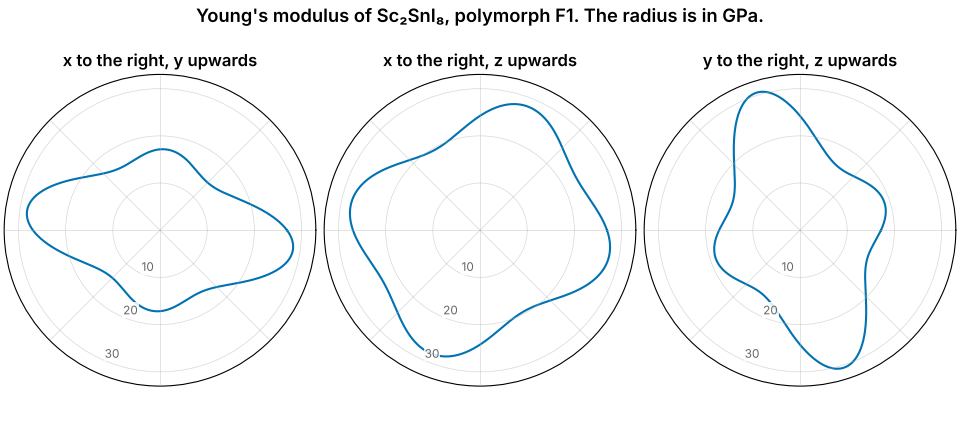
Young's modulus of polymorph F1 along each direction in the three Cartesian planes. An isotropic solid would give three equal circles. Over all directions, in these planes or not, it runs from 13.5 to 30.6 GPa.

### Sound and the Debye temperature

With the standard atomic masses, the cell's 2447.72 u in 863.75 Å³ make a density ρ of 4.706 g/cm³. In a polycrystal the longitudinal speed is √((K + 4G/3)/ρ) = 2.280 km/s and the transverse √(G/ρ) = 1.309 km/s. With these as v_l and v_t, Debye's mean speed is v = [(2/v_t³ + 1/v_l³)/3]^(−1/3) = 1.454 km/s. Averaging the single crystal's own 1/v³ over directions gives 1.428 km/s instead. With 22 atoms in the cell, Debye's wave number is k_D = (6π² N/V)^(1/3) = 1.1468 per Å, and the Debye temperature is ħ k_D v/k_B = 127 K. It governs the lattice's heat capacity at low temperatures, and ignores the optical branches.

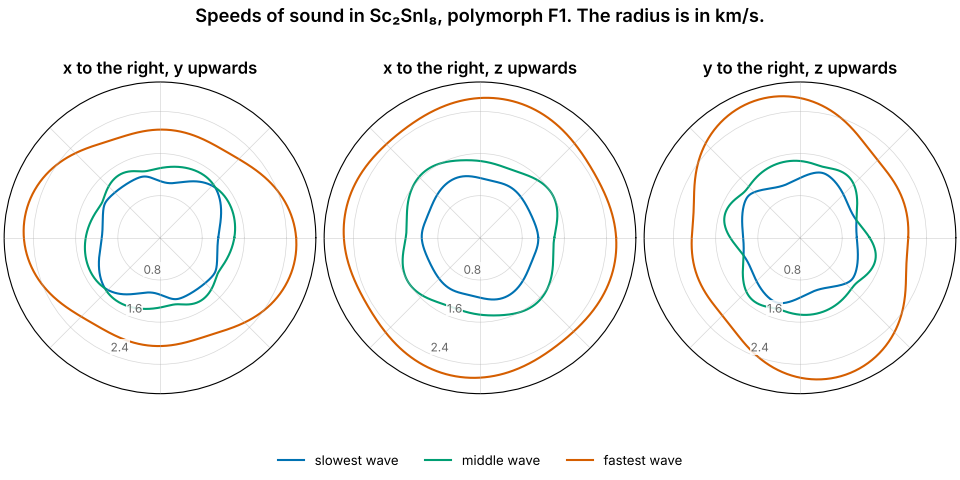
The phase speeds of the three sound waves of polymorph F1 along each direction in the three Cartesian planes. In these planes the slowest falls to 1.04 km/s, and the fastest reaches 2.74 km/s.

For error bars, the working above was repeated on 1,000 tensors. In each, every independent constant was shifted by a Gaussian draw with a standard deviation of 0.10 GPa. The noise in the pressure, 0.11 GPa, was drawn once for all the constants whose indices are both at most 3, and separately for each that has one such index. Half the range that holds the middle 68% of the results gives K = 13.7 ± 0.1 GPa, G = 8.06 ± 0.05 GPa, a Young's modulus of 20.2 ± 0.1 GPa, a Poisson's ratio of 0.254 ± 0.002, a longitudinal speed of 2.28 ± 0.01 km/s, a transverse speed of 1.309 ± 0.004 km/s and a Debye temperature of 127.4 ± 0.4 K. These leave out the uncertainty of Hill's mean itself, which the bounds put within ±0.5 GPa for K and ±0.6 GPa for G.

### Films

A film that is held to a substrate has an equal strain e in its plane and no stress on its faces. Its energy per volume is M e², where M is the plane's biaxial modulus, and its strain along the normal is proportional to e. The tensor gives these for the low-index planes:

| plane | biaxial modulus (GPa) | normal strain over e | energy at a misfit of 2% (meV/atom) |
| --- | --- | --- | --- |
| (1 0 0) | 31.5 | -0.51 | 3.1 |
| (0 1 0) | 30.9 | -0.76 | 3.0 |
| (0 0 1) | 26.6 | -0.57 | 2.6 |
| (1 1 0) | 25.9 | -0.73 | 2.5 |
| (1 0 1) | 26.3 | -0.69 | 2.6 |
| (1 0 −1) | 27.1 | -0.70 | 2.7 |
| (1 −1 0) | 28.7 | -0.80 | 2.8 |
| (0 1 1) | 39.4 | -0.56 | 3.9 |
| (0 1 −1) | 26.0 | -0.80 | 2.5 |
| (1 1 1) | 24.5 | -0.88 | 2.4 |
| (1 1 −1) | 27.1 | -0.55 | 2.7 |
| (1 −1 1) | 23.3 | -0.95 | 2.3 |
| (1 −1 −1) | 33.3 | -0.65 | 3.3 |

### How far to trust it

These are the constants of a perfect crystal at 0 K without vibrations. Warming usually softens a crystal, and pores soften a polycrystal much more. No error bar here covers the functional's own error.

## Ideal strength of Sc2SnI8, polymorph F1

The ideal strength is the highest stress that a perfect crystal bears before it gives way. A real one fails at its flaws far sooner, but the ideal strength sets the limit, and shows which bonds go first and whether shear or tension is the easier way to fail.

The values are for this polymorph's structure F1-1.

The settings and the unstrained structure are those of the elastic constants: VASP with plane waves up to 600 eV and r²SCAN+rVV10, in a cell of 22 atoms with a 3×3×2 k-mesh. There is no spin polarisation or spin–orbit coupling. A load is applied in steps, each to the last one's relaxed cell. One strain is imposed, and the other five and the atoms relax until those stresses match the unstrained cell's, to forces under 10 meV/Å, or 20 after eight points. A relaxation starts from a guess in the open learned potential PET-OMat, where that stays near the start. That guess could break a bond too soon, so where the stress falls by over 3% straight after its highest, the step is done again without it. A load ends once its stress has fallen by about 2% from its highest, or after twelve steps, or at a step that doesn't settle. So only the first peak is found, which may be a slip or a change of structure rather than a fracture. The first pull is across the most widely spaced planes. The shear slides the most widely spaced planes along their shortest repeat, in one sense only. The cell keeps whatever symmetry the load leaves it, so a weaker way of failing that breaks that symmetry, or needs a larger cell, would be missed. The numbers of k-points and of points in the Fourier grids stay as they were, so along a stretch the k-mesh gets finer and the grids coarser.

For each point the listings have VASP's last cycle, its energy in eV and its stress, and then the largest force. The stress is in kbar, in the order xx, yy, zz, xy, yz, zx, and is positive in compression. In the tables it is multiplied by −0.1 and resolved on the load. It is the true stress, and the strain is the engineering one. Normal stresses first have the finite basis's offset taken off, which is 0.132 GPa, with tension positive, times the unstrained volume over the cell's own. The unstrained cell keeps a stress of -0.003 -0.003 -0.001 0.000 0.004 -0.001 GPa, with tension positive and in the order xx, yy, zz, yz, xz, xy. Indices are the conventional cell's, and Cartesian directions refer to the frame that has x along a and y in the plane of a and b. The unstrained cell's last point was:

```
DAV:  14    -0.518405477466E+03   -0.14461E-08   -0.38124E-08  1264   0.392E-03
   1 F= -.51840548E+03 E0= -.51840548E+03  d E =-.189548E-35
  in kB      -1.29067    -1.28495    -1.30679     0.00632    -0.00146    -0.03597
```

Gaps are followed on the k-mesh alone, whose points are in the calculated cell's reciprocal vectors, so the true one may be smaller.

The levels, in eV, are:

```
on the mesh  k = 0.0000 0.0000 0.5000  highest filled 2.5981  lowest empty 4.5349
on the mesh  k = 0.3333 0.0000 0.5000  highest filled 2.4622  lowest empty 4.5290
```

The gap is 4.5290 − 2.5981 = 1.9309 eV.

### The pull across (0 0 1)

In Cartesian axes the pull is along (0.00, 0.00, 1.00). Each step adds a strain of 3% to the last cell. At step 2 the stress fell when the relaxation started from the guess, so that run is set aside, and from that step on the listings are of runs without one.

Step 1:

```
point 1
DAV:  13    -0.518348794607E+03    0.14336E-06   -0.58557E-07  1760   0.133E-02
   1 F= -.51834879E+03 E0= -.51834879E+03  d E =-.151251E-14
  in kB      -1.01904    -0.93913    -7.68427     0.11120    -0.20768    -0.03510
  largest force 15.3 meV/Å
point 2
DAV:   9    -0.518349747550E+03   -0.25116E-06   -0.59958E-06  2504   0.186E-02
   1 F= -.51834975E+03 E0= -.51834975E+03  d E =-.415832E-11
  in kB      -1.28226    -1.26654    -8.05095    -0.02201    -0.00200    -0.03982
  largest force 6.6 meV/Å
```

The last point's cell, positions and forces are:

```
  volume of cell :      877.67
      direct lattice vectors                 reciprocal lattice vectors
     7.348861944  0.004590123 -0.022067766     0.136058922 -0.069609195 -0.019996629
     3.640868531  7.099292999  0.059838946    -0.000142655  0.141085326 -0.018160067
     3.585561247  2.171074232 16.838881953     0.000178815 -0.000592588  0.059424693

 POSITION                                       TOTAL-FORCE (eV/Angst)
 -----------------------------------------------------------------------------------
      5.44650      4.93486      7.43705        -0.002015      0.005966      0.001917
      5.42253      6.11511      3.39739        -0.000884      0.003664      0.002347
      9.12880      4.34010      9.43960         0.002015     -0.005966     -0.001917
      9.15276      3.15985     13.47927         0.000884     -0.003664     -0.002347
      9.10619      6.76879      1.31003         0.000568      0.000592     -0.000157
      5.46910      2.50616     15.56662        -0.000568     -0.000592      0.000157
      2.85747      1.29621      1.91798         0.000230     -0.000242      0.000176
     10.42098      6.49728      8.01330         0.000091      0.000437     -0.000562
      4.30702      5.00603      0.94377        -0.000194     -0.001685      0.001400
      6.53773      7.11571      5.87804         0.000272      0.000427     -0.000910
      7.78662      4.54473      2.81932        -0.001161      0.000067      0.001585
      6.75383      0.60531      3.78404        -0.000607     -0.001048     -0.001475
     10.26827      4.26893     15.93289         0.000194      0.001685     -0.001400
      7.82746      3.32698      7.05786        -0.000473      0.000201      0.001256
      6.74783      5.94797      9.81879         0.000473     -0.000201     -0.001256
      6.78867      4.73023     14.05734         0.001161     -0.000067     -0.001585
      4.15431      2.77768      8.86335        -0.000091     -0.000437      0.000562
      7.82146      8.66964     13.09261         0.000607      0.001048      0.001475
      8.03756      2.15925     10.99861        -0.000272     -0.000427      0.000910
     10.23284      5.35030     11.92515        -0.000342      0.000228     -0.001329
      4.34246      3.92466      4.95150         0.000342     -0.000228      0.001329
     11.71782      7.97875     14.95868        -0.000230      0.000242     -0.000176
 -----------------------------------------------------------------------------------
    total drift:                                0.000000      0.000000      0.000000
```

The levels, in eV, are:

```
on the mesh  k = 0.0000 0.0000 0.5000  highest filled 2.3995  lowest empty 4.4093
on the mesh  k = 0.3333 0.3333 0.5000  highest filled 2.2422  lowest empty 4.4025
```

The gap is 4.4025 − 2.3995 = 2.0030 eV.

Step 2:

```
point 1
DAV:  13    -0.518111455405E+03    0.19396E-06   -0.92143E-07  1728   0.201E-02
   1 F= -.51811146E+03 E0= -.51811146E+03  d E =-.374287E-15
  in kB      -6.48029    -6.57453   -22.77314    -1.61454    -0.62268    -1.49588
  largest force 239.5 meV/Å
point 2
DAV:  11    -0.518194661341E+03   -0.96521E-07   -0.13372E-06  1760   0.148E-02
   1 F= -.51819466E+03 E0= -.51819466E+03  d E =-.256153E-20
  in kB      -0.70334    -0.50595   -11.73025     0.50326     0.44406     0.37610
  largest force 46.7 meV/Å
point 3
DAV:  10    -0.518198679100E+03    0.23096E-06   -0.31359E-06  1952   0.190E-02
   1 F= -.51819868E+03 E0= -.51819868E+03  d E =-.530195E-14
  in kB      -1.09642    -1.12839   -12.78589     0.04334    -0.05602    -0.06934
  largest force 10.7 meV/Å
point 4
DAV:  11    -0.518199934325E+03   -0.17371E-06   -0.87883E-07  1728   0.916E-03
   1 F= -.51819993E+03 E0= -.51819993E+03  d E =-.728476E-12
  in kB      -1.30803    -1.29967   -12.50773    -0.01803    -0.10462    -0.09818
  largest force 10.0 meV/Å
point 5
DAV:  11    -0.518202677998E+03    0.83813E-06   -0.33398E-06  2112   0.159E-02
   1 F= -.51820268E+03 E0= -.51820268E+03  d E =-.375496E-12
  in kB      -1.54253    -1.40343   -11.09159    -0.05236    -0.20235    -0.09867
  largest force 14.9 meV/Å
point 6
DAV:  16    -0.518207135218E+03   -0.10442E-06   -0.98799E-07  1656   0.115E-02
   1 F= -.51820714E+03 E0= -.51820714E+03  d E =-.140304E-11
  in kB      -1.47422    -1.23409    -9.22806     0.13697    -0.07835     0.02780
  largest force 20.1 meV/Å
point 7
DAV:  22    -0.518216245645E+03   -0.10272E-05   -0.80390E-07  1408   0.144E-02
   1 F= -.51821625E+03 E0= -.51821625E+03  d E =-.326504E-47
  in kB      -1.06537    -0.86144    -6.91481     0.37009     0.08291     0.13152
  largest force 31.2 meV/Å
point 8
DAV:  15    -0.518231796478E+03   -0.21385E-06   -0.60763E-07  1640   0.127E-02
   1 F= -.51823180E+03 E0= -.51823180E+03  d E =-.841485E-46
  in kB      -1.06615    -0.84500    -4.96424     0.50233     0.13574     0.03427
  largest force 35.5 meV/Å
point 9
DAV:  12    -0.518252309261E+03    0.17171E-06   -0.96128E-07  1696   0.206E-02
   1 F= -.51825231E+03 E0= -.51825231E+03  d E =-.212308E-42
  in kB      -1.60091    -1.28681    -3.82185     0.42832     0.14118    -0.05759
  largest force 51.0 meV/Å
point 10
DAV:  10    -0.518277002470E+03   -0.94016E-06   -0.15612E-06  1784   0.155E-02
   1 F= -.51827700E+03 E0= -.51827700E+03  d E =-.991931E-40
  in kB      -1.48299    -1.87585    -2.61513     0.07242     0.62268     0.27233
  largest force 51.9 meV/Å
point 11
DAV:  10    -0.518301948788E+03   -0.44520E-06   -0.29366E-06  1832   0.164E-02
   1 F= -.51830195E+03 E0= -.51830195E+03  d E =-.221503E-34
  in kB      -1.55816    -1.68553    -0.74044    -0.02312     0.55397     0.36224
  largest force 44.9 meV/Å
point 12
DAV:  18    -0.518322527660E+03   -0.69340E-08   -0.79822E-07  1688   0.115E-02
   1 F= -.51832253E+03 E0= -.51832253E+03  d E =-.833247E-25
  in kB      -1.36417    -0.71380     2.23354     0.23966     0.34650     0.26634
  largest force 34.5 meV/Å
point 13
DAV:  10    -0.518322947214E+03   -0.45273E-06   -0.54064E-06  2000   0.157E-02
   1 F= -.51832295E+03 E0= -.51832295E+03  d E =-.999576E-19
  in kB      -0.93952    -0.90287     3.14450    -0.18638     0.06831     0.15484
  largest force 60.8 meV/Å
point 14
DAV:  11    -0.518324450854E+03    0.65305E-06   -0.14725E-06  1800   0.218E-02
   1 F= -.51832445E+03 E0= -.51832445E+03  d E =-.325097E-20
  in kB      -1.15160    -1.24373     2.67527     0.30573     0.61431     0.17902
  largest force 16.5 meV/Å
point 15
DAV:  10    -0.518326234571E+03    0.11234E-06   -0.84337E-07  1688   0.112E-02
   1 F= -.51832623E+03 E0= -.51832623E+03  d E =-.364027E-19
  in kB      -0.95702    -1.34557     3.01509     0.08425     0.40861     0.04657
  largest force 30.5 meV/Å
point 16
DAV:  10    -0.518326792016E+03    0.32370E-06   -0.14925E-06  1744   0.231E-02
   1 F= -.51832679E+03 E0= -.51832679E+03  d E =-.740863E-19
  in kB      -1.04766    -1.22283     3.44601     0.10727     0.37406     0.01022
  largest force 28.5 meV/Å
point 17
DAV:  10    -0.518327362251E+03   -0.34059E-06   -0.52106E-06  2392   0.185E-02
   1 F= -.51832736E+03 E0= -.51832736E+03  d E =-.475795E-19
  in kB      -1.19161    -1.11608     3.32629     0.04764     0.25888     0.02457
  largest force 15.2 meV/Å
```

The last point's cell, positions and forces are:

```
  volume of cell :      863.85
      direct lattice vectors                 reciprocal lattice vectors
     7.391158942  0.640531481  0.130019521     0.142682697 -0.082766132 -0.012122660
     4.280334619  7.230202309  1.015768332    -0.012428616  0.150727697 -0.036025054
     4.154140196  4.570467495 17.689517840    -0.000335054 -0.008046755  0.058688388

 POSITION                                       TOTAL-FORCE (eV/Angst)
 -----------------------------------------------------------------------------------
      6.06926      6.22452      8.40800         0.000491     -0.010541     -0.010914
      6.10765      6.87796      4.35103         0.003572     -0.005522      0.001899
      9.75638      6.21668     10.42730        -0.000491      0.010541      0.010914
      9.71798      5.56324     14.48428        -0.003572      0.005522     -0.001899
      9.81486      7.51527      2.34193        -0.000091     -0.005523      0.003912
      6.01078      4.92593     16.49338         0.000091      0.005523     -0.003912
      2.81252      1.81611      1.66544        -0.000252      0.002531      0.001479
     10.93473      8.27259      8.79175        -0.000103      0.001374     -0.000320
      5.15957      5.31921      2.08788        -0.000874     -0.001497      0.001246
      7.04411      8.31575      6.66250        -0.002535     -0.004905     -0.004702
      8.60704      5.45063      4.14620        -0.000585     -0.000952      0.001339
      6.72264      1.72469      3.66269         0.004438      0.004482      0.003890
     10.66606      7.12199     16.74742         0.000874      0.001497     -0.001246
      8.58809      4.78308      8.23225        -0.002192     -0.000405     -0.005437
      7.23755      7.65813     10.60306         0.002192      0.000405      0.005437
      7.21859      6.99057     14.68911         0.000585      0.000952     -0.001339
      4.89090      4.16861     10.04356         0.000103     -0.001374      0.000320
      9.10299     10.71651     15.17262        -0.004438     -0.004482     -0.003890
      8.78153      4.12545     12.17281         0.002535      0.004905      0.004702
     10.69689      7.64885     12.74951         0.001040      0.003090      0.002484
      5.12875      4.79235      6.08580        -0.001040     -0.003090     -0.002484
     13.01311     10.62509     17.16987         0.000252     -0.002531     -0.001479
 -----------------------------------------------------------------------------------
    total drift:                               -0.000000     -0.000000     -0.000000
```

The levels, in eV, are:

```
on the mesh  k = 0.0000 0.0000 0.5000  highest filled 2.7130  lowest empty 4.4708
on the mesh  k = 0.0000 0.0000 0.0000  highest filled 2.5578  lowest empty 4.4657
```

The gap is 4.4657 − 2.7130 = 1.7527 eV.

The table follows the longest of each kind of bond that the unstrained crystal has, which are the contacts within 1.2 times an atom's nearest distance and under 1 Å longer than the sum of the covalent radii, or else under 1.1 times that sum, counting only a cation's distances to anions. Together, the steps are:

| strain (%) | stress (GPa) | energy (meV/atom) | volume (Å³/atom) | space group | gap on the mesh (eV) | longest Sc–I (Å) | longest Sn–I (Å) |
| --- | --- | --- | --- | --- | --- | --- | --- |
| 0.00 | -0.001 | 0.00 | 39.262 | P-1 | 1.931 | 2.908 | 3.408 |
| 3.00 | 0.675 | 2.53 | 39.894 | P-1 | 2.003 | 2.915 | 3.471 |
| 6.20 | -0.464 | 3.55 | 39.266 | P-1 | 1.753 | 2.909 | 3.352 |

In the relaxed steps the other five stresses stay within 0.026 GPa of the unstrained cell's. The first step's rise in stress over its strain is 22.6 GPa, where the elastic tensor, calculated separately, gives 24.2 for a very small one. The work of a step is the mean of stress times volume at its two ends, times its logarithmic strain, summed over the components. Up to step 1 that comes to 2.5 meV per atom, against a rise in energy of 2.5.

The highest stress is 0.68 GPa, at step 1, so the peak lies at a strain between 0.0 and 6.2%. If the curve bends downwards, no step rises by more than the one before it, so the peak is at most 2 × 0.675 − (-0.001) = 1.35 GPa. The strength is then 0.68 to 1.35 GPa. At step 2 the bond that has stretched most in proportion, which need not be the longest, is Sn–I, from 3.12 Å at rest to 3.15.

### The pull along [0 1 0]

In Cartesian axes the pull is along (0.46, 0.89, 0.00). Each step adds a strain of 3% to the last cell. At step 3 the stress fell when the relaxation started from the guess, so that run is set aside, and from that step on the listings are of runs without one.

Step 1:

```
point 1
DAV:  12    -0.518374532683E+03   -0.22856E-06   -0.32782E-06  2088   0.142E-02
   1 F= -.51837453E+03 E0= -.51837453E+03  d E =-.696240E-20
  in kB      -1.66002    -3.75608    -1.07952    -1.41686     0.02030    -0.03539
  largest force 6.3 meV/Å
point 2
DAV:   9    -0.518374908273E+03    0.19619E-06   -0.88508E-07  1792   0.189E-02
   1 F= -.51837491E+03 E0= -.51837491E+03  d E =-.108707E-12
  in kB      -1.96920    -3.97821    -1.26415    -1.40439     0.00290    -0.04368
  largest force 3.8 meV/Å
```

The last point's cell, positions and forces are:

```
  volume of cell :      877.47
      direct lattice vectors                 reciprocal lattice vectors
     7.414780110  0.116607830  0.029752661     0.136056175 -0.069907434 -0.022682429
     3.781965505  7.362931549 -0.007225632    -0.002084284  0.136869386 -0.016991200
     3.766420023  2.069992416 16.212410107    -0.000250616  0.000189293  0.061715197

 POSITION                                       TOTAL-FORCE (eV/Angst)
 -----------------------------------------------------------------------------------
      5.62544      5.06347      7.15481         0.000171      0.001367      0.000037
      5.59289      6.35616      3.21312        -0.002691      0.001340      0.002323
      9.33772      4.48606      9.08013        -0.000171     -0.001367     -0.000037
      9.37028      3.19338     13.02181         0.002691     -0.001340     -0.002323
      9.31160      7.09289      1.22561         0.000931     -0.000398      0.000685
      5.65157      2.45664     15.00933        -0.000931      0.000398     -0.000685
      2.90132      1.33333      1.88307        -0.000143      0.000807      0.000242
     10.63049      6.70265      7.75318         0.000197     -0.000819      0.000041
      4.46433      5.25000      0.77047         0.001354     -0.000001     -0.000372
      6.71193      7.31106      5.69241        -0.000105     -0.000762     -0.000048
      7.97421      4.80987      2.64039         0.000492     -0.000158     -0.000632
      6.84938      0.68023      3.75275        -0.000285     -0.000756     -0.000253
     10.49884      4.29953     15.46447        -0.001354      0.000001      0.000372
      8.02580      3.48820      6.70910         0.000021      0.000528      0.000292
      6.93737      6.06134      9.52584        -0.000021     -0.000528     -0.000292
      6.98896      4.73966     13.59455        -0.000492      0.000158      0.000632
      4.33268      2.84688      8.48176        -0.000197      0.000819     -0.000041
      8.11379      8.86930     12.48219         0.000285      0.000756      0.000253
      8.25123      2.23847     10.54253         0.000105      0.000762      0.000048
     10.44550      5.44623     11.57115        -0.000535     -0.000444     -0.000010
      4.51767      4.10330      4.66379         0.000535      0.000444      0.000010
     12.06184      8.21620     14.35187         0.000143     -0.000807     -0.000242
 -----------------------------------------------------------------------------------
    total drift:                                0.000000      0.000000      0.000000
```

The levels, in eV, are:

```
on the mesh  k = 0.0000 0.0000 0.5000  highest filled 2.4313  lowest empty 4.3932
on the mesh  k = 0.3333 0.0000 0.5000  highest filled 2.3298  lowest empty 4.3880
```

The gap is 4.3880 − 2.4313 = 1.9567 eV.

Step 2:

```
point 1
DAV:  13    -0.518307016768E+03    0.37358E-06   -0.69032E-07  1712   0.167E-02
   1 F= -.51830702E+03 E0= -.51830702E+03  d E =-.316069E-17
  in kB      -2.03557    -4.57556    -1.07177    -1.79238     0.00742    -0.01701
  largest force 6.6 meV/Å
point 2
DAV:   8    -0.518307211864E+03    0.99927E-06   -0.98500E-06  2704   0.284E-02
   1 F= -.51830721E+03 E0= -.51830721E+03  d E =-.579785E-13
  in kB      -2.16132    -4.69245    -1.26160    -1.75867     0.01709    -0.04401
  largest force 8.7 meV/Å
```

The last point's cell, positions and forces are:

```
  volume of cell :      888.29
      direct lattice vectors                 reciprocal lattice vectors
     7.420942767  0.212207535  0.062376955     0.136966650 -0.070178698 -0.024515774
     3.876116171  7.593860147 -0.082745599    -0.003684202  0.133396833 -0.015511467
     3.871955636  1.967444686 16.000151047    -0.000553021  0.000963462  0.062514767

 POSITION                                       TOTAL-FORCE (eV/Angst)
 -----------------------------------------------------------------------------------
      5.72562      5.17328      7.02958         0.003423     -0.004031     -0.002720
      5.68807      6.56095      3.11968        -0.000034     -0.008711      0.000540
      9.44339      4.60023      8.95020        -0.003423      0.004031      0.002720
      9.48094      3.21256     12.86010         0.000034      0.008711     -0.000540
      9.40790      7.37684      1.16582        -0.000016      0.000243      0.002454
      5.76111      2.39668     14.81396         0.000016     -0.000243     -0.002454
      2.88354      1.34863      1.91878        -0.000821     -0.000095      0.000731
     10.71683      6.86674      7.68651         0.000308     -0.000120     -0.000122
      4.57531      5.47960      0.65846        -0.000042     -0.000275     -0.000488
      6.78807      7.46822      5.62413        -0.000389      0.000449     -0.000238
      8.08823      5.04988      2.52769         0.000898      0.000049     -0.000625
      6.83669      0.71478      3.78416         0.000337     -0.000478     -0.000234
     10.59371      4.29391     15.32132         0.000042      0.000275      0.000488
      8.14538      3.63579      6.55673         0.000078     -0.000371      0.000374
      7.02364      6.13772      9.42305        -0.000078      0.000371     -0.000374
      7.08078      4.72364     13.45209        -0.000898     -0.000049      0.000625
      4.45218      2.90677      8.29327        -0.000308      0.000120      0.000122
      8.33232      9.05874     12.19562        -0.000337      0.000478      0.000234
      8.38095      2.30529     10.35565         0.000389     -0.000449      0.000238
     10.53675      5.50907     11.46554        -0.000298      0.000613     -0.000187
      4.63227      4.26445      4.51424         0.000298     -0.000613      0.000187
     12.28548      8.42488     14.06100         0.000821      0.000095     -0.000731
 -----------------------------------------------------------------------------------
    total drift:                                0.000000      0.000000      0.000000
```

The levels, in eV, are:

```
on the mesh  k = 0.0000 0.3333 0.0000  highest filled 2.3212  lowest empty 4.3220
on the mesh  k = 0.3333 0.3333 0.5000  highest filled 2.1448  lowest empty 4.2804
```

The gap is 4.2804 − 2.3212 = 1.9592 eV.

Step 3:

```
point 1
DAV:  12    -0.518111224705E+03    0.94368E-06   -0.64959E-07  1664   0.140E-02
   1 F= -.51811122E+03 E0= -.51811122E+03  d E =-.335703E-21
  in kB      -8.03026   -16.48200    -7.72428    -6.24437     1.64112     0.61519
  largest force 331.1 meV/Å
point 2
DAV:  10    -0.518238274586E+03    0.25047E-06   -0.39716E-06  2016   0.191E-02
   1 F= -.51823827E+03 E0= -.51823827E+03  d E =-.113280E-12
  in kB      -1.98495    -2.96326    -1.19701    -1.14213    -1.16596    -0.22353
  largest force 60.9 meV/Å
point 3
DAV:  10    -0.518250187757E+03   -0.45678E-06   -0.51292E-06  2312   0.158E-02
   1 F= -.51825019E+03 E0= -.51825019E+03  d E =-.499754E-40
  in kB      -1.74491    -3.49828    -1.32636    -1.21958     0.05977     0.12963
  largest force 17.3 meV/Å
point 4
DAV:  10    -0.518252620631E+03   -0.18480E-06   -0.12739E-06  1688   0.140E-02
   1 F= -.51825262E+03 E0= -.51825262E+03  d E =-.162095E-38
  in kB      -1.49260    -2.58298    -1.29007    -0.77187     0.27648     0.06189
  largest force 11.0 meV/Å
point 5
DAV:   7    -0.518252793775E+03   -0.54491E-06   -0.49280E-06  2120   0.231E-02
   1 F= -.51825279E+03 E0= -.51825279E+03  d E =-.401255E-37
  in kB      -1.59232    -2.50515    -1.29447    -0.65198     0.02619    -0.02963
  largest force 6.5 meV/Å
```

The last point's cell, positions and forces are:

```
  volume of cell :      886.67
      direct lattice vectors                 reciprocal lattice vectors
     7.408506202  0.309482815  0.118461887     0.138398735 -0.070937579 -0.028481071
     3.962170862  7.839569991 -0.272485606    -0.005230124  0.129785057 -0.011977177
     4.030832159  1.601839981 15.597426807    -0.001142503  0.002806101  0.064120212

 POSITION                                       TOTAL-FORCE (eV/Angst)
 -----------------------------------------------------------------------------------
      5.84206      5.17555      6.76005        -0.001701     -0.006053      0.001813
      5.77106      6.72066      2.91208        -0.003928     -0.004085      0.003223
      9.55945      4.57534      8.68336         0.001701      0.006053     -0.001813
      9.63045      3.03023     12.53133         0.003928      0.004085     -0.003223
      9.48001      7.66250      1.00871         0.001790      0.001736      0.000685
      5.92150      2.08839     14.43469        -0.001790     -0.001736     -0.000685
      2.83282      1.32201      1.99192        -0.000346     -0.001649      0.000408
     10.79555      6.90847      7.51979        -0.001415     -0.005841      0.002325
      4.67975      5.72289      0.40908        -0.000221      0.003500     -0.000852
      6.85103      7.54564      5.45535        -0.000749     -0.003886     -0.000056
      8.19729      5.26909      2.27346        -0.000832      0.001146     -0.000849
      6.78210      0.64396      3.87274         0.003460     -0.000974     -0.000663
     10.72176      4.02801     15.03433         0.000221     -0.003500      0.000852
      8.29589      3.71176      6.23581        -0.001787      0.000839      0.000733
      7.10562      6.03913      9.20759         0.001787     -0.000839     -0.000733
      7.20422      4.48180     13.16994         0.000832     -0.001146      0.000849
      4.60596      2.84242      7.92361         0.001415      0.005841     -0.002325
      8.61941      9.10693     11.57066        -0.003460      0.000974      0.000663
      8.55047      2.20525      9.98806         0.000749      0.003886      0.000056
     10.63455      5.40211     11.23458        -0.001666     -0.004472      0.002771
      4.76696      4.34878      4.20883         0.001666      0.004472     -0.002771
     12.56869      8.42888     13.45148         0.000346      0.001649     -0.000408
 -----------------------------------------------------------------------------------
    total drift:                               -0.000000     -0.000000     -0.000000
```

The levels, in eV, are:

```
on the mesh  k = 0.0000 0.3333 0.0000  highest filled 2.3607  lowest empty 4.3412
on the mesh  k = 0.3333 0.3333 0.5000  highest filled 2.1320  lowest empty 4.2889
```

The gap is 4.2889 − 2.3607 = 1.9282 eV.

The table follows the longest of each kind of bond that the unstrained crystal has, which are the contacts within 1.2 times an atom's nearest distance and under 1 Å longer than the sum of the covalent radii, or else under 1.1 times that sum, counting only a cation's distances to anions. Together, the steps are:

| strain (%) | stress (GPa) | energy (meV/atom) | volume (Å³/atom) | space group | gap on the mesh (eV) | longest Sc–I (Å) | longest Sn–I (Å) |
| --- | --- | --- | --- | --- | --- | --- | --- |
| 0.00 | -0.004 | 0.00 | 39.262 | P-1 | 1.931 | 2.908 | 3.408 |
| 3.00 | 0.340 | 1.39 | 39.885 | P-1 | 1.957 | 2.909 | 3.409 |
| 6.09 | 0.431 | 4.47 | 40.377 | P-1 | 1.959 | 2.910 | 3.406 |
| 9.30 | 0.156 | 6.94 | 40.303 | P-1 | 1.928 | 2.909 | 3.399 |

In the relaxed steps the other five stresses stay within 0.003 GPa of the unstrained cell's. The first step's rise in stress over its strain is 11.5 GPa, where the elastic tensor, calculated separately, gives 15.2 for a very small one. The work of a step is the mean of stress times volume at its two ends, times its logarithmic strain, summed over the components. Up to step 2 that comes to 4.1 meV per atom, against a rise in energy of 4.5.

The highest stress is 0.43 GPa, at step 2, so the peak lies at a strain between 3.0 and 9.3%. If the curve bends downwards, no step rises by more than the one before it, so the peak is at most 2 × 0.340 − (-0.004) = 0.68 GPa. The strength is then 0.43 to 0.68 GPa. At step 3 the bond that has stretched most in proportion, which need not be the longest, is Sn–I, from 3.38 Å at rest to 3.40.

### The pull along [1 0 0]

In Cartesian axes the pull is along (1.00, 0.00, 0.00). Each step adds a strain of 3% to the last cell.

Step 1:

```
point 1
DAV:  12    -0.518344038977E+03   -0.41859E-06   -0.21668E-06  1904   0.145E-02
   1 F= -.51834404E+03 E0= -.51834404E+03  d E =-.927629E-19
  in kB      -8.56244    -0.98571    -1.10321    -0.03831     0.00072    -0.04120
  largest force 15.3 meV/Å
point 2
DAV:   8    -0.518344465444E+03    0.91457E-06   -0.22571E-06  1944   0.224E-02
   1 F= -.51834447E+03 E0= -.51834447E+03  d E =-.162768E-46
  in kB      -8.66710    -1.21303    -1.24624     0.00164     0.00426    -0.04553
  largest force 3.7 meV/Å
```

The last point's cell, positions and forces are:

```
  volume of cell :      877.68
      direct lattice vectors                 reciprocal lattice vectors
     7.616674749  0.042760371  0.023184247     0.131753875 -0.070392503 -0.022273820
     3.809573023  7.125898396  0.014195237    -0.000737128  0.140762020 -0.017450455
     3.829935204  2.032348161 16.231913604    -0.000187541 -0.000022558  0.061654106

 POSITION                                       TOTAL-FORCE (eV/Angst)
 -----------------------------------------------------------------------------------
      5.72247      4.88558      7.18906        -0.000505      0.003448      0.001244
      5.67350      6.12134      3.21529        -0.001783      0.002982     -0.000199
      9.53372      4.31543      9.08024         0.000505     -0.003448     -0.001244
      9.58269      3.07966     13.05400         0.001783     -0.002982      0.000199
      9.49480      6.80314      1.26030        -0.000567     -0.000561     -0.000372
      5.76138      2.39787     15.00899         0.000567      0.000561      0.000372
      3.00892      1.28536      1.83937         0.001281     -0.000654     -0.001059
     10.90297      6.46689      7.73416         0.000561     -0.000568     -0.000687
      4.47747      5.04471      0.79519        -0.000114      0.000563     -0.000051
      6.79510      7.10970      5.68547        -0.000301     -0.000572     -0.000502
      8.06403      4.56596      2.65447         0.000301      0.000382      0.000148
      7.09080      0.59031      3.73857        -0.000110     -0.000383      0.000028
     10.77871      4.15630     15.47411         0.000114     -0.000563      0.000051
      8.15685      3.32959      6.74183        -0.000180      0.000310     -0.000121
      7.09933      5.87142      9.52746         0.000180     -0.000310      0.000121
      7.19215      4.63504     13.61482        -0.000301     -0.000382     -0.000148
      4.35322      2.73412      8.53513        -0.000561      0.000568      0.000687
      8.16538      8.61070     12.53072         0.000110      0.000383     -0.000028
      8.46108      2.09131     10.58383         0.000301      0.000572      0.000502
     10.62911      5.31926     11.56432        -0.000269     -0.000089      0.000240
      4.62707      3.88174      4.70497         0.000269      0.000089     -0.000240
     12.24726      7.91564     14.42993        -0.001281      0.000654      0.001059
 -----------------------------------------------------------------------------------
    total drift:                                0.000000      0.000000      0.000000
```

The levels, in eV, are:

```
on the mesh  k = 0.0000 0.0000 0.5000  highest filled 2.4107  lowest empty 4.4003
on the mesh  k = 0.3333 0.0000 0.5000  highest filled 2.2850  lowest empty 4.3852
```

The gap is 4.3852 − 2.4107 = 1.9745 eV.

Step 2:

```
point 1
DAV:  13    -0.518168006902E+03   -0.32988E-06   -0.73072E-07  1760   0.164E-02
   1 F= -.51816801E+03 E0= -.51816801E+03  d E =-.987219E-27
  in kB     -15.00491    -0.86898    -0.88912    -0.10606    -0.02939     0.00569
  largest force 10.3 meV/Å
point 2
DAV:   8    -0.518168298882E+03   -0.65478E-07   -0.41411E-06  2136   0.225E-02
   1 F= -.51816830E+03 E0= -.51816830E+03  d E =-.281453E-15
  in kB     -15.27058    -1.26210    -1.30448     0.00155     0.00659    -0.03544
  largest force 1.7 meV/Å
```

The last point's cell, positions and forces are:

```
  volume of cell :      892.39
      direct lattice vectors                 reciprocal lattice vectors
     7.845300315  0.071167896  0.033353699     0.128207580 -0.071292582 -0.022582899
     3.949855489  7.096664263  0.020453216    -0.001210044  0.141635459 -0.017591318
     3.973510788  2.037025182 16.127664612    -0.000263612 -0.000032183  0.062074271

 POSITION                                       TOTAL-FORCE (eV/Angst)
 -----------------------------------------------------------------------------------
      5.92203      4.87089      7.17030        -0.001461     -0.000227      0.000039
      5.87430      6.10999      3.18113         0.000683     -0.001231     -0.000410
      9.84663      4.33397      9.01117         0.001461      0.000227     -0.000039
      9.89436      3.09487     13.00034        -0.000683      0.001231      0.000410
      9.80792      6.79082      1.28310         0.000408     -0.000361      0.001249
      5.96075      2.41404     14.89838        -0.000408      0.000361     -0.001249
      3.11894      1.28531      1.80736         0.000440     -0.001023     -0.000386
     11.28394      6.46157      7.69156        -0.000008     -0.001051     -0.001232
      4.62155      5.04896      0.78154        -0.001170      0.000941      0.000047
      6.96247      7.11013      5.66346        -0.000210     -0.001070     -0.000079
      8.29308      4.57460      2.63671        -0.000832     -0.000174     -0.000701
      7.35631      0.60538      3.71346         0.000310      0.000211      0.000182
     11.14712      4.15589     15.39993         0.001170     -0.000941     -0.000047
      8.40377      3.35597      6.70580         0.000882      0.001360     -0.000459
      7.36489      5.84889      9.47567        -0.000882     -0.001360      0.000459
      7.47559      4.63026     13.54476         0.000832      0.000174      0.000701
      4.48473      2.74329      8.48991         0.000008      0.001051      0.001232
      8.41236      8.59948     12.46801        -0.000310     -0.000211     -0.000182
      8.80620      2.09473     10.51802         0.000210      0.001070      0.000079
     10.90411      5.35224     11.50871         0.000349      0.000215     -0.000341
      4.86455      3.85262      4.67276        -0.000349     -0.000215      0.000341
     12.64973      7.91954     14.37411        -0.000440      0.001023      0.000386
 -----------------------------------------------------------------------------------
    total drift:                                0.000000      0.000000      0.000000
```

The levels, in eV, are:

```
on the mesh  k = 0.0000 0.0000 0.5000  highest filled 2.2160  lowest empty 4.2581
on the mesh  k = 0.3333 0.0000 0.0000  highest filled 2.0515  lowest empty 4.2403
```

The gap is 4.2403 − 2.2160 = 2.0243 eV.

Step 3:

```
point 1
DAV:  13    -0.517885273652E+03    0.37625E-06   -0.98560E-07  1728   0.193E-02
   1 F= -.51788527E+03 E0= -.51788527E+03  d E =-.570127E-33
  in kB     -20.94883    -0.91619    -0.84436    -0.03922    -0.00990    -0.13057
  largest force 12.2 meV/Å
point 2
DAV:   7    -0.517885833481E+03    0.10136E-05   -0.98611E-06  2392   0.323E-02
   1 F= -.51788583E+03 E0= -.51788583E+03  d E =-.169858E-18
  in kB     -21.18286    -1.17705    -1.22795    -0.00291    -0.00118    -0.06136
  largest force 4.5 meV/Å
```

The last point's cell, positions and forces are:

```
  volume of cell :      906.81
      direct lattice vectors                 reciprocal lattice vectors
     8.080812099  0.091675222  0.039256240     0.124678516 -0.072071543 -0.022836674
     4.086722600  7.062183618  0.023823058    -0.001531036  0.142545032 -0.017725408
     4.110323410  2.035724649 16.015957541    -0.000303318 -0.000035377  0.062520068

 POSITION                                       TOTAL-FORCE (eV/Angst)
 -----------------------------------------------------------------------------------
      6.11819      4.84704      7.14718         0.002384     -0.001777      0.001305
      6.06892      6.09266      3.14383        -0.003418     -0.002530      0.001631
     10.15967      4.34255      8.93185        -0.002384      0.001777     -0.001305
     10.20894      3.09692     12.93521         0.003418      0.002530     -0.001631
     10.12195      6.76972      1.30056         0.000516     -0.000060      0.000564
      6.15591      2.41987     14.77848        -0.000516      0.000060     -0.000564
      3.22145      1.28412      1.77169         0.001302     -0.000734     -0.000654
     11.66605      6.44198      7.63711         0.000825      0.000764     -0.000609
      4.75842      5.04763      0.76382        -0.001149      0.000592     -0.000105
      7.12214      7.10241      5.63894        -0.000920      0.000789     -0.000445
      8.51606      4.57862      2.61351         0.000021     -0.000475     -0.000414
      7.63020      0.61362      3.68545        -0.000949     -0.000106      0.000585
     11.51944      4.14195     15.31522         0.001149     -0.000592      0.000105
      8.65020      3.37660      6.65954         0.000835      0.000594     -0.000884
      7.62766      5.81299      9.41949        -0.000835     -0.000594      0.000884
      7.76180      4.61097     13.46553        -0.000021      0.000475      0.000414
      4.61180      2.74761      8.44193        -0.000825     -0.000764      0.000609
      8.64766      8.57597     12.39359         0.000949      0.000106     -0.000585
      9.15571      2.08718     10.44010         0.000920     -0.000789      0.000445
     11.17709      5.37436     11.44287        -0.000871      0.001088     -0.000660
      5.10077      3.81522      4.63617         0.000871     -0.001088      0.000660
     13.05641      7.90546     14.30735        -0.001302      0.000734      0.000654
 -----------------------------------------------------------------------------------
    total drift:                                0.000000      0.000000      0.000000
```

The levels, in eV, are:

```
on the mesh  k = 0.0000 0.0000 0.5000  highest filled 2.0285  lowest empty 4.1146
on the mesh  k = 0.3333 0.0000 0.0000  highest filled 1.8732  lowest empty 4.1010
```

The gap is 4.1010 − 2.0285 = 2.0725 eV.

Step 4:

```
point 1
DAV:  12    -0.517501392494E+03   -0.49147E-06   -0.33325E-06  2056   0.166E-02
   1 F= -.51750139E+03 E0= -.51750139E+03  d E =-.388391E-27
  in kB     -26.50745    -0.88898    -0.81511    -0.01160    -0.03053    -0.03672
  largest force 8.7 meV/Å
point 2
DAV:   9    -0.517501854484E+03    0.14735E-06   -0.94687E-07  1776   0.175E-02
   1 F= -.51750185E+03 E0= -.51750185E+03  d E =-.199912E-13
  in kB     -26.68961    -1.18039    -1.20826    -0.01301     0.00115    -0.05465
  largest force 4.2 meV/Å
```

The last point's cell, positions and forces are:

```
  volume of cell :      920.92
      direct lattice vectors                 reciprocal lattice vectors
     8.323378549  0.104695155  0.043522792     0.121179368 -0.072761394 -0.023068084
     4.220888039  7.021293859  0.026244721    -0.001711862  0.143519748 -0.017860740
     4.245692720  2.029551802 15.901509060    -0.000328845 -0.000037723  0.062979729

 POSITION                                       TOTAL-FORCE (eV/Angst)
 -----------------------------------------------------------------------------------
      6.31529      4.81386      7.12346        -0.000710      0.000303      0.000680
      6.26086      6.06857      3.10826         0.003446     -0.002272     -0.000431
     10.47467      4.34168      8.84782         0.000710     -0.000303     -0.000680
     10.52910      3.08697     12.86302        -0.003446      0.002272      0.000431
     10.44176      6.73487      1.31647         0.000510      0.000223     -0.000114
      6.34820      2.42067     14.65480        -0.000510     -0.000223      0.000114
      3.31818      1.28110      1.73362        -0.000625      0.000127     -0.000279
     12.05213      6.40923      7.57863         0.000335     -0.000745     -0.000280
      4.89587      5.03856      0.74539        -0.001942      0.000904      0.000490
      7.27755      7.08769      5.61592        -0.001329     -0.000095     -0.000033
      8.73905      4.57706      2.59263         0.000097      0.000140      0.000246
      7.91133      0.61213      3.65815         0.000180      0.000061      0.000664
     11.89409      4.11698     15.22588         0.001942     -0.000904     -0.000490
      8.90198      3.39138      6.60738        -0.000147      0.000691      0.000134
      7.88798      5.76416      9.36389         0.000147     -0.000691     -0.000134
      8.05091      4.57848     13.37865        -0.000097     -0.000140     -0.000246
      4.73783      2.74631      8.39265        -0.000335      0.000745      0.000280
      8.87863      8.54341     12.31313        -0.000180     -0.000061     -0.000664
      9.51241      2.06785     10.35536         0.001329      0.000095      0.000033
     11.44993      5.38709     11.37174        -0.000653      0.000134     -0.000594
      5.34003      3.76845      4.59954         0.000653     -0.000134      0.000594
     13.47178      7.87444     14.23766         0.000625     -0.000127      0.000279
 -----------------------------------------------------------------------------------
    total drift:                               -0.000000     -0.000000     -0.000000
```

The levels, in eV, are:

```
on the mesh  k = 0.0000 0.0000 0.5000  highest filled 1.8544  lowest empty 3.9695
on the mesh  k = 0.3333 0.0000 0.0000  highest filled 1.7061  lowest empty 3.9692
```

The gap is 3.9692 − 1.8544 = 2.1148 eV.

Step 5:

```
point 1
DAV:  12    -0.517021305798E+03   -0.50613E-06   -0.19647E-06  1824   0.116E-02
   1 F= -.51702131E+03 E0= -.51702131E+03  d E =-.732265E-31
  in kB     -31.64466    -0.93019    -0.83607     0.02115    -0.05775     0.00375
  largest force 14.4 meV/Å
point 2
DAV:   7    -0.517021825967E+03    0.24982E-06   -0.94310E-06  2168   0.226E-02
   1 F= -.51702183E+03 E0= -.51702183E+03  d E =-.936555E-23
  in kB     -31.72818    -1.17202    -1.19989     0.00848    -0.00459    -0.04673
  largest force 6.2 meV/Å
```

The last point's cell, positions and forces are:

```
  volume of cell :      934.43
      direct lattice vectors                 reciprocal lattice vectors
     8.573139812  0.109499191  0.043617091     0.117699183 -0.073405591 -0.023240774
     4.352101496  6.969879194  0.026276387    -0.001755848  0.144638713 -0.017990482
     4.375113974  2.016755653 15.787175996    -0.000322259 -0.000037932  0.063436705

 POSITION                                       TOTAL-FORCE (eV/Angst)
 -----------------------------------------------------------------------------------
      6.51094      4.76777      7.09764        -0.000481      0.000325      0.001173
      6.44948      6.03408      3.07381        -0.000451      0.003877     -0.000875
     10.78941      4.32836      8.75942         0.000481     -0.000325     -0.001173
     10.85087      3.06205     12.78326         0.000451     -0.003877      0.000875
     10.77543      6.68824      1.32164         0.000010     -0.005516     -0.002857
      6.52492      2.40790     14.53543        -0.000010      0.005516      0.002857
      3.38419      1.28232      1.68858        -0.000216      0.000582      0.000224
     12.43551      6.35836      7.51232         0.000518     -0.000272     -0.000400
      5.02243      5.01351      0.72833        -0.002981      0.001358     -0.000167
      7.43099      7.05975      5.59280        -0.001519      0.001018     -0.000235
      8.96450      4.57524      2.56719        -0.000624     -0.000445      0.001951
      8.20238      0.60130      3.63082         0.000237     -0.000467      0.000282
     12.27793      4.08263     15.12874         0.002981     -0.001358      0.000167
      9.15926      3.39791      6.54913        -0.000352      0.000660     -0.000415
      8.14110      5.69823      9.30794         0.000352     -0.000660      0.000415
      8.33585      4.52090     13.28988         0.000624      0.000445     -0.001951
      4.86484      2.73777      8.34475        -0.000518      0.000272      0.000400
      9.09798      8.49484     12.22625        -0.000237      0.000467     -0.000282
      9.86937      2.03638     10.26427         0.001519     -0.001018      0.000235
     11.71901      5.38845     11.29603        -0.000133     -0.000303     -0.000826
      5.58134      3.70769      4.56103         0.000133      0.000303      0.000826
     13.91617      7.81382     14.16849         0.000216     -0.000582     -0.000224
 -----------------------------------------------------------------------------------
    total drift:                                0.000000      0.000000      0.000000
```

The levels, in eV, are:

```
on the mesh  k = 0.0000 0.0000 0.5000  highest filled 1.7012  lowest empty 3.8273
```

The gap is 3.8273 − 1.7012 = 2.1261 eV.

Step 6:

```
point 1
DAV:  14    -0.516465729946E+03    0.29137E-06   -0.72227E-07  1760   0.128E-02
   1 F= -.51646573E+03 E0= -.51646573E+03  d E =-.284379E-29
  in kB     -33.94176    -1.01046    -0.90768     0.15713    -0.03080     0.01117
  largest force 21.6 meV/Å
point 2
DAV:  10    -0.516467065874E+03    0.61596E-06   -0.60979E-06  2256   0.198E-02
   1 F= -.51646707E+03 E0= -.51646707E+03  d E =-.963349E-13
  in kB     -34.30662    -1.16256    -1.18949    -0.05947     0.01615    -0.08837
  largest force 8.3 meV/Å
point 3
DAV:  12    -0.516467467515E+03    0.28002E-06   -0.24835E-06  1832   0.121E-02
   1 F= -.51646747E+03 E0= -.51646747E+03  d E =-.425161E-11
  in kB     -34.05370    -1.24425    -1.28994    -0.04547     0.01844    -0.07403
  largest force 6.4 meV/Å
point 4
DAV:  13    -0.516462639851E+03    0.64618E-06   -0.17247E-06  1728   0.119E-02
   1 F= -.51646264E+03 E0= -.51646264E+03  d E =-.315818E-12
  in kB     -32.66714    -1.33197    -1.44973    -0.12038     0.02175    -0.05585
  largest force 37.8 meV/Å
point 5
DAV:  12    -0.516467441717E+03    0.11372E-06   -0.49872E-06  2248   0.141E-02
   1 F= -.51646744E+03 E0= -.51646744E+03  d E =-.307809E-47
  in kB     -33.78918    -1.20450    -1.22561    -0.01540     0.00478    -0.04484
  largest force 3.8 meV/Å
```

The last point's cell, positions and forces are:

```
  volume of cell :      948.71
      direct lattice vectors                 reciprocal lattice vectors
     8.830058973  0.085676702  0.031901610     0.114048930 -0.073796787 -0.023074586
     4.464706287  6.890083464  0.031591209    -0.001351377  0.146095775 -0.018314492
     4.480413124  2.011193897 15.712813956    -0.000228836 -0.000143902  0.063725994

 POSITION                                       TOTAL-FORCE (eV/Angst)
 -----------------------------------------------------------------------------------
      6.68825      4.70364      7.09100        -0.000465     -0.001766     -0.000442
      6.56620      6.01688      3.08014        -0.003772      0.000245      0.000334
     11.08693      4.28331      8.68531         0.000465      0.001766      0.000442
     11.20898      2.97007     12.69617         0.003772     -0.000245     -0.000334
     11.15885      6.60074      1.30292         0.000828     -0.000833      0.000901
      6.61632      2.38621     14.47339        -0.000828      0.000833     -0.000901
      3.24164      1.34943      1.63602         0.002391     -0.000050     -0.001451
     12.79944      6.27150      7.46923         0.000109     -0.000436      0.000770
      5.04581      4.95229      0.75595        -0.003171      0.000315     -0.000108
      7.55189      7.02484      5.59935        -0.000030     -0.000351      0.000015
      9.12257      4.62101      2.51838        -0.000664      0.000080     -0.000614
      8.44865      0.56844      3.65073        -0.001750      0.001412      0.000064
     12.72937      4.03466     15.02036         0.003171     -0.000315      0.000108
      9.41229      3.40540      6.48844        -0.000011      0.000039     -0.000289
      8.36289      5.58155      9.28787         0.000011     -0.000039      0.000289
      8.65261      4.36594     13.25793         0.000664     -0.000080      0.000614
      4.97574      2.71545      8.30708        -0.000109      0.000436     -0.000770
      9.32653      8.41852     12.12558         0.001750     -0.001412     -0.000064
     10.22329      1.96211     10.17695         0.000030      0.000351     -0.000015
     11.98002      5.35070     11.23188         0.000499     -0.000172     -0.000787
      5.79516      3.63625      4.54443        -0.000499      0.000172      0.000787
     14.53354      7.63752     14.14029        -0.002391      0.000050      0.001451
 -----------------------------------------------------------------------------------
    total drift:                                0.000000     -0.000000      0.000000
```

The levels, in eV, are:

```
on the mesh  k = 0.0000 0.0000 0.5000  highest filled 1.5734  lowest empty 3.6715
on the mesh  k = 0.0000 0.3333 0.5000  highest filled 1.4876  lowest empty 3.6648
```

The gap is 3.6648 − 1.5734 = 2.0914 eV.

Step 7:

```
point 1
DAV:  16    -0.515793470561E+03   -0.30041E-06   -0.34341E-07  1712   0.116E-02
   1 F= -.51579347E+03 E0= -.51579347E+03  d E =-.675172E-36
  in kB     -43.88415    -6.06752    -5.86052    -0.61320    -0.08620    -0.17996
  largest force 216.7 meV/Å
point 2
DAV:  13    -0.515894458964E+03    0.36685E-06   -0.10429E-06  1800   0.215E-02
   1 F= -.51589446E+03 E0= -.51589446E+03  d E =-.358469E-42
  in kB     -33.84773    -1.29894    -0.92979    -0.22660     0.14409    -0.24620
  largest force 63.9 meV/Å
point 3
DAV:  13    -0.515917700895E+03   -0.50219E-06   -0.15204E-06  1768   0.189E-02
   1 F= -.51591770E+03 E0= -.51591770E+03  d E =-.191955E-40
  in kB     -28.65139    -1.06069    -0.76895    -0.52121     0.29904    -0.45801
  largest force 106.5 meV/Å
point 4
DAV:  13    -0.515946150158E+03   -0.31070E-06   -0.99277E-07  1696   0.197E-02
   1 F= -.51594615E+03 E0= -.51594615E+03  d E =-.760589E-46
  in kB     -23.84151    -1.55581    -1.62564    -0.91488     0.42775    -0.12856
  largest force 131.7 meV/Å
point 5
DAV:  13    -0.515990857357E+03   -0.32090E-06   -0.14703E-06  1712   0.146E-02
   1 F= -.51599086E+03 E0= -.51599086E+03  d E =-.577217E-16
  in kB     -20.39916    -2.57935    -2.66304    -0.02986     0.32689     0.96260
  largest force 196.4 meV/Å
point 6
DAV:  13    -0.516075772182E+03    0.40744E-06   -0.68143E-06  2640   0.165E-02
   1 F= -.51607577E+03 E0= -.51607577E+03  d E =-.803023E-31
  in kB     -13.80710    -2.52007    -2.81653    -0.08700     0.20108     0.57358
  largest force 205.6 meV/Å
point 7
DAV:  14    -0.516159467535E+03    0.36197E-06   -0.73574E-07  1792   0.103E-02
   1 F= -.51615947E+03 E0= -.51615947E+03  d E =-.652602E-12
  in kB      -7.87537    -1.85109    -1.53133    -0.89226     0.23812    -0.75496
  largest force 263.6 meV/Å
point 8
DAV:  14    -0.516228021573E+03    0.87687E-06   -0.14150E-06  1736   0.119E-02
   1 F= -.51622802E+03 E0= -.51622802E+03  d E =-.331988E-11
  in kB      -2.80108    -0.84080    -0.80499    -1.14475     0.19155    -0.37250
  largest force 216.4 meV/Å
point 9
DAV:  12    -0.516296308857E+03    0.70216E-06   -0.25462E-06  1936   0.202E-02
   1 F= -.51629631E+03 E0= -.51629631E+03  d E =-.454439E-42
  in kB      -4.66699    -1.24422    -0.60271     1.43575    -0.06742     1.75101
  largest force 254.7 meV/Å
point 10
DAV:  14    -0.516354045792E+03    0.15952E-06   -0.10194E-06  1776   0.204E-02
   1 F= -.51635405E+03 E0= -.51635405E+03  d E =-.965816E-48
  in kB      -3.09007    -0.51377    -2.78220     0.60957    -0.23285     1.58980
  largest force 135.5 meV/Å
point 11
DAV:  12    -0.516382686414E+03   -0.85856E-06   -0.33579E-06  1904   0.154E-02
   1 F= -.51638269E+03 E0= -.51638269E+03  d E =-.379848E-11
  in kB      -1.91044    -3.07417    -2.22940    -1.46953     1.38773    -0.16825
  largest force 323.7 meV/Å
point 12
DAV:  14    -0.516409103451E+03   -0.57551E-06   -0.66173E-07  1800   0.172E-02
   1 F= -.51640910E+03 E0= -.51640910E+03  d E =-.194226E-40
  in kB      -2.83443    -2.79201    -2.13081    -0.98453     0.08036    -0.47212
  largest force 263.9 meV/Å
point 13
DAV:  11    -0.516449819396E+03    0.10760E-05   -0.17156E-06  1768   0.115E-02
   1 F= -.51644982E+03 E0= -.51644982E+03  d E =-.363874E-36
  in kB      -3.24201     0.55315    -1.33299     0.56577    -0.84871     0.32978
  largest force 188.4 meV/Å
point 14
DAV:  13    -0.516470926920E+03   -0.72729E-06   -0.87745E-07  1736   0.137E-02
   1 F= -.51647093E+03 E0= -.51647093E+03  d E =-.175900E-30
  in kB      -3.48605    -2.53091    -2.59169    -0.45253     0.77811     1.06684
  largest force 161.0 meV/Å
point 15
DAV:  11    -0.516483787740E+03    0.36025E-06   -0.42347E-06  2280   0.164E-02
   1 F= -.51648379E+03 E0= -.51648379E+03  d E =-.321115E-34
  in kB      -2.70636    -0.04645    -1.09113     0.05865    -0.56790    -0.55332
  largest force 189.0 meV/Å
point 16
DAV:  13    -0.516454681672E+03    0.36778E-06   -0.34816E-06  2008   0.188E-02
   1 F= -.51645468E+03 E0= -.51645468E+03  d E =-.995143E-43
  in kB      -3.76437    -3.29895    -2.56263    -0.03216    -0.36894    -2.20874
  largest force 251.5 meV/Å
point 17
DAV:  12    -0.516496348983E+03   -0.90915E-06   -0.64755E-06  2560   0.186E-02
   1 F= -.51649635E+03 E0= -.51649635E+03  d E =-.531728E-32
  in kB      -3.70228    -0.77013    -1.37050    -0.35339    -0.08588     0.54320
  largest force 69.6 meV/Å
point 18
DAV:  11    -0.516502079795E+03    0.26862E-06   -0.15310E-06  1792   0.118E-02
   1 F= -.51650208E+03 E0= -.51650208E+03  d E =-.650519E-36
  in kB      -3.04377    -1.75543    -1.56422     0.08268     0.10031    -0.07608
  largest force 58.5 meV/Å
```

The last point's cell, positions and forces are:

```
  volume of cell :      924.54
      direct lattice vectors                 reciprocal lattice vectors
     9.091755516 -0.343336153  0.061109822     0.107478763 -0.070545605 -0.022770403
     4.275707965  6.463868721  0.155916104     0.005857863  0.151343096 -0.021219191
     4.570072458  1.985202111 15.420827478    -0.000485145 -0.001250633  0.065152140

 POSITION                                       TOTAL-FORCE (eV/Angst)
 -----------------------------------------------------------------------------------
      7.12641      4.16486      6.88098         0.015496      0.028113     -0.036252
      6.74773      5.89063      3.09497         0.011946     -0.006402     -0.004658
     10.81113      3.94088      8.75688        -0.015496     -0.028113      0.036252
     11.18981      2.21511     12.54288        -0.011946      0.006402      0.004658
     11.83644      4.91793      1.13703        -0.011490      0.045349     -0.035186
      6.10110      3.18781     14.50082         0.011490     -0.045349      0.035186
      3.35048      1.87581      1.72558        -0.008401      0.008448      0.001264
     12.41883      5.54470      7.32096         0.017181      0.016408     -0.011657
      6.09800      4.87971      0.42346         0.011918      0.042170     -0.025730
      7.47505      6.79562      5.73020        -0.003874     -0.012314      0.005173
      9.38846      4.66846      2.78229         0.006175     -0.011856      0.003274
     13.16513      6.48166      3.44484        -0.009377     -0.001913     -0.006772
     11.83953      3.22603     15.21439        -0.011918     -0.042170      0.025730
      9.53914      2.83250      6.37700        -0.006098     -0.008803     -0.003401
      8.39840      5.27324      9.26085         0.006098      0.008803      0.003401
      8.54908      3.43728     12.85557        -0.006175      0.011856     -0.003274
      5.51871      2.56103      8.31689        -0.017181     -0.016408      0.011657
      4.77240      1.62407     12.19302         0.009377      0.001913      0.006772
     10.46249      1.31011      9.90765         0.003874      0.012314     -0.005173
     11.90942      4.74989     11.29273        -0.012115     -0.011939     -0.013906
      6.02812      3.35584      4.34512         0.012115      0.011939      0.013906
     14.58706      6.22993     13.91227         0.008401     -0.008448     -0.001264
 -----------------------------------------------------------------------------------
    total drift:                                0.000000     -0.000000     -0.000000
```

The levels, in eV, are:

```
on the mesh  k = 0.0000 0.0000 0.5000  highest filled 1.7689  lowest empty 3.9452
on the mesh  k = 0.0000 0.0000 0.0000  highest filled 1.7404  lowest empty 3.9060
```

The gap is 3.9060 − 1.7689 = 2.1371 eV.

The table follows the longest of each kind of bond that the unstrained crystal has, which are the contacts within 1.2 times an atom's nearest distance and under 1 Å longer than the sum of the covalent radii, or else under 1.1 times that sum, counting only a cation's distances to anions. Together, the steps are:

| strain (%) | stress (GPa) | energy (meV/atom) | volume (Å³/atom) | space group | gap on the mesh (eV) | longest Sc–I (Å) | longest Sn–I (Å) |
| --- | --- | --- | --- | --- | --- | --- | --- |
| 0.00 | -0.003 | 0.00 | 39.262 | P-1 | 1.931 | 2.908 | 3.408 |
| 3.00 | 0.737 | 2.77 | 39.895 | P-1 | 1.974 | 2.928 | 3.406 |
| 6.09 | 1.400 | 10.78 | 40.563 | P-1 | 2.024 | 2.952 | 3.402 |
| 9.28 | 1.993 | 23.62 | 41.218 | P-1 | 2.072 | 2.980 | 3.399 |
| 12.56 | 2.545 | 41.07 | 41.860 | P-1 | 2.115 | 3.014 | 3.397 |
| 15.94 | 3.051 | 62.89 | 42.474 | P-1 | 2.126 | 3.057 | 3.440 |
| 19.41 | 3.259 | 88.09 | 43.123 | P-1 | 2.091 | 3.116 | 3.839 |
| 22.94 | 0.181 | 86.52 | 42.025 | P-1 | 2.137 | 4.189 | 5.476 |

At step 7 the atoms were still moving when the relaxation stopped, with a force of 59 meV/Å, so that row is no relaxed state. In the relaxed steps the other five stresses stay within 0.005 GPa of the unstrained cell's. The first step's rise in stress over its strain is 24.7 GPa, where the elastic tensor, calculated separately, gives 26.9 for a very small one. The work of a step is the mean of stress times volume at its two ends, times its logarithmic strain, summed over the components. Up to step 6 that comes to 87.6 meV per atom, against a rise in energy of 88.1.

The stress was at its highest in the last relaxed step, and the next step did not settle, so that stress, 3.26 GPa at a strain of 19.4%, is only a lower bound on this path's strength.

### The shear on (0 0 −1) along [1 0 0]

In Cartesian axes the plane's normal is (0.00, 0.00, -1.00), and the side that it faces slides along (1.00, 0.00, 0.00). Each step adds a strain of 4% to the last cell. Step 4, where the stress falls, started without a guess.

Step 1:

```
point 1
DAV:  13    -0.518368832235E+03    0.95062E-06   -0.94893E-07  1736   0.205E-02
   1 F= -.51836883E+03 E0= -.51836883E+03  d E =-.648399E-18
  in kB      -1.21935    -1.28294    -1.29518     0.10087    -0.05130     3.32326
  largest force 13.8 meV/Å
point 2
DAV:   8    -0.518369246419E+03    0.46372E-06   -0.26515E-06  1784   0.180E-02
   1 F= -.51836925E+03 E0= -.51836925E+03  d E =-.230407E-11
  in kB      -1.27276    -1.26711    -1.26047     0.00495     0.01307     3.36144
  largest force 3.1 meV/Å
```

The last point's cell, positions and forces are:

```
  volume of cell :      864.31
      direct lattice vectors                 reciprocal lattice vectors
     7.380276311 -0.014828324  0.005000408     0.135368445 -0.069023082 -0.016002896
     3.637714474  7.125749767  0.036902102     0.000293945  0.140278537 -0.017859228
     3.005687541  2.085466686 16.430145774    -0.000041859 -0.000294059  0.060908715

 POSITION                                       TOTAL-FORCE (eV/Angst)
 -----------------------------------------------------------------------------------
      5.18180      4.90834      7.26414         0.000826      0.000291      0.000518
      5.31749      6.13785      3.29672        -0.000620     -0.001415      0.001529
      8.84188      4.28804      9.20791        -0.000826     -0.000291     -0.000518
      8.70618      3.05853     13.17533         0.000620      0.001415     -0.001529
      9.05333      6.78695      1.26260         0.001528     -0.001549      0.002237
      4.97034      2.40943     15.20945        -0.001528      0.001549     -0.002237
      2.80930      1.31051      1.91733         0.002994      0.000456     -0.000613
     10.16589      6.44245      7.80943         0.000711     -0.000195      0.000273
      4.22119      5.04969      0.82951        -0.000234      0.000216      0.000565
      6.35736      7.11194      5.79531         0.002100      0.001298      0.001382
      7.68432      4.56440      2.75409        -0.001764      0.001974      0.000857
      6.69564      0.60656      3.74083         0.001291      0.001494     -0.000139
      9.80248      4.14670     15.64254         0.000234     -0.000216     -0.000565
      7.55522      3.28587      6.83919        -0.001580      0.000123     -0.000610
      6.46846      5.91052      9.63286         0.001580     -0.000123      0.000610
      6.33936      4.63199     13.71796         0.001764     -0.001974     -0.000857
      3.85779      2.75394      8.66262        -0.000711      0.000195     -0.000273
      7.32804      8.58983     12.73121        -0.001291     -0.001494      0.000139
      7.66632      2.08445     10.67674        -0.002100     -0.001298     -0.001382
      9.87697      5.26741     11.71282         0.001349     -0.000695      0.000357
      4.14671      3.92898      4.75923        -0.001349      0.000695     -0.000357
     11.21437      7.88588     14.55471        -0.002994     -0.000456      0.000613
 -----------------------------------------------------------------------------------
    total drift:                                0.000000     -0.000000      0.000000
```

The levels, in eV, are:

```
on the mesh  k = 0.0000 0.0000 0.5000  highest filled 2.5827  lowest empty 4.5341
on the mesh  k = 0.3333 0.0000 0.5000  highest filled 2.4545  lowest empty 4.5293
```

The gap is 4.5293 − 2.5827 = 1.9466 eV.

Step 2:

```
point 1
DAV:  13    -0.518263186128E+03    0.85431E-06   -0.11343E-06  1768   0.212E-02
   1 F= -.51826319E+03 E0= -.51826319E+03  d E =-.970432E-25
  in kB      -1.14761    -1.23740    -1.30176     0.11449    -0.02798     6.39164
  largest force 17.2 meV/Å
point 2
DAV:  11    -0.518264419251E+03    0.32831E-06   -0.96374E-07  1752   0.993E-03
   1 F= -.51826442E+03 E0= -.51826442E+03  d E =-.234523E-11
  in kB      -1.24481    -1.30118    -1.27596     0.05408     0.06047     6.41421
  largest force 2.9 meV/Å
point 3
DAV:  10    -0.518264662556E+03   -0.84094E-06   -0.10739E-05  2984   0.168E-02
   1 F= -.51826466E+03 E0= -.51826466E+03  d E =-.185305E-46
  in kB      -1.30343    -1.27792    -1.30446    -0.02512     0.03165     6.33017
  largest force 5.8 meV/Å
```

The last point's cell, positions and forces are:

```
  volume of cell :      867.32
      direct lattice vectors                 reciprocal lattice vectors
     7.367809531 -0.042815267  0.004835787     0.135334223 -0.068491785 -0.010189310
     3.603223474  7.108826298  0.072944113     0.000828218  0.140439661 -0.018444361
     2.336805068  2.157654023 16.533811245    -0.000043236 -0.000599561  0.060566476

 POSITION                                       TOTAL-FORCE (eV/Angst)
 -----------------------------------------------------------------------------------
      4.84194      4.93472      7.32975         0.000482     -0.005741      0.000253
      5.14038      6.17160      3.36138        -0.000622     -0.002006     -0.001176
      8.46589      4.28895      9.28184        -0.000482      0.005741     -0.000253
      8.16746      3.05207     13.25021         0.000622      0.002006      0.001176
      8.89829      6.78923      1.30093         0.000824     -0.001585     -0.000576
      4.40955      2.43443     15.31066        -0.000824      0.001585      0.000576
      2.69412      1.34958      1.98339        -0.000046     -0.000107     -0.000096
      9.80842      6.43127      7.86611        -0.000119      0.000099      0.000148
      4.07306      5.08226      0.88172        -0.000119      0.000541      0.000241
      6.08178      7.13516      5.89471        -0.000750     -0.000654     -0.000174
      7.50955      4.59728      2.82752        -0.000309      0.000535     -0.000507
      6.53313      0.64841      3.72888        -0.000223      0.000117      0.001244
      9.23478      4.14141     15.72987         0.000119     -0.000541     -0.000241
      7.20263      3.28801      6.90879        -0.000171     -0.000076     -0.000182
      6.10520      5.93565      9.70280         0.000171      0.000076      0.000182
      5.79828      4.62638     13.78408         0.000309     -0.000535      0.000507
      3.49942      2.79240      8.74549         0.000119     -0.000099     -0.000148
      6.77471      8.57525     12.88272         0.000223     -0.000117     -0.001244
      7.22605      2.08851     10.71689         0.000750      0.000654      0.000174
      9.42004      5.24975     11.81511        -0.000267      0.000228      0.000479
      3.88780      3.97392      4.79648         0.000267     -0.000228     -0.000479
     10.61372      7.87408     14.62820         0.000046      0.000107      0.000096
 -----------------------------------------------------------------------------------
    total drift:                                0.000000     -0.000000      0.000000
```

The levels, in eV, are:

```
on the mesh  k = 0.0000 0.0000 0.5000  highest filled 2.5010  lowest empty 4.5149
on the mesh  k = -0.3333 0.3333 0.5000  highest filled 2.3018  lowest empty 4.5050
```

The gap is 4.5050 − 2.5010 = 2.0040 eV.

Step 3:

```
point 1
DAV:  12    -0.518100944568E+03    0.10566E-05   -0.94021E-06  3152   0.179E-02
   1 F= -.51810094E+03 E0= -.51810094E+03  d E =-.197606E-33
  in kB      -1.14856    -1.17000    -1.28321     0.01415     0.01098     8.75108
  largest force 16.4 meV/Å
point 2
DAV:   9    -0.518102902032E+03   -0.41606E-06   -0.92712E-06  2680   0.289E-02
   1 F= -.51810290E+03 E0= -.51810290E+03  d E =-.157271E-30
  in kB      -1.24168    -1.33221    -1.29998     0.06311     0.07660     8.64834
  largest force 9.0 meV/Å
point 3
DAV:  11    -0.518103461218E+03    0.78860E-06   -0.24838E-06  2048   0.183E-02
   1 F= -.51810346E+03 E0= -.51810346E+03  d E =-.494096E-36
  in kB      -1.28665    -1.30733    -1.27058     0.04136     0.02881     8.43311
  largest force 14.0 meV/Å
point 4
DAV:  10    -0.518103615843E+03   -0.50976E-06   -0.60249E-06  2528   0.139E-02
   1 F= -.51810362E+03 E0= -.51810362E+03  d E =-.189046E-32
  in kB      -1.25587    -1.25364    -1.25023     0.03542     0.02878     8.49827
  largest force 5.7 meV/Å
```

The last point's cell, positions and forces are:

```
  volume of cell :      874.09
      direct lattice vectors                 reciprocal lattice vectors
     7.349645267 -0.123132327  0.004367999     0.134945970 -0.066710017 -0.004388553
     3.514113874  7.101243014  0.111987878     0.002356059  0.139954958 -0.019052300
     1.647811700  2.238268823 16.645715056    -0.000051262 -0.000924074  0.060204851

 POSITION                                       TOTAL-FORCE (eV/Angst)
 -----------------------------------------------------------------------------------
      4.46045      4.95780      7.40281        -0.002258     -0.000648      0.001944
      4.87855      6.21680      3.43504        -0.001979      0.001270      0.000500
      8.05112      4.25858      9.35926         0.002258      0.000648     -0.001944
      7.63302      2.99958     13.32703         0.001979     -0.001270     -0.000500
      8.65211      6.78768      1.34012        -0.004830      0.002807      0.000985
      3.85946      2.42870     15.42195         0.004830     -0.002807     -0.000985
      2.55257      1.38564      2.06539        -0.000097      0.000481     -0.000351
      9.42002      6.38666      7.93685        -0.001220      0.000980      0.000270
      3.81069      5.13684      0.96164         0.001525     -0.001255     -0.000489
      5.75184      7.15437      5.99710        -0.000308      0.000208      0.000171
      7.23892      4.62106      2.86292         0.000171      0.000014      0.000256
      6.34066      0.64666      3.72609        -0.000225      0.000112      0.000084
      8.70088      4.07954     15.80044        -0.001525      0.001255      0.000489
      6.79896      3.27664      6.97677         0.000330     -0.000081     -0.000303
      5.71261      5.93974      9.78530        -0.000330      0.000081      0.000303
      5.27265      4.59532     13.89915        -0.000171     -0.000014     -0.000256
      3.09155      2.82972      8.82522         0.001220     -0.000980     -0.000270
      6.17091      8.56972     13.03598         0.000225     -0.000112     -0.000084
      6.75973      2.06201     10.76497         0.000308     -0.000208     -0.000171
      8.95327      5.18563     11.91420         0.000010     -0.000065      0.000179
      3.55830      4.03075      4.84787        -0.000010      0.000065     -0.000179
      9.95900      7.83074     14.69668         0.000097     -0.000481      0.000351
 -----------------------------------------------------------------------------------
    total drift:                                0.000000      0.000000      0.000000
```

The levels, in eV, are:

```
on the mesh  k = 0.0000 0.0000 0.5000  highest filled 2.3306  lowest empty 4.4686
on the mesh  k = 0.3333 0.3333 0.0000  highest filled 2.2472  lowest empty 4.4372
```

The gap is 4.4372 − 2.3306 = 2.1066 eV.

Step 4:

```
point 1
DAV:  13    -0.517834317027E+03    0.33036E-07   -0.60630E-07  1696   0.124E-02
   1 F= -.51783432E+03 E0= -.51783432E+03  d E =-.921399E-42
  in kB      -1.82560    -3.00012     2.53225     0.06574     2.67035    16.17981
  largest force 178.0 meV/Å
point 2
DAV:  12    -0.517895328049E+03   -0.83853E-06   -0.66875E-06  2376   0.239E-02
   1 F= -.51789533E+03 E0= -.51789533E+03  d E =-.258278E-15
  in kB      -1.16603    -0.67140    -0.86240    -0.15174     0.04831    10.51777
  largest force 36.1 meV/Å
point 3
DAV:  10    -0.517901765298E+03   -0.19898E-06   -0.34652E-06  2008   0.129E-02
   1 F= -.51790177E+03 E0= -.51790177E+03  d E =-.864440E-12
  in kB      -1.19066    -0.80066    -1.34078    -0.29102    -0.21535    10.13196
  largest force 13.7 meV/Å
point 4
DAV:  10    -0.517911625301E+03   -0.25699E-06   -0.24482E-06  1984   0.154E-02
   1 F= -.51791163E+03 E0= -.51791163E+03  d E =-.382218E-40
  in kB      -1.15941    -0.98331    -1.61821    -0.52002    -0.32419     9.54013
  largest force 19.0 meV/Å
point 5
DAV:  14    -0.517925731032E+03    0.60012E-06   -0.76108E-07  1696   0.140E-02
   1 F= -.51792573E+03 E0= -.51792573E+03  d E =-.135547E-37
  in kB      -1.44901    -1.36142    -1.90701    -0.60765    -0.36060     8.88998
  largest force 21.9 meV/Å
point 6
DAV:  12    -0.517948749513E+03   -0.82183E-06   -0.13000E-06  1728   0.152E-02
   1 F= -.51794875E+03 E0= -.51794875E+03  d E =-.332670E-30
  in kB      -1.29547    -1.02816    -1.63328    -0.86082    -0.43206     8.28444
  largest force 27.9 meV/Å
point 7
DAV:  22    -0.517983375454E+03    0.58607E-06   -0.11514E-06  1640   0.160E-02
   1 F= -.51798338E+03 E0= -.51798338E+03  d E =-.376854E-24
  in kB      -1.11855    -0.83438    -1.55157    -1.12354    -0.44970     7.40870
  largest force 35.1 meV/Å
point 8
DAV:  17    -0.518026568821E+03   -0.24034E-06   -0.81191E-07  1680   0.112E-02
   1 F= -.51802657E+03 E0= -.51802657E+03  d E =-.882405E-20
  in kB      -1.08924    -0.68769    -1.59359    -1.35239    -0.56521     6.63472
  largest force 42.7 meV/Å
point 9
DAV:  12    -0.518076703481E+03   -0.35259E-06   -0.22004E-06  1904   0.174E-02
   1 F= -.51807670E+03 E0= -.51807670E+03  d E =-.144889E-15
  in kB      -1.28946    -0.74463    -1.69124    -1.15325    -0.76855     5.96678
  largest force 54.7 meV/Å
point 10
DAV:  12    -0.518130844486E+03   -0.55999E-06   -0.14520E-06  1800   0.133E-02
   1 F= -.51813084E+03 E0= -.51813084E+03  d E =-.594239E-12
  in kB      -1.44691    -1.09957    -2.00445    -1.11530    -0.75921     5.48879
  largest force 54.5 meV/Å
point 11
DAV:  10    -0.518182113801E+03   -0.55889E-06   -0.47404E-06  2480   0.161E-02
   1 F= -.51818211E+03 E0= -.51818211E+03  d E =-.104827E-45
  in kB      -1.26626    -1.42275    -2.03645    -1.26940    -0.66915     4.92670
  largest force 53.8 meV/Å
point 12
DAV:  10    -0.518226495885E+03   -0.62209E-06   -0.57623E-06  2576   0.157E-02
   1 F= -.51822650E+03 E0= -.51822650E+03  d E =-.798442E-40
  in kB      -0.96154    -1.32509    -1.88021    -1.04558    -0.46008     4.45695
  largest force 52.5 meV/Å
point 13
DAV:  16    -0.518257278502E+03   -0.56396E-07   -0.75649E-07  1720   0.165E-02
   1 F= -.51825728E+03 E0= -.51825728E+03  d E =-.105362E-10
  in kB      -0.57282    -0.84626    -1.47461    -0.54880    -0.25943     3.95282
  largest force 49.6 meV/Å
point 14
DAV:  11    -0.518264132396E+03    0.90778E-06   -0.84977E-06  2848   0.175E-02
   1 F= -.51826413E+03 E0= -.51826413E+03  d E =-.883357E-37
  in kB      -0.68073    -1.01348    -1.27020    -0.55146    -0.18764     3.74569
  largest force 82.3 meV/Å
point 15
DAV:  10    -0.518269197009E+03    0.96703E-06   -0.82191E-06  2376   0.199E-02
   1 F= -.51826920E+03 E0= -.51826920E+03  d E =-.990816E-34
  in kB      -1.09581    -1.85829    -1.02866    -0.14658    -0.15133     3.81610
  largest force 58.3 meV/Å
point 16
DAV:  12    -0.518276349867E+03   -0.34213E-06   -0.49660E-06  2448   0.118E-02
   1 F= -.51827635E+03 E0= -.51827635E+03  d E =-.603389E-34
  in kB      -1.27907    -2.09149    -1.07560    -0.02575    -0.20921     3.80762
  largest force 51.0 meV/Å
point 17
DAV:  14    -0.518281443477E+03    0.30157E-06   -0.95762E-07  1776   0.132E-02
   1 F= -.51828144E+03 E0= -.51828144E+03  d E =-.302201E-35
  in kB      -1.73859    -2.16674    -1.51385     0.07521    -0.18627     4.23315
  largest force 33.2 meV/Å
point 18
DAV:   8    -0.518282780465E+03    0.32983E-06   -0.51817E-06  2016   0.192E-02
   1 F= -.51828278E+03 E0= -.51828278E+03  d E =-.392819E-37
  in kB      -1.35776    -1.25291    -1.38721     0.25360    -0.39347     4.10268
  largest force 21.2 meV/Å
```

The last point's cell, positions and forces are:

```
  volume of cell :      875.29
      direct lattice vectors                 reciprocal lattice vectors
     7.286021099 -1.300064137  0.006387149     0.129492697 -0.043469081  0.000138830
     2.340262892  6.971443654 -0.033899696     0.024148483  0.135255261 -0.016571461
     0.614075225  1.881201922 16.249107223    -0.000000521  0.000299263  0.061507216

 POSITION                                       TOTAL-FORCE (eV/Angst)
 -----------------------------------------------------------------------------------
      3.37888      4.41968      7.15286        -0.004134     -0.004886     -0.007340
      3.85431      5.66187      3.20414        -0.017204     -0.009589      0.002070
      6.86148      3.13290      9.06873         0.004134      0.004886      0.007340
      6.38605      1.89071     13.01746         0.017204      0.009589     -0.002070
      7.64402      5.63276      1.17596         0.008280      0.001584      0.005545
      2.59634      1.91982     15.04564        -0.008280     -0.001584     -0.005545
      3.07453      0.74342      1.93719         0.011847      0.017378     -0.002408
      8.57026      5.04491      7.72189         0.005217      0.009392      0.001692
      2.62776      4.80231      0.70998         0.003978     -0.000017      0.006096
      4.96802      6.39388      5.74303         0.005945      0.008908     -0.002849
      5.91731      3.69087      2.70409        -0.009203     -0.009424      0.003141
      6.76552     -0.57354      3.68601         0.003161      0.000752     -0.001270
      7.61259      2.75028     15.51162        -0.003978      0.000017     -0.006096
      5.42319      2.39410      6.69668        -0.004880     -0.005863     -0.004624
      4.81717      5.15848      9.52492         0.004880      0.005863      0.004624
      4.32305      3.86172     13.51750         0.009203      0.009424     -0.003141
      1.67010      2.50767      8.49971        -0.005217     -0.009392     -0.001692
      3.47484      8.12612     12.53559        -0.003161     -0.000752      0.001270
      5.27234      1.15870     10.47856        -0.005945     -0.008908      0.002849
      8.00917      3.83049     11.60857         0.003263      0.016338      0.004403
      2.23119      3.72209      4.61303        -0.003263     -0.016338     -0.004403
      7.16583      6.80916     14.28441        -0.011847     -0.017378      0.002408
 -----------------------------------------------------------------------------------
    total drift:                               -0.000000     -0.000000      0.000000
```

The levels, in eV, are:

```
on the mesh  k = 0.0000 0.0000 0.5000  highest filled 2.4743  lowest empty 4.4972
on the mesh  k = 0.3333 0.3333 0.0000  highest filled 2.2967  lowest empty 4.3998
```

The gap is 4.3998 − 2.4743 = 1.9255 eV.

The table follows the longest of each kind of bond that the unstrained crystal has, which are the contacts within 1.2 times an atom's nearest distance and under 1 Å longer than the sum of the covalent radii, or else under 1.1 times that sum, counting only a cation's distances to anions. Together, the steps are:

| strain (%) | stress (GPa) | energy (meV/atom) | volume (Å³/atom) | space group | gap on the mesh (eV) | longest Sc–I (Å) | longest Sn–I (Å) |
| --- | --- | --- | --- | --- | --- | --- | --- |
| 0.00 | -0.004 | 0.00 | 39.262 | P-1 | 1.931 | 2.908 | 3.408 |
| 3.99 | 0.336 | 1.65 | 39.287 | P-1 | 1.947 | 2.911 | 3.424 |
| 8.00 | 0.633 | 6.40 | 39.424 | P-1 | 2.004 | 2.911 | 3.465 |
| 12.02 | 0.850 | 13.72 | 39.731 | P-1 | 2.107 | 2.920 | 3.551 |
| 16.16 | 0.410 | 5.58 | 39.786 | P-1 | 1.925 | 2.914 | 3.399 |

In the relaxed steps the other five stresses stay within 0.040 GPa of the unstrained cell's. The first step's rise in stress over its strain is 8.5 GPa, where the elastic tensor, calculated separately, gives 8.6 for a very small one. The work of a step is the mean of stress times volume at its two ends, times its logarithmic strain, summed over the components. Up to step 3 that comes to 13.6 meV per atom, against a rise in energy of 13.7.

The highest stress is 0.85 GPa, at step 3, so the peak lies at a strain between 8.0 and 16.2%. If the curve bends downwards, no step rises by more than the one before it, so the peak is at most 2 × 0.850 − 0.633 = 1.07 GPa. The strength is then 0.85 to 1.07 GPa. At step 4 the bond that has stretched most in proportion, which need not be the longest, is Sn–I, from 3.12 Å at rest to 3.15.

### All the loads

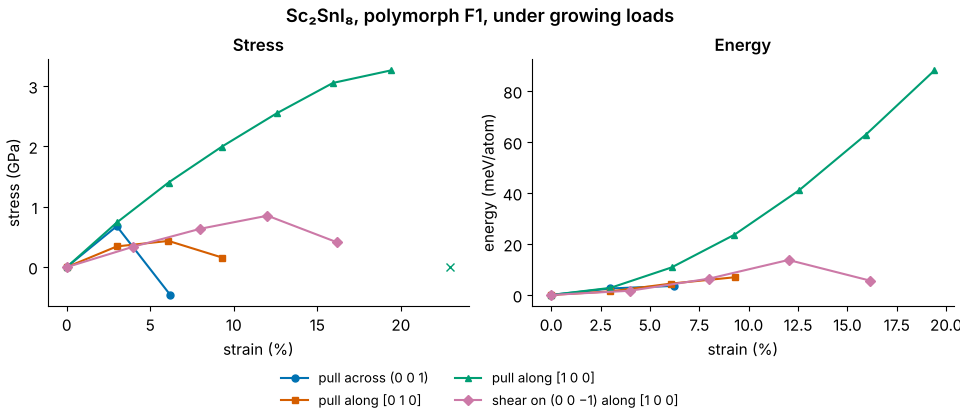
The stress (left) and the energy (right) of polymorph F1 along each load, with the other strains and the atoms relaxed at every step. A curve's peak, which lies near its highest point, is its ideal strength. A curve that ends without a peak gives only a lower bound on its strength. A cross at zero stress marks the strain of a further step, which isn't drawn since its atoms didn't settle.

In the pull along [1 0 0], the atoms were still moving when the last step stopped, with a force of 59 meV/Å. By then one Sn–I contact had come from 5.66 Å at rest to a bond's 3.50, so the structure may have been changing into another. In the shear on (0 0 −1) along [1 0 0], step 4 stopped short of the limits, with a force of 21 meV/Å. These strengths are for a perfect crystal at 0 K, with its symmetry kept, and along these loads alone. The weakest direction may be another, and vibrations and flaws would lower them all. Their ranges come from the steps' size alone, and leave out the k-mesh and the functional's error.

## Vibrations at the zone centre, in DFT: polymorph F1 of Sc2SnI8

The state of this polymorph that was run is F1-1.

### The relaxed cell

Frequencies are curvatures of the energy at its minimum, and a low one moves a lot with a small error in the structure. So the cell and the atoms were relaxed again with the settings that give the forces: r²SCAN+rVV10 in our DFT code, with projector-augmented waves up to 500 eV and a mesh of 5×4×2 k-points through Γ. All the runs here are without spin polarisation or spin–orbit coupling. Our DFT code's steps follow, between which the energy can also shift slightly as the basis follows the cell. The aim was forces under 0.004 eV/Å and stresses under 0.01 GPa.

| Step | Energy above the lowest (meV/atom) | Largest force component (eV/Å) | Pressure (GPa) |
| --- | --- | --- | --- |
| 1 | 0.147 | 0.0164 | -0.142 |
| 2 | 0.054 | 0.0203 | 0.041 |
| 3 | 0.032 | 0.0231 | 0.005 |
| 4 | 0.000 | 0.0032 | 0.001 |

The volume went from 39.310 to 38.981 Å³ per atom. The total energy at rest is -6412.4467 eV per atom, which compares only with runs of the same build and settings. The space group is P-1 and the point group -1. The gap on this mesh is 1.90 eV. The primitive cell that it returned, averaged over that symmetry, has these vectors, as rows in Å. They fix the Cartesian axes x, y and z of every tensor below:

```
 7.3801   0.0054   0.0047
 3.6572   7.1275   0.0026
 3.6629   2.0140  16.3119
```

| Atom | Fractional coordinates in the primitive cell |
| --- | --- |
| Sc1 | 0.24968 0.55947 0.44083 |
| Sc2 | 0.24488 0.80037 0.19826 |
| Sc3 | 0.75032 0.44053 0.55917 |
| Sc4 | 0.75512 0.19963 0.80174 |
| Sn1 | 0.74387 0.92968 0.07478 |
| Sn2 | 0.25613 0.07032 0.92522 |
| I1 | 0.26291 0.14750 0.11410 |
| I2 | 0.80566 0.76887 0.47478 |
| I3 | 0.21977 0.68980 0.04869 |
| I4 | 0.27800 0.89523 0.34893 |
| I5 | 0.68669 0.58904 0.16321 |
| I6 | 0.80344 0.01427 0.22958 |
| I7 | 0.78023 0.31020 0.95131 |
| I8 | 0.69328 0.34243 0.41404 |
| I9 | 0.30672 0.65757 0.58596 |
| I10 | 0.31331 0.41096 0.83679 |
| I11 | 0.19434 0.23113 0.52522 |
| I12 | 0.19656 0.98573 0.77042 |
| I13 | 0.72200 0.10477 0.65107 |
| I14 | 0.77994 0.53679 0.71055 |
| I15 | 0.22006 0.46321 0.28945 |
| I16 | 0.73709 0.85250 0.88590 |

### Displaced cells and force constants

Each atom that symmetry doesn't relate to an earlier one was moved by 0.015 Å, in as many directions as its site's symmetry needs, and in both senses unless symmetry turns one into the other. That takes 66 cells, where there would be 132 without symmetry. Our DFT code returned these energies in eV (at zero smearing) and forces along x, y and z in eV/Å, with the shifts in Å:

```
at rest; energy -141073.828292
Sc1 -0.00032 -0.00009 -0.00019
Sc2 -0.00272 0.00061 0.00103
Sc3 0.00032 0.00009 0.00019
Sc4 0.00272 -0.00061 -0.00103
Sn1 0.00096 -0.00121 -0.00004
Sn2 -0.00096 0.00121 0.00004
I1 -0.00083 0.00019 0.00017
I2 -0.00007 -0.00068 -0.00023
I3 -0.00051 0.00137 -0.00063
I4 0.00024 -0.00018 0.00036
I5 0.00320 -0.00185 -0.00025
I6 -0.00049 0.00190 0.00129
I7 0.00051 -0.00137 0.00063
I8 0.00029 0.00023 -0.00003
I9 -0.00029 -0.00023 0.00003
I10 -0.00320 0.00185 0.00025
I11 0.00007 0.00068 0.00023
I12 0.00049 -0.00190 -0.00129
I13 -0.00024 0.00018 -0.00036
I14 -0.00020 -0.00052 -0.00077
I15 0.00020 0.00052 0.00077
I16 0.00083 -0.00019 -0.00017

Sc1 moved by 0.01500 0.00001 0.00001; energy -141073.827634
Sc1 -0.08737 -0.00463 -0.00106
Sc2 -0.00868 -0.00754 -0.00157
Sc3 0.02691 0.00822 0.00300
Sc4 0.00351 0.00001 -0.00142
Sn1 0.00176 -0.00108 -0.00032
Sn2 -0.00156 0.00046 0.00016
I1 -0.00072 0.00046 0.00085
I2 0.01793 -0.02068 -0.00093
I3 -0.00040 0.00215 -0.00106
I4 0.01044 0.01329 -0.00286
I5 0.00354 -0.00157 -0.00010
I6 -0.00010 0.00215 0.00157
I7 0.00046 -0.00138 0.00070
I8 0.02012 -0.01776 -0.01131
I9 0.00417 0.00620 0.01286
I10 -0.00320 0.00232 0.00008
I11 0.00459 0.01349 -0.00673
I12 0.00062 -0.00169 -0.00107
I13 -0.00152 -0.00046 -0.00062
I14 -0.00155 -0.00116 -0.00070
I15 0.01035 0.00952 0.01049
I16 0.00072 -0.00032 0.00001

Sc1 moved by -0.01500 -0.00001 -0.00001; energy -141073.827643
Sc1 0.08676 0.00458 0.00032
Sc2 0.00325 0.00875 0.00369
Sc3 -0.02627 -0.00811 -0.00243
Sc4 0.00194 -0.00124 -0.00060
Sn1 0.00016 -0.00134 0.00024
Sn2 -0.00037 0.00195 -0.00004
I1 -0.00093 -0.00008 -0.00054
I2 -0.01954 0.02044 0.00081
I3 -0.00061 0.00059 -0.00021
I4 -0.00993 -0.01345 0.00344
I5 0.00286 -0.00214 -0.00040
I6 -0.00087 0.00165 0.00101
I7 0.00055 -0.00136 0.00055
I8 -0.01807 0.01708 0.01092
I9 -0.00463 -0.00653 -0.01246
I10 -0.00319 0.00139 0.00041
I11 -0.00457 -0.01241 0.00740
I12 0.00035 -0.00209 -0.00152
I13 0.00105 0.00082 -0.00015
I14 0.00114 0.00015 -0.00086
I15 -0.00999 -0.00858 -0.00920
I16 0.00094 -0.00005 -0.00035

Sc1 moved by 0.00685 0.01335 0.00000; energy -141073.827578
Sc1 -0.04404 -0.08409 0.00082
Sc2 -0.01280 -0.01352 -0.00791
Sc3 0.01967 -0.01753 -0.00552
Sc4 0.00320 -0.00104 -0.00265
Sn1 0.00179 -0.00212 -0.00129
Sn2 -0.00192 0.00008 -0.00115
I1 -0.00082 0.00051 0.00229
I2 -0.00231 0.00853 -0.00062
I3 -0.00021 0.00276 -0.00044
I4 0.01857 0.03176 -0.00806
I5 0.00305 -0.00025 0.00060
I6 0.00028 0.00329 0.00209
I7 0.00052 -0.00116 0.00097
I8 -0.00288 0.00761 0.00280
I9 0.00346 0.01288 0.01718
I10 -0.00335 0.00246 0.00028
I11 0.00721 0.03344 -0.01372
I12 0.00081 -0.00119 -0.00020
I13 -0.00178 0.00109 0.00112
I14 -0.00120 0.00077 0.00027
I15 0.01201 0.01600 0.01260
I16 0.00072 -0.00027 0.00054

Sc1 moved by -0.00685 -0.01335 0.00000; energy -141073.827584
Sc1 0.04356 0.08398 -0.00128
Sc2 0.00730 0.01468 0.00991
Sc3 -0.01916 0.01780 0.00585
Sc4 0.00223 -0.00019 0.00059
Sn1 0.00014 -0.00029 0.00119
Sn2 -0.00001 0.00234 0.00124
I1 -0.00084 -0.00014 -0.00196
I2 0.00236 -0.01011 0.00012
I3 -0.00080 -0.00001 -0.00080
I4 -0.01720 -0.03039 0.00758
I5 0.00333 -0.00344 -0.00107
I6 -0.00123 0.00049 0.00050
I7 0.00049 -0.00158 0.00029
I8 0.00331 -0.00696 -0.00280
I9 -0.00378 -0.01324 -0.01655
I10 -0.00305 0.00124 0.00022
I11 -0.00808 -0.03390 0.01544
I12 0.00016 -0.00260 -0.00239
I13 0.00130 -0.00073 -0.00183
I14 0.00083 -0.00182 -0.00181
I15 -0.01180 -0.01504 -0.01157
I16 0.00093 -0.00011 -0.00086

Sc1 moved by 0.00326 0.00179 0.01453; energy -141073.827522
Sc1 -0.02052 -0.01070 -0.09972
Sc2 -0.00757 -0.01122 0.01310
Sc3 0.00980 -0.00859 -0.00546
Sc4 0.00267 -0.00210 0.00713
Sn1 0.00068 -0.00282 0.00627
Sn2 -0.00133 -0.00037 0.00803
I1 -0.00031 0.00191 -0.00310
I2 -0.00340 0.00021 0.00429
I3 -0.00061 0.00202 -0.00503
I4 -0.00332 -0.00823 0.01065
I5 0.00519 -0.00051 -0.00175
I6 -0.00190 0.00293 -0.00056
I7 0.00050 -0.00145 -0.00271
I8 0.00041 0.00482 0.00839
I9 0.00946 0.01897 0.03711
I10 -0.00155 0.00330 -0.00173
I11 -0.00419 -0.00805 0.00917
I12 -0.00090 -0.00222 -0.00425
I13 -0.00095 0.00114 -0.00323
I14 -0.00124 0.00105 -0.00340
I15 0.01786 0.01903 0.02951
I16 0.00122 0.00087 -0.00273

Sc1 moved by -0.00326 -0.00179 -0.01453; energy -141073.827529
Sc1 0.01970 0.01041 0.09959
Sc2 0.00219 0.01260 -0.01117
Sc3 -0.00900 0.00870 0.00571
Sc4 0.00278 0.00088 -0.00922
Sn1 0.00125 0.00041 -0.00638
Sn2 -0.00060 0.00279 -0.00795
I1 -0.00135 -0.00155 0.00345
I2 0.00342 -0.00175 -0.00484
I3 -0.00040 0.00072 0.00379
I4 0.00384 0.00791 -0.00983
I5 0.00119 -0.00320 0.00124
I6 0.00092 0.00085 0.00314
I7 0.00051 -0.00129 0.00398
I8 -0.00006 -0.00417 -0.00835
I9 -0.00875 -0.01834 -0.03476
I10 -0.00485 0.00041 0.00223
I11 0.00427 0.00941 -0.00883
I12 0.00188 -0.00157 0.00167
I13 0.00047 -0.00079 0.00254
I14 0.00084 -0.00209 0.00192
I15 -0.01867 -0.01908 -0.03034
I16 0.00043 -0.00125 0.00241

Sc2 moved by 0.01500 0.00001 0.00001; energy -141073.827600
Sc1 -0.00629 -0.00834 -0.00289
Sc2 -0.08955 -0.00123 0.00172
Sc3 0.00111 0.00023 -0.00005
Sc4 0.00178 -0.00083 -0.00145
Sn1 0.02258 0.00881 0.00367
Sn2 -0.00308 -0.00298 -0.00202
I1 0.00511 0.00979 -0.00153
I2 0.00027 -0.00043 -0.00011
I3 0.00557 0.00762 0.00587
I4 0.01137 0.00949 0.01174
I5 0.02318 -0.02240 -0.00101
I6 0.01844 -0.01380 -0.01077
I7 -0.00014 -0.00250 0.00263
I8 0.00056 0.00060 0.00022
I9 -0.00036 0.00043 -0.00016
I10 -0.00240 0.00242 -0.00039
I11 0.00013 0.00081 0.00082
I12 0.00121 -0.00155 -0.00007
I13 -0.00017 0.00024 -0.00039
I14 -0.00017 -0.00058 -0.00050
I15 0.01068 0.01470 -0.00289
I16 0.00016 -0.00050 -0.00240

Sc2 moved by -0.01500 -0.00001 -0.00001; energy -141073.827681
Sc1 0.00564 0.00817 0.00247
Sc2 0.08414 0.00235 0.00049
Sc3 -0.00046 -0.00005 0.00044
Sc4 0.00366 -0.00039 -0.00062
Sn1 -0.02066 -0.01114 -0.00401
Sn2 0.00116 0.00539 0.00213
I1 -0.00675 -0.00927 0.00175
I2 -0.00040 -0.00093 -0.00035
I3 -0.00660 -0.00497 -0.00732
I4 -0.01091 -0.00973 -0.01075
I5 -0.01535 0.01755 0.00015
I6 -0.02089 0.01875 0.01375
I7 0.00115 -0.00024 -0.00136
I8 0.00002 -0.00015 -0.00028
I9 -0.00020 -0.00089 0.00022
I10 -0.00399 0.00128 0.00089
I11 0.00000 0.00056 -0.00035
I12 -0.00025 -0.00224 -0.00251
I13 -0.00030 0.00012 -0.00034
I14 -0.00022 -0.00046 -0.00103
I15 -0.01026 -0.01385 0.00456
I16 0.00149 0.00012 0.00207

Sc2 moved by 0.00685 0.01335 0.00000; energy -141073.827597
Sc1 -0.01025 -0.01420 -0.00941
Sc2 -0.04393 -0.08076 0.00335
Sc3 0.00123 -0.00056 -0.00132
Sc4 0.00209 0.00033 -0.00175
Sn1 0.01541 -0.01465 -0.00369
Sn2 -0.00561 -0.00459 -0.00577
I1 0.00646 0.03139 -0.00740
I2 -0.00033 0.00075 0.00058
I3 0.00288 0.01667 0.01051
I4 0.01292 0.01552 0.01362
I5 0.00112 0.00715 -0.00116
I6 -0.00240 0.00817 0.00416
I7 0.00089 -0.00082 0.00058
I8 0.00098 0.00154 0.00081
I9 0.00015 0.00087 0.00034
I10 -0.00227 0.00266 -0.00043
I11 -0.00027 0.00093 0.00204
I12 0.00251 -0.00132 0.00150
I13 -0.00013 0.00004 0.00025
I14 -0.00008 -0.00062 -0.00011
I15 0.01796 0.03159 -0.00723
I16 0.00064 -0.00010 0.00054

Sc2 moved by -0.00685 -0.01335 0.00000; energy -141073.827618
Sc1 0.00966 0.01409 0.00910
Sc2 0.03847 0.08201 -0.00139
Sc3 -0.00059 0.00073 0.00171
Sc4 0.00334 -0.00155 -0.00029
Sn1 -0.01339 0.01216 0.00365
Sn2 0.00367 0.00700 0.00580
I1 -0.00733 -0.02921 0.00662
I2 0.00021 -0.00213 -0.00106
I3 -0.00410 -0.01404 -0.01227
I4 -0.01228 -0.01581 -0.01236
I5 0.00510 -0.01065 0.00070
I6 0.00160 -0.00457 -0.00164
I7 0.00013 -0.00191 0.00066
I8 -0.00043 -0.00108 -0.00088
I9 -0.00073 -0.00134 -0.00030
I10 -0.00413 0.00104 0.00093
I11 0.00040 0.00044 -0.00157
I12 -0.00152 -0.00247 -0.00406
I13 -0.00034 0.00031 -0.00099
I14 -0.00031 -0.00041 -0.00143
I15 -0.01844 -0.03234 0.00999
I16 0.00100 -0.00027 -0.00090

Sc2 moved by 0.00326 0.00179 0.01453; energy -141073.827529
Sc1 -0.00517 -0.01176 0.01197
Sc2 -0.02122 -0.00836 -0.09970
Sc3 0.00016 -0.00154 0.00841
Sc4 0.00209 -0.00112 0.00750
Sn1 0.00785 -0.00774 -0.00731
Sn2 -0.00380 -0.00432 0.00963
I1 -0.00506 -0.00603 0.00977
I2 0.00180 0.00040 -0.00177
I3 0.00783 0.01841 0.02617
I4 0.02021 0.01956 0.03310
I5 0.00053 -0.00041 0.00461
I6 -0.00144 0.00618 0.01065
I7 -0.00009 -0.00214 -0.00148
I8 -0.00107 0.00128 -0.00198
I9 -0.00193 0.00015 -0.00323
I10 -0.00007 0.00354 -0.00254
I11 0.00209 0.00169 -0.00142
I12 -0.00068 -0.00229 -0.00349
I13 -0.00046 0.00107 -0.00467
I14 -0.00035 0.00029 -0.00503
I15 -0.00330 -0.00774 0.01132
I16 0.00208 0.00087 -0.00050

Sc2 moved by -0.00326 -0.00179 -0.01453; energy -141073.827516
Sc1 0.00447 0.01141 -0.01220
Sc2 0.01570 0.00957 0.10148
Sc3 0.00047 0.00171 -0.00801
Sc4 0.00336 -0.00011 -0.00954
Sn1 -0.00606 0.00538 0.00732
Sn2 0.00190 0.00679 -0.00960
I1 0.00345 0.00644 -0.00936
I2 -0.00193 -0.00175 0.00131
I3 -0.00985 -0.01678 -0.02961
I4 -0.01850 -0.01881 -0.02998
I5 0.00564 -0.00311 -0.00501
I6 0.00070 -0.00257 -0.00816
I7 0.00109 -0.00059 0.00272
I8 0.00165 -0.00081 0.00193
I9 0.00135 -0.00059 0.00327
I10 -0.00632 0.00015 0.00303
I11 -0.00194 -0.00030 0.00187
I12 0.00164 -0.00150 0.00088
I13 -0.00001 -0.00071 0.00393
I14 -0.00004 -0.00132 0.00348
I15 0.00367 0.00874 -0.00988
I16 -0.00044 -0.00125 0.00014

Sn1 moved by 0.01500 0.00001 0.00001; energy -141073.827881
Sc1 0.00049 0.00043 -0.00072
Sc2 0.01891 0.00566 0.00280
Sc3 -0.00028 -0.00068 0.00004
Sc4 0.00061 -0.00476 -0.00297
Sn1 -0.05577 -0.00307 -0.00059
Sn2 0.01095 0.00423 0.00256
I1 0.00746 -0.01159 -0.00467
I2 -0.00023 -0.00028 -0.00027
I3 0.00896 -0.01211 -0.00474
I4 -0.00069 -0.00066 0.00094
I5 0.00751 0.01016 -0.00720
I6 0.00440 0.00619 0.01395
I7 0.00158 0.00270 0.00122
I8 0.00033 0.00033 0.00001
I9 -0.00020 -0.00022 0.00012
I10 -0.00430 0.00138 0.00111
I11 -0.00005 0.00070 0.00032
I12 -0.00064 -0.00196 -0.00276
I13 -0.00007 0.00074 -0.00050
I14 -0.00007 -0.00034 -0.00024
I15 -0.00075 0.00017 0.00040
I16 0.00185 0.00298 0.00119

Sn1 moved by -0.01500 -0.00001 -0.00001; energy -141073.827852
Sc1 -0.00112 -0.00061 0.00035
Sc2 -0.02435 -0.00450 -0.00058
Sc3 0.00091 0.00086 0.00033
Sc4 0.00484 0.00351 0.00094
Sn1 0.05768 0.00096 -0.00014
Sn2 -0.01288 -0.00177 -0.00263
I1 -0.00999 0.01253 0.00525
I2 0.00010 -0.00108 -0.00020
I3 -0.00907 0.01419 0.00337
I4 0.00118 0.00030 -0.00022
I5 -0.00132 -0.01417 0.00695
I6 -0.00520 -0.00231 -0.01103
I7 -0.00051 -0.00539 -0.00005
I8 0.00024 0.00013 -0.00007
I9 -0.00037 -0.00024 -0.00007
I10 -0.00212 0.00231 -0.00058
I11 0.00019 0.00067 0.00014
I12 0.00164 -0.00183 0.00020
I13 -0.00040 -0.00038 -0.00023
I14 -0.00033 -0.00069 -0.00130
I15 0.00112 0.00087 0.00113
I16 -0.00024 -0.00335 -0.00160

Sn1 moved by 0.00685 0.01335 0.00000; energy -141073.827865
Sc1 0.00017 -0.00083 -0.00183
Sc2 0.01599 -0.01500 -0.00401
Sc3 -0.00061 -0.00105 -0.00110
Sc4 -0.00198 -0.00641 -0.00574
Sn1 -0.02640 -0.04936 0.00116
Sn2 0.00719 -0.00559 -0.00040
I1 -0.00237 0.00656 0.00019
I2 -0.00036 -0.00009 -0.00008
I3 -0.00421 0.00845 -0.00060
I4 -0.00096 0.00090 0.00127
I5 0.01063 0.02977 -0.01450
I6 0.00311 0.01265 0.01692
I7 0.00157 0.00866 0.00154
I8 0.00045 0.00087 0.00064
I9 -0.00010 -0.00009 0.00038
I10 -0.00275 0.00272 0.00021
I11 -0.00012 0.00074 0.00053
I12 0.00029 -0.00126 -0.00087
I13 0.00025 0.00087 -0.00015
I14 0.00029 -0.00017 0.00061
I15 -0.00134 0.00127 0.00222
I16 0.00126 0.00637 0.00359

Sn1 moved by -0.00685 -0.01335 0.00000; energy -141073.827877
Sc1 -0.00080 0.00065 0.00143
Sc2 -0.02153 0.01628 0.00605
Sc3 0.00125 0.00123 0.00145
Sc4 0.00738 0.00514 0.00362
Sn1 0.02893 0.04818 -0.00253
Sn2 -0.00904 0.00794 0.00052
I1 0.00078 -0.00624 0.00011
I2 0.00022 -0.00127 -0.00038
I3 0.00319 -0.00564 -0.00065
I4 0.00145 -0.00127 -0.00054
I5 -0.00517 -0.03510 0.01516
I6 -0.00387 -0.00881 -0.01388
I7 -0.00041 -0.01102 -0.00048
I8 0.00013 -0.00041 -0.00069
I9 -0.00047 -0.00037 -0.00032
I10 -0.00363 0.00099 0.00028
I11 0.00025 0.00062 -0.00006
I12 0.00067 -0.00252 -0.00171
I13 -0.00072 -0.00051 -0.00056
I14 -0.00068 -0.00086 -0.00212
I15 0.00172 -0.00023 -0.00067
I16 0.00035 -0.00676 -0.00403

Sn1 moved by 0.00326 0.00179 0.01453; energy -141073.827805
Sc1 -0.00040 -0.00131 0.00602
Sc2 0.00696 -0.00662 -0.00685
Sc3 0.00019 -0.00153 0.00810
Sc4 -0.00022 -0.00724 0.00870
Sn1 -0.01224 -0.00627 -0.06375
Sn2 0.00444 -0.00099 -0.00630
I1 -0.00464 0.00046 0.00788
I2 0.00104 0.00038 -0.00166
I3 0.00029 0.00346 0.00796
I4 -0.00046 0.00129 -0.00135
I5 -0.00067 -0.01044 0.01010
I6 0.00883 0.01791 0.03979
I7 -0.00005 -0.00141 0.00173
I8 -0.00070 -0.00008 -0.00231
I9 -0.00115 -0.00053 -0.00184
I10 -0.00411 0.00203 0.00038
I11 0.00117 0.00125 -0.00097
I12 0.00178 -0.00151 -0.00084
I13 -0.00006 0.00157 -0.00417
I14 -0.00056 0.00015 -0.00443
I15 -0.00092 0.00112 -0.00103
I16 0.00148 0.00832 0.00483

Sn1 moved by -0.00326 -0.00179 -0.01453; energy -141073.827813
Sc1 -0.00023 0.00114 -0.00645
Sc2 -0.01229 0.00781 0.00882
Sc3 0.00044 0.00172 -0.00778
Sc4 0.00573 0.00614 -0.01086
Sn1 0.01330 0.00325 0.06219
Sn2 -0.00650 0.00346 0.00653
I1 0.00298 -0.00014 -0.00762
I2 -0.00118 -0.00175 0.00121
I3 -0.00139 -0.00061 -0.00921
I4 0.00095 -0.00165 0.00211
I5 0.00693 0.00667 -0.01063
I6 -0.00862 -0.01331 -0.03499
I7 0.00109 -0.00134 -0.00053
I8 0.00128 0.00053 0.00227
I9 0.00059 0.00008 0.00191
I10 -0.00227 0.00167 0.00011
I11 -0.00104 0.00011 0.00144
I12 -0.00084 -0.00229 -0.00176
I13 -0.00042 -0.00123 0.00348
I14 0.00017 -0.00119 0.00291
I15 0.00129 -0.00009 0.00260
I16 0.00001 -0.00899 -0.00576

I1 moved by 0.01500 0.00001 0.00001; energy -141073.827964
Sc1 -0.00021 -0.00013 0.00033
Sc2 0.00321 0.00519 -0.00522
Sc3 0.00021 0.00003 0.00063
Sc4 0.00204 -0.00047 0.00042
Sn1 0.01004 -0.00771 -0.00527
Sn2 0.00008 0.00118 0.00055
I1 -0.04293 -0.00026 0.00917
I2 -0.00001 -0.00062 -0.00034
I3 0.01241 0.00089 0.00168
I4 -0.00001 -0.00011 0.00026
I5 0.00369 -0.00449 0.00059
I6 0.01083 0.00309 -0.00263
I7 0.00006 -0.00100 0.00119
I8 0.00021 0.00033 -0.00004
I9 -0.00035 -0.00020 -0.00007
I10 -0.00301 0.00187 -0.00028
I11 0.00019 0.00066 0.00003
I12 0.00227 -0.00165 0.00088
I13 -0.00016 0.00022 -0.00066
I14 -0.00015 -0.00046 -0.00107
I15 0.00155 0.00299 0.00068
I16 0.00005 0.00066 -0.00082

I1 moved by -0.01500 -0.00001 -0.00001; energy -141073.827992
Sc1 -0.00043 -0.00005 -0.00070
Sc2 -0.00866 -0.00424 0.00739
Sc3 0.00043 0.00015 -0.00025
Sc4 0.00338 -0.00075 -0.00245
Sn1 -0.00740 0.00477 0.00497
Sn2 -0.00201 0.00122 -0.00052
I1 0.04065 0.00157 -0.00882
I2 -0.00012 -0.00074 -0.00012
I3 -0.01329 0.00174 -0.00294
I4 0.00049 -0.00023 0.00044
I5 0.00266 0.00082 -0.00107
I6 -0.01196 0.00060 0.00538
I7 0.00092 -0.00175 0.00002
I8 0.00036 0.00013 -0.00001
I9 -0.00022 -0.00026 0.00012
I10 -0.00338 0.00183 0.00078
I11 -0.00005 0.00071 0.00043
I12 -0.00126 -0.00214 -0.00342
I13 -0.00031 0.00014 -0.00007
I14 -0.00025 -0.00057 -0.00046
I15 -0.00117 -0.00192 0.00084
I16 0.00160 -0.00103 0.00047

I1 moved by 0.00685 0.01335 0.00000; energy -141073.827847
Sc1 -0.00004 0.00010 0.00153
Sc2 0.00807 0.02786 -0.01207
Sc3 0.00015 0.00004 0.00138
Sc4 0.00213 -0.00031 0.00063
Sn1 -0.00578 0.00788 -0.00113
Sn2 0.00230 0.00633 0.00689
I1 -0.02024 -0.05564 0.00945
I2 0.00011 -0.00064 -0.00048
I3 0.00656 0.00772 0.00239
I4 0.00002 0.00005 -0.00234
I5 -0.00180 0.00231 0.00075
I6 0.00626 0.00091 -0.00113
I7 0.00046 -0.00214 0.00046
I8 0.00016 0.00013 -0.00038
I9 -0.00044 -0.00022 -0.00038
I10 -0.00308 0.00162 -0.00062
I11 0.00034 0.00070 -0.00033
I12 0.00105 -0.00190 -0.00073
I13 -0.00022 0.00026 -0.00099
I14 -0.00017 -0.00044 -0.00138
I15 0.00295 0.00564 -0.00072
I16 0.00122 -0.00026 -0.00081

I1 moved by -0.00685 -0.01335 0.00000; energy -141073.827844
Sc1 -0.00061 -0.00028 -0.00196
Sc2 -0.01429 -0.02835 0.01537
Sc3 0.00049 0.00014 -0.00103
Sc4 0.00330 -0.00089 -0.00270
Sn1 0.00773 -0.01024 0.00111
Sn2 -0.00427 -0.00389 -0.00696
I1 0.01949 0.05766 -0.01028
I2 -0.00025 -0.00073 0.00003
I3 -0.00774 -0.00493 -0.00377
I4 0.00046 -0.00039 0.00307
I5 0.00824 -0.00608 -0.00124
I6 -0.00729 0.00289 0.00372
I7 0.00058 -0.00061 0.00078
I8 0.00042 0.00032 0.00034
I9 -0.00012 -0.00024 0.00045
I10 -0.00331 0.00207 0.00111
I11 -0.00022 0.00066 0.00080
I12 -0.00003 -0.00188 -0.00179
I13 -0.00024 0.00009 0.00028
I14 -0.00022 -0.00060 -0.00013
I15 -0.00254 -0.00461 0.00235
I16 0.00043 -0.00013 0.00047

I1 moved by 0.00326 0.00179 0.01453; energy -141073.828054
Sc1 0.00042 0.00191 -0.00352
Sc2 -0.00192 -0.00170 0.00897
Sc3 0.00046 0.00074 -0.00226
Sc4 0.00040 0.00132 -0.00067
Sn1 -0.00339 0.00155 0.00752
Sn2 0.00090 0.00525 0.00534
I1 -0.00114 -0.00115 -0.03219
I2 -0.00060 -0.00089 0.00022
I3 -0.00096 0.00198 -0.00214
I4 -0.00098 -0.00465 0.00821
I5 0.00413 -0.00312 -0.00151
I6 -0.00311 0.00003 -0.00025
I7 0.00088 -0.00119 -0.00012
I8 0.00075 0.00013 0.00051
I9 0.00028 -0.00028 0.00128
I10 -0.00330 0.00148 -0.00020
I11 -0.00060 0.00006 0.00109
I12 0.00648 -0.00098 0.00626
I13 0.00015 -0.00035 0.00085
I14 0.00002 -0.00080 0.00019
I15 0.00096 0.00110 0.00472
I16 0.00014 -0.00045 -0.00227

I1 moved by -0.00326 -0.00179 -0.01453; energy -141073.828051
Sc1 -0.00104 -0.00207 0.00318
Sc2 -0.00360 0.00289 -0.00691
Sc3 0.00018 -0.00057 0.00266
Sc4 0.00510 -0.00258 -0.00143
Sn1 0.00532 -0.00395 -0.00761
Sn2 -0.00299 -0.00303 -0.00581
I1 -0.00020 0.00183 0.03302
I2 0.00047 -0.00047 -0.00068
I3 -0.00017 0.00077 0.00090
I4 0.00142 0.00417 -0.00728
I5 0.00225 -0.00058 0.00099
I6 0.00222 0.00375 0.00284
I7 0.00012 -0.00155 0.00138
I8 -0.00018 0.00032 -0.00058
I9 -0.00085 -0.00018 -0.00123
I10 -0.00310 0.00222 0.00071
I11 0.00074 0.00130 -0.00063
I12 -0.00564 -0.00284 -0.00900
I13 -0.00063 0.00072 -0.00159
I14 -0.00042 -0.00023 -0.00173
I15 -0.00051 0.00005 -0.00314
I16 0.00153 0.00005 0.00195

I2 moved by 0.01500 0.00001 0.00001; energy -141073.827876
Sc1 0.01912 -0.01288 -0.00659
Sc2 -0.00238 0.00014 0.00295
Sc3 0.00484 0.00615 -0.00587
Sc4 0.00279 -0.00102 0.00110
Sn1 0.00079 -0.00145 0.00117
Sn2 -0.00108 0.00106 0.00123
I1 -0.00077 0.00036 -0.00042
I2 -0.05555 0.00617 0.01558
I3 -0.00052 0.00138 -0.00124
I4 0.00621 0.00137 -0.00402
I5 0.00358 -0.00179 -0.00072
I6 -0.00075 0.00180 0.00110
I7 0.00046 -0.00135 -0.00010
I8 0.00997 0.00196 0.00200
I9 0.01401 -0.00086 0.00142
I10 -0.00286 0.00193 -0.00008
I11 -0.00069 -0.00365 0.00190
I12 0.00015 -0.00182 -0.00163
I13 0.00135 0.00314 -0.00198
I14 -0.00020 0.00022 -0.00245
I15 0.00056 -0.00093 -0.00244
I16 0.00095 0.00007 -0.00092

I2 moved by -0.01500 -0.00001 -0.00001; energy -141073.827885
Sc1 -0.01834 0.01158 0.00584
Sc2 -0.00305 0.00109 -0.00087
Sc3 -0.00432 -0.00635 0.00647
Sc4 0.00266 -0.00021 -0.00314
Sn1 0.00113 -0.00097 -0.00125
Sn2 -0.00084 0.00136 -0.00114
I1 -0.00088 0.00002 0.00075
I2 0.05407 -0.00596 -0.01588
I3 -0.00049 0.00136 -0.00002
I4 -0.00564 -0.00169 0.00460
I5 0.00281 -0.00191 0.00022
I6 -0.00023 0.00199 0.00150
I7 0.00055 -0.00139 0.00135
I8 -0.00938 -0.00158 -0.00207
I9 -0.01460 0.00031 -0.00121
I10 -0.00353 0.00177 0.00058
I11 0.00078 0.00504 -0.00143
I12 0.00082 -0.00197 -0.00096
I13 -0.00185 -0.00277 0.00124
I14 -0.00017 -0.00122 0.00087
I15 -0.00019 0.00197 0.00396
I16 0.00071 -0.00044 0.00058

I2 moved by 0.00685 0.01335 0.00000; energy -141073.827803
Sc1 -0.01004 0.01309 -0.00031
Sc2 -0.00234 0.00174 0.00266
Sc3 0.01340 0.02984 -0.01598
Sc4 0.00286 -0.00061 0.00079
Sn1 0.00125 -0.00091 0.00135
Sn2 -0.00100 0.00120 0.00109
I1 -0.00075 0.00028 -0.00031
I2 -0.01914 -0.06237 0.02094
I3 -0.00048 0.00125 -0.00108
I4 0.00444 -0.00050 -0.00340
I5 0.00341 -0.00205 -0.00054
I6 -0.00076 0.00148 -0.00039
I7 0.00051 -0.00137 0.00010
I8 0.00694 0.00692 0.00189
I9 0.00628 -0.00212 0.00014
I10 -0.00299 0.00191 0.00001
I11 -0.00410 0.00794 -0.00093
I12 0.00030 -0.00205 -0.00174
I13 0.00225 0.00539 -0.00188
I14 -0.00019 -0.00012 -0.00399
I15 -0.00071 0.00113 0.00265
I16 0.00086 -0.00004 -0.00108

I2 moved by -0.00685 -0.01335 0.00000; energy -141073.827812
Sc1 0.00944 -0.01314 -0.00003
Sc2 -0.00308 -0.00048 -0.00062
Sc3 -0.01381 -0.03137 0.01773
Sc4 0.00257 -0.00062 -0.00288
Sn1 0.00068 -0.00151 -0.00145
Sn2 -0.00092 0.00123 -0.00102
I1 -0.00091 0.00009 0.00064
I2 0.02006 0.06266 -0.02279
I3 -0.00053 0.00149 -0.00017
I4 -0.00390 0.00013 0.00406
I5 0.00298 -0.00166 0.00004
I6 -0.00022 0.00230 0.00298
I7 0.00051 -0.00137 0.00117
I8 -0.00653 -0.00644 -0.00202
I9 -0.00692 0.00167 -0.00010
I10 -0.00341 0.00179 0.00050
I11 0.00431 -0.00670 0.00143
I12 0.00067 -0.00174 -0.00084
I13 -0.00271 -0.00502 0.00124
I14 -0.00019 -0.00088 0.00245
I15 0.00110 -0.00009 -0.00109
I16 0.00079 -0.00034 0.00075

I2 moved by 0.00326 0.00179 0.01453; energy -141073.828087
Sc1 0.00037 -0.00013 0.00359
Sc2 -0.00251 0.00152 -0.00013
Sc3 -0.00400 -0.00717 0.00896
Sc4 0.00332 0.00101 -0.00242
Sn1 0.00095 -0.00102 -0.00112
Sn2 -0.00090 0.00146 -0.00089
I1 -0.00092 0.00001 0.00051
I2 0.00405 0.00780 -0.02971
I3 -0.00049 0.00135 -0.00018
I4 -0.00127 -0.00065 0.00192
I5 0.00277 -0.00207 0.00004
I6 -0.00044 0.00139 0.00416
I7 0.00058 -0.00150 0.00150
I8 0.00143 0.00210 -0.00027
I9 0.00141 -0.00168 0.00036
I10 -0.00352 0.00172 0.00044
I11 0.00099 -0.00111 -0.00108
I12 0.00077 -0.00204 -0.00118
I13 0.00040 0.00106 0.00274
I14 -0.00140 -0.00471 0.00701
I15 -0.00227 0.00330 0.00518
I16 0.00065 -0.00065 0.00056

I2 moved by -0.00326 -0.00179 -0.01453; energy -141073.828096
Sc1 -0.00119 0.00011 -0.00393
Sc2 -0.00293 -0.00030 0.00217
Sc3 0.00460 0.00736 -0.00871
Sc4 0.00213 -0.00222 0.00038
Sn1 0.00098 -0.00139 0.00103
Sn2 -0.00103 0.00096 0.00098
I1 -0.00074 0.00037 -0.00018
I2 -0.00404 -0.00926 0.02926
I3 -0.00052 0.00139 -0.00107
I4 0.00173 0.00029 -0.00119
I5 0.00363 -0.00164 -0.00054
I6 -0.00053 0.00243 -0.00170
I7 0.00043 -0.00124 -0.00024
I8 -0.00093 -0.00166 0.00023
I9 -0.00191 0.00120 -0.00030
I10 -0.00287 0.00198 0.00006
I11 -0.00088 0.00251 0.00152
I12 0.00020 -0.00175 -0.00141
I13 -0.00083 -0.00061 -0.00342
I14 0.00097 0.00356 -0.00832
I15 0.00273 -0.00235 -0.00374
I16 0.00100 0.00026 -0.00089

I3 moved by 0.01500 0.00001 0.00001; energy -141073.827959
Sc1 -0.00021 0.00019 -0.00035
Sc2 0.00338 0.00151 0.00885
Sc3 0.00028 0.00013 0.00018
Sc4 0.00208 0.00014 -0.00159
Sn1 0.00960 -0.00969 -0.00004
Sn2 0.00010 0.00182 -0.00087
I1 0.01196 0.00169 -0.00328
I2 -0.00009 -0.00065 -0.00021
I3 -0.04375 0.00684 -0.00776
I4 0.00124 0.00041 0.00213
I5 0.01577 -0.00364 0.00370
I6 -0.00136 0.00201 -0.00019
I7 0.00135 -0.00321 0.00063
I8 0.00031 0.00018 0.00000
I9 -0.00022 -0.00034 0.00011
I10 -0.00108 0.00405 -0.00101
I11 0.00003 0.00071 0.00031
I12 0.00056 -0.00215 -0.00086
I13 -0.00017 0.00014 -0.00027
I14 -0.00008 -0.00053 -0.00071
I15 -0.00009 0.00040 0.00095
I16 0.00039 -0.00002 0.00029

I3 moved by -0.01500 -0.00001 -0.00001; energy -141073.827971
Sc1 -0.00042 -0.00037 -0.00002
Sc2 -0.00879 -0.00013 -0.00651
Sc3 0.00036 0.00005 0.00019
Sc4 0.00338 -0.00138 -0.00047
Sn1 -0.00841 0.00787 0.00009
Sn2 -0.00200 0.00066 0.00092
I1 -0.01374 -0.00122 0.00367
I2 -0.00005 -0.00072 -0.00025
I3 0.04338 -0.00495 0.00596
I4 -0.00077 -0.00078 -0.00142
I5 -0.00923 -0.00007 -0.00399
I6 0.00040 0.00179 0.00278
I7 -0.00030 0.00043 0.00058
I8 0.00026 0.00027 -0.00005
I9 -0.00035 -0.00011 -0.00006
I10 -0.00534 -0.00037 0.00153
I11 0.00011 0.00066 0.00015
I12 0.00041 -0.00164 -0.00173
I13 -0.00030 0.00022 -0.00045
I14 -0.00032 -0.00050 -0.00082
I15 0.00047 0.00063 0.00055
I16 0.00125 -0.00033 -0.00065

I3 moved by 0.00685 0.01335 0.00000; energy -141073.827988
Sc1 0.00042 0.00106 0.00005
Sc2 0.00575 0.01349 0.01820
Sc3 0.00029 0.00033 0.00009
Sc4 0.00141 0.00080 -0.00190
Sn1 -0.00665 0.00779 0.00281
Sn2 0.00319 0.00964 -0.00235
I1 0.00474 0.00735 -0.00154
I2 -0.00007 -0.00079 -0.00023
I3 -0.01532 -0.03886 -0.01703
I4 0.00114 0.00021 0.00265
I5 0.00762 -0.00495 0.00048
I6 -0.00248 0.00285 0.00196
I7 -0.00073 -0.00101 0.00210
I8 0.00027 0.00014 0.00003
I9 -0.00029 -0.00039 -0.00001
I10 0.00023 0.00571 -0.00185
I11 0.00007 0.00068 0.00015
I12 0.00028 -0.00244 -0.00086
I13 -0.00021 0.00010 -0.00015
I14 0.00003 -0.00061 -0.00085
I15 -0.00063 -0.00007 -0.00202
I16 0.00096 -0.00105 0.00026

I3 moved by -0.00685 -0.01335 0.00000; energy -141073.827960
Sc1 -0.00107 -0.00125 -0.00043
Sc2 -0.01097 -0.01221 -0.01552
Sc3 0.00035 -0.00015 0.00029
Sc4 0.00401 -0.00201 -0.00015
Sn1 0.00853 -0.01030 -0.00290
Sn2 -0.00496 -0.00687 0.00212
I1 -0.00624 -0.00700 0.00195
I2 -0.00006 -0.00058 -0.00023
I3 0.01390 0.04127 0.01540
I4 -0.00067 -0.00056 -0.00194
I5 -0.00130 0.00125 -0.00096
I6 0.00149 0.00095 0.00064
I7 0.00176 -0.00173 -0.00085
I8 0.00030 0.00032 -0.00009
I9 -0.00027 -0.00007 0.00006
I10 -0.00659 -0.00200 0.00229
I11 0.00007 0.00069 0.00031
I12 0.00070 -0.00136 -0.00171
I13 -0.00026 0.00025 -0.00058
I14 -0.00042 -0.00043 -0.00069
I15 0.00102 0.00111 0.00356
I16 0.00069 0.00067 -0.00059

I3 moved by 0.00326 0.00179 0.01453; energy -141073.827861
Sc1 -0.00061 0.00051 -0.00456
Sc2 0.00623 0.01210 0.03088
Sc3 0.00038 0.00046 -0.00324
Sc4 0.00438 -0.00134 -0.00365
Sn1 -0.00258 0.00067 0.00954
Sn2 0.00036 0.00319 0.00047
I1 0.00423 0.00360 -0.00293
I2 -0.00066 -0.00089 0.00037
I3 -0.01648 -0.01786 -0.05321
I4 0.00203 0.00065 0.00568
I5 0.01084 -0.00235 0.00052
I6 -0.00451 0.00582 0.00198
I7 0.00048 0.00000 0.00046
I8 0.00081 0.00026 0.00087
I9 0.00041 -0.00017 0.00150
I10 -0.00700 -0.00044 0.00524
I11 -0.00064 0.00046 0.00129
I12 0.00053 -0.00199 -0.00132
I13 -0.00024 -0.00007 0.00122
I14 -0.00032 -0.00084 0.00100
I15 0.00105 -0.00103 0.00879
I16 0.00131 -0.00073 -0.00087

I3 moved by -0.00326 -0.00179 -0.01453; energy -141073.827890
Sc1 -0.00003 -0.00068 0.00416
Sc2 -0.01067 -0.00987 -0.02671
Sc3 0.00025 -0.00028 0.00360
Sc4 0.00106 0.00012 0.00157
Sn1 0.00452 -0.00311 -0.00964
Sn2 -0.00229 -0.00078 -0.00045
I1 -0.00574 -0.00319 0.00321
I2 0.00052 -0.00048 -0.00084
I3 0.01429 0.01957 0.04976
I4 -0.00154 -0.00100 -0.00488
I5 -0.00434 -0.00137 -0.00102
I6 0.00349 -0.00194 0.00065
I7 0.00052 -0.00272 0.00081
I8 -0.00024 0.00019 -0.00092
I9 -0.00098 -0.00029 -0.00143
I10 0.00059 0.00408 -0.00480
I11 0.00077 0.00090 -0.00082
I12 0.00046 -0.00177 -0.00126
I13 -0.00023 0.00043 -0.00194
I14 -0.00007 -0.00019 -0.00252
I15 -0.00065 0.00202 -0.00706
I16 0.00029 0.00037 0.00052

I4 moved by 0.01500 0.00001 0.00001; energy -141073.828001
Sc1 0.00990 0.01467 -0.00791
Sc2 0.00846 0.00901 0.01730
Sc3 -0.00097 -0.00098 -0.00012
Sc4 0.00279 -0.00053 -0.00129
Sn1 0.00002 -0.00208 -0.00045
Sn2 -0.00079 0.00167 0.00013
I1 -0.00108 0.00006 -0.00099
I2 0.00582 0.00093 -0.00325
I3 0.00050 0.00187 0.00094
I4 -0.03897 -0.02539 -0.00958
I5 0.00359 -0.00335 -0.00306
I6 0.00679 0.00144 0.00483
I7 0.00057 -0.00138 0.00061
I8 0.00141 -0.00319 0.00125
I9 -0.00023 -0.00090 0.00107
I10 -0.00330 0.00177 0.00038
I11 0.00167 0.00268 0.00025
I12 0.00041 -0.00194 -0.00140
I13 0.00005 0.00025 -0.00030
I14 -0.00019 -0.00047 -0.00063
I15 0.00265 0.00609 0.00197
I16 0.00090 -0.00022 0.00023

I4 moved by -0.01500 -0.00001 -0.00001; energy -141073.827993
Sc1 -0.01047 -0.01512 0.00773
Sc2 -0.01382 -0.00792 -0.01561
Sc3 0.00161 0.00116 0.00051
Sc4 0.00266 -0.00070 -0.00077
Sn1 0.00189 -0.00032 0.00037
Sn2 -0.00113 0.00075 -0.00005
I1 -0.00058 0.00031 0.00134
I2 -0.00603 -0.00236 0.00291
I3 -0.00151 0.00087 -0.00217
I4 0.03950 0.02548 0.01050
I5 0.00279 -0.00036 0.00255
I6 -0.00784 0.00237 -0.00241
I7 0.00044 -0.00136 0.00065
I8 -0.00086 0.00366 -0.00129
I9 -0.00035 0.00045 -0.00103
I10 -0.00310 0.00193 0.00012
I11 -0.00153 -0.00127 0.00019
I12 0.00056 -0.00185 -0.00119
I13 -0.00053 0.00011 -0.00043
I14 -0.00020 -0.00056 -0.00090
I15 -0.00226 -0.00511 -0.00045
I16 0.00075 -0.00016 -0.00056

I4 moved by 0.00685 0.01335 0.00000; energy -141073.827714
Sc1 0.01578 0.03083 -0.01622
Sc2 0.01077 0.01573 0.02247
Sc3 -0.00083 0.00079 0.00091
Sc4 0.00280 -0.00073 -0.00033
Sn1 0.00011 -0.00030 0.00104
Sn2 -0.00038 0.00186 0.00120
I1 -0.00088 0.00032 -0.00446
I2 0.00399 -0.00094 -0.00224
I3 0.00049 0.00171 0.00072
I4 -0.03970 -0.06566 -0.00329
I5 0.00209 -0.00111 0.00137
I6 0.00187 0.00054 0.00098
I7 0.00050 -0.00143 0.00041
I8 -0.00327 0.00514 -0.00098
I9 -0.00058 -0.00089 -0.00101
I10 -0.00314 0.00184 0.00021
I11 0.00342 0.00545 -0.00003
I12 0.00008 -0.00206 -0.00192
I13 -0.00004 0.00018 -0.00100
I14 -0.00024 -0.00046 -0.00104
I15 0.00629 0.00933 0.00371
I16 0.00090 -0.00014 -0.00049

I4 moved by -0.00685 -0.01335 0.00000; energy -141073.827705
Sc1 -0.01728 -0.03272 0.01726
Sc2 -0.01646 -0.01455 -0.02115
Sc3 0.00149 -0.00063 -0.00054
Sc4 0.00264 -0.00049 -0.00175
Sn1 0.00182 -0.00211 -0.00115
Sn2 -0.00154 0.00057 -0.00112
I1 -0.00077 0.00005 0.00477
I2 -0.00415 -0.00041 0.00179
I3 -0.00149 0.00103 -0.00194
I4 0.04130 0.06716 0.00334
I5 0.00430 -0.00258 -0.00184
I6 -0.00276 0.00325 0.00162
I7 0.00051 -0.00131 0.00085
I8 0.00387 -0.00474 0.00094
I9 0.00002 0.00045 0.00104
I10 -0.00325 0.00186 0.00030
I11 -0.00330 -0.00406 0.00054
I12 0.00089 -0.00173 -0.00066
I13 -0.00043 0.00018 0.00028
I14 -0.00015 -0.00057 -0.00048
I15 -0.00602 -0.00842 -0.00229
I16 0.00076 -0.00024 0.00017

I4 moved by 0.00326 0.00179 0.01453; energy -141073.827755
Sc1 0.00039 -0.00051 0.00813
Sc2 0.01113 0.01201 0.03340
Sc3 -0.00028 0.00175 -0.00277
Sc4 0.00272 0.00007 -0.00534
Sn1 0.00127 -0.00054 -0.00191
Sn2 -0.00098 0.00166 -0.00361
I1 -0.00097 -0.00267 0.00739
I2 -0.00275 -0.00238 0.00174
I3 0.00148 0.00310 0.00445
I4 -0.02038 -0.01109 -0.06780
I5 0.00027 0.00181 0.00425
I6 0.00538 0.00067 0.00410
I7 0.00060 -0.00119 0.00212
I8 0.00136 -0.00227 0.00084
I9 0.00141 -0.00381 0.00844
I10 -0.00406 0.00138 0.00128
I11 -0.00076 0.00079 0.00377
I12 0.00129 -0.00166 0.00017
I13 -0.00010 -0.00054 0.00181
I14 -0.00005 -0.00092 0.00113
I15 0.00245 0.00510 -0.00278
I16 0.00056 -0.00073 0.00120

I4 moved by -0.00326 -0.00179 -0.01453; energy -141073.827730
Sc1 -0.00113 0.00018 -0.00849
Sc2 -0.01776 -0.01183 -0.03368
Sc3 0.00089 -0.00156 0.00322
Sc4 0.00272 -0.00130 0.00331
Sn1 0.00066 -0.00190 0.00181
Sn2 -0.00094 0.00076 0.00372
I1 -0.00069 0.00313 -0.00724
I2 0.00265 0.00102 -0.00222
I3 -0.00253 -0.00038 -0.00578
I4 0.02214 0.01196 0.07089
I5 0.00618 -0.00560 -0.00482
I6 -0.00647 0.00315 -0.00153
I7 0.00041 -0.00155 -0.00088
I8 -0.00081 0.00275 -0.00094
I9 -0.00195 0.00323 -0.00813
I10 -0.00232 0.00232 -0.00079
I11 0.00095 0.00068 -0.00324
I12 -0.00033 -0.00214 -0.00277
I13 -0.00036 0.00090 -0.00256
I14 -0.00034 -0.00010 -0.00268
I15 -0.00208 -0.00411 0.00435
I16 0.00109 0.00035 -0.00154

I5 moved by 0.01500 0.00001 0.00001; energy -141073.827928
Sc1 0.00001 -0.00042 0.00183
Sc2 0.01585 -0.01094 -0.00423
Sc3 0.00031 -0.00007 0.00191
Sc4 0.00351 0.00002 0.00193
Sn1 0.00546 0.00556 -0.00587
Sn2 -0.00205 0.00226 -0.00079
I1 -0.00030 -0.00574 0.00174
I2 0.00032 -0.00064 -0.00076
I3 0.01192 0.00003 0.00447
I4 0.00065 -0.00163 -0.00259
I5 -0.05142 0.00591 0.01285
I6 0.00865 0.00211 0.00289
I7 0.00263 0.00136 -0.00409
I8 0.00006 0.00013 -0.00034
I9 -0.00057 -0.00025 -0.00047
I10 -0.00320 0.00186 0.00022
I11 0.00040 0.00075 -0.00019
I12 0.00084 -0.00208 -0.00125
I13 -0.00033 0.00029 -0.00125
I14 -0.00034 -0.00041 -0.00195
I15 0.00660 0.00205 -0.00376
I16 0.00101 -0.00016 -0.00032

I5 moved by -0.01500 -0.00001 -0.00001; energy -141073.827825
Sc1 -0.00066 0.00023 -0.00222
Sc2 -0.02267 0.01329 0.00670
Sc3 0.00033 0.00026 -0.00154
Sc4 0.00192 -0.00125 -0.00401
Sn1 -0.00337 -0.00769 0.00559
Sn2 0.00013 0.00014 0.00089
I1 -0.00133 0.00608 -0.00142
I2 -0.00045 -0.00072 0.00031
I3 -0.01307 0.00283 -0.00594
I4 -0.00016 0.00127 0.00332
I5 0.05929 -0.01113 -0.01350
I6 -0.00966 0.00177 -0.00032
I7 -0.00163 -0.00412 0.00538
I8 0.00052 0.00032 0.00028
I9 0.00001 -0.00021 0.00053
I10 -0.00319 0.00185 0.00027
I11 -0.00027 0.00062 0.00065
I12 0.00013 -0.00171 -0.00133
I13 -0.00014 0.00007 0.00053
I14 -0.00005 -0.00063 0.00043
I15 -0.00632 -0.00106 0.00546
I16 0.00064 -0.00022 -0.00002

I5 moved by 0.00685 0.01335 0.00000; energy -141073.827858
Sc1 0.00008 0.00121 0.00174
Sc2 -0.01170 0.01303 0.00152
Sc3 0.00073 0.00041 0.00217
Sc4 0.00360 0.00023 0.00172
Sn1 0.01423 0.02943 -0.01683
Sn2 -0.00188 0.00278 -0.00022
I1 -0.00297 0.00294 -0.00043
I2 0.00017 -0.00089 -0.00066
I3 0.00363 -0.00154 0.00195
I4 -0.00092 0.00057 0.00253
I5 -0.01494 -0.05750 0.01814
I6 0.00433 0.00716 0.00298
I7 0.00345 0.00274 -0.00445
I8 0.00007 -0.00018 -0.00149
I9 -0.00048 -0.00040 -0.00039
I10 -0.00320 0.00172 0.00018
I11 0.00029 0.00073 -0.00010
I12 0.00056 -0.00204 -0.00145
I13 -0.00035 0.00026 -0.00120
I14 -0.00041 -0.00048 -0.00198
I15 0.00478 0.00022 -0.00321
I16 0.00093 -0.00041 -0.00055

I5 moved by -0.00685 -0.01335 0.00000; energy -141073.827872
Sc1 -0.00073 -0.00141 -0.00210
Sc2 0.00626 -0.01194 0.00050
Sc3 -0.00009 -0.00024 -0.00178
Sc4 0.00186 -0.00145 -0.00375
Sn1 -0.01143 -0.03038 0.01562
Sn2 -0.00006 -0.00034 0.00029
I1 0.00128 -0.00247 0.00073
I2 -0.00030 -0.00047 0.00019
I3 -0.00461 0.00431 -0.00318
I4 0.00139 -0.00094 -0.00182
I5 0.02040 0.05235 -0.01752
I6 -0.00515 -0.00341 -0.00034
I7 -0.00243 -0.00546 0.00561
I8 0.00050 0.00064 0.00143
I9 -0.00010 -0.00005 0.00044
I10 -0.00320 0.00198 0.00032
I11 -0.00015 0.00063 0.00056
I12 0.00041 -0.00175 -0.00113
I13 -0.00012 0.00010 0.00046
I14 0.00001 -0.00055 0.00044
I15 -0.00446 0.00083 0.00480
I16 0.00073 0.00002 0.00022

I5 moved by 0.00326 0.00179 0.01453; energy -141073.828137
Sc1 -0.00007 0.00088 -0.00124
Sc2 -0.00140 -0.00040 0.00525
Sc3 0.00021 0.00022 -0.00124
Sc4 0.00234 -0.00082 -0.00280
Sn1 -0.00345 -0.00878 0.01038
Sn2 -0.00043 0.00112 -0.00011
I1 -0.00023 0.00030 -0.00117
I2 -0.00043 -0.00079 0.00003
I3 0.00567 -0.00036 0.00059
I4 -0.00261 0.00288 0.00500
I5 0.00491 0.00500 -0.02327
I6 -0.00010 0.00396 -0.00044
I7 -0.00002 -0.00204 0.00469
I8 0.00029 -0.00014 0.00224
I9 -0.00009 -0.00021 0.00029
I10 -0.00322 0.00177 0.00035
I11 -0.00017 0.00059 0.00040
I12 0.00032 -0.00179 -0.00111
I13 -0.00014 0.00010 0.00041
I14 -0.00012 -0.00064 -0.00001
I15 -0.00160 0.00003 0.00227
I16 0.00036 -0.00088 -0.00051

I5 moved by -0.00326 -0.00179 -0.01453; energy -141073.828131
Sc1 -0.00057 -0.00105 0.00087
Sc2 -0.00388 0.00148 -0.00323
Sc3 0.00042 -0.00004 0.00161
Sc4 0.00310 -0.00041 0.00072
Sn1 0.00543 0.00636 -0.01039
Sn2 -0.00148 0.00129 0.00020
I1 -0.00142 0.00008 0.00152
I2 0.00030 -0.00058 -0.00049
I3 -0.00679 0.00312 -0.00187
I4 0.00302 -0.00315 -0.00418
I5 0.00141 -0.00862 0.02262
I6 -0.00080 -0.00017 0.00302
I7 0.00100 -0.00075 -0.00347
I8 0.00027 0.00057 -0.00221
I9 -0.00048 -0.00025 -0.00024
I10 -0.00317 0.00193 0.00015
I11 0.00030 0.00077 0.00006
I12 0.00065 -0.00200 -0.00147
I13 -0.00033 0.00026 -0.00113
I14 -0.00027 -0.00039 -0.00152
I15 0.00200 0.00100 -0.00073
I16 0.00130 0.00052 0.00015

I6 moved by 0.01500 0.00001 0.00001; energy -141073.827867
Sc1 0.00007 0.00058 -0.00182
Sc2 0.01763 -0.01230 -0.00315
Sc3 0.00045 0.00039 -0.00131
Sc4 0.00346 0.00128 -0.00263
Sn1 0.00569 0.00022 0.00757
Sn2 -0.00211 0.00159 0.00162
I1 0.01065 0.00197 -0.00548
I2 -0.00033 -0.00085 -0.00011
I3 -0.00138 -0.00041 -0.00434
I4 0.00760 -0.00136 0.00506
I5 0.01236 -0.00125 -0.00205
I6 -0.05638 0.01703 -0.00316
I7 0.00058 -0.00165 0.00068
I8 0.00089 0.00048 0.00113
I9 0.00000 -0.00028 0.00048
I10 -0.00284 0.00175 0.00001
I11 -0.00027 0.00065 0.00061
I12 0.00032 -0.00191 -0.00142
I13 -0.00031 -0.00025 0.00055
I14 -0.00012 -0.00066 0.00000
I15 0.00144 -0.00452 0.00200
I16 0.00259 -0.00048 0.00576

I6 moved by -0.01500 -0.00001 -0.00001; energy -141073.827889
Sc1 -0.00070 -0.00074 0.00143
Sc2 -0.02168 0.01236 0.00483
Sc3 0.00018 -0.00021 0.00169
Sc4 0.00199 -0.00250 0.00057
Sn1 -0.00391 -0.00274 -0.00798
Sn2 0.00018 0.00084 -0.00151
I1 -0.01214 -0.00157 0.00558
I2 0.00019 -0.00050 -0.00037
I3 0.00037 0.00314 0.00308
I4 -0.00702 0.00094 -0.00417
I5 -0.00594 -0.00252 0.00149
I6 0.05389 -0.01192 0.00652
I7 0.00043 -0.00109 0.00057
I8 -0.00032 -0.00002 -0.00118
I9 -0.00057 -0.00018 -0.00043
I10 -0.00355 0.00195 0.00049
I11 0.00040 0.00072 -0.00014
I12 0.00065 -0.00188 -0.00117
I13 -0.00016 0.00060 -0.00127
I14 -0.00027 -0.00037 -0.00153
I15 -0.00108 0.00559 -0.00044
I16 -0.00093 0.00011 -0.00605

I6 moved by 0.00685 0.01335 0.00000; energy -141073.828079
Sc1 0.00008 0.00149 -0.00018
Sc2 -0.00827 0.00887 0.00479
Sc3 0.00056 0.00084 -0.00092
Sc4 0.00336 0.00068 -0.00224
Sn1 0.00684 0.00827 0.01568
Sn2 -0.00154 0.00205 0.00105
I1 0.00552 -0.00058 -0.00415
I2 -0.00026 -0.00113 -0.00059
I3 -0.00079 0.00145 0.00109
I4 0.00315 -0.00185 0.00157
I5 0.00746 0.00366 0.00011
I6 -0.01266 -0.02706 -0.02008
I7 0.00032 -0.00192 0.00065
I8 0.00075 0.00096 0.00149
I9 -0.00024 -0.00024 0.00024
I10 -0.00320 0.00175 0.00028
I11 -0.00002 0.00047 0.00028
I12 0.00039 -0.00194 -0.00142
I13 -0.00031 -0.00016 0.00030
I14 -0.00018 -0.00067 -0.00017
I15 -0.00281 0.00552 -0.00116
I16 0.00185 -0.00045 0.00336

I6 moved by -0.00685 -0.01335 0.00000; energy -141073.828035
Sc1 -0.00071 -0.00167 -0.00020
Sc2 0.00275 -0.00747 -0.00270
Sc3 0.00008 -0.00066 0.00129
Sc4 0.00209 -0.00189 0.00018
Sn1 -0.00508 -0.01065 -0.01620
Sn2 -0.00039 0.00038 -0.00096
I1 -0.00710 0.00093 0.00443
I2 0.00013 -0.00023 0.00012
I3 -0.00018 0.00127 -0.00238
I4 -0.00269 0.00147 -0.00083
I5 -0.00119 -0.00734 -0.00071
I6 0.01188 0.03070 0.02316
I7 0.00070 -0.00081 0.00060
I8 -0.00017 -0.00047 -0.00149
I9 -0.00033 -0.00022 -0.00019
I10 -0.00319 0.00195 0.00022
I11 0.00015 0.00089 0.00018
I12 0.00058 -0.00185 -0.00116
I13 -0.00016 0.00052 -0.00103
I14 -0.00021 -0.00036 -0.00136
I15 0.00325 -0.00456 0.00272
I16 -0.00019 0.00006 -0.00367

I6 moved by 0.00326 0.00179 0.01453; energy -141073.827849
Sc1 0.00008 0.00096 -0.00242
Sc2 -0.01232 0.00907 0.01190
Sc3 0.00059 0.00132 -0.00334
Sc4 0.00410 0.00226 -0.00420
Sn1 0.01404 0.01045 0.03568
Sn2 -0.00264 0.00257 0.00103
I1 -0.00209 -0.00028 -0.00184
I2 -0.00033 -0.00254 0.00298
I3 -0.00211 0.00252 -0.00020
I4 0.00535 -0.00276 0.00356
I5 0.00672 -0.00001 -0.00265
I6 -0.01483 -0.02042 -0.05609
I7 0.00091 -0.00125 0.00048
I8 0.00144 0.00147 0.00254
I9 0.00003 -0.00005 0.00079
I10 -0.00311 0.00162 0.00041
I11 -0.00032 0.00032 0.00052
I12 0.00033 -0.00198 -0.00114
I13 -0.00036 -0.00057 0.00144
I14 -0.00010 -0.00091 0.00099
I15 0.00130 -0.00104 0.00112
I16 0.00330 -0.00076 0.00840

I6 moved by -0.00326 -0.00179 -0.01453; energy -141073.827798
Sc1 -0.00069 -0.00113 0.00209
Sc2 0.00679 -0.00778 -0.00971
Sc3 0.00004 -0.00114 0.00371
Sc4 0.00133 -0.00351 0.00213
Sn1 -0.01322 -0.01369 -0.03777
Sn2 0.00074 -0.00016 -0.00100
I1 0.00040 0.00066 0.00223
I2 0.00020 0.00111 -0.00334
I3 0.00113 0.00013 -0.00112
I4 -0.00474 0.00235 -0.00279
I5 -0.00041 -0.00371 0.00220
I6 0.01500 0.02509 0.06043
I7 0.00009 -0.00150 0.00077
I8 -0.00085 -0.00094 -0.00253
I9 -0.00061 -0.00040 -0.00074
I10 -0.00330 0.00208 0.00009
I11 0.00046 0.00104 -0.00007
I12 0.00065 -0.00181 -0.00143
I13 -0.00011 0.00093 -0.00217
I14 -0.00029 -0.00012 -0.00252
I15 -0.00093 0.00211 0.00036
I16 -0.00168 0.00038 -0.00883

I8 moved by 0.01500 0.00001 0.00001; energy -141073.827882
Sc1 0.01806 -0.01279 -0.00242
Sc2 -0.00245 0.00126 -0.00051
Sc3 0.00478 0.00200 0.00861
Sc4 0.00264 -0.00007 -0.00277
Sn1 0.00101 -0.00105 -0.00110
Sn2 -0.00088 0.00138 -0.00090
I1 -0.00090 0.00009 0.00068
I2 0.00961 0.00196 -0.00149
I3 -0.00048 0.00135 -0.00009
I4 0.00139 -0.00478 0.00178
I5 0.00297 -0.00198 -0.00017
I6 0.00012 0.00210 0.00231
I7 0.00057 -0.00142 0.00133
I8 -0.05464 0.01450 -0.00926
I9 -0.00153 -0.00223 -0.00361
I10 -0.00349 0.00178 0.00052
I11 0.01437 0.00076 -0.00119
I12 0.00077 -0.00199 -0.00101
I13 -0.00019 -0.00019 0.00138
I14 0.00122 0.00019 0.00241
I15 0.00629 -0.00054 0.00503
I16 0.00076 -0.00034 0.00045

I8 moved by -0.01500 -0.00001 -0.00001; energy -141073.827867
Sc1 -0.02012 0.01375 0.00238
Sc2 -0.00299 -0.00005 0.00258
Sc3 -0.00402 -0.00165 -0.00781
Sc4 0.00281 -0.00114 0.00072
Sn1 0.00091 -0.00137 0.00101
Sn2 -0.00105 0.00104 0.00099
I1 -0.00075 0.00030 -0.00035
I2 -0.00976 -0.00325 0.00106
I3 -0.00053 0.00139 -0.00117
I4 -0.00088 0.00439 -0.00108
I5 0.00343 -0.00173 -0.00032
I6 -0.00110 0.00169 0.00027
I7 0.00044 -0.00132 -0.00008
I8 0.05656 -0.01543 0.00844
I9 0.00098 0.00177 0.00366
I10 -0.00290 0.00192 -0.00002
I11 -0.01423 0.00059 0.00183
I12 0.00020 -0.00180 -0.00157
I13 -0.00030 0.00055 -0.00216
I14 -0.00160 -0.00123 -0.00395
I15 -0.00600 0.00162 -0.00364
I16 0.00089 -0.00004 -0.00079

I8 moved by 0.00685 0.01335 0.00000; energy -141073.828028
Sc1 -0.00709 0.00900 0.00444
Sc2 -0.00227 0.00205 0.00106
Sc3 0.00810 0.01108 0.01886
Sc4 0.00327 0.00044 -0.00171
Sn1 0.00108 -0.00055 -0.00090
Sn2 -0.00091 0.00142 -0.00069
I1 -0.00077 0.00000 0.00031
I2 0.00600 0.00638 -0.00012
I3 -0.00053 0.00129 -0.00033
I4 -0.00232 0.00426 -0.00142
I5 0.00301 -0.00228 -0.00047
I6 0.00001 0.00257 0.00271
I7 0.00044 -0.00150 0.00104
I8 -0.01190 -0.03377 -0.02578
I9 -0.00266 0.00231 0.00379
I10 -0.00335 0.00165 0.00042
I11 0.00605 -0.00090 -0.00145
I12 0.00057 -0.00193 -0.00099
I13 -0.00081 -0.00035 -0.00261
I14 0.00064 0.00015 0.00185
I15 0.00262 -0.00106 0.00193
I16 0.00082 -0.00026 0.00007

I8 moved by -0.00685 -0.01335 0.00000; energy -141073.828018
Sc1 0.00649 -0.00936 -0.00483
Sc2 -0.00318 -0.00083 0.00098
Sc3 -0.00721 -0.01090 -0.01784
Sc4 0.00217 -0.00166 -0.00034
Sn1 0.00085 -0.00187 0.00081
Sn2 -0.00101 0.00100 0.00077
I1 -0.00088 0.00038 0.00003
I2 -0.00598 -0.00775 -0.00026
I3 -0.00048 0.00145 -0.00092
I4 0.00275 -0.00456 0.00212
I5 0.00338 -0.00143 -0.00002
I6 -0.00099 0.00119 -0.00018
I7 0.00057 -0.00124 0.00021
I8 0.01216 0.03434 0.02505
I9 0.00206 -0.00276 -0.00370
I10 -0.00305 0.00205 0.00008
I11 -0.00597 0.00229 0.00194
I12 0.00040 -0.00186 -0.00159
I13 0.00033 0.00071 0.00188
I14 -0.00103 -0.00117 -0.00339
I15 -0.00223 0.00211 -0.00041
I16 0.00083 -0.00012 -0.00040

I8 moved by 0.00326 0.00179 0.01453; energy -141073.827760
Sc1 -0.00899 0.00761 0.00972
Sc2 -0.00239 0.00170 -0.00134
Sc3 0.01493 0.01445 0.03672
Sc4 0.00260 0.00006 -0.00466
Sn1 0.00102 -0.00039 -0.00271
Sn2 -0.00085 0.00160 -0.00214
I1 -0.00085 -0.00024 0.00086
I2 0.00425 0.00180 -0.00128
I3 -0.00048 0.00141 0.00038
I4 0.00131 -0.00200 0.00120
I5 0.00283 -0.00334 0.00216
I6 0.00078 0.00304 0.00376
I7 0.00059 -0.00148 0.00225
I8 -0.01923 -0.02580 -0.06617
I9 -0.00436 0.00574 0.00389
I10 -0.00374 0.00161 0.00071
I11 0.00444 -0.00005 -0.00014
I12 0.00098 -0.00191 -0.00055
I13 0.00072 -0.00162 0.00797
I14 0.00112 0.00028 0.00407
I15 0.00458 -0.00185 0.00398
I16 0.00072 -0.00062 0.00129

I8 moved by -0.00326 -0.00179 -0.01453; energy -141073.827771
Sc1 0.00842 -0.00785 -0.01024
Sc2 -0.00308 -0.00049 0.00335
Sc3 -0.01299 -0.01323 -0.03415
Sc4 0.00284 -0.00127 0.00260
Sn1 0.00090 -0.00204 0.00262
Sn2 -0.00107 0.00082 0.00222
I1 -0.00081 0.00062 -0.00052
I2 -0.00432 -0.00315 0.00077
I3 -0.00053 0.00133 -0.00163
I4 -0.00082 0.00161 -0.00042
I5 0.00356 -0.00032 -0.00275
I6 -0.00178 0.00069 -0.00125
I7 0.00042 -0.00126 -0.00099
I8 0.01843 0.02523 0.06397
I9 0.00373 -0.00608 -0.00376
I10 -0.00265 0.00209 -0.00021
I11 -0.00419 0.00140 0.00058
I12 -0.00001 -0.00189 -0.00204
I13 -0.00117 0.00192 -0.00850
I14 -0.00150 -0.00130 -0.00554
I15 -0.00431 0.00293 -0.00249
I16 0.00093 0.00024 -0.00162

I14 moved by 0.01500 0.00001 0.00001; energy -141073.828003
Sc1 -0.00167 -0.00053 -0.00091
Sc2 -0.00269 0.00073 0.00084
Sc3 0.01052 0.00820 0.01561
Sc4 0.01324 0.01435 -0.00874
Sn1 0.00109 -0.00073 -0.00051
Sn2 -0.00190 -0.00003 -0.00073
I1 -0.00078 0.00019 0.00038
I2 -0.00008 -0.00068 -0.00144
I3 -0.00038 0.00156 -0.00081
I4 0.00024 -0.00024 0.00052
I5 0.00305 -0.00201 -0.00012
I6 -0.00041 0.00188 0.00138
I7 0.00022 -0.00215 0.00166
I8 0.00170 0.00045 0.00100
I9 0.00582 -0.00064 0.00322
I10 0.00322 0.00369 -0.00323
I11 0.00044 -0.00053 -0.00228
I12 0.00173 -0.00594 0.00008
I13 0.00222 0.00582 0.00072
I14 -0.03821 -0.02608 -0.00763
I15 0.00046 0.00047 0.00101
I16 0.00219 0.00222 -0.00001

I14 moved by -0.01500 -0.00001 -0.00001; energy -141073.828009
Sc1 0.00102 0.00036 0.00053
Sc2 -0.00275 0.00049 0.00121
Sc3 -0.00981 -0.00815 -0.01557
Sc4 -0.00771 -0.01585 0.00688
Sn1 0.00083 -0.00169 0.00042
Sn2 -0.00003 0.00246 0.00083
I1 -0.00088 0.00019 -0.00005
I2 -0.00006 -0.00069 0.00099
I3 -0.00063 0.00118 -0.00045
I4 0.00023 -0.00012 0.00021
I5 0.00335 -0.00169 -0.00038
I6 -0.00056 0.00191 0.00121
I7 0.00078 -0.00058 -0.00042
I8 -0.00112 0.00002 -0.00103
I9 -0.00646 0.00021 -0.00331
I10 -0.00970 -0.00006 0.00386
I11 -0.00031 0.00189 0.00274
I12 -0.00078 0.00216 -0.00266
I13 -0.00269 -0.00551 -0.00146
I14 0.03787 0.02548 0.00625
I15 -0.00007 0.00056 0.00052
I16 -0.00053 -0.00256 -0.00033

I14 moved by 0.00685 0.01335 0.00000; energy -141073.827699
Sc1 -0.00152 0.00131 0.00085
Sc2 -0.00276 0.00059 0.00170
Sc3 0.01288 0.01518 0.02122
Sc4 0.01976 0.03085 -0.01745
Sn1 0.00117 -0.00072 0.00027
Sn2 -0.00169 0.00155 0.00020
I1 -0.00076 0.00024 -0.00001
I2 0.00058 -0.00064 -0.00474
I3 -0.00046 0.00137 -0.00099
I4 0.00028 -0.00017 0.00005
I5 0.00322 -0.00194 -0.00033
I6 -0.00058 0.00180 0.00101
I7 0.00028 -0.00225 -0.00022
I8 0.00156 0.00066 0.00099
I9 0.00159 -0.00152 -0.00032
I10 0.00112 0.00170 -0.00199
I11 -0.00106 0.00141 0.00183
I12 -0.00343 0.00358 -0.00200
I13 0.00580 0.00903 0.00241
I14 -0.03990 -0.06732 -0.00230
I15 0.00028 0.00039 0.00038
I16 0.00363 0.00491 -0.00056

I14 moved by -0.00685 -0.01335 0.00000; energy -141073.827704
Sc1 0.00087 -0.00146 -0.00125
Sc2 -0.00268 0.00063 0.00034
Sc3 -0.01247 -0.01505 -0.02157
Sc4 -0.01518 -0.03382 0.01682
Sn1 0.00075 -0.00170 -0.00039
Sn2 -0.00022 0.00086 -0.00011
I1 -0.00090 0.00014 0.00035
I2 -0.00070 -0.00074 0.00426
I3 -0.00055 0.00137 -0.00026
I4 0.00019 -0.00019 0.00069
I5 0.00316 -0.00176 -0.00017
I6 -0.00039 0.00199 0.00158
I7 0.00074 -0.00046 0.00146
I8 -0.00098 -0.00021 -0.00102
I9 -0.00210 0.00106 0.00039
I10 -0.00754 0.00201 0.00251
I11 0.00118 -0.00003 -0.00134
I12 0.00443 -0.00742 -0.00057
I13 -0.00639 -0.00879 -0.00325
I14 0.04063 0.06821 0.00006
I15 0.00011 0.00064 0.00117
I16 -0.00197 -0.00527 0.00030

I14 moved by 0.00326 0.00179 0.01453; energy -141073.827753
Sc1 -0.00060 0.00111 -0.00298
Sc2 -0.00246 0.00122 -0.00328
Sc3 0.01256 0.01115 0.03110
Sc4 0.00305 -0.00149 0.00779
Sn1 0.00153 0.00017 -0.00400
Sn2 -0.00157 0.00282 -0.00199
I1 -0.00110 -0.00033 0.00126
I2 -0.00158 -0.00332 0.00723
I3 -0.00042 0.00129 0.00105
I4 0.00037 -0.00056 0.00226
I5 0.00202 -0.00262 0.00086
I6 0.00025 0.00214 0.00282
I7 0.00062 -0.00480 0.00906
I8 0.00373 0.00158 0.00419
I9 0.00507 -0.00133 0.00288
I10 -0.00605 0.00005 0.00214
I11 -0.00310 0.00418 0.00473
I12 0.00133 -0.00449 -0.00075
I13 0.00213 0.00491 -0.00395
I14 -0.01763 -0.01090 -0.06744
I15 0.00049 -0.00006 0.00303
I16 0.00137 -0.00071 0.00399

I14 moved by -0.00326 -0.00179 -0.01453; energy -141073.827765
Sc1 -0.00002 -0.00131 0.00258
Sc2 -0.00298 0.00000 0.00536
Sc3 -0.01307 -0.01201 -0.03304
Sc4 0.00231 0.00013 -0.00984
Sn1 0.00041 -0.00257 0.00393
Sn2 -0.00037 -0.00040 0.00212
I1 -0.00055 0.00071 -0.00094
I2 0.00147 0.00204 -0.00789
I3 -0.00058 0.00145 -0.00232
I4 0.00010 0.00020 -0.00154
I5 0.00437 -0.00109 -0.00136
I6 -0.00123 0.00164 -0.00024
I7 0.00039 0.00195 -0.00757
I8 -0.00321 -0.00114 -0.00431
I9 -0.00574 0.00090 -0.00284
I10 -0.00030 0.00365 -0.00167
I11 0.00330 -0.00289 -0.00434
I12 -0.00037 0.00073 -0.00188
I13 -0.00262 -0.00459 0.00326
I14 0.01846 0.01106 0.06829
I15 -0.00010 0.00109 -0.00150
I16 0.00034 0.00043 -0.00425
```

The force constants are Φ(iα, jβ) = −ΔF(jβ)/Δu(iα), with the forces at rest taken off. In the first cell the force on Sc1 changes by -0.08706 eV/Å along its shift, so its spring that way is 0.08706/0.015 = 5.804 eV/Å² from this one sense. The two senses are averaged, and symmetry supplies the other atoms.

An exact Φ is symmetric, and each row sums to zero over the atoms, since moving the whole crystal costs nothing. The raw one is asymmetric by 0.00024 eV/Å² in root mean square and 0.0028 at most, and its sums miss zero by up to 0.00064. Both faults were taken out. That repair, weighted by the masses and applied to a mode's eigenvector, measures the mode's noise, which is taken as no less than the root-mean-square asymmetry divided by the mode's mean mass, weighted by the squared displacements. For the lowest mode its size is 3.22e-06 eV/Å²/amu, which is worth 521.47 × √3.22e-06 = 0.9 cm⁻¹. A mode whose frequency is under its own noise can't be told from zero.

Each site's own block of Φ gives the springs that hold it when all other atoms stand still, and the frequencies at which it would rattle alone:

| Site | Atoms | Principal springs (eV/Å²) | Lone frequencies (cm⁻¹) |
| --- | --- | --- | --- |
| Sc1 | 2 | 5.62 6.31 6.88 | 184 195 204 |
| Sc2 | 2 | 5.74 6.06 6.98 | 186 191 205 |
| Sn1 | 2 | 3.50 3.84 4.38 | 90 94 100 |
| I1 | 2 | 1.94 3.15 4.34 | 64 82 96 |
| I2 | 2 | 1.42 4.22 5.31 | 55 95 107 |
| I3 | 2 | 1.92 3.27 4.25 | 64 84 95 |
| I4 | 2 | 1.39 4.62 5.34 | 55 99 107 |
| I5 | 2 | 1.19 4.00 4.79 | 51 93 101 |
| I6 | 2 | 1.26 3.98 4.86 | 52 92 102 |
| I8 | 2 | 1.35 4.26 5.31 | 54 96 107 |
| I14 | 2 | 1.39 4.63 5.29 | 55 100 107 |

### The modes

Dividing Φ by the square roots of the two masses gives the dynamical matrix, whose eigenvalues are the squared frequencies. Three are the crystal's rigid translations, which leaves 63 optical modes. The matrix was first split by the point group's representations, so that each mode has a label however close two frequencies lie. By symmetry the optical modes are 33Ag, allowed in Raman spectra alone; 30Au, allowed in infrared spectra alone.

For the highest mode the eigenvalue is 0.2201 eV/Å²/amu, and 521.47 × √0.2201 = 244.7 cm⁻¹. These are transverse frequencies, without the field of a long polar wave. The number of atoms that take part is the inverse of the sum of the squares of their shares of the kinetic energy.

| Mode | cm⁻¹ | THz | Symmetry | Allowed in | Atoms taking part | Kinetic energy and motion |
| --- | --- | --- | --- | --- | --- | --- |
| 1 | 20.7 | 0.62 | Au | infrared | 17.5 | I 82% |
| 2 | 21.7 | 0.65 | Ag | Raman | 13.7 | I 82% |
| 3 | 24.4 | 0.73 | Au | infrared | 13.4 | I 85% |
| 4 | 27.4 | 0.82 | Ag | Raman | 11.5 | I 93% |
| 5 | 33.6 | 1.01 | Ag | Raman | 12.3 | I 72%, Sn 27% |
| 6 | 40.5 | 1.21 | Ag | Raman | 11.4 | I 90% |
| 7 | 41.7 | 1.25 | Au | infrared | 12.3 | I 90% |
| 8 | 44.2 | 1.33 | Ag | Raman | 16.3 | I 83%, Sn 17% |
| 9 | 44.9 | 1.35 | Au | infrared | 9.5 | I 99% |
| 10 | 46.0 | 1.38 | Ag | Raman | 5.6 | I 98% |
| 11 | 48.7 | 1.46 | Au | infrared | 15.9 | I 81%, Sn 15% |
| 12 | 49.8 | 1.49 | Ag | Raman | 10.7 | I 93% |
| 13 | 51.4 | 1.54 | Ag | Raman | 9.5 | I 93% |
| 14 | 53.8 | 1.61 | Au | infrared | 12.7 | I 88% |
| 15 | 57.0 | 1.71 | Ag | Raman | 17.1 | I 85% |
| 16 | 57.6 | 1.73 | Ag | Raman | 9.1 | I 95% |
| 17 | 58.7 | 1.76 | Au | infrared | 8.7 | I 89% |
| 18 | 59.9 | 1.80 | Au | infrared | 10.7 | I 89% |
| 19 | 64.3 | 1.93 | Ag | Raman | 13.4 | I 67%, Sn 28%; stretches Sn–I |
| 20 | 67.8 | 2.03 | Ag | Raman | 14.1 | I 84%, Sn 15% |
| 21 | 68.2 | 2.05 | Au | infrared | 8.6 | I 69%, Sn 31%; stretches Sn–I |
| 22 | 69.1 | 2.07 | Ag | Raman | 19.7 | I 76% |
| 23 | 71.5 | 2.14 | Au | infrared | 10.9 | I 89% |
| 24 | 72.5 | 2.17 | Au | infrared | 9.0 | I 93% |
| 25 | 74.8 | 2.24 | Ag | Raman | 14.2 | I 86% |
| 26 | 77.4 | 2.32 | Au | infrared | 13.8 | I 82% |
| 27 | 78.4 | 2.35 | Au | infrared | 11.0 | I 80%, Sn 17% |
| 28 | 80.0 | 2.40 | Au | infrared | 11.5 | I 93% |
| 29 | 81.3 | 2.44 | Ag | Raman | 14.7 | I 87% |
| 30 | 83.9 | 2.51 | Ag | Raman | 16.1 | I 90% |
| 31 | 85.2 | 2.55 | Ag | Raman | 8.5 | I 89% |
| 32 | 88.3 | 2.65 | Ag | Raman | 11.7 | I 91% |
| 33 | 88.9 | 2.67 | Au | infrared | 7.9 | I 96% |
| 34 | 88.9 | 2.67 | Ag | Raman | 10.9 | I 90% |
| 35 | 89.2 | 2.67 | Au | infrared | 8.3 | I 93% |
| 36 | 90.8 | 2.72 | Ag | Raman | 5.3 | I 99% |
| 37 | 97.0 | 2.91 | Au | infrared | 14.1 | I 99% |
| 38 | 97.7 | 2.93 | Ag | Raman | 14.4 | I 93% |
| 39 | 98.3 | 2.95 | Au | infrared | 11.1 | I 98% |
| 40 | 99.4 | 2.98 | Ag | Raman | 12.8 | I 97% |
| 41 | 100.5 | 3.01 | Au | infrared | 10.2 | I 99% |
| 42 | 103.1 | 3.09 | Au | infrared | 10.2 | I 66%, Sn 32%; stretches Sn–I |
| 43 | 106.2 | 3.19 | Ag | Raman | 12.1 | I 73%, Sn 26%; stretches Sn–I |
| 44 | 115.5 | 3.46 | Ag | Raman | 7.7 | I 51%, Sn 45%; stretches Sn–I |
| 45 | 117.3 | 3.52 | Au | infrared | 9.2 | I 56%, Sn 40%; stretches Sn–I |
| 46 | 118.5 | 3.55 | Ag | Raman | 12.8 | I 95% |
| 47 | 118.9 | 3.56 | Au | infrared | 12.2 | I 99% |
| 48 | 120.7 | 3.62 | Ag | Raman | 7.8 | I 100% |
| 49 | 122.2 | 3.66 | Au | infrared | 8.1 | I 100% |
| 50 | 126.7 | 3.80 | Ag | Raman | 8.9 | I 65%, Sn 34%; stretches Sn–I |
| 51 | 129.7 | 3.89 | Au | infrared | 6.5 | I 51%, Sn 46%; stretches Sn–I |
| 52 | 165.5 | 4.96 | Au | infrared | 3.7 | Sc 80%, I 19%; stretches Sc–I |
| 53 | 166.8 | 5.00 | Ag | Raman | 4.1 | Sc 78%, I 20%; stretches Sc–I |
| 54 | 188.3 | 5.65 | Au | infrared | 5.3 | Sc 82%; stretches Sc–I |
| 55 | 201.3 | 6.04 | Au | infrared | 3.7 | Sc 85%; stretches Sc–I |
| 56 | 201.6 | 6.04 | Ag | Raman | 4.0 | Sc 82%; stretches Sc–I |
| 57 | 205.2 | 6.15 | Ag | Raman | 5.2 | Sc 84%; stretches Sc–I |
| 58 | 206.0 | 6.18 | Au | infrared | 4.4 | Sc 79%, I 16%; stretches Sc–I |
| 59 | 213.2 | 6.39 | Ag | Raman | 4.1 | Sc 85%; stretches Sc–I |
| 60 | 230.2 | 6.90 | Ag | Raman | 3.5 | Sc 88%; stretches Sc–I |
| 61 | 237.1 | 7.11 | Ag | Raman | 4.3 | Sc 88%; stretches Sc–I |
| 62 | 238.6 | 7.15 | Au | infrared | 4.8 | Sc 87%; stretches Sc–I |
| 63 | 244.7 | 7.33 | Au | infrared | 3.9 | Sc 87%; stretches Sc–I |

The eigenvectors of the lowest and highest modes follow, weighted by mass and of unit length, with one partner of any degenerate set:

| Atom | 21 cm⁻¹ (Au) | 22 cm⁻¹ (Ag) | 24 cm⁻¹ (Au) | 239 cm⁻¹ (Au) | 245 cm⁻¹ (Au) |
| --- | --- | --- | --- | --- | --- |
| Sc1 | -0.115 0.091 0.021 | 0.014 -0.019 -0.003 | -0.107 -0.110 -0.014 | 0.022 0.360 -0.384 | -0.001 0.448 0.376 |
| Sc2 | 0.052 -0.013 -0.002 | 0.129 -0.075 -0.018 | 0.047 0.031 0.005 | 0.046 0.047 0.393 | 0.118 0.260 -0.097 |
| Sc3 | -0.115 0.091 0.021 | -0.014 0.019 0.003 | -0.107 -0.110 -0.014 | 0.022 0.360 -0.384 | -0.001 0.448 0.376 |
| Sc4 | 0.052 -0.013 -0.002 | -0.129 0.075 0.018 | 0.047 0.031 0.005 | 0.046 0.047 0.393 | 0.118 0.260 -0.097 |
| Sn1 | 0.118 -0.216 -0.060 | 0.157 -0.199 -0.044 | 0.111 0.180 0.029 | -0.006 0.030 0.044 | -0.010 0.042 -0.011 |
| Sn2 | 0.118 -0.216 -0.060 | -0.157 0.199 0.044 | 0.111 0.180 0.029 | -0.006 0.030 0.044 | -0.010 0.042 -0.011 |
| I1 | 0.166 -0.132 -0.130 | 0.291 -0.127 -0.001 | 0.094 0.104 0.083 | 0.012 0.016 -0.040 | -0.011 -0.053 0.019 |
| I2 | -0.215 0.148 -0.017 | 0.009 -0.030 -0.076 | -0.226 -0.218 -0.111 | -0.027 -0.124 0.066 | 0.039 -0.087 -0.007 |
| I3 | 0.179 -0.183 0.041 | 0.277 -0.071 -0.067 | 0.104 0.162 -0.043 | -0.016 -0.038 -0.069 | 0.001 -0.020 0.010 |
| I4 | -0.112 0.121 0.031 | 0.127 -0.079 -0.012 | -0.025 -0.149 0.116 | -0.081 -0.125 -0.028 | -0.024 -0.047 -0.011 |
| I5 | 0.117 -0.057 0.211 | 0.225 -0.165 0.078 | 0.128 0.142 -0.002 | 0.013 -0.009 -0.012 | -0.005 -0.026 0.011 |
| I6 | 0.090 0.069 -0.181 | 0.224 -0.097 -0.117 | 0.122 0.116 0.035 | -0.001 -0.019 -0.038 | 0.004 -0.012 0.001 |
| I7 | 0.179 -0.183 0.041 | -0.277 0.071 0.067 | 0.104 0.162 -0.043 | -0.016 -0.038 -0.069 | 0.001 -0.020 0.010 |
| I8 | -0.213 0.117 0.072 | 0.012 -0.071 0.045 | -0.229 -0.269 0.042 | 0.039 -0.004 0.057 | 0.010 -0.104 -0.128 |
| I9 | -0.213 0.117 0.072 | -0.012 0.071 -0.045 | -0.229 -0.269 0.042 | 0.039 -0.004 0.057 | 0.010 -0.104 -0.128 |
| I10 | 0.117 -0.057 0.211 | -0.225 0.165 -0.078 | 0.128 0.142 -0.002 | 0.013 -0.009 -0.012 | -0.005 -0.026 0.011 |
| I11 | -0.215 0.148 -0.017 | -0.009 0.030 0.076 | -0.226 -0.218 -0.111 | -0.027 -0.124 0.066 | 0.039 -0.087 -0.007 |
| I12 | 0.090 0.069 -0.181 | -0.224 0.097 0.117 | 0.122 0.116 0.035 | -0.001 -0.019 -0.038 | 0.004 -0.012 0.001 |
| I13 | -0.112 0.121 0.031 | -0.127 0.079 0.012 | -0.025 -0.149 0.116 | -0.081 -0.125 -0.028 | -0.024 -0.047 -0.011 |
| I14 | -0.087 0.081 0.019 | -0.140 0.098 0.027 | -0.039 -0.015 -0.142 | 0.026 0.031 0.016 | -0.073 -0.115 -0.050 |
| I15 | -0.087 0.081 0.019 | 0.140 -0.098 -0.027 | -0.039 -0.015 -0.142 | 0.026 0.031 0.016 | -0.073 -0.115 -0.050 |
| I16 | 0.166 -0.132 -0.130 | -0.291 0.127 0.001 | 0.094 0.104 0.083 | 0.012 0.016 -0.040 | -0.011 -0.053 0.019 |

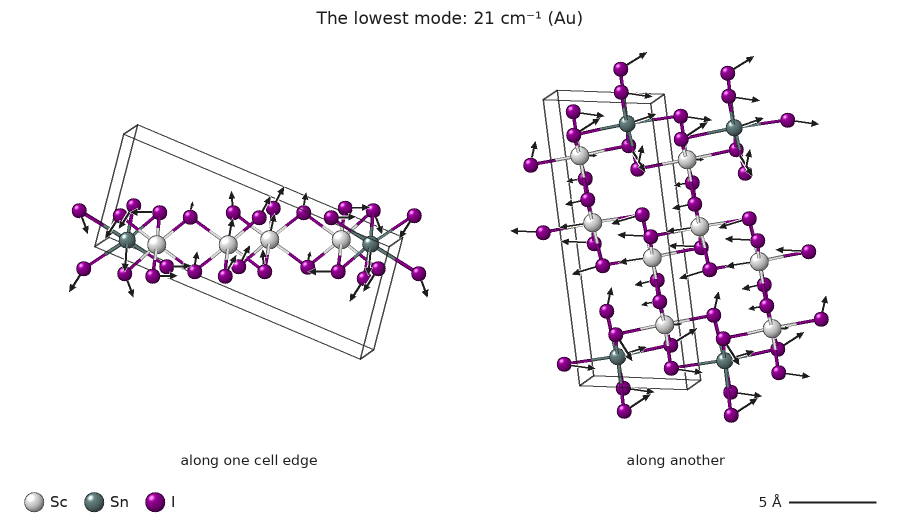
The lowest mode of polymorph F1 of Sc2SnI8, at 21 cm⁻¹ (Au). Its kinetic energy and motion: I 82%. The arrows give the atoms' displacements, much enlarged and seen along two edges of the cell. Those under 15% of the largest are left out.

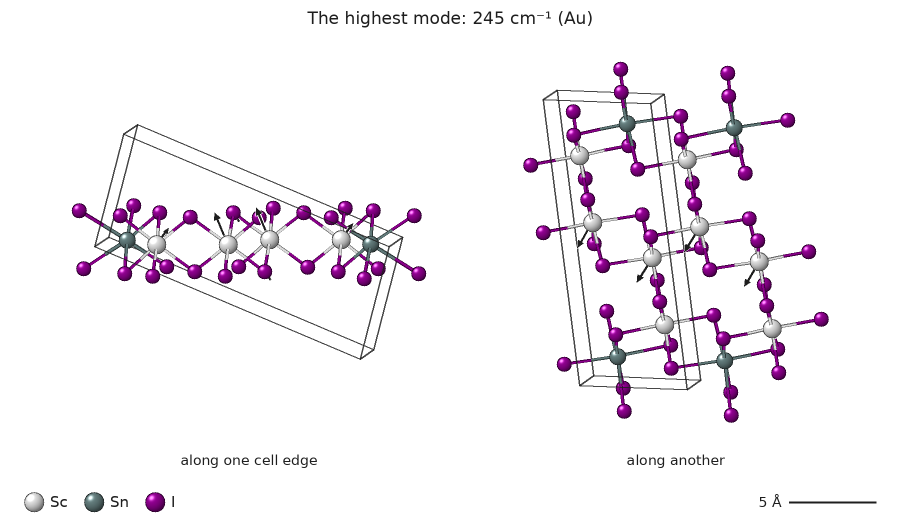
The highest mode of polymorph F1 of Sc2SnI8, at 245 cm⁻¹ (Au). Its kinetic energy and motion: Sc 87%; stretches Sc–I. The arrows give the atoms' displacements, much enlarged and seen along two edges of the cell. Those under 15% of the largest are left out.

### Convergence and error bars

To test the settings, a mode was frozen in, by 0.03 Å for the atom that moves most, in both senses. The table has its normal coordinate Q in Å √amu, and the returned forces projected on it, in eV/(Å √amu). The frequency is 521.47 times the root of (F₋ − F₊)/2Q.

| Mode | k-mesh | Cutoff (eV) | Q | F₊ | F₋ | cm⁻¹ |
| --- | --- | --- | --- | --- | --- | --- |
| 188 cm⁻¹ (Au) | 5×4×2 | 500 | 0.38787 | -0.050613 | 0.050613 | 188.37 |
| 188 cm⁻¹ (Au) | 7×6×3 | 500 | 0.38787 | -0.050615 | 0.050615 | 188.38 |
| 188 cm⁻¹ (Au) | 5×4×2 | 650 | 0.38787 | -0.050659 | 0.050659 | 188.46 |
| 245 cm⁻¹ (Au) | 5×4×2 | 500 | 0.34388 | -0.075706 | 0.075706 | 244.68 |
| 245 cm⁻¹ (Au) | 7×6×3 | 500 | 0.34388 | -0.075706 | 0.075706 | 244.68 |
| 245 cm⁻¹ (Au) | 5×4×2 | 650 | 0.34388 | -0.075743 | 0.075743 | 244.74 |

So the mode at 188 cm⁻¹ (Au) moves by 0.00 for the finer mesh, 0.08 for the higher cutoff, 0.07 for freezing the mode in place of single atoms and 0.03 for the noise in the force constants, which add in quadrature to ±0.2 cm⁻¹.

So the mode at 245 cm⁻¹ (Au) moves by 0.00 for the finer mesh, 0.06 for the higher cutoff, 0.01 for freezing the mode in place of single atoms and 0.02 for the noise in the force constants, which add in quadrature to ±0.1 cm⁻¹.

The error bars are numerical, and rounded up. They leave out the functional's own error, which is usually the larger, and all effects of temperature.

### Against the learned potential

The search for structures calculated the same modes in its learned interatomic potential, which is neither PET-MAD nor PET-OMat, and returned the frequencies in the last column.

| Place | DFT (cm⁻¹) | Potential (cm⁻¹) |
| --- | --- | --- |
| 1 | 21 | 20 |
| 2 | 22 | 20 |
| 3 | 24 | 24 |
| 4 | 27 | 27 |
| 5 | 34 | 33 |
| 6 | 40 | 39 |
| 7 | 42 | 41 |
| 8 | 44 | 44 |
| 9 | 45 | 45 |
| 10 | 46 | 45 |
| 11 | 49 | 48 |
| 12 | 50 | 49 |
| 13 | 51 | 51 |
| 14 | 54 | 54 |
| 15 | 57 | 56 |
| 16 | 58 | 57 |
| 17 | 59 | 58 |
| 18 | 60 | 60 |
| 19 | 64 | 64 |
| 20 | 68 | 67 |
| 21 | 68 | 68 |
| 22 | 69 | 69 |
| 23 | 72 | 71 |
| 24 | 73 | 72 |
| 25 | 75 | 74 |
| 26 | 77 | 77 |
| 27 | 78 | 78 |
| 28 | 80 | 80 |
| 29 | 81 | 82 |
| 30 | 84 | 84 |
| 31 | 85 | 86 |
| 32 | 88 | 89 |
| 33 | 89 | 90 |
| 34 | 89 | 90 |
| 35 | 89 | 90 |
| 36 | 91 | 93 |
| 37 | 97 | 99 |
| 38 | 98 | 99 |
| 39 | 98 | 101 |
| 40 | 99 | 101 |
| 41 | 100 | 103 |
| 42 | 103 | 105 |
| 43 | 106 | 108 |
| 44 | 116 | 117 |
| 45 | 117 | 120 |
| 46 | 118 | 121 |
| 47 | 119 | 121 |
| 48 | 121 | 123 |
| 49 | 122 | 124 |
| 50 | 127 | 130 |
| 51 | 130 | 133 |
| 52 | 165 | 175 |
| 53 | 167 | 178 |
| 54 | 188 | 197 |
| 55 | 201 | 209 |
| 56 | 202 | 209 |
| 57 | 205 | 214 |
| 58 | 206 | 215 |
| 59 | 213 | 222 |
| 60 | 230 | 239 |
| 61 | 237 | 246 |
| 62 | 239 | 248 |
| 63 | 245 | 254 |

Paired in order of frequency, the learned potential's 63 optical modes differ from DFT's by 4 cm⁻¹ in root mean square, and by 11 at most. Above 100 cm⁻¹ the potential is 3.7% higher at the median. Its lowest is 20 cm⁻¹ and its highest 254. Each method is on its own relaxed cell.

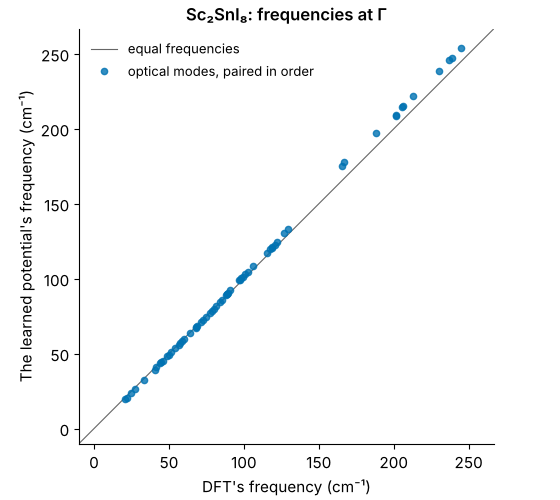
The optical frequencies at Γ of polymorph F1 of Sc2SnI8, in the learned potential against DFT, paired in order of frequency and not by symmetry. An imaginary frequency is drawn as negative.


```
Our DFT code, r²SCAN+rVV10, a relaxation of the cell and the atoms: 22 atoms (P-1 at rest), 5×4×2 k-points, 500 eV, 6 s on one NVIDIA H100 GPU
Our DFT code, r²SCAN+rVV10, the forces and stress at rest: 22 atoms (P-1 at rest), 5×4×2 k-points, 500 eV, 4 s on one NVIDIA H100 GPU
Our DFT code, r²SCAN+rVV10, the forces of a displaced cell: 22 atoms (P-1 at rest), 5×4×2 k-points, 500 eV, 4 s (median of 66 runs) on one NVIDIA H100 GPU
Our DFT code, r²SCAN+rVV10, the forces of a frozen mode: 22 atoms (P-1 at rest), 5×4×2 k-points, 500 eV, 4 s (median of 4 runs) on one NVIDIA H100 GPU
Our DFT code, r²SCAN+rVV10, the forces of a frozen mode: 22 atoms (P-1 at rest), 7×6×3 k-points, 500 eV, 7 s (median of 4 runs) on one NVIDIA H100 GPU
Our DFT code, r²SCAN+rVV10, the forces of a frozen mode: 22 atoms (P-1 at rest), 5×4×2 k-points, 650 eV, 5 s (median of 4 runs) on one NVIDIA H100 GPU
```

### Limits

Only Γ was calculated, so these modes say nothing of distortions that enlarge the cell. They are harmonic, at 0 K.

## The vibrations under pressure: polymorph F1 of Sc2SnI8

The state of this polymorph that was run is F1-1.

The modes are from r²SCAN+rVV10, in our DFT code.

Pressure shortens bonds and usually raises their frequencies, and a mode that falls instead may point to a coming distortion. The elastic constants and the atoms' shifts under strain, from strained cells, gave the cell and the atoms for a small pressure of each sign. Each of those cells then had its force constants calculated as the relaxed one had, by displacements of 0.015 Å in r²SCAN+rVV10, in our DFT code.

### The squeezed cell

Its vectors, as rows in Å, are:

```
 7.3560   0.0041   0.0041
 3.6441   7.0854  -0.0039
 3.6493   1.9874  16.2623
```

It returned this stress in GPa, positive in tension:

```
-0.1695   0.0029   0.0008
 0.0029  -0.1707  -0.0017
 0.0008  -0.0017  -0.1682
```

So its pressure is +0.1688 GPa from the relaxed cell's 0.0007, at a volume -1.20% from it. The largest force left on an atom is 3.0 meV/Å. Its displaced cells returned these forces in eV/Å, with the shifts in Å:

```
at rest
Sc1 -0.00030 -0.00010 -0.00027
Sc2 -0.00272 0.00066 0.00106
Sc3 0.00030 0.00010 0.00027
Sc4 0.00272 -0.00066 -0.00106
Sn1 0.00097 -0.00123 0.00037
Sn2 -0.00097 0.00123 -0.00037
I1 -0.00076 -0.00095 0.00019
I2 0.00006 -0.00151 -0.00015
I3 -0.00050 0.00207 -0.00014
I4 -0.00020 -0.00105 0.00012
I5 0.00286 -0.00093 -0.00013
I6 -0.00038 0.00111 0.00071
I7 0.00050 -0.00207 0.00014
I8 0.00018 0.00097 0.00055
I9 -0.00018 -0.00097 -0.00055
I10 -0.00286 0.00093 0.00013
I11 -0.00006 0.00151 0.00015
I12 0.00038 -0.00111 -0.00071
I13 0.00020 0.00105 -0.00012
I14 -0.00058 -0.00140 -0.00102
I15 0.00058 0.00140 0.00102
I16 0.00076 0.00095 -0.00019

Sc1 moved by 0.01500 0.00001 0.00001
Sc1 -0.08828 -0.00472 -0.00111
Sc2 -0.00871 -0.00751 -0.00153
Sc3 0.02694 0.00825 0.00308
Sc4 0.00349 -0.00006 -0.00146
Sn1 0.00176 -0.00108 0.00009
Sn2 -0.00156 0.00047 -0.00024
I1 -0.00065 -0.00068 0.00088
I2 0.01836 -0.02173 -0.00087
I3 -0.00039 0.00285 -0.00057
I4 0.01011 0.01268 -0.00326
I5 0.00321 -0.00065 0.00002
I6 0.00001 0.00136 0.00100
I7 0.00046 -0.00208 0.00022
I8 0.02039 -0.01724 -0.01086
I9 0.00425 0.00547 0.01243
I10 -0.00287 0.00140 -0.00005
I11 0.00445 0.01443 -0.00693
I12 0.00051 -0.00090 -0.00049
I13 -0.00108 0.00040 -0.00035
I14 -0.00193 -0.00203 -0.00098
I15 0.01086 0.01054 0.01101
I16 0.00065 0.00082 -0.00001

Sc1 moved by -0.01500 -0.00001 -0.00001
Sc1 0.08766 0.00465 0.00024
Sc2 0.00328 0.00881 0.00371
Sc3 -0.02633 -0.00811 -0.00234
Sc4 0.00194 -0.00127 -0.00061
Sn1 0.00016 -0.00138 0.00066
Sn2 -0.00038 0.00198 -0.00047
I1 -0.00086 -0.00122 -0.00051
I2 -0.01971 0.01984 0.00090
I3 -0.00061 0.00129 0.00028
I4 -0.01047 -0.01458 0.00335
I5 0.00253 -0.00122 -0.00029
I6 -0.00077 0.00087 0.00042
I7 0.00054 -0.00206 0.00005
I8 -0.01855 0.01803 0.01163
I9 -0.00451 -0.00728 -0.01319
I10 -0.00285 0.00045 0.00030
I11 -0.00470 -0.01170 0.00745
I12 0.00024 -0.00130 -0.00094
I13 0.00148 0.00169 0.00007
I14 0.00075 -0.00076 -0.00110
I15 -0.00973 -0.00784 -0.00921
I16 0.00087 0.00109 -0.00038

Sc1 moved by 0.00686 0.01334 -0.00001
Sc1 -0.04461 -0.08492 0.00087
Sc2 -0.01282 -0.01346 -0.00790
Sc3 0.01970 -0.01745 -0.00542
Sc4 0.00321 -0.00110 -0.00267
Sn1 0.00179 -0.00214 -0.00087
Sn2 -0.00192 0.00007 -0.00156
I1 -0.00075 -0.00063 0.00233
I2 -0.00223 0.00769 -0.00054
I3 -0.00020 0.00346 0.00004
I4 0.01841 0.03123 -0.00855
I5 0.00272 0.00068 0.00072
I6 0.00038 0.00251 0.00150
I7 0.00051 -0.00185 0.00048
I8 -0.00298 0.00830 0.00337
I9 0.00360 0.01211 0.01680
I10 -0.00301 0.00155 0.00015
I11 0.00724 0.03465 -0.01413
I12 0.00070 -0.00039 0.00041
I13 -0.00136 0.00197 0.00136
I14 -0.00158 -0.00012 0.00000
I15 0.01256 0.01696 0.01310
I16 0.00064 0.00088 0.00051

Sc1 moved by -0.00686 -0.01334 0.00001
Sc1 0.04415 0.08480 -0.00148
Sc2 0.00734 0.01472 0.00996
Sc3 -0.01923 0.01775 0.00592
Sc4 0.00222 -0.00023 0.00054
Sn1 0.00014 -0.00031 0.00159
Sn2 -0.00001 0.00238 0.00082
I1 -0.00077 -0.00128 -0.00195
I2 0.00254 -0.01093 0.00019
I3 -0.00079 0.00069 -0.00030
I4 -0.01788 -0.03159 0.00757
I5 0.00300 -0.00252 -0.00096
I6 -0.00111 -0.00031 -0.00007
I7 0.00049 -0.00229 -0.00019
I8 0.00319 -0.00617 -0.00222
I9 -0.00371 -0.01395 -0.01733
I10 -0.00272 0.00030 0.00012
I11 -0.00838 -0.03347 0.01571
I12 0.00006 -0.00182 -0.00183
I13 0.00175 0.00014 -0.00159
I14 0.00044 -0.00271 -0.00205
I15 -0.01158 -0.01423 -0.01156
I16 0.00087 0.00103 -0.00089

Sc1 moved by 0.00326 0.00178 0.01453
Sc1 -0.02071 -0.01067 -0.10078
Sc2 -0.00756 -0.01119 0.01329
Sc3 0.00978 -0.00853 -0.00546
Sc4 0.00266 -0.00212 0.00707
Sn1 0.00066 -0.00282 0.00672
Sn2 -0.00134 -0.00035 0.00770
I1 -0.00023 0.00077 -0.00312
I2 -0.00319 -0.00069 0.00429
I3 -0.00059 0.00272 -0.00457
I4 -0.00386 -0.00922 0.01038
I5 0.00484 0.00040 -0.00162
I6 -0.00177 0.00215 -0.00112
I7 0.00050 -0.00215 -0.00320
I8 0.00018 0.00563 0.00899
I9 0.00977 0.01842 0.03709
I10 -0.00122 0.00238 -0.00187
I11 -0.00444 -0.00750 0.00922
I12 -0.00099 -0.00143 -0.00369
I13 -0.00051 0.00199 -0.00296
I14 -0.00165 0.00017 -0.00361
I15 0.01850 0.02005 0.03000
I16 0.00116 0.00200 -0.00275

Sc1 moved by -0.00326 -0.00178 -0.01453
Sc1 0.01990 0.01039 0.10050
Sc2 0.00219 0.01267 -0.01130
Sc3 -0.00901 0.00866 0.00587
Sc4 0.00278 0.00080 -0.00922
Sn1 0.00128 0.00038 -0.00600
Sn2 -0.00060 0.00280 -0.00845
I1 -0.00129 -0.00270 0.00351
I2 0.00348 -0.00251 -0.00470
I3 -0.00040 0.00142 0.00431
I4 0.00351 0.00716 -0.01004
I5 0.00088 -0.00227 0.00134
I6 0.00101 0.00005 0.00254
I7 0.00050 -0.00199 0.00349
I8 -0.00005 -0.00350 -0.00779
I9 -0.00884 -0.01926 -0.03586
I10 -0.00452 -0.00051 0.00213
I11 0.00426 0.01052 -0.00902
I12 0.00176 -0.00079 0.00228
I13 0.00090 0.00010 0.00275
I14 0.00047 -0.00297 0.00161
I15 -0.01855 -0.01835 -0.03031
I16 0.00035 -0.00010 0.00238

Sc2 moved by 0.01500 0.00001 0.00001
Sc1 -0.00630 -0.00836 -0.00296
Sc2 -0.09072 -0.00114 0.00183
Sc3 0.00108 0.00026 0.00003
Sc4 0.00176 -0.00088 -0.00149
Sn1 0.02251 0.00880 0.00411
Sn2 -0.00307 -0.00298 -0.00247
I1 0.00519 0.00874 -0.00154
I2 0.00040 -0.00126 -0.00004
I3 0.00560 0.00834 0.00641
I4 0.01113 0.00877 0.01181
I5 0.02332 -0.02177 -0.00102
I6 0.01896 -0.01481 -0.01148
I7 -0.00014 -0.00321 0.00217
I8 0.00045 0.00134 0.00080
I9 -0.00026 -0.00031 -0.00074
I10 -0.00206 0.00149 -0.00052
I11 0.00000 0.00163 0.00075
I12 0.00111 -0.00077 0.00053
I13 0.00026 0.00111 -0.00014
I14 -0.00055 -0.00147 -0.00075
I15 0.01121 0.01588 -0.00282
I16 0.00010 0.00062 -0.00245

Sc2 moved by -0.01500 -0.00001 -0.00001
Sc1 0.00569 0.00817 0.00238
Sc2 0.08529 0.00238 0.00040
Sc3 -0.00047 -0.00006 0.00053
Sc4 0.00366 -0.00044 -0.00064
Sn1 -0.02059 -0.01116 -0.00363
Sn2 0.00115 0.00543 0.00175
I1 -0.00669 -0.01050 0.00181
I2 -0.00028 -0.00175 -0.00027
I3 -0.00661 -0.00429 -0.00687
I4 -0.01153 -0.01075 -0.01130
I5 -0.01615 0.01874 0.00039
I6 -0.02120 0.01820 0.01330
I7 0.00114 -0.00093 -0.00189
I8 -0.00009 0.00059 0.00029
I9 -0.00009 -0.00163 -0.00035
I10 -0.00366 0.00037 0.00079
I11 -0.00014 0.00140 -0.00043
I12 -0.00036 -0.00144 -0.00195
I13 0.00013 0.00099 -0.00010
I14 -0.00061 -0.00134 -0.00129
I15 -0.01001 -0.01327 0.00500
I16 0.00141 0.00129 0.00207

Sc2 moved by 0.00686 0.01334 -0.00001
Sc1 -0.01026 -0.01420 -0.00953
Sc2 -0.04451 -0.08152 0.00352
Sc3 0.00120 -0.00054 -0.00122
Sc4 0.00208 0.00028 -0.00175
Sn1 0.01536 -0.01461 -0.00329
Sn2 -0.00561 -0.00462 -0.00625
I1 0.00665 0.03057 -0.00753
I2 -0.00020 -0.00007 0.00065
I3 0.00299 0.01739 0.01108
I4 0.01270 0.01476 0.01366
I5 0.00075 0.00804 -0.00103
I6 -0.00227 0.00734 0.00356
I7 0.00090 -0.00152 0.00008
I8 0.00086 0.00230 0.00138
I9 0.00025 0.00012 -0.00023
I10 -0.00193 0.00174 -0.00056
I11 -0.00039 0.00175 0.00198
I12 0.00241 -0.00053 0.00212
I13 0.00030 0.00092 0.00048
I14 -0.00046 -0.00150 -0.00037
I15 0.01863 0.03286 -0.00725
I16 0.00056 0.00104 0.00050

Sc2 moved by -0.00686 -0.01334 0.00001
Sc1 0.00971 0.01407 0.00905
Sc2 0.03907 0.08289 -0.00153
Sc3 -0.00059 0.00074 0.00177
Sc4 0.00334 -0.00160 -0.00035
Sn1 -0.01333 0.01208 0.00407
Sn2 0.00367 0.00706 0.00545
I1 -0.00737 -0.03066 0.00680
I2 0.00035 -0.00297 -0.00098
I3 -0.00419 -0.01336 -0.01187
I4 -0.01292 -0.01678 -0.01288
I5 0.00480 -0.00970 0.00079
I6 0.00170 -0.00532 -0.00221
I7 0.00011 -0.00261 0.00018
I8 -0.00052 -0.00036 -0.00029
I9 -0.00062 -0.00207 -0.00088
I10 -0.00380 0.00011 0.00083
I11 0.00026 0.00128 -0.00167
I12 -0.00163 -0.00168 -0.00351
I13 0.00009 0.00118 -0.00073
I14 -0.00071 -0.00130 -0.00168
I15 -0.01835 -0.03187 0.01054
I16 0.00094 0.00087 -0.00091

Sc2 moved by 0.00326 0.00178 0.01453
Sc1 -0.00515 -0.01177 0.01204
Sc2 -0.02138 -0.00829 -0.10053
Sc3 0.00013 -0.00149 0.00848
Sc4 0.00207 -0.00112 0.00744
Sn1 0.00783 -0.00776 -0.00694
Sn2 -0.00384 -0.00433 0.00930
I1 -0.00501 -0.00734 0.00986
I2 0.00191 -0.00044 -0.00166
I3 0.00794 0.01923 0.02688
I4 0.02010 0.01886 0.03319
I5 0.00022 0.00052 0.00469
I6 -0.00146 0.00543 0.01006
I7 -0.00008 -0.00286 -0.00195
I8 -0.00115 0.00202 -0.00139
I9 -0.00181 -0.00060 -0.00384
I10 0.00027 0.00261 -0.00268
I11 0.00196 0.00250 -0.00151
I12 -0.00077 -0.00151 -0.00291
I13 -0.00003 0.00193 -0.00440
I14 -0.00074 -0.00060 -0.00525
I15 -0.00301 -0.00700 0.01159
I16 0.00202 0.00201 -0.00047

Sc2 moved by -0.00326 -0.00178 -0.01453
Sc1 0.00447 0.01141 -0.01243
Sc2 0.01586 0.00960 0.10234
Sc3 0.00048 0.00168 -0.00790
Sc4 0.00337 -0.00021 -0.00954
Sn1 -0.00603 0.00537 0.00778
Sn2 0.00194 0.00684 -0.01009
I1 0.00354 0.00547 -0.00940
I2 -0.00177 -0.00257 0.00136
I3 -0.00994 -0.01621 -0.02936
I4 -0.01923 -0.01984 -0.03056
I5 0.00529 -0.00219 -0.00485
I6 0.00094 -0.00340 -0.00874
I7 0.00107 -0.00126 0.00222
I8 0.00152 -0.00007 0.00249
I9 0.00145 -0.00133 0.00273
I10 -0.00600 -0.00076 0.00293
I11 -0.00207 0.00054 0.00180
I12 0.00151 -0.00071 0.00146
I13 0.00042 0.00018 0.00414
I14 -0.00043 -0.00220 0.00319
I15 0.00415 0.00977 -0.00964
I16 -0.00052 -0.00011 0.00007

Sn1 moved by 0.01500 0.00001 0.00001
Sc1 0.00050 0.00042 -0.00083
Sc2 0.01884 0.00566 0.00284
Sc3 -0.00029 -0.00067 0.00012
Sc4 0.00061 -0.00481 -0.00304
Sn1 -0.05671 -0.00280 -0.00014
Sn2 0.01114 0.00427 0.00223
I1 0.00798 -0.01299 -0.00483
I2 -0.00011 -0.00110 -0.00019
I3 0.00937 -0.01175 -0.00432
I4 -0.00111 -0.00153 0.00071
I5 0.00711 0.01117 -0.00711
I6 0.00451 0.00537 0.01350
I7 0.00160 0.00224 0.00061
I8 0.00023 0.00106 0.00058
I9 -0.00009 -0.00096 -0.00045
I10 -0.00397 0.00046 0.00100
I11 -0.00018 0.00153 0.00024
I12 -0.00076 -0.00117 -0.00221
I13 0.00036 0.00161 -0.00024
I14 -0.00046 -0.00123 -0.00050
I15 -0.00035 0.00104 0.00066
I16 0.00179 0.00419 0.00137

Sn1 moved by -0.01500 -0.00001 -0.00001
Sc1 -0.00110 -0.00062 0.00029
Sc2 -0.02427 -0.00440 -0.00055
Sc3 0.00089 0.00087 0.00042
Sc4 0.00483 0.00347 0.00096
Sn1 0.05863 0.00066 0.00025
Sn2 -0.01307 -0.00177 -0.00314
I1 -0.01037 0.01166 0.00546
I2 0.00024 -0.00192 -0.00012
I3 -0.00946 0.01521 0.00392
I4 0.00073 -0.00057 -0.00047
I5 -0.00158 -0.01333 0.00709
I6 -0.00510 -0.00307 -0.01174
I7 -0.00055 -0.00632 -0.00041
I8 0.00013 0.00088 0.00052
I9 -0.00027 -0.00098 -0.00065
I10 -0.00178 0.00138 -0.00071
I11 0.00006 0.00150 0.00006
I12 0.00153 -0.00105 0.00082
I13 0.00003 0.00049 0.00000
I14 -0.00071 -0.00157 -0.00155
I15 0.00150 0.00176 0.00138
I16 -0.00031 -0.00228 -0.00183

Sn1 moved by 0.00686 0.01334 -0.00001
Sc1 0.00020 -0.00084 -0.00192
Sc2 0.01598 -0.01492 -0.00400
Sc3 -0.00064 -0.00106 -0.00101
Sc4 -0.00200 -0.00650 -0.00582
Sn1 -0.02663 -0.04974 0.00162
Sn2 0.00730 -0.00568 -0.00080
I1 -0.00231 0.00538 0.00020
I2 -0.00023 -0.00090 -0.00002
I3 -0.00425 0.00916 -0.00012
I4 -0.00138 0.00002 0.00103
I5 0.01031 0.03079 -0.01445
I6 0.00322 0.01173 0.01640
I7 0.00173 0.00840 0.00080
I8 0.00034 0.00162 0.00123
I9 0.00001 -0.00083 -0.00019
I10 -0.00241 0.00181 0.00010
I11 -0.00025 0.00157 0.00045
I12 0.00018 -0.00047 -0.00029
I13 0.00069 0.00175 0.00008
I14 -0.00010 -0.00105 0.00036
I15 -0.00096 0.00214 0.00248
I16 0.00122 0.00762 0.00386

Sn1 moved by -0.00686 -0.01334 0.00001
Sc1 -0.00080 0.00065 0.00136
Sc2 -0.02150 0.01630 0.00610
Sc3 0.00124 0.00126 0.00153
Sc4 0.00739 0.00512 0.00364
Sn1 0.02916 0.04853 -0.00215
Sn2 -0.00915 0.00806 0.00011
I1 0.00085 -0.00734 0.00015
I2 0.00036 -0.00212 -0.00029
I3 0.00324 -0.00495 -0.00015
I4 0.00101 -0.00214 -0.00078
I5 -0.00551 -0.03428 0.01534
I6 -0.00376 -0.00947 -0.01453
I7 -0.00058 -0.01214 -0.00072
I8 0.00002 0.00032 -0.00013
I9 -0.00036 -0.00111 -0.00090
I10 -0.00330 0.00005 0.00016
I11 0.00012 0.00145 -0.00014
I12 0.00056 -0.00173 -0.00113
I13 -0.00029 0.00035 -0.00031
I14 -0.00107 -0.00175 -0.00238
I15 0.00212 0.00066 -0.00042
I16 0.00025 -0.00572 -0.00435

Sn1 moved by 0.00326 0.00178 0.01453
Sc1 -0.00039 -0.00131 0.00597
Sc2 0.00697 -0.00659 -0.00686
Sc3 0.00019 -0.00152 0.00827
Sc4 -0.00025 -0.00734 0.00876
Sn1 -0.01237 -0.00625 -0.06422
Sn2 0.00456 -0.00103 -0.00673
I1 -0.00455 -0.00071 0.00785
I2 0.00116 -0.00044 -0.00160
I3 0.00026 0.00416 0.00842
I4 -0.00090 0.00042 -0.00157
I5 -0.00099 -0.00959 0.01020
I6 0.00895 0.01719 0.03945
I7 -0.00015 -0.00223 0.00138
I8 -0.00081 0.00065 -0.00177
I9 -0.00104 -0.00128 -0.00243
I10 -0.00378 0.00111 0.00027
I11 0.00104 0.00208 -0.00105
I12 0.00169 -0.00072 -0.00027
I13 0.00037 0.00245 -0.00394
I14 -0.00097 -0.00076 -0.00472
I15 -0.00054 0.00199 -0.00077
I16 0.00155 0.00973 0.00536

Sn1 moved by -0.00326 -0.00178 -0.01453
Sc1 -0.00021 0.00111 -0.00656
Sc2 -0.01229 0.00788 0.00890
Sc3 0.00041 0.00173 -0.00778
Sc4 0.00575 0.00613 -0.01097
Sn1 0.01345 0.00321 0.06350
Sn2 -0.00663 0.00353 0.00613
I1 0.00304 -0.00126 -0.00755
I2 -0.00104 -0.00259 0.00129
I3 -0.00134 0.00009 -0.00870
I4 0.00052 -0.00252 0.00185
I5 0.00659 0.00766 -0.01050
I6 -0.00852 -0.01416 -0.03580
I7 0.00118 -0.00191 -0.00115
I8 0.00117 0.00129 0.00289
I9 0.00069 -0.00065 0.00135
I10 -0.00194 0.00075 -0.00001
I11 -0.00117 0.00094 0.00137
I12 -0.00096 -0.00150 -0.00117
I13 0.00002 -0.00036 0.00373
I14 -0.00020 -0.00205 0.00269
I15 0.00168 0.00080 0.00285
I16 -0.00020 -0.00812 -0.00636

I1 moved by 0.01500 0.00001 0.00001
Sc1 -0.00020 -0.00015 0.00026
Sc2 0.00323 0.00536 -0.00522
Sc3 0.00019 0.00003 0.00072
Sc4 0.00205 -0.00053 0.00039
Sn1 0.01050 -0.00798 -0.00492
Sn2 0.00008 0.00123 0.00027
I1 -0.04372 -0.00134 0.00914
I2 0.00012 -0.00145 -0.00027
I3 0.01244 0.00174 0.00207
I4 -0.00045 -0.00097 0.00003
I5 0.00355 -0.00377 0.00062
I6 0.01101 0.00230 -0.00330
I7 0.00011 -0.00171 0.00079
I8 0.00011 0.00107 0.00054
I9 -0.00025 -0.00093 -0.00064
I10 -0.00267 0.00096 -0.00040
I11 0.00006 0.00149 -0.00005
I12 0.00215 -0.00086 0.00147
I13 0.00027 0.00109 -0.00042
I14 -0.00053 -0.00135 -0.00133
I15 0.00198 0.00397 0.00108
I16 -0.00002 0.00181 -0.00083

I1 moved by -0.01500 -0.00001 -0.00001
Sc1 -0.00041 -0.00006 -0.00079
Sc2 -0.00866 -0.00430 0.00745
Sc3 0.00041 0.00017 -0.00018
Sc4 0.00336 -0.00079 -0.00249
Sn1 -0.00784 0.00501 0.00544
Sn2 -0.00202 0.00120 -0.00107
I1 0.04157 0.00036 -0.00874
I2 0.00001 -0.00158 -0.00004
I3 -0.01330 0.00228 -0.00236
I4 0.00007 -0.00111 0.00017
I5 0.00214 0.00194 -0.00086
I6 -0.01192 -0.00019 0.00489
I7 0.00086 -0.00243 -0.00056
I8 0.00025 0.00087 0.00056
I9 -0.00011 -0.00100 -0.00046
I10 -0.00306 0.00090 0.00067
I11 -0.00018 0.00154 0.00036
I12 -0.00136 -0.00135 -0.00285
I13 0.00013 0.00101 0.00018
I14 -0.00063 -0.00146 -0.00072
I15 -0.00082 -0.00113 0.00096
I16 0.00153 0.00010 0.00043

I1 moved by 0.00686 0.01334 -0.00001
Sc1 -0.00002 0.00009 0.00146
Sc2 0.00816 0.02822 -0.01223
Sc3 0.00013 0.00006 0.00146
Sc4 0.00211 -0.00035 0.00061
Sn1 -0.00579 0.00783 -0.00072
Sn2 0.00236 0.00644 0.00676
I1 -0.02056 -0.05788 0.00927
I2 0.00024 -0.00147 -0.00041
I3 0.00672 0.00887 0.00275
I4 -0.00041 -0.00079 -0.00261
I5 -0.00227 0.00326 0.00093
I6 0.00641 0.00014 -0.00176
I7 0.00045 -0.00285 0.00000
I8 0.00006 0.00087 0.00019
I9 -0.00033 -0.00096 -0.00095
I10 -0.00274 0.00072 -0.00076
I11 0.00021 0.00153 -0.00041
I12 0.00097 -0.00111 -0.00011
I13 0.00021 0.00113 -0.00074
I14 -0.00056 -0.00133 -0.00164
I15 0.00348 0.00670 -0.00024
I16 0.00116 0.00088 -0.00085

I1 moved by -0.00686 -0.01334 0.00001
Sc1 -0.00059 -0.00029 -0.00205
Sc2 -0.01438 -0.02862 0.01560
Sc3 0.00048 0.00015 -0.00095
Sc4 0.00330 -0.00094 -0.00274
Sn1 0.00774 -0.01023 0.00153
Sn2 -0.00433 -0.00397 -0.00766
I1 0.01994 0.05761 -0.01006
I2 -0.00012 -0.00156 0.00011
I3 -0.00788 -0.00467 -0.00317
I4 0.00003 -0.00129 0.00285
I5 0.00804 -0.00520 -0.00119
I6 -0.00723 0.00208 0.00319
I7 0.00058 -0.00130 0.00027
I8 0.00030 0.00107 0.00092
I9 -0.00002 -0.00098 -0.00013
I10 -0.00298 0.00113 0.00101
I11 -0.00035 0.00149 0.00073
I12 -0.00016 -0.00110 -0.00124
I13 0.00019 0.00097 0.00052
I14 -0.00061 -0.00148 -0.00039
I15 -0.00230 -0.00390 0.00239
I16 0.00035 0.00102 0.00047

I1 moved by 0.00326 0.00178 0.01453
Sc1 0.00043 0.00191 -0.00364
Sc2 -0.00195 -0.00177 0.00906
Sc3 0.00044 0.00075 -0.00217
Sc4 0.00037 0.00127 -0.00064
Sn1 -0.00348 0.00157 0.00791
Sn2 0.00111 0.00549 0.00546
I1 -0.00129 -0.00258 -0.03332
I2 -0.00046 -0.00172 0.00029
I3 -0.00099 0.00260 -0.00166
I4 -0.00138 -0.00556 0.00808
I5 0.00375 -0.00214 -0.00140
I6 -0.00305 -0.00078 -0.00079
I7 0.00091 -0.00188 -0.00056
I8 0.00065 0.00086 0.00108
I9 0.00039 -0.00101 0.00073
I10 -0.00295 0.00057 -0.00035
I11 -0.00073 0.00088 0.00102
I12 0.00644 -0.00018 0.00698
I13 0.00059 0.00053 0.00108
I14 -0.00036 -0.00168 -0.00007
I15 0.00148 0.00220 0.00527
I16 0.00009 0.00066 -0.00237

I1 moved by -0.00326 -0.00178 -0.01453
Sc1 -0.00102 -0.00209 0.00314
Sc2 -0.00356 0.00306 -0.00694
Sc3 0.00016 -0.00055 0.00274
Sc4 0.00512 -0.00264 -0.00152
Sn1 0.00542 -0.00400 -0.00718
Sn2 -0.00321 -0.00325 -0.00679
I1 0.00011 0.00098 0.03421
I2 0.00060 -0.00130 -0.00060
I3 -0.00013 0.00155 0.00139
I4 0.00096 0.00333 -0.00764
I5 0.00197 0.00028 0.00111
I6 0.00238 0.00297 0.00221
I7 0.00008 -0.00226 0.00084
I8 -0.00029 0.00107 0.00001
I9 -0.00075 -0.00093 -0.00184
I10 -0.00280 0.00128 0.00062
I11 0.00060 0.00214 -0.00071
I12 -0.00582 -0.00206 -0.00857
I13 -0.00020 0.00158 -0.00133
I14 -0.00081 -0.00112 -0.00198
I15 -0.00024 0.00073 -0.00317
I16 0.00144 0.00122 0.00200

I2 moved by 0.01500 0.00001 0.00001
Sc1 0.01945 -0.01314 -0.00665
Sc2 -0.00237 0.00018 0.00295
Sc3 0.00482 0.00634 -0.00592
Sc4 0.00279 -0.00107 0.00107
Sn1 0.00079 -0.00147 0.00158
Sn2 -0.00109 0.00108 0.00082
I1 -0.00070 -0.00078 -0.00039
I2 -0.05622 0.00532 0.01571
I3 -0.00051 0.00208 -0.00075
I4 0.00595 0.00049 -0.00422
I5 0.00325 -0.00087 -0.00061
I6 -0.00064 0.00101 0.00053
I7 0.00046 -0.00205 -0.00058
I8 0.00996 0.00287 0.00255
I9 0.01419 -0.00161 0.00082
I10 -0.00253 0.00100 -0.00019
I11 -0.00070 -0.00289 0.00179
I12 0.00004 -0.00102 -0.00104
I13 0.00182 0.00407 -0.00164
I14 -0.00059 -0.00067 -0.00267
I15 0.00096 -0.00008 -0.00222
I16 0.00088 0.00121 -0.00094

I2 moved by -0.01500 -0.00001 -0.00001
Sc1 -0.01862 0.01181 0.00573
Sc2 -0.00305 0.00114 -0.00081
Sc3 -0.00433 -0.00652 0.00669
Sc4 0.00265 -0.00027 -0.00316
Sn1 0.00113 -0.00099 -0.00084
Sn2 -0.00084 0.00137 -0.00155
I1 -0.00082 -0.00112 0.00077
I2 0.05499 -0.00676 -0.01586
I3 -0.00048 0.00206 0.00046
I4 -0.00624 -0.00255 0.00431
I5 0.00248 -0.00099 0.00033
I6 -0.00011 0.00120 0.00090
I7 0.00054 -0.00209 0.00085
I8 -0.00958 -0.00101 -0.00146
I9 -0.01457 -0.00042 -0.00176
I10 -0.00319 0.00085 0.00046
I11 0.00052 0.00595 -0.00148
I12 0.00071 -0.00119 -0.00038
I13 -0.00145 -0.00196 0.00139
I14 -0.00056 -0.00210 0.00058
I15 0.00019 0.00288 0.00425
I16 0.00064 0.00070 0.00055

I2 moved by 0.00686 0.01334 -0.00001
Sc1 -0.01006 0.01307 -0.00040
Sc2 -0.00234 0.00180 0.00267
Sc3 0.01350 0.03026 -0.01624
Sc4 0.00284 -0.00067 0.00075
Sn1 0.00125 -0.00091 0.00177
Sn2 -0.00101 0.00122 0.00068
I1 -0.00067 -0.00086 -0.00028
I2 -0.01946 -0.06428 0.02125
I3 -0.00047 0.00195 -0.00059
I4 0.00407 -0.00137 -0.00364
I5 0.00307 -0.00113 -0.00042
I6 -0.00066 0.00069 -0.00107
I7 0.00050 -0.00207 -0.00038
I8 0.00701 0.00812 0.00243
I9 0.00642 -0.00284 -0.00045
I10 -0.00266 0.00098 -0.00011
I11 -0.00424 0.00868 -0.00097
I12 0.00020 -0.00127 -0.00116
I13 0.00283 0.00644 -0.00143
I14 -0.00057 -0.00097 -0.00428
I15 -0.00035 0.00206 0.00297
I16 0.00079 0.00110 -0.00111

I2 moved by -0.00686 -0.01334 0.00001
Sc1 0.00950 -0.01314 -0.00010
Sc2 -0.00308 -0.00044 -0.00057
Sc3 -0.01393 -0.03179 0.01817
Sc4 0.00258 -0.00067 -0.00290
Sn1 0.00068 -0.00154 -0.00105
Sn2 -0.00092 0.00124 -0.00143
I1 -0.00084 -0.00104 0.00067
I2 0.02065 0.06291 -0.02296
I3 -0.00053 0.00219 0.00032
I4 -0.00439 -0.00074 0.00382
I5 0.00265 -0.00073 0.00015
I6 -0.00010 0.00151 0.00249
I7 0.00049 -0.00206 0.00067
I8 -0.00682 -0.00615 -0.00141
I9 -0.00685 0.00090 -0.00066
I10 -0.00307 0.00087 0.00038
I11 0.00419 -0.00578 0.00131
I12 0.00056 -0.00094 -0.00025
I13 -0.00242 -0.00434 0.00129
I14 -0.00058 -0.00180 0.00222
I15 0.00151 0.00074 -0.00090
I16 0.00072 0.00080 0.00073

I2 moved by 0.00326 0.00178 0.01453
Sc1 0.00042 -0.00018 0.00344
Sc2 -0.00250 0.00157 -0.00007
Sc3 -0.00414 -0.00742 0.00916
Sc4 0.00332 0.00098 -0.00247
Sn1 0.00094 -0.00105 -0.00071
Sn2 -0.00090 0.00148 -0.00130
I1 -0.00085 -0.00113 0.00053
I2 0.00407 0.00711 -0.03054
I3 -0.00048 0.00205 0.00030
I4 -0.00163 -0.00153 0.00171
I5 0.00244 -0.00114 0.00015
I6 -0.00034 0.00054 0.00383
I7 0.00058 -0.00219 0.00102
I8 0.00138 0.00284 0.00032
I9 0.00153 -0.00244 -0.00017
I10 -0.00319 0.00080 0.00032
I11 0.00086 -0.00026 -0.00112
I12 0.00066 -0.00126 -0.00060
I13 0.00092 0.00212 0.00325
I14 -0.00175 -0.00563 0.00687
I15 -0.00191 0.00427 0.00553
I16 0.00058 0.00049 0.00054

I2 moved by -0.00326 -0.00178 -0.01453
Sc1 -0.00122 0.00014 -0.00394
Sc2 -0.00293 -0.00025 0.00218
Sc3 0.00471 0.00762 -0.00874
Sc4 0.00212 -0.00228 0.00037
Sn1 0.00099 -0.00139 0.00145
Sn2 -0.00103 0.00097 0.00057
I1 -0.00067 -0.00077 -0.00015
I2 -0.00379 -0.01023 0.03024
I3 -0.00052 0.00209 -0.00058
I4 0.00123 -0.00057 -0.00147
I5 0.00329 -0.00072 -0.00042
I6 -0.00041 0.00171 -0.00253
I7 0.00042 -0.00195 -0.00074
I8 -0.00108 -0.00092 0.00079
I9 -0.00181 0.00048 -0.00092
I10 -0.00254 0.00106 -0.00006
I11 -0.00100 0.00332 0.00141
I12 0.00009 -0.00096 -0.00082
I13 -0.00049 0.00008 -0.00343
I14 0.00055 0.00271 -0.00869
I15 0.00314 -0.00155 -0.00357
I16 0.00093 0.00141 -0.00092

I3 moved by 0.01500 0.00001 0.00001
Sc1 -0.00019 0.00018 -0.00043
Sc2 0.00340 0.00166 0.00896
Sc3 0.00026 0.00013 0.00027
Sc4 0.00209 0.00011 -0.00161
Sn1 0.01000 -0.00997 0.00026
Sn2 0.00012 0.00200 -0.00141
I1 0.01206 0.00068 -0.00331
I2 0.00005 -0.00147 -0.00014
I3 -0.04467 0.00763 -0.00711
I4 0.00082 -0.00047 0.00186
I5 0.01558 -0.00280 0.00388
I6 -0.00125 0.00126 -0.00071
I7 0.00154 -0.00416 0.00002
I8 0.00020 0.00093 0.00057
I9 -0.00011 -0.00108 -0.00047
I10 -0.00071 0.00321 -0.00110
I11 -0.00010 0.00154 0.00024
I12 0.00046 -0.00136 -0.00026
I13 0.00026 0.00101 -0.00004
I14 -0.00046 -0.00141 -0.00097
I15 0.00029 0.00130 0.00119
I16 0.00037 0.00109 0.00029

I3 moved by -0.01500 -0.00001 -0.00001
Sc1 -0.00041 -0.00038 -0.00011
Sc2 -0.00881 -0.00017 -0.00656
Sc3 0.00034 0.00006 0.00027
Sc4 0.00337 -0.00144 -0.00051
Sn1 -0.00881 0.00813 0.00061
Sn2 -0.00204 0.00051 0.00063
I1 -0.01369 -0.00250 0.00374
I2 0.00008 -0.00155 -0.00017
I3 0.04432 -0.00434 0.00629
I4 -0.00120 -0.00164 -0.00164
I5 -0.00970 0.00094 -0.00394
I6 0.00050 0.00096 0.00214
I7 -0.00051 -0.00003 0.00021
I8 0.00016 0.00101 0.00053
I9 -0.00025 -0.00086 -0.00063
I10 -0.00505 -0.00138 0.00139
I11 -0.00002 0.00149 0.00007
I12 0.00030 -0.00086 -0.00116
I13 0.00013 0.00109 -0.00020
I14 -0.00071 -0.00139 -0.00108
I15 0.00086 0.00150 0.00082
I16 0.00113 0.00085 -0.00070

I3 moved by 0.00686 0.01334 -0.00001
Sc1 0.00044 0.00105 -0.00003
Sc2 0.00578 0.01359 0.01837
Sc3 0.00027 0.00034 0.00018
Sc4 0.00139 0.00077 -0.00195
Sn1 -0.00674 0.00781 0.00322
Sn2 0.00341 0.01006 -0.00302
I1 0.00496 0.00664 -0.00168
I2 0.00006 -0.00161 -0.00016
I3 -0.01570 -0.03927 -0.01633
I4 0.00071 -0.00068 0.00240
I5 0.00734 -0.00404 0.00060
I6 -0.00232 0.00201 0.00131
I7 -0.00086 -0.00163 0.00168
I8 0.00017 0.00088 0.00061
I9 -0.00019 -0.00113 -0.00059
I10 0.00063 0.00494 -0.00189
I11 -0.00006 0.00151 0.00008
I12 0.00017 -0.00164 -0.00025
I13 0.00022 0.00097 0.00009
I14 -0.00036 -0.00149 -0.00111
I15 -0.00022 0.00085 -0.00179
I16 0.00090 0.00007 0.00025

I3 moved by -0.00686 -0.01334 0.00001
Sc1 -0.00105 -0.00125 -0.00051
Sc2 -0.01099 -0.01222 -0.01562
Sc3 0.00033 -0.00014 0.00037
Sc4 0.00401 -0.00207 -0.00017
Sn1 0.00863 -0.01035 -0.00249
Sn2 -0.00518 -0.00724 0.00195
I1 -0.00633 -0.00859 0.00215
I2 0.00007 -0.00141 -0.00015
I3 0.01430 0.04308 0.01569
I4 -0.00111 -0.00141 -0.00217
I5 -0.00168 0.00219 -0.00085
I6 0.00155 0.00021 0.00012
I7 0.00187 -0.00250 -0.00141
I8 0.00019 0.00106 0.00049
I9 -0.00017 -0.00081 -0.00051
I10 -0.00632 -0.00308 0.00210
I11 -0.00006 0.00151 0.00023
I12 0.00058 -0.00058 -0.00115
I13 0.00018 0.00112 -0.00034
I14 -0.00081 -0.00131 -0.00094
I15 0.00139 0.00196 0.00384
I16 0.00060 0.00183 -0.00063

I3 moved by 0.00326 0.00178 0.01453
Sc1 -0.00060 0.00050 -0.00467
Sc2 0.00628 0.01225 0.03114
Sc3 0.00038 0.00046 -0.00315
Sc4 0.00441 -0.00142 -0.00367
Sn1 -0.00257 0.00064 0.00992
Sn2 0.00026 0.00306 0.00019
I1 0.00423 0.00245 -0.00291
I2 -0.00052 -0.00171 0.00045
I3 -0.01652 -0.01715 -0.05340
I4 0.00164 -0.00022 0.00544
I5 0.01057 -0.00146 0.00070
I6 -0.00435 0.00496 0.00134
I7 0.00038 -0.00059 -0.00001
I8 0.00070 0.00100 0.00145
I9 0.00051 -0.00090 0.00093
I10 -0.00666 -0.00126 0.00538
I11 -0.00077 0.00130 0.00122
I12 0.00040 -0.00120 -0.00077
I13 0.00019 0.00081 0.00146
I14 -0.00071 -0.00172 0.00073
I15 0.00142 -0.00015 0.00911
I16 0.00134 0.00038 -0.00085

I3 moved by -0.00326 -0.00178 -0.01453
Sc1 -0.00001 -0.00069 0.00411
Sc2 -0.01071 -0.00992 -0.02691
Sc3 0.00023 -0.00026 0.00368
Sc4 0.00101 0.00009 0.00153
Sn1 0.00452 -0.00311 -0.00920
Sn2 -0.00220 -0.00063 -0.00099
I1 -0.00559 -0.00432 0.00323
I2 0.00065 -0.00131 -0.00076
I3 0.01433 0.02026 0.05093
I4 -0.00201 -0.00187 -0.00512
I5 -0.00472 -0.00042 -0.00097
I6 0.00355 -0.00266 0.00013
I7 0.00061 -0.00353 0.00031
I8 -0.00034 0.00093 -0.00034
I9 -0.00086 -0.00104 -0.00202
I10 0.00091 0.00305 -0.00518
I11 0.00064 0.00173 -0.00091
I12 0.00037 -0.00098 -0.00065
I13 0.00021 0.00129 -0.00169
I14 -0.00046 -0.00108 -0.00277
I15 -0.00025 0.00290 -0.00686
I16 0.00012 0.00155 0.00045

I4 moved by 0.01500 0.00001 0.00001
Sc1 0.01002 0.01487 -0.00812
Sc2 0.00865 0.00920 0.01759
Sc3 -0.00097 -0.00099 -0.00003
Sc4 0.00278 -0.00058 -0.00132
Sn1 0.00004 -0.00209 -0.00005
Sn2 -0.00080 0.00169 -0.00028
I1 -0.00102 -0.00107 -0.00093
I2 0.00612 0.00007 -0.00313
I3 0.00051 0.00258 0.00147
I4 -0.04028 -0.02658 -0.00994
I5 0.00326 -0.00247 -0.00296
I6 0.00713 0.00066 0.00417
I7 0.00056 -0.00208 0.00011
I8 0.00142 -0.00263 0.00180
I9 -0.00012 -0.00161 0.00048
I10 -0.00297 0.00085 0.00027
I11 0.00157 0.00365 0.00025
I12 0.00031 -0.00115 -0.00081
I13 0.00049 0.00111 -0.00006
I14 -0.00058 -0.00136 -0.00088
I15 0.00306 0.00701 0.00217
I16 0.00083 0.00093 0.00020

I4 moved by -0.01500 -0.00001 -0.00001
Sc1 -0.01056 -0.01535 0.00779
Sc2 -0.01401 -0.00801 -0.01585
Sc3 0.00159 0.00119 0.00058
Sc4 0.00265 -0.00075 -0.00080
Sn1 0.00188 -0.00035 0.00079
Sn2 -0.00113 0.00076 -0.00045
I1 -0.00050 -0.00084 0.00133
I2 -0.00607 -0.00316 0.00295
I3 -0.00151 0.00156 -0.00173
I4 0.03995 0.02493 0.01037
I5 0.00246 0.00060 0.00269
I6 -0.00796 0.00158 -0.00292
I7 0.00043 -0.00206 0.00016
I8 -0.00108 0.00459 -0.00069
I9 -0.00024 -0.00032 -0.00160
I10 -0.00276 0.00100 0.00000
I11 -0.00170 -0.00058 0.00004
I12 0.00045 -0.00106 -0.00060
I13 -0.00010 0.00098 -0.00018
I14 -0.00059 -0.00145 -0.00117
I15 -0.00190 -0.00426 -0.00014
I16 0.00069 0.00098 -0.00059

I4 moved by 0.00686 0.01334 -0.00001
Sc1 0.01608 0.03112 -0.01653
Sc2 0.01099 0.01588 0.02273
Sc3 -0.00084 0.00080 0.00098
Sc4 0.00280 -0.00078 -0.00037
Sn1 0.00012 -0.00032 0.00145
Sn2 -0.00039 0.00188 0.00079
I1 -0.00081 -0.00080 -0.00447
I2 0.00420 -0.00177 -0.00216
I3 0.00048 0.00240 0.00123
I4 -0.04084 -0.06761 -0.00358
I5 0.00174 -0.00015 0.00153
I6 0.00212 -0.00025 0.00035
I7 0.00049 -0.00213 -0.00008
I8 -0.00350 0.00609 -0.00038
I9 -0.00046 -0.00159 -0.00161
I10 -0.00282 0.00092 0.00010
I11 0.00336 0.00651 0.00007
I12 -0.00003 -0.00127 -0.00135
I13 0.00039 0.00105 -0.00076
I14 -0.00063 -0.00135 -0.00128
I15 0.00673 0.01036 0.00382
I16 0.00083 0.00100 -0.00051

I4 moved by -0.00686 -0.01334 0.00001
Sc1 -0.01757 -0.03304 0.01741
Sc2 -0.01667 -0.01461 -0.02136
Sc3 0.00147 -0.00062 -0.00044
Sc4 0.00264 -0.00055 -0.00177
Sn1 0.00182 -0.00212 -0.00074
Sn2 -0.00154 0.00057 -0.00153
I1 -0.00070 -0.00112 0.00482
I2 -0.00409 -0.00124 0.00187
I3 -0.00148 0.00174 -0.00148
I4 0.04158 0.06737 0.00313
I5 0.00398 -0.00169 -0.00177
I6 -0.00280 0.00246 0.00108
I7 0.00050 -0.00201 0.00037
I8 0.00389 -0.00420 0.00150
I9 0.00011 -0.00033 0.00048
I10 -0.00292 0.00094 0.00017
I11 -0.00350 -0.00345 0.00030
I12 0.00078 -0.00094 -0.00007
I13 0.00000 0.00105 0.00052
I14 -0.00053 -0.00145 -0.00075
I15 -0.00567 -0.00766 -0.00189
I16 0.00069 0.00090 0.00014

I4 moved by 0.00326 0.00178 0.01453
Sc1 0.00029 -0.00065 0.00803
Sc2 0.01148 0.01225 0.03374
Sc3 -0.00026 0.00173 -0.00267
Sc4 0.00272 0.00000 -0.00534
Sn1 0.00129 -0.00056 -0.00149
Sn2 -0.00098 0.00166 -0.00403
I1 -0.00088 -0.00384 0.00753
I2 -0.00254 -0.00323 0.00185
I3 0.00146 0.00380 0.00495
I4 -0.02112 -0.01212 -0.06896
I5 -0.00007 0.00281 0.00443
I6 0.00548 -0.00013 0.00352
I7 0.00059 -0.00189 0.00163
I8 0.00123 -0.00153 0.00144
I9 0.00149 -0.00455 0.00792
I10 -0.00373 0.00046 0.00117
I11 -0.00079 0.00184 0.00396
I12 0.00118 -0.00087 0.00076
I13 0.00033 0.00033 0.00203
I14 -0.00044 -0.00180 0.00085
I15 0.00279 0.00586 -0.00249
I16 0.00049 0.00042 0.00116

I4 moved by -0.00326 -0.00178 -0.01453
Sc1 -0.00100 0.00030 -0.00856
Sc2 -0.01812 -0.01197 -0.03397
Sc3 0.00085 -0.00153 0.00328
Sc4 0.00271 -0.00133 0.00325
Sn1 0.00066 -0.00191 0.00221
Sn2 -0.00095 0.00079 0.00332
I1 -0.00064 0.00202 -0.00734
I2 0.00271 0.00021 -0.00218
I3 -0.00250 0.00032 -0.00531
I4 0.02204 0.01125 0.07156
I5 0.00586 -0.00475 -0.00478
I6 -0.00635 0.00237 -0.00211
I7 0.00041 -0.00226 -0.00136
I8 -0.00089 0.00349 -0.00038
I9 -0.00182 0.00249 -0.00877
I10 -0.00200 0.00139 -0.00091
I11 0.00073 0.00130 -0.00357
I12 -0.00043 -0.00135 -0.00219
I13 0.00007 0.00177 -0.00229
I14 -0.00072 -0.00100 -0.00292
I15 -0.00164 -0.00310 0.00458
I16 0.00103 0.00149 -0.00155

I5 moved by 0.01500 0.00001 0.00001
Sc1 0.00003 -0.00043 0.00173
Sc2 0.01632 -0.01119 -0.00426
Sc3 0.00030 -0.00006 0.00199
Sc4 0.00351 -0.00002 0.00191
Sn1 0.00539 0.00558 -0.00543
Sn2 -0.00205 0.00228 -0.00120
I1 -0.00004 -0.00713 0.00169
I2 0.00045 -0.00147 -0.00069
I3 0.01207 0.00070 0.00498
I4 0.00021 -0.00251 -0.00284
I5 -0.05271 0.00722 0.01308
I6 0.00878 0.00144 0.00222
I7 0.00266 0.00072 -0.00457
I8 -0.00005 0.00087 0.00024
I9 -0.00047 -0.00099 -0.00104
I10 -0.00286 0.00094 0.00010
I11 0.00026 0.00157 -0.00026
I12 0.00074 -0.00129 -0.00066
I13 0.00009 0.00116 -0.00100
I14 -0.00073 -0.00129 -0.00221
I15 0.00713 0.00292 -0.00347
I16 0.00095 0.00099 -0.00032

I5 moved by -0.01500 -0.00001 -0.00001
Sc1 -0.00065 0.00023 -0.00229
Sc2 -0.02314 0.01366 0.00679
Sc3 0.00031 0.00026 -0.00146
Sc4 0.00191 -0.00131 -0.00405
Sn1 -0.00330 -0.00774 0.00597
Sn2 0.00013 0.00015 0.00047
I1 -0.00145 0.00518 -0.00132
I2 -0.00032 -0.00155 0.00038
I3 -0.01321 0.00356 -0.00547
I4 -0.00058 0.00041 0.00309
I5 0.05992 -0.01061 -0.01350
I6 -0.00957 0.00086 -0.00082
I7 -0.00168 -0.00487 0.00489
I8 0.00041 0.00107 0.00085
I9 0.00011 -0.00095 -0.00005
I10 -0.00286 0.00092 0.00016
I11 -0.00040 0.00145 0.00057
I12 0.00002 -0.00092 -0.00075
I13 0.00030 0.00094 0.00076
I14 -0.00044 -0.00151 0.00017
I15 -0.00607 -0.00016 0.00568
I16 0.00056 0.00092 -0.00007

I5 moved by 0.00686 0.01334 -0.00001
Sc1 0.00010 0.00121 0.00164
Sc2 -0.01170 0.01305 0.00158
Sc3 0.00072 0.00043 0.00225
Sc4 0.00359 0.00020 0.00169
Sn1 0.01428 0.02948 -0.01647
Sn2 -0.00189 0.00281 -0.00063
I1 -0.00299 0.00181 -0.00035
I2 0.00029 -0.00172 -0.00058
I3 0.00364 -0.00083 0.00244
I4 -0.00138 -0.00025 0.00235
I5 -0.01543 -0.05727 0.01826
I6 0.00450 0.00675 0.00229
I7 0.00354 0.00218 -0.00487
I8 -0.00003 0.00056 -0.00097
I9 -0.00037 -0.00114 -0.00096
I10 -0.00286 0.00080 0.00006
I11 0.00016 0.00156 -0.00017
I12 0.00046 -0.00125 -0.00087
I13 0.00008 0.00113 -0.00094
I14 -0.00079 -0.00137 -0.00224
I15 0.00522 0.00112 -0.00295
I16 0.00087 0.00075 -0.00055

I5 moved by -0.00686 -0.01334 0.00001
Sc1 -0.00072 -0.00143 -0.00217
Sc2 0.00627 -0.01185 0.00050
Sc3 -0.00012 -0.00024 -0.00169
Sc4 0.00186 -0.00151 -0.00378
Sn1 -0.01148 -0.03046 0.01608
Sn2 -0.00006 -0.00034 -0.00012
I1 0.00144 -0.00363 0.00070
I2 -0.00016 -0.00130 0.00026
I3 -0.00460 0.00499 -0.00269
I4 0.00099 -0.00185 -0.00212
I5 0.02023 0.05397 -0.01740
I6 -0.00511 -0.00460 -0.00081
I7 -0.00253 -0.00630 0.00506
I8 0.00039 0.00139 0.00207
I9 0.00001 -0.00079 -0.00014
I10 -0.00288 0.00106 0.00021
I11 -0.00028 0.00146 0.00048
I12 0.00030 -0.00097 -0.00055
I13 0.00031 0.00097 0.00069
I14 -0.00037 -0.00143 0.00018
I15 -0.00412 0.00170 0.00506
I16 0.00064 0.00115 0.00017

I5 moved by 0.00326 0.00178 0.01453
Sc1 -0.00005 0.00086 -0.00131
Sc2 -0.00142 -0.00034 0.00525
Sc3 0.00019 0.00022 -0.00118
Sc4 0.00232 -0.00089 -0.00285
Sn1 -0.00349 -0.00886 0.01079
Sn2 -0.00042 0.00114 -0.00052
I1 -0.00023 -0.00076 -0.00114
I2 -0.00030 -0.00161 0.00010
I3 0.00576 0.00031 0.00114
I4 -0.00307 0.00208 0.00483
I5 0.00452 0.00588 -0.02373
I6 0.00006 0.00314 -0.00099
I7 0.00002 -0.00265 0.00445
I8 0.00018 0.00056 0.00301
I9 0.00001 -0.00095 -0.00028
I10 -0.00289 0.00084 0.00024
I11 -0.00030 0.00143 0.00032
I12 0.00020 -0.00100 -0.00053
I13 0.00030 0.00097 0.00066
I14 -0.00051 -0.00153 -0.00026
I15 -0.00117 0.00090 0.00256
I16 0.00029 0.00025 -0.00056

I5 moved by -0.00326 -0.00178 -0.01453
Sc1 -0.00056 -0.00105 0.00078
Sc2 -0.00385 0.00152 -0.00317
Sc3 0.00041 -0.00002 0.00171
Sc4 0.00310 -0.00045 0.00071
Sn1 0.00547 0.00642 -0.00998
Sn2 -0.00150 0.00130 -0.00022
I1 -0.00129 -0.00113 0.00154
I2 0.00043 -0.00141 -0.00041
I3 -0.00687 0.00385 -0.00144
I4 0.00261 -0.00409 -0.00449
I5 0.00113 -0.00765 0.02332
I6 -0.00073 -0.00093 0.00241
I7 0.00094 -0.00155 -0.00422
I8 0.00017 0.00135 -0.00181
I9 -0.00037 -0.00099 -0.00082
I10 -0.00284 0.00101 0.00004
I11 0.00017 0.00160 -0.00001
I12 0.00055 -0.00121 -0.00089
I13 0.00010 0.00113 -0.00090
I14 -0.00066 -0.00127 -0.00178
I15 0.00234 0.00190 -0.00051
I16 0.00123 0.00168 0.00015

I6 moved by 0.01500 0.00001 0.00001
Sc1 0.00009 0.00054 -0.00187
Sc2 0.01806 -0.01248 -0.00333
Sc3 0.00044 0.00039 -0.00122
Sc4 0.00345 0.00124 -0.00263
Sn1 0.00570 0.00020 0.00799
Sn2 -0.00212 0.00161 0.00123
I1 0.01079 0.00082 -0.00552
I2 -0.00020 -0.00168 -0.00004
I3 -0.00137 0.00033 -0.00381
I4 0.00740 -0.00220 0.00476
I5 0.01206 -0.00028 -0.00190
I6 -0.05715 0.01646 -0.00363
I7 0.00058 -0.00234 0.00017
I8 0.00081 0.00129 0.00181
I9 0.00010 -0.00102 -0.00010
I10 -0.00250 0.00083 -0.00011
I11 -0.00040 0.00148 0.00053
I12 0.00020 -0.00112 -0.00084
I13 0.00013 0.00063 0.00078
I14 -0.00050 -0.00154 -0.00026
I15 0.00193 -0.00387 0.00221
I16 0.00251 0.00069 0.00580

I6 moved by -0.01500 -0.00001 -0.00001
Sc1 -0.00069 -0.00072 0.00132
Sc2 -0.02208 0.01263 0.00507
Sc3 0.00016 -0.00019 0.00176
Sc4 0.00198 -0.00255 0.00051
Sn1 -0.00391 -0.00274 -0.00757
Sn2 0.00018 0.00085 -0.00194
I1 -0.01215 -0.00271 0.00566
I2 0.00032 -0.00133 -0.00028
I3 0.00038 0.00379 0.00353
I4 -0.00769 0.00003 -0.00435
I5 -0.00630 -0.00166 0.00157
I6 0.05488 -0.01293 0.00583
I7 0.00042 -0.00180 0.00010
I8 -0.00045 0.00064 -0.00070
I9 -0.00046 -0.00092 -0.00100
I10 -0.00322 0.00103 0.00038
I11 0.00027 0.00154 -0.00022
I12 0.00055 -0.00109 -0.00058
I13 0.00027 0.00147 -0.00102
I14 -0.00066 -0.00126 -0.00178
I15 -0.00081 0.00671 -0.00014
I16 -0.00099 0.00121 -0.00614

I6 moved by 0.00686 0.01334 -0.00001
Sc1 0.00010 0.00149 -0.00024
Sc2 -0.00824 0.00888 0.00480
Sc3 0.00054 0.00085 -0.00082
Sc4 0.00336 0.00063 -0.00226
Sn1 0.00681 0.00815 0.01616
Sn2 -0.00155 0.00206 0.00064
I1 0.00563 -0.00170 -0.00417
I2 -0.00014 -0.00196 -0.00058
I3 -0.00075 0.00210 0.00153
I4 0.00283 -0.00271 0.00128
I5 0.00725 0.00494 0.00015
I6 -0.01281 -0.02846 -0.02069
I7 0.00031 -0.00261 0.00015
I8 0.00071 0.00186 0.00228
I9 -0.00014 -0.00098 -0.00034
I10 -0.00286 0.00083 0.00016
I11 -0.00014 0.00130 0.00019
I12 0.00029 -0.00115 -0.00084
I13 0.00012 0.00071 0.00054
I14 -0.00056 -0.00155 -0.00043
I15 -0.00254 0.00660 -0.00090
I16 0.00178 0.00072 0.00337

I6 moved by -0.00686 -0.01334 0.00001
Sc1 -0.00069 -0.00169 -0.00029
Sc2 0.00274 -0.00738 -0.00264
Sc3 0.00006 -0.00066 0.00136
Sc4 0.00208 -0.00195 0.00014
Sn1 -0.00504 -0.01055 -0.01585
Sn2 -0.00039 0.00040 -0.00138
I1 -0.00708 -0.00023 0.00450
I2 0.00027 -0.00106 0.00026
I3 -0.00022 0.00201 -0.00184
I4 -0.00324 0.00059 -0.00104
I5 -0.00165 -0.00677 -0.00053
I6 0.01224 0.03051 0.02260
I7 0.00069 -0.00153 0.00012
I8 -0.00034 0.00012 -0.00112
I9 -0.00022 -0.00096 -0.00076
I10 -0.00287 0.00103 0.00011
I11 0.00001 0.00172 0.00011
I12 0.00047 -0.00106 -0.00058
I13 0.00027 0.00139 -0.00078
I14 -0.00060 -0.00125 -0.00162
I15 0.00376 -0.00387 0.00298
I16 -0.00025 0.00118 -0.00373

I6 moved by 0.00326 0.00178 0.01453
Sc1 0.00011 0.00093 -0.00247
Sc2 -0.01237 0.00914 0.01192
Sc3 0.00058 0.00136 -0.00328
Sc4 0.00411 0.00224 -0.00423
Sn1 0.01417 0.01043 0.03630
Sn2 -0.00268 0.00260 0.00062
I1 -0.00210 -0.00143 -0.00176
I2 -0.00018 -0.00348 0.00331
I3 -0.00204 0.00312 0.00022
I4 0.00489 -0.00363 0.00332
I5 0.00633 0.00088 -0.00248
I6 -0.01479 -0.02136 -0.05756
I7 0.00091 -0.00192 -0.00004
I8 0.00143 0.00244 0.00338
I9 0.00013 -0.00078 0.00021
I10 -0.00277 0.00071 0.00030
I11 -0.00044 0.00115 0.00044
I12 0.00022 -0.00119 -0.00055
I13 0.00007 0.00029 0.00169
I14 -0.00048 -0.00179 0.00076
I15 0.00166 -0.00013 0.00138
I16 0.00324 0.00043 0.00853

I6 moved by -0.00326 -0.00178 -0.01453
Sc1 -0.00068 -0.00112 0.00198
Sc2 0.00684 -0.00775 -0.00967
Sc3 0.00003 -0.00115 0.00382
Sc4 0.00131 -0.00359 0.00209
Sn1 -0.01334 -0.01371 -0.03758
Sn2 0.00077 -0.00016 -0.00141
I1 0.00055 -0.00047 0.00220
I2 0.00032 0.00039 -0.00350
I3 0.00107 0.00093 -0.00057
I4 -0.00515 0.00148 -0.00304
I5 -0.00068 -0.00275 0.00226
I6 0.01518 0.02445 0.06073
I7 0.00007 -0.00222 0.00032
I8 -0.00105 -0.00042 -0.00220
I9 -0.00050 -0.00115 -0.00132
I10 -0.00297 0.00115 -0.00002
I11 0.00032 0.00187 -0.00014
I12 0.00055 -0.00102 -0.00085
I13 0.00032 0.00181 -0.00193
I14 -0.00069 -0.00101 -0.00280
I15 -0.00052 0.00296 0.00062
I16 -0.00176 0.00148 -0.00901

I8 moved by 0.01500 0.00001 0.00001
Sc1 0.01844 -0.01300 -0.00269
Sc2 -0.00245 0.00129 -0.00045
Sc3 0.00474 0.00206 0.00889
Sc4 0.00263 -0.00013 -0.00278
Sn1 0.00102 -0.00107 -0.00069
Sn2 -0.00088 0.00139 -0.00131
I1 -0.00083 -0.00105 0.00070
I2 0.00982 0.00128 -0.00140
I3 -0.00048 0.00205 0.00039
I4 0.00107 -0.00586 0.00151
I5 0.00264 -0.00105 -0.00006
I6 0.00025 0.00138 0.00182
I7 0.00056 -0.00211 0.00084
I8 -0.05564 0.01533 -0.00868
I9 -0.00140 -0.00293 -0.00417
I10 -0.00315 0.00087 0.00041
I11 0.01432 0.00157 -0.00127
I12 0.00066 -0.00121 -0.00043
I13 0.00024 0.00070 0.00160
I14 0.00085 -0.00070 0.00214
I15 0.00687 0.00038 0.00522
I16 0.00069 0.00081 0.00043

I8 moved by -0.01500 -0.00001 -0.00001
Sc1 -0.02048 0.01395 0.00250
Sc2 -0.00299 0.00002 0.00258
Sc3 -0.00402 -0.00169 -0.00793
Sc4 0.00280 -0.00119 0.00067
Sn1 0.00092 -0.00138 0.00142
Sn2 -0.00106 0.00106 0.00057
I1 -0.00068 -0.00085 -0.00032
I2 -0.00971 -0.00423 0.00112
I3 -0.00052 0.00209 -0.00067
I4 -0.00142 0.00373 -0.00129
I5 0.00310 -0.00081 -0.00020
I6 -0.00101 0.00084 -0.00040
I7 0.00043 -0.00203 -0.00056
I8 0.05736 -0.01479 0.00902
I9 0.00106 0.00099 0.00307
I10 -0.00258 0.00099 -0.00014
I11 -0.01445 0.00144 0.00176
I12 0.00009 -0.00100 -0.00098
I13 0.00013 0.00140 -0.00189
I14 -0.00200 -0.00211 -0.00419
I15 -0.00580 0.00248 -0.00332
I16 0.00083 0.00109 -0.00081

I8 moved by 0.00686 0.01334 -0.00001
Sc1 -0.00705 0.00894 0.00437
Sc2 -0.00227 0.00211 0.00110
Sc3 0.00807 0.01107 0.01919
Sc4 0.00326 0.00037 -0.00174
Sn1 0.00107 -0.00055 -0.00050
Sn2 -0.00092 0.00144 -0.00110
I1 -0.00070 -0.00114 0.00033
I2 0.00633 0.00598 -0.00011
I3 -0.00053 0.00199 0.00016
I4 -0.00286 0.00359 -0.00166
I5 0.00267 -0.00136 -0.00040
I6 0.00019 0.00193 0.00235
I7 0.00043 -0.00220 0.00056
I8 -0.01239 -0.03376 -0.02540
I9 -0.00251 0.00149 0.00312
I10 -0.00301 0.00073 0.00030
I11 0.00596 -0.00005 -0.00155
I12 0.00046 -0.00114 -0.00041
I13 -0.00035 0.00056 -0.00239
I14 0.00026 -0.00074 0.00157
I15 0.00311 -0.00017 0.00216
I16 0.00075 0.00088 0.00005

I8 moved by -0.00686 -0.01334 0.00001
Sc1 0.00649 -0.00932 -0.00492
Sc2 -0.00317 -0.00079 0.00100
Sc3 -0.00722 -0.01088 -0.01800
Sc4 0.00217 -0.00170 -0.00037
Sn1 0.00086 -0.00191 0.00124
Sn2 -0.00101 0.00101 0.00036
I1 -0.00082 -0.00076 0.00005
I2 -0.00605 -0.00903 -0.00011
I3 -0.00047 0.00215 -0.00043
I4 0.00243 -0.00562 0.00188
I5 0.00306 -0.00051 0.00013
I6 -0.00096 0.00024 -0.00099
I7 0.00057 -0.00194 -0.00028
I8 0.01244 0.03583 0.02582
I9 0.00211 -0.00343 -0.00419
I10 -0.00272 0.00112 -0.00003
I11 -0.00614 0.00309 0.00188
I12 0.00029 -0.00107 -0.00101
I13 0.00074 0.00155 0.00215
I14 -0.00143 -0.00205 -0.00363
I15 -0.00194 0.00299 -0.00012
I16 0.00076 0.00102 -0.00043

I8 moved by 0.00326 0.00178 0.01453
Sc1 -0.00903 0.00763 0.00965
Sc2 -0.00238 0.00173 -0.00129
Sc3 0.01506 0.01462 0.03737
Sc4 0.00259 0.00001 -0.00472
Sn1 0.00102 -0.00039 -0.00234
Sn2 -0.00085 0.00161 -0.00256
I1 -0.00077 -0.00138 0.00088
I2 0.00439 0.00102 -0.00118
I3 -0.00048 0.00211 0.00087
I4 0.00086 -0.00285 0.00097
I5 0.00251 -0.00249 0.00246
I6 0.00100 0.00246 0.00343
I7 0.00058 -0.00217 0.00177
I8 -0.01955 -0.02537 -0.06668
I9 -0.00422 0.00490 0.00325
I10 -0.00341 0.00069 0.00060
I11 0.00430 0.00078 -0.00016
I12 0.00087 -0.00112 0.00004
I13 0.00114 -0.00075 0.00827
I14 0.00077 -0.00060 0.00384
I15 0.00493 -0.00096 0.00424
I16 0.00066 0.00052 0.00129

I8 moved by -0.00326 -0.00178 -0.01453
Sc1 0.00849 -0.00789 -0.01033
Sc2 -0.00308 -0.00042 0.00336
Sc3 -0.01314 -0.01337 -0.03461
Sc4 0.00284 -0.00133 0.00260
Sn1 0.00092 -0.00207 0.00307
Sn2 -0.00108 0.00084 0.00183
I1 -0.00074 -0.00052 -0.00049
I2 -0.00419 -0.00402 0.00082
I3 -0.00052 0.00203 -0.00114
I4 -0.00124 0.00072 -0.00068
I5 0.00322 0.00068 -0.00281
I6 -0.00178 -0.00032 -0.00209
I7 0.00042 -0.00197 -0.00149
I8 0.01853 0.02628 0.06562
I9 0.00380 -0.00672 -0.00428
I10 -0.00232 0.00116 -0.00033
I11 -0.00432 0.00223 0.00045
I12 -0.00011 -0.00110 -0.00146
I13 -0.00073 0.00279 -0.00831
I14 -0.00193 -0.00219 -0.00582
I15 -0.00388 0.00381 -0.00223
I16 0.00086 0.00138 -0.00167

I14 moved by 0.01500 0.00001 0.00001
Sc1 -0.00165 -0.00054 -0.00101
Sc2 -0.00269 0.00078 0.00088
Sc3 0.01063 0.00834 0.01591
Sc4 0.01337 0.01453 -0.00891
Sn1 0.00109 -0.00074 -0.00012
Sn2 -0.00189 -0.00002 -0.00115
I1 -0.00071 -0.00095 0.00041
I2 0.00004 -0.00150 -0.00133
I3 -0.00038 0.00226 -0.00032
I4 -0.00019 -0.00111 0.00027
I5 0.00272 -0.00109 -0.00001
I6 -0.00030 0.00109 0.00080
I7 0.00021 -0.00283 0.00115
I8 0.00161 0.00119 0.00161
I9 0.00612 -0.00138 0.00255
I10 0.00369 0.00274 -0.00332
I11 0.00032 0.00026 -0.00239
I12 0.00173 -0.00534 0.00063
I13 0.00267 0.00673 0.00091
I14 -0.03941 -0.02729 -0.00793
I15 0.00085 0.00136 0.00127
I16 0.00216 0.00351 0.00008

I14 moved by -0.01500 -0.00001 -0.00001
Sc1 0.00104 0.00035 0.00047
Sc2 -0.00275 0.00054 0.00124
Sc3 -0.00996 -0.00827 -0.01571
Sc4 -0.00785 -0.01614 0.00699
Sn1 0.00084 -0.00171 0.00085
Sn2 -0.00005 0.00249 0.00042
I1 -0.00081 -0.00095 -0.00004
I2 0.00008 -0.00153 0.00104
I3 -0.00062 0.00187 0.00004
I4 -0.00020 -0.00099 -0.00003
I5 0.00301 -0.00077 -0.00026
I6 -0.00046 0.00112 0.00062
I7 0.00078 -0.00130 -0.00089
I8 -0.00124 0.00075 -0.00049
I9 -0.00655 -0.00054 -0.00381
I10 -0.00951 -0.00096 0.00372
I11 -0.00045 0.00276 0.00269
I12 -0.00101 0.00315 -0.00204
I13 -0.00228 -0.00468 -0.00116
I14 0.03830 0.02492 0.00604
I15 0.00032 0.00145 0.00077
I16 -0.00064 -0.00156 -0.00046

I14 moved by 0.00686 0.01334 -0.00001
Sc1 -0.00149 0.00130 0.00075
Sc2 -0.00276 0.00065 0.00172
Sc3 0.01304 0.01526 0.02150
Sc4 0.02008 0.03116 -0.01773
Sn1 0.00117 -0.00073 0.00065
Sn2 -0.00170 0.00155 -0.00022
I1 -0.00069 -0.00090 0.00002
I2 0.00070 -0.00143 -0.00469
I3 -0.00045 0.00207 -0.00051
I4 -0.00015 -0.00105 -0.00019
I5 0.00289 -0.00102 -0.00021
I6 -0.00046 0.00101 0.00043
I7 0.00028 -0.00292 -0.00073
I8 0.00146 0.00140 0.00159
I9 0.00182 -0.00226 -0.00094
I10 0.00151 0.00079 -0.00211
I11 -0.00121 0.00228 0.00181
I12 -0.00369 0.00458 -0.00139
I13 0.00628 0.01005 0.00250
I14 -0.04097 -0.06933 -0.00256
I15 0.00067 0.00127 0.00064
I16 0.00366 0.00626 -0.00037

I14 moved by -0.00686 -0.01334 0.00001
Sc1 0.00087 -0.00147 -0.00132
Sc2 -0.00267 0.00068 0.00038
Sc3 -0.01267 -0.01512 -0.02170
Sc4 -0.01553 -0.03426 0.01707
Sn1 0.00076 -0.00172 0.00004
Sn2 -0.00022 0.00089 -0.00052
I1 -0.00083 -0.00100 0.00037
I2 -0.00056 -0.00161 0.00436
I3 -0.00054 0.00207 0.00023
I4 -0.00024 -0.00106 0.00044
I5 0.00283 -0.00084 -0.00005
I6 -0.00029 0.00120 0.00100
I7 0.00072 -0.00120 0.00099
I8 -0.00109 0.00053 -0.00046
I9 -0.00211 0.00032 -0.00015
I10 -0.00727 0.00109 0.00240
I11 0.00107 0.00075 -0.00147
I12 0.00447 -0.00684 -0.00001
I13 -0.00600 -0.00805 -0.00286
I14 0.04094 0.06846 -0.00021
I15 0.00050 0.00152 0.00141
I16 -0.00214 -0.00433 0.00007

I14 moved by 0.00326 0.00178 0.01453
Sc1 -0.00060 0.00109 -0.00302
Sc2 -0.00245 0.00125 -0.00322
Sc3 0.01283 0.01133 0.03139
Sc4 0.00291 -0.00170 0.00779
Sn1 0.00153 0.00016 -0.00363
Sn2 -0.00156 0.00283 -0.00239
I1 -0.00104 -0.00147 0.00128
I2 -0.00142 -0.00418 0.00742
I3 -0.00042 0.00198 0.00153
I4 -0.00005 -0.00142 0.00200
I5 0.00169 -0.00169 0.00098
I6 0.00036 0.00136 0.00226
I7 0.00060 -0.00551 0.00863
I8 0.00361 0.00231 0.00480
I9 0.00516 -0.00208 0.00230
I10 -0.00566 -0.00088 0.00206
I11 -0.00326 0.00510 0.00473
I12 0.00118 -0.00370 -0.00016
I13 0.00251 0.00565 -0.00368
I14 -0.01824 -0.01193 -0.06859
I15 0.00088 0.00084 0.00326
I16 0.00145 0.00065 0.00425

I14 moved by -0.00326 -0.00178 -0.01453
Sc1 0.00001 -0.00131 0.00245
Sc2 -0.00298 0.00007 0.00536
Sc3 -0.01338 -0.01217 -0.03317
Sc4 0.00244 0.00024 -0.00991
Sn1 0.00041 -0.00258 0.00438
Sn2 -0.00038 -0.00038 0.00171
I1 -0.00048 -0.00043 -0.00091
I2 0.00158 0.00124 -0.00794
I3 -0.00057 0.00216 -0.00182
I4 -0.00034 -0.00068 -0.00176
I5 0.00403 -0.00017 -0.00125
I6 -0.00112 0.00085 -0.00085
I7 0.00040 0.00126 -0.00812
I8 -0.00330 -0.00039 -0.00377
I9 -0.00562 0.00016 -0.00342
I10 -0.00003 0.00274 -0.00181
I11 0.00319 -0.00216 -0.00450
I12 -0.00044 0.00151 -0.00130
I13 -0.00214 -0.00360 0.00348
I14 0.01831 0.01033 0.06894
I15 0.00029 0.00197 -0.00122
I16 0.00013 0.00137 -0.00456
```

### The stretched cell

Its vectors, as rows in Å, are:

```
 7.4041   0.0066   0.0054
 3.6703   7.1697   0.0092
 3.6765   2.0405  16.3615
```

It returned this stress in GPa, positive in tension:

```
 0.1571   0.0029   0.0008
 0.0029   0.1556  -0.0017
 0.0008  -0.0017   0.1582
```

So its pressure is -0.1576 GPa from the relaxed cell's 0.0007, at a volume +1.20% from it. The largest force left on an atom is 3.1 meV/Å. Its displaced cells returned these forces in eV/Å, with the shifts in Å:

```
at rest
Sc1 -0.00031 -0.00010 -0.00023
Sc2 -0.00272 0.00066 0.00104
Sc3 0.00031 0.00010 0.00023
Sc4 0.00272 -0.00066 -0.00104
Sn1 0.00097 -0.00123 0.00037
Sn2 -0.00097 0.00123 -0.00037
I1 -0.00079 -0.00088 0.00020
I2 -0.00001 -0.00147 -0.00020
I3 -0.00051 0.00205 -0.00019
I4 -0.00013 -0.00097 0.00013
I5 0.00292 -0.00098 -0.00013
I6 -0.00035 0.00117 0.00073
I7 0.00051 -0.00205 0.00019
I8 0.00019 0.00092 0.00050
I9 -0.00019 -0.00092 -0.00050
I10 -0.00292 0.00098 0.00013
I11 0.00001 0.00147 0.00020
I12 0.00035 -0.00117 -0.00073
I13 0.00013 0.00097 -0.00013
I14 -0.00052 -0.00133 -0.00104
I15 0.00052 0.00133 0.00104
I16 0.00079 0.00088 -0.00020

Sc1 moved by 0.01500 0.00001 0.00001
Sc1 -0.08647 -0.00455 -0.00112
Sc2 -0.00865 -0.00747 -0.00156
Sc3 0.02686 0.00821 0.00304
Sc4 0.00352 -0.00003 -0.00141
Sn1 0.00177 -0.00112 0.00010
Sn2 -0.00157 0.00050 -0.00027
I1 -0.00068 -0.00061 0.00089
I2 0.01769 -0.02125 -0.00087
I3 -0.00040 0.00284 -0.00061
I4 0.00997 0.01223 -0.00293
I5 0.00326 -0.00069 0.00001
I6 0.00003 0.00143 0.00101
I7 0.00047 -0.00207 0.00025
I8 0.01965 -0.01685 -0.01065
I9 0.00428 0.00551 0.01218
I10 -0.00292 0.00143 -0.00003
I11 0.00453 0.01415 -0.00663
I12 0.00048 -0.00096 -0.00051
I13 -0.00116 0.00033 -0.00041
I14 -0.00187 -0.00199 -0.00095
I15 0.01054 0.01020 0.01050
I16 0.00068 0.00075 -0.00003

Sc1 moved by -0.01500 -0.00001 -0.00001
Sc1 0.08587 0.00449 0.00027
Sc2 0.00321 0.00878 0.00371
Sc3 -0.02624 -0.00808 -0.00239
Sc4 0.00193 -0.00130 -0.00063
Sn1 0.00016 -0.00135 0.00065
Sn2 -0.00037 0.00196 -0.00045
I1 -0.00089 -0.00116 -0.00050
I2 -0.01918 0.01941 0.00082
I3 -0.00061 0.00127 0.00021
I4 -0.01019 -0.01398 0.00304
I5 0.00259 -0.00126 -0.00028
I6 -0.00073 0.00092 0.00046
I7 0.00054 -0.00204 0.00012
I8 -0.01781 0.01756 0.01133
I9 -0.00455 -0.00720 -0.01284
I10 -0.00291 0.00052 0.00029
I11 -0.00463 -0.01151 0.00724
I12 0.00021 -0.00136 -0.00096
I13 0.00143 0.00160 0.00011
I14 0.00083 -0.00065 -0.00116
I15 -0.00954 -0.00764 -0.00866
I16 0.00090 0.00102 -0.00039

Sc1 moved by 0.00684 0.01335 0.00002
Sc1 -0.04346 -0.08328 0.00065
Sc2 -0.01277 -0.01347 -0.00787
Sc3 0.01962 -0.01758 -0.00550
Sc4 0.00320 -0.00107 -0.00268
Sn1 0.00179 -0.00215 -0.00088
Sn2 -0.00192 0.00013 -0.00157
I1 -0.00077 -0.00056 0.00231
I2 -0.00220 0.00775 -0.00059
I3 -0.00021 0.00344 0.00000
I4 0.01795 0.03063 -0.00805
I5 0.00278 0.00061 0.00072
I6 0.00044 0.00254 0.00154
I7 0.00052 -0.00184 0.00053
I8 -0.00298 0.00835 0.00333
I9 0.00352 0.01222 0.01645
I10 -0.00307 0.00157 0.00017
I11 0.00698 0.03384 -0.01341
I12 0.00068 -0.00048 0.00034
I13 -0.00140 0.00187 0.00136
I14 -0.00153 -0.00004 0.00001
I15 0.01216 0.01673 0.01263
I16 0.00068 0.00079 0.00050

Sc1 moved by -0.00684 -0.01335 -0.00002
Sc1 0.04301 0.08317 -0.00120
Sc2 0.00727 0.01473 0.00990
Sc3 -0.01913 0.01787 0.00592
Sc4 0.00225 -0.00025 0.00059
Sn1 0.00014 -0.00032 0.00161
Sn2 -0.00001 0.00234 0.00083
I1 -0.00080 -0.00121 -0.00191
I2 0.00236 -0.01090 0.00015
I3 -0.00080 0.00067 -0.00037
I4 -0.01733 -0.03086 0.00711
I5 0.00305 -0.00255 -0.00096
I6 -0.00111 -0.00022 -0.00007
I7 0.00049 -0.00226 -0.00014
I8 0.00322 -0.00633 -0.00228
I9 -0.00364 -0.01396 -0.01688
I10 -0.00277 0.00038 0.00009
I11 -0.00796 -0.03271 0.01505
I12 0.00002 -0.00185 -0.00181
I13 0.00166 0.00007 -0.00159
I14 0.00051 -0.00263 -0.00209
I15 -0.01131 -0.01415 -0.01105
I16 0.00089 0.00097 -0.00090

Sc1 moved by 0.00326 0.00181 0.01453
Sc1 -0.02032 -0.01072 -0.09878
Sc2 -0.00758 -0.01116 0.01296
Sc3 0.00979 -0.00863 -0.00533
Sc4 0.00268 -0.00218 0.00713
Sn1 0.00070 -0.00286 0.00665
Sn2 -0.00133 -0.00036 0.00753
I1 -0.00028 0.00083 -0.00302
I2 -0.00341 -0.00051 0.00439
I3 -0.00062 0.00271 -0.00456
I4 -0.00359 -0.00890 0.01044
I5 0.00493 0.00037 -0.00165
I6 -0.00178 0.00220 -0.00113
I7 0.00049 -0.00213 -0.00315
I8 0.00043 0.00544 0.00890
I9 0.00935 0.01809 0.03603
I10 -0.00127 0.00242 -0.00183
I11 -0.00412 -0.00698 0.00903
I12 -0.00104 -0.00150 -0.00366
I13 -0.00059 0.00196 -0.00302
I14 -0.00154 0.00025 -0.00372
I15 0.01793 0.01969 0.02955
I16 0.00117 0.00195 -0.00277

Sc1 moved by -0.00326 -0.00181 -0.01453
Sc1 0.01951 0.01044 0.09859
Sc2 0.00220 0.01263 -0.01100
Sc3 -0.00902 0.00875 0.00567
Sc4 0.00278 0.00086 -0.00925
Sn1 0.00123 0.00040 -0.00593
Sn2 -0.00061 0.00281 -0.00828
I1 -0.00131 -0.00263 0.00344
I2 0.00354 -0.00261 -0.00488
I3 -0.00039 0.00139 0.00419
I4 0.00336 0.00700 -0.01009
I5 0.00090 -0.00234 0.00138
I6 0.00108 0.00012 0.00259
I7 0.00052 -0.00198 0.00355
I8 -0.00028 -0.00342 -0.00781
I9 -0.00845 -0.01885 -0.03476
I10 -0.00458 -0.00047 0.00209
I11 0.00410 0.00993 -0.00874
I12 0.00175 -0.00083 0.00220
I13 0.00084 -0.00001 0.00280
I14 0.00050 -0.00290 0.00169
I15 -0.01808 -0.01812 -0.02982
I16 0.00040 -0.00018 0.00238

Sc2 moved by 0.01500 0.00001 0.00001
Sc1 -0.00625 -0.00833 -0.00294
Sc2 -0.08840 -0.00121 0.00163
Sc3 0.00110 0.00022 0.00000
Sc4 0.00180 -0.00088 -0.00145
Sn1 0.02266 0.00877 0.00405
Sn2 -0.00309 -0.00293 -0.00241
I1 0.00514 0.00863 -0.00146
I2 0.00031 -0.00122 -0.00008
I3 0.00555 0.00828 0.00626
I4 0.01082 0.00855 0.01119
I5 0.02244 -0.02125 -0.00077
I6 0.01817 -0.01430 -0.01121
I7 -0.00015 -0.00316 0.00215
I8 0.00046 0.00129 0.00074
I9 -0.00026 -0.00026 -0.00068
I10 -0.00213 0.00155 -0.00050
I11 0.00007 0.00161 0.00078
I12 0.00108 -0.00083 0.00048
I13 0.00019 0.00103 -0.00015
I14 -0.00049 -0.00139 -0.00078
I15 0.01087 0.01522 -0.00244
I16 0.00010 0.00059 -0.00241

Sc2 moved by -0.01500 -0.00001 -0.00001
Sc1 0.00562 0.00815 0.00243
Sc2 0.08299 0.00242 0.00062
Sc3 -0.00049 -0.00003 0.00048
Sc4 0.00365 -0.00044 -0.00065
Sn1 -0.02073 -0.01115 -0.00355
Sn2 0.00116 0.00539 0.00168
I1 -0.00670 -0.01025 0.00176
I2 -0.00034 -0.00172 -0.00032
I3 -0.00658 -0.00427 -0.00684
I4 -0.01109 -0.01038 -0.01068
I5 -0.01517 0.01816 0.00015
I6 -0.02033 0.01779 0.01305
I7 0.00116 -0.00093 -0.00176
I8 -0.00008 0.00053 0.00025
I9 -0.00010 -0.00158 -0.00031
I10 -0.00371 0.00039 0.00076
I11 -0.00005 0.00133 -0.00037
I12 -0.00039 -0.00151 -0.00194
I13 0.00007 0.00092 -0.00010
I14 -0.00054 -0.00127 -0.00129
I15 -0.00980 -0.01274 0.00464
I16 0.00147 0.00118 0.00200

Sc2 moved by 0.00684 0.01335 0.00002
Sc1 -0.01020 -0.01422 -0.00943
Sc2 -0.04335 -0.07990 0.00322
Sc3 0.00124 -0.00055 -0.00130
Sc4 0.00210 0.00028 -0.00179
Sn1 0.01548 -0.01473 -0.00327
Sn2 -0.00561 -0.00451 -0.00612
I1 0.00638 0.03000 -0.00719
I2 -0.00028 -0.00005 0.00061
I3 0.00279 0.01733 0.01085
I4 0.01235 0.01463 0.01310
I5 0.00089 0.00806 -0.00106
I6 -0.00227 0.00748 0.00361
I7 0.00088 -0.00151 0.00015
I8 0.00090 0.00221 0.00135
I9 0.00025 0.00020 -0.00019
I10 -0.00200 0.00178 -0.00053
I11 -0.00033 0.00173 0.00199
I12 0.00236 -0.00059 0.00203
I13 0.00023 0.00083 0.00050
I14 -0.00041 -0.00143 -0.00037
I15 0.01800 0.03200 -0.00668
I16 0.00060 0.00097 0.00051

Sc2 moved by -0.00684 -0.01335 -0.00002
Sc1 0.00964 0.01409 0.00902
Sc2 0.03787 0.08124 -0.00123
Sc3 -0.00062 0.00074 0.00178
Sc4 0.00334 -0.00160 -0.00027
Sn1 -0.01345 0.01219 0.00406
Sn2 0.00366 0.00697 0.00532
I1 -0.00717 -0.02998 0.00650
I2 0.00026 -0.00291 -0.00103
I3 -0.00401 -0.01334 -0.01175
I4 -0.01244 -0.01650 -0.01232
I5 0.00478 -0.00981 0.00083
I6 0.00175 -0.00533 -0.00222
I7 0.00015 -0.00258 0.00021
I8 -0.00054 -0.00038 -0.00036
I9 -0.00063 -0.00204 -0.00082
I10 -0.00384 0.00016 0.00079
I11 0.00035 0.00122 -0.00159
I12 -0.00165 -0.00174 -0.00346
I13 0.00003 0.00111 -0.00076
I14 -0.00063 -0.00122 -0.00171
I15 -0.01783 -0.03111 0.00996
I16 0.00096 0.00080 -0.00094

Sc2 moved by 0.00326 0.00181 0.01453
Sc1 -0.00517 -0.01175 0.01177
Sc2 -0.02108 -0.00832 -0.09884
Sc3 0.00017 -0.00157 0.00848
Sc4 0.00210 -0.00121 0.00751
Sn1 0.00789 -0.00776 -0.00685
Sn2 -0.00377 -0.00426 0.00913
I1 -0.00500 -0.00693 0.00975
I2 0.00188 -0.00038 -0.00177
I3 0.00773 0.01897 0.02639
I4 0.01952 0.01859 0.03251
I5 0.00024 0.00045 0.00477
I6 -0.00118 0.00541 0.01009
I7 -0.00010 -0.00280 -0.00193
I8 -0.00120 0.00197 -0.00147
I9 -0.00184 -0.00054 -0.00373
I10 0.00020 0.00268 -0.00263
I11 0.00203 0.00249 -0.00144
I12 -0.00084 -0.00156 -0.00293
I13 -0.00009 0.00188 -0.00446
I14 -0.00068 -0.00051 -0.00533
I15 -0.00288 -0.00679 0.01158
I16 0.00204 0.00195 -0.00059

Sc2 moved by -0.00326 -0.00181 -0.01453
Sc1 0.00448 0.01140 -0.01209
Sc2 0.01557 0.00965 0.10063
Sc3 0.00044 0.00175 -0.00798
Sc4 0.00334 -0.00012 -0.00957
Sn1 -0.00609 0.00536 0.00769
Sn2 0.00186 0.00678 -0.00992
I1 0.00346 0.00519 -0.00927
I2 -0.00190 -0.00255 0.00137
I3 -0.00975 -0.01598 -0.02895
I4 -0.01856 -0.01943 -0.02988
I5 0.00538 -0.00222 -0.00493
I6 0.00071 -0.00326 -0.00873
I7 0.00111 -0.00129 0.00230
I8 0.00157 -0.00012 0.00247
I9 0.00146 -0.00129 0.00271
I10 -0.00604 -0.00073 0.00288
I11 -0.00199 0.00047 0.00182
I12 0.00152 -0.00078 0.00144
I13 0.00035 0.00007 0.00419
I14 -0.00036 -0.00214 0.00324
I15 0.00389 0.00941 -0.00959
I16 -0.00047 -0.00018 0.00016

Sn1 moved by 0.01500 0.00001 0.00001
Sc1 0.00050 0.00042 -0.00075
Sc2 0.01898 0.00575 0.00281
Sc3 -0.00029 -0.00067 0.00009
Sc4 0.00060 -0.00480 -0.00294
Sn1 -0.05482 -0.00338 -0.00021
Sn2 0.01076 0.00424 0.00206
I1 0.00707 -0.01241 -0.00445
I2 -0.00017 -0.00108 -0.00023
I3 0.00856 -0.01110 -0.00425
I4 -0.00107 -0.00146 0.00070
I5 0.00729 0.01095 -0.00706
I6 0.00453 0.00549 0.01326
I7 0.00155 0.00180 0.00091
I8 0.00023 0.00103 0.00055
I9 -0.00011 -0.00091 -0.00041
I10 -0.00402 0.00051 0.00097
I11 -0.00010 0.00148 0.00028
I12 -0.00078 -0.00123 -0.00217
I13 0.00030 0.00154 -0.00027
I14 -0.00039 -0.00115 -0.00051
I15 -0.00044 0.00098 0.00067
I16 0.00180 0.00399 0.00095

Sn1 moved by -0.01500 -0.00001 -0.00001
Sc1 -0.00111 -0.00061 0.00028
Sc2 -0.02443 -0.00449 -0.00056
Sc3 0.00090 0.00086 0.00038
Sc4 0.00485 0.00346 0.00089
Sn1 0.05674 0.00123 0.00030
Sn2 -0.01270 -0.00173 -0.00295
I1 -0.00951 0.01119 0.00510
I2 0.00015 -0.00187 -0.00017
I3 -0.00868 0.01455 0.00376
I4 0.00082 -0.00049 -0.00045
I5 -0.00166 -0.01321 0.00704
I6 -0.00505 -0.00307 -0.01145
I7 -0.00048 -0.00585 -0.00060
I8 0.00014 0.00080 0.00046
I9 -0.00027 -0.00092 -0.00059
I10 -0.00184 0.00143 -0.00069
I11 0.00013 0.00146 0.00011
I12 0.00150 -0.00110 0.00074
I13 -0.00004 0.00041 0.00001
I14 -0.00065 -0.00151 -0.00157
I15 0.00145 0.00167 0.00140
I16 -0.00027 -0.00221 -0.00143

Sn1 moved by 0.00684 0.01335 0.00002
Sc1 0.00017 -0.00083 -0.00187
Sc2 0.01601 -0.01498 -0.00398
Sc3 -0.00062 -0.00102 -0.00105
Sc4 -0.00196 -0.00641 -0.00570
Sn1 -0.02617 -0.04902 0.00153
Sn2 0.00708 -0.00545 -0.00081
I1 -0.00233 0.00553 0.00024
I2 -0.00030 -0.00090 -0.00003
I3 -0.00417 0.00913 -0.00016
I4 -0.00134 0.00011 0.00103
I5 0.01035 0.03055 -0.01432
I6 0.00326 0.01204 0.01629
I7 0.00141 0.00756 0.00135
I8 0.00035 0.00154 0.00116
I9 0.00000 -0.00078 -0.00015
I10 -0.00247 0.00184 0.00009
I11 -0.00018 0.00153 0.00049
I12 0.00015 -0.00053 -0.00030
I13 0.00061 0.00165 0.00009
I14 -0.00003 -0.00098 0.00034
I15 -0.00101 0.00208 0.00249
I16 0.00119 0.00734 0.00327

Sn1 moved by -0.00684 -0.01335 -0.00002
Sc1 -0.00078 0.00064 0.00138
Sc2 -0.02155 0.01636 0.00605
Sc3 0.00122 0.00121 0.00149
Sc4 0.00737 0.00504 0.00355
Sn1 0.02871 0.04781 -0.00208
Sn2 -0.00894 0.00785 0.00011
I1 0.00081 -0.00736 0.00013
I2 0.00028 -0.00205 -0.00036
I3 0.00314 -0.00496 -0.00022
I4 0.00110 -0.00208 -0.00077
I5 -0.00544 -0.03412 0.01521
I6 -0.00374 -0.00965 -0.01437
I7 -0.00026 -0.01130 -0.00114
I8 0.00003 0.00029 -0.00015
I9 -0.00037 -0.00105 -0.00085
I10 -0.00335 0.00012 0.00017
I11 0.00020 0.00141 -0.00009
I12 0.00053 -0.00180 -0.00116
I13 -0.00035 0.00029 -0.00033
I14 -0.00100 -0.00167 -0.00239
I15 0.00204 0.00057 -0.00040
I16 0.00034 -0.00558 -0.00378

Sn1 moved by 0.00326 0.00181 0.01453
Sc1 -0.00038 -0.00133 0.00594
Sc2 0.00695 -0.00655 -0.00678
Sc3 0.00017 -0.00153 0.00806
Sc4 -0.00019 -0.00724 0.00860
Sn1 -0.01210 -0.00633 -0.06248
Sn2 0.00431 -0.00092 -0.00670
I1 -0.00461 -0.00059 0.00795
I2 0.00109 -0.00041 -0.00162
I3 0.00033 0.00414 0.00841
I4 -0.00082 0.00049 -0.00160
I5 -0.00095 -0.00950 0.01024
I6 0.00896 0.01712 0.03899
I7 0.00004 -0.00198 0.00117
I8 -0.00081 0.00063 -0.00174
I9 -0.00106 -0.00121 -0.00235
I10 -0.00383 0.00116 0.00026
I11 0.00111 0.00204 -0.00100
I12 0.00163 -0.00078 -0.00027
I13 0.00031 0.00236 -0.00392
I14 -0.00086 -0.00064 -0.00466
I15 -0.00060 0.00193 -0.00076
I16 0.00131 0.00914 0.00427

Sn1 moved by -0.00326 -0.00181 -0.01453
Sc1 -0.00022 0.00115 -0.00646
Sc2 -0.01229 0.00784 0.00879
Sc3 0.00044 0.00173 -0.00765
Sc4 0.00570 0.00604 -0.01078
Sn1 0.01316 0.00326 0.06173
Sn2 -0.00638 0.00343 0.00610
I1 0.00304 -0.00124 -0.00762
I2 -0.00112 -0.00253 0.00123
I3 -0.00143 0.00007 -0.00880
I4 0.00057 -0.00244 0.00189
I5 0.00666 0.00747 -0.01053
I6 -0.00846 -0.01397 -0.03532
I7 0.00100 -0.00213 -0.00084
I8 0.00119 0.00120 0.00276
I9 0.00069 -0.00062 0.00136
I10 -0.00199 0.00079 0.00000
I11 -0.00109 0.00090 0.00141
I12 -0.00096 -0.00157 -0.00121
I13 -0.00005 -0.00043 0.00370
I14 -0.00018 -0.00202 0.00261
I15 0.00161 0.00072 0.00287
I16 0.00011 -0.00765 -0.00524

I1 moved by 0.01500 0.00001 0.00001
Sc1 -0.00020 -0.00013 0.00028
Sc2 0.00320 0.00512 -0.00517
Sc3 0.00020 0.00004 0.00067
Sc4 0.00203 -0.00051 0.00040
Sn1 0.00960 -0.00747 -0.00480
Sn2 0.00006 0.00118 0.00000
I1 -0.04207 -0.00140 0.00926
I2 0.00005 -0.00142 -0.00031
I3 0.01239 0.00144 0.00221
I4 -0.00037 -0.00090 0.00000
I5 0.00325 -0.00344 0.00079
I6 0.01090 0.00236 -0.00310
I7 0.00001 -0.00167 0.00067
I8 0.00011 0.00101 0.00049
I9 -0.00026 -0.00089 -0.00060
I10 -0.00275 0.00098 -0.00040
I11 0.00013 0.00145 -0.00001
I12 0.00214 -0.00092 0.00143
I13 0.00021 0.00101 -0.00042
I14 -0.00047 -0.00127 -0.00134
I15 0.00183 0.00372 0.00083
I16 0.00001 0.00172 -0.00087

I1 moved by -0.01500 -0.00001 -0.00001
Sc1 -0.00041 -0.00006 -0.00074
Sc2 -0.00866 -0.00408 0.00737
Sc3 0.00041 0.00016 -0.00020
Sc4 0.00340 -0.00080 -0.00246
Sn1 -0.00696 0.00451 0.00532
Sn2 -0.00201 0.00127 -0.00080
I1 0.03988 0.00056 -0.00883
I2 -0.00007 -0.00153 -0.00009
I3 -0.01326 0.00255 -0.00260
I4 0.00012 -0.00102 0.00023
I5 0.00256 0.00151 -0.00103
I6 -0.01175 -0.00013 0.00472
I7 0.00098 -0.00244 -0.00033
I8 0.00026 0.00082 0.00052
I9 -0.00012 -0.00094 -0.00041
I10 -0.00309 0.00097 0.00066
I11 -0.00011 0.00150 0.00040
I12 -0.00141 -0.00141 -0.00285
I13 0.00006 0.00093 0.00016
I14 -0.00057 -0.00138 -0.00074
I15 -0.00081 -0.00103 0.00124
I16 0.00156 0.00005 0.00044

I1 moved by 0.00684 0.01335 0.00002
Sc1 -0.00002 0.00009 0.00148
Sc2 0.00798 0.02760 -0.01186
Sc3 0.00014 0.00004 0.00142
Sc4 0.00214 -0.00036 0.00061
Sn1 -0.00576 0.00789 -0.00071
Sn2 0.00224 0.00627 0.00620
I1 -0.01983 -0.05568 0.00967
I2 0.00017 -0.00143 -0.00045
I3 0.00643 0.00798 0.00292
I4 -0.00035 -0.00077 -0.00255
I5 -0.00196 0.00315 0.00080
I6 0.00635 0.00016 -0.00163
I7 0.00046 -0.00281 0.00001
I8 0.00006 0.00082 0.00014
I9 -0.00035 -0.00091 -0.00091
I10 -0.00282 0.00073 -0.00072
I11 0.00029 0.00149 -0.00036
I12 0.00089 -0.00118 -0.00020
I13 0.00014 0.00105 -0.00076
I14 -0.00049 -0.00125 -0.00166
I15 0.00313 0.00628 -0.00064
I16 0.00117 0.00082 -0.00083

I1 moved by -0.00684 -0.01335 -0.00002
Sc1 -0.00060 -0.00028 -0.00200
Sc2 -0.01421 -0.02798 0.01517
Sc3 0.00048 0.00015 -0.00099
Sc4 0.00329 -0.00093 -0.00271
Sn1 0.00772 -0.01030 0.00152
Sn2 -0.00421 -0.00378 -0.00709
I1 0.01916 0.05555 -0.01041
I2 -0.00020 -0.00152 0.00006
I3 -0.00761 -0.00385 -0.00343
I4 0.00010 -0.00115 0.00281
I5 0.00785 -0.00518 -0.00105
I6 -0.00711 0.00218 0.00311
I7 0.00058 -0.00130 0.00036
I8 0.00032 0.00101 0.00087
I9 -0.00002 -0.00092 -0.00008
I10 -0.00302 0.00121 0.00097
I11 -0.00027 0.00144 0.00076
I12 -0.00015 -0.00115 -0.00120
I13 0.00012 0.00089 0.00052
I14 -0.00054 -0.00141 -0.00040
I15 -0.00209 -0.00363 0.00281
I16 0.00040 0.00094 0.00041

I1 moved by 0.00326 0.00181 0.01453
Sc1 0.00043 0.00189 -0.00352
Sc2 -0.00189 -0.00152 0.00892
Sc3 0.00044 0.00075 -0.00222
Sc4 0.00043 0.00127 -0.00075
Sn1 -0.00328 0.00150 0.00795
Sn2 0.00070 0.00506 0.00441
I1 -0.00089 -0.00197 -0.03106
I2 -0.00054 -0.00168 0.00025
I3 -0.00093 0.00273 -0.00170
I4 -0.00137 -0.00541 0.00785
I5 0.00390 -0.00229 -0.00139
I6 -0.00292 -0.00068 -0.00086
I7 0.00086 -0.00188 -0.00061
I8 0.00066 0.00082 0.00104
I9 0.00038 -0.00097 0.00073
I10 -0.00305 0.00059 -0.00030
I11 -0.00066 0.00086 0.00105
I12 0.00627 -0.00026 0.00667
I13 0.00052 0.00044 0.00110
I14 -0.00031 -0.00161 -0.00007
I15 0.00117 0.00172 0.00472
I16 0.00009 0.00065 -0.00223

I1 moved by -0.00326 -0.00181 -0.01453
Sc1 -0.00103 -0.00206 0.00310
Sc2 -0.00363 0.00281 -0.00684
Sc3 0.00017 -0.00057 0.00271
Sc4 0.00507 -0.00263 -0.00138
Sn1 0.00523 -0.00394 -0.00722
Sn2 -0.00279 -0.00278 -0.00569
I1 -0.00037 0.00049 0.03193
I2 0.00052 -0.00126 -0.00065
I3 -0.00020 0.00138 0.00132
I4 0.00108 0.00334 -0.00740
I5 0.00193 0.00035 0.00111
I6 0.00231 0.00300 0.00232
I7 0.00015 -0.00222 0.00100
I8 -0.00028 0.00101 -0.00005
I9 -0.00075 -0.00086 -0.00173
I10 -0.00280 0.00136 0.00057
I11 0.00068 0.00208 -0.00065
I12 -0.00571 -0.00210 -0.00830
I13 -0.00027 0.00151 -0.00136
I14 -0.00073 -0.00104 -0.00201
I15 -0.00007 0.00104 -0.00261
I16 0.00150 0.00110 0.00184

I2 moved by 0.01500 0.00001 0.00001
Sc1 0.01883 -0.01263 -0.00666
Sc2 -0.00239 0.00019 0.00299
Sc3 0.00483 0.00597 -0.00568
Sc4 0.00278 -0.00108 0.00108
Sn1 0.00081 -0.00148 0.00159
Sn2 -0.00108 0.00108 0.00081
I1 -0.00073 -0.00071 -0.00039
I2 -0.05471 0.00540 0.01554
I3 -0.00053 0.00206 -0.00081
I4 0.00569 0.00059 -0.00428
I5 0.00331 -0.00091 -0.00061
I6 -0.00060 0.00108 0.00052
I7 0.00046 -0.00203 -0.00054
I8 0.00979 0.00249 0.00256
I9 0.01402 -0.00153 0.00091
I10 -0.00259 0.00105 -0.00020
I11 -0.00086 -0.00279 0.00189
I12 0.00001 -0.00109 -0.00107
I13 0.00169 0.00388 -0.00182
I14 -0.00051 -0.00059 -0.00274
I15 0.00087 -0.00009 -0.00214
I16 0.00091 0.00114 -0.00096

I2 moved by -0.01500 -0.00001 -0.00001
Sc1 -0.01803 0.01133 0.00581
Sc2 -0.00305 0.00113 -0.00088
Sc3 -0.00434 -0.00616 0.00638
Sc4 0.00266 -0.00025 -0.00315
Sn1 0.00112 -0.00099 -0.00084
Sn2 -0.00085 0.00138 -0.00155
I1 -0.00085 -0.00106 0.00079
I2 0.05335 -0.00677 -0.01577
I3 -0.00049 0.00204 0.00042
I4 -0.00584 -0.00250 0.00439
I5 0.00253 -0.00104 0.00034
I6 -0.00009 0.00125 0.00095
I7 0.00055 -0.00207 0.00091
I8 -0.00940 -0.00073 -0.00157
I9 -0.01441 -0.00039 -0.00176
I10 -0.00325 0.00090 0.00046
I11 0.00084 0.00576 -0.00149
I12 0.00068 -0.00124 -0.00039
I13 -0.00145 -0.00193 0.00156
I14 -0.00050 -0.00204 0.00063
I15 0.00014 0.00275 0.00420
I16 0.00067 0.00063 0.00055

I2 moved by 0.00684 0.01335 0.00002
Sc1 -0.00999 0.01309 -0.00034
Sc2 -0.00234 0.00178 0.00270
Sc3 0.01328 0.02944 -0.01559
Sc4 0.00287 -0.00066 0.00078
Sn1 0.00125 -0.00095 0.00176
Sn2 -0.00101 0.00121 0.00068
I1 -0.00071 -0.00079 -0.00027
I2 -0.01864 -0.06215 0.02073
I3 -0.00048 0.00193 -0.00065
I4 0.00402 -0.00130 -0.00363
I5 0.00313 -0.00117 -0.00043
I6 -0.00061 0.00075 -0.00087
I7 0.00050 -0.00205 -0.00034
I8 0.00667 0.00719 0.00245
I9 0.00635 -0.00283 -0.00037
I10 -0.00271 0.00103 -0.00011
I11 -0.00415 0.00882 -0.00100
I12 0.00016 -0.00132 -0.00118
I13 0.00249 0.00600 -0.00182
I14 -0.00052 -0.00097 -0.00424
I15 -0.00037 0.00189 0.00286
I16 0.00082 0.00104 -0.00110

I2 moved by -0.00684 -0.01335 -0.00002
Sc1 0.00942 -0.01316 -0.00009
Sc2 -0.00309 -0.00042 -0.00063
Sc3 -0.01371 -0.03094 0.01741
Sc4 0.00257 -0.00067 -0.00289
Sn1 0.00069 -0.00151 -0.00103
Sn2 -0.00093 0.00125 -0.00143
I1 -0.00087 -0.00099 0.00068
I2 0.01967 0.06085 -0.02249
I3 -0.00053 0.00217 0.00027
I4 -0.00421 -0.00066 0.00382
I5 0.00270 -0.00079 0.00017
I6 -0.00008 0.00157 0.00233
I7 0.00051 -0.00204 0.00074
I8 -0.00645 -0.00534 -0.00152
I9 -0.00679 0.00100 -0.00064
I10 -0.00314 0.00092 0.00038
I11 0.00425 -0.00601 0.00144
I12 0.00054 -0.00101 -0.00028
I13 -0.00221 -0.00406 0.00165
I14 -0.00050 -0.00166 0.00215
I15 0.00139 0.00077 -0.00075
I16 0.00075 0.00073 0.00070

I2 moved by 0.00326 0.00181 0.01453
Sc1 0.00034 -0.00010 0.00361
Sc2 -0.00251 0.00157 -0.00014
Sc3 -0.00388 -0.00691 0.00889
Sc4 0.00332 0.00095 -0.00242
Sn1 0.00096 -0.00104 -0.00070
Sn2 -0.00091 0.00149 -0.00129
I1 -0.00087 -0.00107 0.00055
I2 0.00421 0.00687 -0.02882
I3 -0.00049 0.00203 0.00025
I4 -0.00169 -0.00143 0.00165
I5 0.00249 -0.00119 0.00016
I6 -0.00029 0.00072 0.00337
I7 0.00058 -0.00218 0.00105
I8 0.00128 0.00278 0.00024
I9 0.00150 -0.00235 -0.00022
I10 -0.00325 0.00084 0.00032
I11 0.00094 -0.00034 -0.00115
I12 0.00064 -0.00131 -0.00061
I13 0.00068 0.00169 0.00274
I14 -0.00175 -0.00548 0.00662
I15 -0.00192 0.00403 0.00537
I16 0.00061 0.00043 0.00052

I2 moved by -0.00326 -0.00181 -0.01453
Sc1 -0.00114 0.00006 -0.00404
Sc2 -0.00294 -0.00026 0.00221
Sc3 0.00446 0.00711 -0.00855
Sc4 0.00214 -0.00226 0.00035
Sn1 0.00098 -0.00142 0.00144
Sn2 -0.00103 0.00098 0.00056
I1 -0.00070 -0.00070 -0.00015
I2 -0.00409 -0.00990 0.02843
I3 -0.00053 0.00207 -0.00064
I4 0.00142 -0.00051 -0.00140
I5 0.00335 -0.00076 -0.00042
I6 -0.00040 0.00164 -0.00202
I7 0.00043 -0.00192 -0.00066
I8 -0.00097 -0.00097 0.00077
I9 -0.00180 0.00050 -0.00078
I10 -0.00260 0.00111 -0.00006
I11 -0.00094 0.00332 0.00153
I12 0.00006 -0.00103 -0.00086
I13 -0.00038 0.00035 -0.00295
I14 0.00067 0.00271 -0.00847
I15 0.00302 -0.00145 -0.00339
I16 0.00096 0.00133 -0.00092

I3 moved by 0.01500 0.00001 0.00001
Sc1 -0.00020 0.00019 -0.00041
Sc2 0.00336 0.00147 0.00878
Sc3 0.00027 0.00013 0.00022
Sc4 0.00208 0.00008 -0.00161
Sn1 0.00921 -0.00945 0.00048
Sn2 0.00006 0.00169 -0.00116
I1 0.01198 0.00049 -0.00320
I2 -0.00003 -0.00144 -0.00018
I3 -0.04286 0.00743 -0.00748
I4 0.00087 -0.00037 0.00191
I5 0.01535 -0.00268 0.00374
I6 -0.00123 0.00124 -0.00080
I7 0.00116 -0.00367 0.00030
I8 0.00021 0.00087 0.00053
I9 -0.00012 -0.00103 -0.00041
I10 -0.00084 0.00309 -0.00116
I11 -0.00003 0.00149 0.00028
I12 0.00042 -0.00142 -0.00030
I13 0.00019 0.00093 -0.00003
I14 -0.00040 -0.00134 -0.00097
I15 0.00023 0.00120 0.00124
I16 0.00030 0.00108 0.00024

I3 moved by -0.01500 -0.00001 -0.00001
Sc1 -0.00041 -0.00038 -0.00005
Sc2 -0.00877 0.00002 -0.00641
Sc3 0.00035 0.00005 0.00024
Sc4 0.00339 -0.00141 -0.00047
Sn1 -0.00800 0.00757 0.00040
Sn2 -0.00198 0.00084 0.00039
I1 -0.01368 -0.00218 0.00366
I2 0.00001 -0.00151 -0.00022
I3 0.04248 -0.00417 0.00654
I4 -0.00113 -0.00159 -0.00168
I5 -0.00936 0.00072 -0.00381
I6 0.00054 0.00110 0.00228
I7 -0.00012 -0.00047 0.00004
I8 0.00016 0.00096 0.00048
I9 -0.00026 -0.00080 -0.00060
I10 -0.00503 -0.00117 0.00144
I11 0.00006 0.00145 0.00011
I12 0.00027 -0.00091 -0.00116
I13 0.00007 0.00101 -0.00022
I14 -0.00064 -0.00131 -0.00110
I15 0.00079 0.00146 0.00080
I16 0.00126 0.00072 -0.00066

I3 moved by 0.00684 0.01335 0.00002
Sc1 0.00044 0.00106 0.00000
Sc2 0.00572 0.01349 0.01808
Sc3 0.00027 0.00033 0.00014
Sc4 0.00142 0.00074 -0.00190
Sn1 -0.00656 0.00773 0.00323
Sn2 0.00297 0.00928 -0.00253
I1 0.00464 0.00588 -0.00136
I2 -0.00002 -0.00158 -0.00020
I3 -0.01495 -0.03713 -0.01680
I4 0.00076 -0.00057 0.00243
I5 0.00730 -0.00406 0.00059
I6 -0.00238 0.00217 0.00147
I7 -0.00062 -0.00175 0.00160
I8 0.00018 0.00083 0.00056
I9 -0.00020 -0.00108 -0.00054
I10 0.00044 0.00469 -0.00203
I11 0.00001 0.00147 0.00012
I12 0.00013 -0.00173 -0.00032
I13 0.00016 0.00089 0.00008
I14 -0.00029 -0.00142 -0.00111
I15 -0.00032 0.00071 -0.00172
I16 0.00090 0.00004 0.00020

I3 moved by -0.00684 -0.01335 -0.00002
Sc1 -0.00105 -0.00126 -0.00047
Sc2 -0.01094 -0.01211 -0.01537
Sc3 0.00034 -0.00014 0.00034
Sc4 0.00400 -0.00204 -0.00018
Sn1 0.00844 -0.01028 -0.00248
Sn2 -0.00475 -0.00648 0.00148
I1 -0.00606 -0.00767 0.00184
I2 -0.00001 -0.00137 -0.00020
I3 0.01353 0.04090 0.01603
I4 -0.00103 -0.00136 -0.00219
I5 -0.00153 0.00211 -0.00084
I6 0.00167 0.00017 0.00001
I7 0.00164 -0.00234 -0.00122
I8 0.00020 0.00100 0.00044
I9 -0.00017 -0.00075 -0.00047
I10 -0.00624 -0.00274 0.00224
I11 0.00001 0.00148 0.00028
I12 0.00056 -0.00062 -0.00112
I13 0.00011 0.00105 -0.00034
I14 -0.00074 -0.00123 -0.00096
I15 0.00136 0.00195 0.00380
I16 0.00066 0.00173 -0.00060

I3 moved by 0.00326 0.00181 0.01453
Sc1 -0.00059 0.00052 -0.00457
Sc2 0.00618 0.01205 0.03065
Sc3 0.00036 0.00047 -0.00319
Sc4 0.00434 -0.00136 -0.00368
Sn1 -0.00259 0.00067 0.00998
Sn2 0.00044 0.00334 -0.00008
I1 0.00434 0.00252 -0.00289
I2 -0.00061 -0.00168 0.00041
I3 -0.01643 -0.01720 -0.05212
I4 0.00162 -0.00015 0.00544
I5 0.01052 -0.00145 0.00057
I6 -0.00442 0.00516 0.00148
I7 0.00058 -0.00078 0.00001
I8 0.00072 0.00095 0.00139
I9 0.00052 -0.00086 0.00096
I10 -0.00673 -0.00140 0.00489
I11 -0.00070 0.00124 0.00125
I12 0.00041 -0.00126 -0.00074
I13 0.00013 0.00072 0.00145
I14 -0.00064 -0.00165 0.00074
I15 0.00138 -0.00022 0.00899
I16 0.00118 0.00038 -0.00094

I3 moved by -0.00326 -0.00181 -0.01453
Sc1 -0.00003 -0.00070 0.00409
Sc2 -0.01062 -0.00972 -0.02647
Sc3 0.00025 -0.00028 0.00365
Sc4 0.00110 0.00004 0.00157
Sn1 0.00453 -0.00315 -0.00926
Sn2 -0.00238 -0.00089 -0.00073
I1 -0.00576 -0.00427 0.00324
I2 0.00058 -0.00126 -0.00081
I3 0.01424 0.02027 0.04954
I4 -0.00186 -0.00179 -0.00511
I5 -0.00456 -0.00053 -0.00083
I6 0.00367 -0.00274 0.00003
I7 0.00043 -0.00330 0.00039
I8 -0.00034 0.00088 -0.00039
I9 -0.00088 -0.00097 -0.00195
I10 0.00088 0.00329 -0.00468
I11 0.00072 0.00170 -0.00084
I12 0.00030 -0.00104 -0.00073
I13 0.00014 0.00122 -0.00170
I14 -0.00039 -0.00100 -0.00280
I15 -0.00033 0.00283 -0.00672
I16 0.00034 0.00142 0.00052

I4 moved by 0.01500 0.00001 0.00001
Sc1 0.00981 0.01445 -0.00782
Sc2 0.00827 0.00892 0.01706
Sc3 -0.00099 -0.00095 -0.00008
Sc4 0.00279 -0.00058 -0.00130
Sn1 0.00002 -0.00211 -0.00002
Sn2 -0.00080 0.00169 -0.00028
I1 -0.00104 -0.00102 -0.00098
I2 0.00571 0.00017 -0.00325
I3 0.00050 0.00254 0.00134
I4 -0.03849 -0.02588 -0.00970
I5 0.00332 -0.00244 -0.00292
I6 0.00670 0.00071 0.00434
I7 0.00057 -0.00206 0.00017
I8 0.00120 -0.00233 0.00180
I9 -0.00014 -0.00161 0.00055
I10 -0.00302 0.00090 0.00026
I11 0.00158 0.00333 0.00016
I12 0.00028 -0.00121 -0.00083
I13 0.00042 0.00104 -0.00007
I14 -0.00051 -0.00128 -0.00091
I15 0.00295 0.00687 0.00229
I16 0.00086 0.00086 0.00019

I4 moved by -0.01500 -0.00001 -0.00001
Sc1 -0.01036 -0.01491 0.00755
Sc2 -0.01364 -0.00772 -0.01532
Sc3 0.00160 0.00115 0.00056
Sc4 0.00266 -0.00074 -0.00079
Sn1 0.00191 -0.00034 0.00077
Sn2 -0.00114 0.00078 -0.00046
I1 -0.00054 -0.00076 0.00141
I2 -0.00582 -0.00317 0.00297
I3 -0.00150 0.00156 -0.00170
I4 0.03829 0.02438 0.01014
I5 0.00251 0.00048 0.00265
I6 -0.00748 0.00165 -0.00304
I7 0.00044 -0.00204 0.00021
I8 -0.00085 0.00417 -0.00079
I9 -0.00024 -0.00022 -0.00157
I10 -0.00282 0.00105 0.00001
I11 -0.00155 -0.00035 0.00023
I12 0.00042 -0.00112 -0.00063
I13 -0.00015 0.00090 -0.00019
I14 -0.00053 -0.00137 -0.00117
I15 -0.00192 -0.00427 -0.00023
I16 0.00071 0.00091 -0.00060

I4 moved by 0.00684 0.01335 0.00002
Sc1 0.01551 0.03052 -0.01604
Sc2 0.01056 0.01567 0.02224
Sc3 -0.00084 0.00080 0.00097
Sc4 0.00280 -0.00079 -0.00034
Sn1 0.00011 -0.00031 0.00146
Sn2 -0.00039 0.00187 0.00079
I1 -0.00084 -0.00079 -0.00440
I2 0.00397 -0.00173 -0.00221
I3 0.00050 0.00240 0.00114
I4 -0.03939 -0.06544 -0.00349
I5 0.00182 -0.00027 0.00143
I6 0.00187 -0.00018 0.00045
I7 0.00050 -0.00211 -0.00002
I8 -0.00324 0.00564 -0.00046
I9 -0.00050 -0.00162 -0.00153
I10 -0.00287 0.00097 0.00008
I11 0.00330 0.00603 -0.00022
I12 -0.00006 -0.00133 -0.00136
I13 0.00032 0.00097 -0.00077
I14 -0.00056 -0.00127 -0.00132
I15 0.00658 0.01003 0.00412
I16 0.00086 0.00094 -0.00053

I4 moved by -0.00684 -0.01335 -0.00002
Sc1 -0.01697 -0.03240 0.01698
Sc2 -0.01624 -0.01440 -0.02089
Sc3 0.00147 -0.00062 -0.00051
Sc4 0.00265 -0.00053 -0.00177
Sn1 0.00183 -0.00214 -0.00074
Sn2 -0.00154 0.00061 -0.00153
I1 -0.00073 -0.00100 0.00478
I2 -0.00402 -0.00120 0.00183
I3 -0.00150 0.00171 -0.00149
I4 0.04024 0.06535 0.00307
I5 0.00401 -0.00166 -0.00167
I6 -0.00250 0.00251 0.00102
I7 0.00051 -0.00199 0.00042
I8 0.00364 -0.00385 0.00149
I9 0.00013 -0.00020 0.00050
I10 -0.00298 0.00098 0.00018
I11 -0.00329 -0.00306 0.00066
I12 0.00076 -0.00100 -0.00010
I13 -0.00006 0.00097 0.00053
I14 -0.00047 -0.00139 -0.00074
I15 -0.00567 -0.00751 -0.00216
I16 0.00072 0.00083 0.00013

I4 moved by 0.00326 0.00181 0.01453
Sc1 0.00052 -0.00038 0.00809
Sc2 0.01079 0.01187 0.03309
Sc3 -0.00031 0.00177 -0.00275
Sc4 0.00272 0.00004 -0.00538
Sn1 0.00126 -0.00056 -0.00151
Sn2 -0.00100 0.00169 -0.00400
I1 -0.00095 -0.00372 0.00731
I2 -0.00275 -0.00315 0.00174
I3 0.00150 0.00378 0.00486
I4 -0.02044 -0.01175 -0.06715
I5 0.00001 0.00261 0.00429
I6 0.00552 -0.00005 0.00354
I7 0.00060 -0.00188 0.00169
I8 0.00129 -0.00158 0.00136
I9 0.00153 -0.00450 0.00785
I10 -0.00379 0.00050 0.00115
I11 -0.00091 0.00137 0.00351
I12 0.00116 -0.00093 0.00073
I13 0.00026 0.00025 0.00206
I14 -0.00037 -0.00174 0.00087
I15 0.00282 0.00603 -0.00253
I16 0.00053 0.00034 0.00117

I4 moved by -0.00326 -0.00181 -0.01453
Sc1 -0.00124 0.00004 -0.00855
Sc2 -0.01740 -0.01158 -0.03334
Sc3 0.00091 -0.00157 0.00328
Sc4 0.00273 -0.00136 0.00332
Sn1 0.00068 -0.00192 0.00223
Sn2 -0.00094 0.00077 0.00328
I1 -0.00063 0.00203 -0.00709
I2 0.00277 0.00021 -0.00215
I3 -0.00255 0.00030 -0.00533
I4 0.02146 0.01103 0.06976
I5 0.00589 -0.00464 -0.00463
I6 -0.00633 0.00241 -0.00209
I7 0.00041 -0.00222 -0.00131
I8 -0.00093 0.00344 -0.00039
I9 -0.00187 0.00255 -0.00860
I10 -0.00205 0.00145 -0.00089
I11 0.00099 0.00167 -0.00305
I12 -0.00047 -0.00141 -0.00220
I13 0.00000 0.00170 -0.00234
I14 -0.00066 -0.00091 -0.00296
I15 -0.00181 -0.00341 0.00464
I16 0.00105 0.00144 -0.00158

I5 moved by 0.01500 0.00001 0.00001
Sc1 0.00002 -0.00042 0.00180
Sc2 0.01539 -0.01058 -0.00416
Sc3 0.00030 -0.00007 0.00196
Sc4 0.00351 -0.00004 0.00192
Sn1 0.00553 0.00551 -0.00549
Sn2 -0.00205 0.00227 -0.00120
I1 -0.00043 -0.00659 0.00185
I2 0.00038 -0.00143 -0.00073
I3 0.01178 0.00074 0.00489
I4 0.00029 -0.00240 -0.00281
I5 -0.05077 0.00641 0.01286
I6 0.00876 0.00126 0.00240
I7 0.00260 0.00063 -0.00452
I8 -0.00004 0.00083 0.00018
I9 -0.00048 -0.00094 -0.00100
I10 -0.00293 0.00098 0.00011
I11 0.00034 0.00154 -0.00022
I12 0.00070 -0.00135 -0.00069
I13 0.00004 0.00109 -0.00102
I14 -0.00067 -0.00122 -0.00222
I15 0.00679 0.00288 -0.00352
I16 0.00096 0.00091 -0.00038

I5 moved by -0.01500 -0.00001 -0.00001
Sc1 -0.00065 0.00023 -0.00229
Sc2 -0.02221 0.01302 0.00665
Sc3 0.00031 0.00027 -0.00150
Sc4 0.00193 -0.00129 -0.00402
Sn1 -0.00343 -0.00768 0.00603
Sn2 0.00012 0.00017 0.00047
I1 -0.00112 0.00479 -0.00145
I2 -0.00040 -0.00151 0.00034
I3 -0.01293 0.00349 -0.00548
I4 -0.00053 0.00046 0.00307
I5 0.05808 -0.00987 -0.01327
I6 -0.00949 0.00115 -0.00096
I7 -0.00160 -0.00474 0.00494
I8 0.00042 0.00101 0.00082
I9 0.00011 -0.00090 0.00000
I10 -0.00291 0.00097 0.00015
I11 -0.00032 0.00140 0.00062
I12 0.00000 -0.00098 -0.00077
I13 0.00023 0.00086 0.00077
I14 -0.00037 -0.00144 0.00016
I15 -0.00587 -0.00026 0.00575
I16 0.00061 0.00086 -0.00003

I5 moved by 0.00684 0.01335 0.00002
Sc1 0.00009 0.00119 0.00171
Sc2 -0.01170 0.01312 0.00151
Sc3 0.00071 0.00040 0.00222
Sc4 0.00360 0.00017 0.00171
Sn1 0.01418 0.02933 -0.01637
Sn2 -0.00188 0.00279 -0.00063
I1 -0.00286 0.00187 -0.00044
I2 0.00022 -0.00167 -0.00063
I3 0.00363 -0.00087 0.00239
I4 -0.00125 -0.00026 0.00224
I5 -0.01506 -0.05597 0.01825
I6 0.00441 0.00607 0.00252
I7 0.00336 0.00193 -0.00493
I8 -0.00002 0.00051 -0.00090
I9 -0.00038 -0.00109 -0.00092
I10 -0.00293 0.00084 0.00007
I11 0.00024 0.00153 -0.00013
I12 0.00042 -0.00131 -0.00090
I13 0.00002 0.00105 -0.00097
I14 -0.00073 -0.00129 -0.00225
I15 0.00505 0.00102 -0.00294
I16 0.00087 0.00065 -0.00060

I5 moved by -0.00684 -0.01335 -0.00002
Sc1 -0.00072 -0.00141 -0.00217
Sc2 0.00625 -0.01193 0.00055
Sc3 -0.00010 -0.00022 -0.00173
Sc4 0.00186 -0.00148 -0.00376
Sn1 -0.01137 -0.03034 0.01598
Sn2 -0.00007 -0.00031 -0.00012
I1 0.00124 -0.00354 0.00082
I2 -0.00025 -0.00127 0.00023
I3 -0.00461 0.00500 -0.00274
I4 0.00099 -0.00168 -0.00200
I5 0.01997 0.05257 -0.01739
I6 -0.00495 -0.00377 -0.00101
I7 -0.00234 -0.00601 0.00522
I8 0.00040 0.00133 0.00190
I9 0.00001 -0.00074 -0.00009
I10 -0.00292 0.00111 0.00020
I11 -0.00021 0.00142 0.00053
I12 0.00028 -0.00102 -0.00056
I13 0.00024 0.00089 0.00070
I14 -0.00031 -0.00136 0.00017
I15 -0.00409 0.00165 0.00508
I16 0.00070 0.00111 0.00020

I5 moved by 0.00326 0.00181 0.01453
Sc1 -0.00006 0.00088 -0.00130
Sc2 -0.00138 -0.00036 0.00530
Sc3 0.00021 0.00023 -0.00118
Sc4 0.00235 -0.00086 -0.00279
Sn1 -0.00340 -0.00873 0.01080
Sn2 -0.00045 0.00115 -0.00053
I1 -0.00013 -0.00084 -0.00114
I2 -0.00038 -0.00159 0.00006
I3 0.00558 0.00036 0.00097
I4 -0.00296 0.00201 0.00469
I5 0.00468 0.00591 -0.02261
I6 -0.00001 0.00325 -0.00104
I7 -0.00006 -0.00280 0.00403
I8 0.00020 0.00059 0.00260
I9 0.00001 -0.00090 -0.00024
I10 -0.00295 0.00090 0.00023
I11 -0.00022 0.00138 0.00037
I12 0.00019 -0.00107 -0.00056
I13 0.00022 0.00088 0.00063
I14 -0.00045 -0.00145 -0.00029
I15 -0.00132 0.00085 0.00251
I16 0.00032 0.00021 -0.00053

I5 moved by -0.00326 -0.00181 -0.01453
Sc1 -0.00056 -0.00106 0.00083
Sc2 -0.00391 0.00154 -0.00325
Sc3 0.00040 -0.00004 0.00163
Sc4 0.00309 -0.00047 0.00068
Sn1 0.00539 0.00627 -0.00998
Sn2 -0.00147 0.00131 -0.00021
I1 -0.00144 -0.00093 0.00156
I2 0.00035 -0.00136 -0.00046
I3 -0.00670 0.00377 -0.00137
I4 0.00263 -0.00387 -0.00434
I5 0.00109 -0.00778 0.02220
I6 -0.00062 -0.00092 0.00250
I7 0.00104 -0.00135 -0.00367
I8 0.00017 0.00122 -0.00152
I9 -0.00038 -0.00093 -0.00077
I10 -0.00290 0.00106 0.00004
I11 0.00025 0.00156 0.00003
I12 0.00051 -0.00127 -0.00090
I13 0.00004 0.00106 -0.00088
I14 -0.00059 -0.00120 -0.00178
I15 0.00236 0.00181 -0.00043
I16 0.00126 0.00158 0.00010

I6 moved by 0.01500 0.00001 0.00001
Sc1 0.00008 0.00059 -0.00189
Sc2 0.01721 -0.01202 -0.00292
Sc3 0.00044 0.00040 -0.00128
Sc4 0.00346 0.00123 -0.00266
Sn1 0.00568 0.00020 0.00797
Sn2 -0.00211 0.00161 0.00118
I1 0.01061 0.00089 -0.00538
I2 -0.00027 -0.00164 -0.00007
I3 -0.00138 0.00022 -0.00394
I4 0.00702 -0.00219 0.00488
I5 0.01206 -0.00042 -0.00197
I6 -0.05538 0.01607 -0.00383
I7 0.00058 -0.00233 0.00026
I8 0.00078 0.00110 0.00158
I9 0.00010 -0.00096 -0.00004
I10 -0.00257 0.00088 -0.00010
I11 -0.00033 0.00143 0.00058
I12 0.00019 -0.00119 -0.00085
I13 0.00006 0.00055 0.00079
I14 -0.00044 -0.00148 -0.00027
I15 0.00166 -0.00350 0.00231
I16 0.00256 0.00056 0.00565

I6 moved by -0.01500 -0.00001 -0.00001
Sc1 -0.00068 -0.00076 0.00141
Sc2 -0.02127 0.01218 0.00464
Sc3 0.00017 -0.00021 0.00174
Sc4 0.00199 -0.00254 0.00057
Sn1 -0.00391 -0.00277 -0.00756
Sn2 0.00017 0.00086 -0.00190
I1 -0.01203 -0.00264 0.00555
I2 0.00024 -0.00130 -0.00034
I3 0.00038 0.00386 0.00355
I4 -0.00717 0.00018 -0.00446
I5 -0.00619 -0.00160 0.00165
I6 0.05318 -0.01242 0.00606
I7 0.00043 -0.00177 0.00012
I8 -0.00040 0.00073 -0.00057
I9 -0.00047 -0.00087 -0.00096
I10 -0.00327 0.00107 0.00036
I11 0.00035 0.00151 -0.00018
I12 0.00051 -0.00115 -0.00061
I13 0.00021 0.00140 -0.00104
I14 -0.00059 -0.00117 -0.00181
I15 -0.00066 0.00619 -0.00021
I16 -0.00098 0.00121 -0.00602

I6 moved by 0.00684 0.01335 0.00002
Sc1 0.00010 0.00148 -0.00024
Sc2 -0.00829 0.00895 0.00483
Sc3 0.00054 0.00083 -0.00088
Sc4 0.00336 0.00063 -0.00226
Sn1 0.00687 0.00835 0.01603
Sn2 -0.00155 0.00207 0.00063
I1 0.00552 -0.00167 -0.00406
I2 -0.00020 -0.00192 -0.00050
I3 -0.00084 0.00218 0.00158
I4 0.00268 -0.00266 0.00137
I5 0.00706 0.00419 0.00029
I6 -0.01228 -0.02722 -0.02061
I7 0.00032 -0.00261 0.00022
I8 0.00059 0.00151 0.00183
I9 -0.00014 -0.00092 -0.00028
I10 -0.00293 0.00087 0.00017
I11 -0.00008 0.00126 0.00025
I12 0.00026 -0.00122 -0.00086
I13 0.00006 0.00063 0.00054
I14 -0.00050 -0.00149 -0.00044
I15 -0.00237 0.00614 -0.00088
I16 0.00181 0.00061 0.00328

I6 moved by -0.00684 -0.01335 -0.00002
Sc1 -0.00070 -0.00167 -0.00023
Sc2 0.00277 -0.00746 -0.00271
Sc3 0.00007 -0.00064 0.00134
Sc4 0.00209 -0.00194 0.00018
Sn1 -0.00511 -0.01078 -0.01573
Sn2 -0.00039 0.00040 -0.00137
I1 -0.00702 -0.00013 0.00441
I2 0.00018 -0.00102 0.00010
I3 -0.00014 0.00190 -0.00200
I4 -0.00296 0.00069 -0.00111
I5 -0.00135 -0.00613 -0.00065
I6 0.01177 0.02943 0.02257
I7 0.00070 -0.00148 0.00015
I8 -0.00020 0.00035 -0.00078
I9 -0.00023 -0.00091 -0.00072
I10 -0.00292 0.00108 0.00010
I11 0.00010 0.00168 0.00014
I12 0.00044 -0.00112 -0.00061
I13 0.00021 0.00131 -0.00079
I14 -0.00053 -0.00117 -0.00163
I15 0.00346 -0.00356 0.00299
I16 -0.00023 0.00116 -0.00367

I6 moved by 0.00326 0.00181 0.01453
Sc1 0.00008 0.00097 -0.00248
Sc2 -0.01227 0.00909 0.01193
Sc3 0.00058 0.00131 -0.00326
Sc4 0.00408 0.00219 -0.00421
Sn1 0.01392 0.01042 0.03589
Sn2 -0.00262 0.00258 0.00062
I1 -0.00198 -0.00135 -0.00185
I2 -0.00028 -0.00322 0.00278
I3 -0.00217 0.00330 0.00030
I4 0.00500 -0.00355 0.00332
I5 0.00650 0.00090 -0.00259
I6 -0.01461 -0.02101 -0.05580
I7 0.00090 -0.00195 0.00008
I8 0.00125 0.00195 0.00284
I9 0.00014 -0.00075 0.00026
I10 -0.00283 0.00074 0.00029
I11 -0.00038 0.00111 0.00050
I12 0.00020 -0.00125 -0.00059
I13 0.00001 0.00023 0.00167
I14 -0.00043 -0.00173 0.00070
I15 0.00165 -0.00025 0.00140
I16 0.00325 0.00027 0.00821

I6 moved by -0.00326 -0.00181 -0.01453
Sc1 -0.00067 -0.00115 0.00206
Sc2 0.00675 -0.00772 -0.00972
Sc3 0.00003 -0.00111 0.00373
Sc4 0.00135 -0.00353 0.00211
Sn1 -0.01308 -0.01371 -0.03714
Sn2 0.00071 -0.00013 -0.00141
I1 0.00036 -0.00042 0.00231
I2 0.00026 0.00023 -0.00307
I3 0.00118 0.00071 -0.00075
I4 -0.00513 0.00156 -0.00303
I5 -0.00074 -0.00286 0.00238
I6 0.01506 0.02423 0.05902
I7 0.00010 -0.00216 0.00030
I8 -0.00086 -0.00006 -0.00177
I9 -0.00052 -0.00108 -0.00126
I10 -0.00302 0.00121 -0.00002
I11 0.00041 0.00183 -0.00011
I12 0.00050 -0.00108 -0.00086
I13 0.00025 0.00172 -0.00192
I14 -0.00061 -0.00092 -0.00277
I15 -0.00064 0.00294 0.00063
I16 -0.00171 0.00150 -0.00871

I8 moved by 0.01500 0.00001 0.00001
Sc1 0.01770 -0.01259 -0.00227
Sc2 -0.00246 0.00133 -0.00053
Sc3 0.00479 0.00196 0.00845
Sc4 0.00265 -0.00012 -0.00279
Sn1 0.00102 -0.00107 -0.00069
Sn2 -0.00089 0.00140 -0.00132
I1 -0.00086 -0.00100 0.00072
I2 0.00957 0.00103 -0.00148
I3 -0.00048 0.00202 0.00035
I4 0.00092 -0.00538 0.00158
I5 0.00269 -0.00110 -0.00004
I6 0.00024 0.00131 0.00167
I7 0.00058 -0.00210 0.00090
I8 -0.05386 0.01509 -0.00871
I9 -0.00146 -0.00296 -0.00416
I10 -0.00321 0.00091 0.00041
I11 0.01423 0.00157 -0.00122
I12 0.00063 -0.00126 -0.00044
I13 0.00017 0.00059 0.00165
I14 0.00088 -0.00062 0.00216
I15 0.00642 0.00024 0.00535
I16 0.00072 0.00073 0.00042

I8 moved by -0.01500 -0.00001 -0.00001
Sc1 -0.01973 0.01353 0.00213
Sc2 -0.00300 -0.00002 0.00262
Sc3 -0.00405 -0.00159 -0.00756
Sc4 0.00281 -0.00120 0.00072
Sn1 0.00092 -0.00139 0.00143
Sn2 -0.00105 0.00106 0.00058
I1 -0.00071 -0.00077 -0.00032
I2 -0.00961 -0.00390 0.00111
I3 -0.00053 0.00207 -0.00074
I4 -0.00114 0.00341 -0.00134
I5 0.00315 -0.00086 -0.00021
I6 -0.00094 0.00102 -0.00021
I7 0.00043 -0.00200 -0.00052
I8 0.05557 -0.01464 0.00896
I9 0.00111 0.00112 0.00315
I10 -0.00263 0.00104 -0.00014
I11 -0.01420 0.00137 0.00179
I12 0.00006 -0.00107 -0.00102
I13 0.00007 0.00136 -0.00195
I14 -0.00190 -0.00205 -0.00424
I15 -0.00549 0.00246 -0.00342
I16 0.00086 0.00104 -0.00082

I8 moved by 0.00684 0.01335 0.00002
Sc1 -0.00709 0.00905 0.00438
Sc2 -0.00227 0.00209 0.00106
Sc3 0.00809 0.01110 0.01865
Sc4 0.00327 0.00040 -0.00173
Sn1 0.00109 -0.00058 -0.00047
Sn2 -0.00092 0.00144 -0.00110
I1 -0.00074 -0.00107 0.00035
I2 0.00587 0.00518 -0.00004
I3 -0.00054 0.00197 0.00010
I4 -0.00258 0.00328 -0.00165
I5 0.00274 -0.00140 -0.00032
I6 0.00008 0.00171 0.00197
I7 0.00044 -0.00218 0.00060
I8 -0.01163 -0.03242 -0.02506
I9 -0.00261 0.00169 0.00335
I10 -0.00307 0.00078 0.00030
I11 0.00596 -0.00013 -0.00146
I12 0.00044 -0.00120 -0.00044
I13 -0.00046 0.00041 -0.00235
I14 0.00030 -0.00066 0.00159
I15 0.00286 -0.00026 0.00223
I16 0.00078 0.00081 0.00003

I8 moved by -0.00684 -0.01335 -0.00002
Sc1 0.00651 -0.00941 -0.00486
Sc2 -0.00319 -0.00077 0.00101
Sc3 -0.00723 -0.01090 -0.01754
Sc4 0.00218 -0.00173 -0.00035
Sn1 0.00085 -0.00188 0.00122
Sn2 -0.00101 0.00102 0.00035
I1 -0.00084 -0.00070 0.00006
I2 -0.00574 -0.00813 -0.00028
I3 -0.00048 0.00213 -0.00049
I4 0.00228 -0.00517 0.00188
I5 0.00310 -0.00055 0.00006
I6 -0.00079 0.00059 -0.00055
I7 0.00057 -0.00191 -0.00022
I8 0.01170 0.03435 0.02538
I9 0.00221 -0.00353 -0.00431
I10 -0.00277 0.00118 -0.00003
I11 -0.00599 0.00309 0.00188
I12 0.00026 -0.00114 -0.00102
I13 0.00072 0.00154 0.00209
I14 -0.00133 -0.00198 -0.00367
I15 -0.00181 0.00293 -0.00016
I16 0.00079 0.00096 -0.00043

I8 moved by 0.00326 0.00181 0.01453
Sc1 -0.00893 0.00758 0.00967
Sc2 -0.00239 0.00176 -0.00134
Sc3 0.01477 0.01429 0.03620
Sc4 0.00261 0.00001 -0.00465
Sn1 0.00104 -0.00043 -0.00226
Sn2 -0.00086 0.00162 -0.00253
I1 -0.00081 -0.00131 0.00091
I2 0.00430 0.00096 -0.00126
I3 -0.00049 0.00209 0.00081
I4 0.00096 -0.00280 0.00095
I5 0.00255 -0.00240 0.00211
I6 0.00083 0.00212 0.00298
I7 0.00060 -0.00216 0.00181
I8 -0.01911 -0.02482 -0.06460
I9 -0.00429 0.00516 0.00342
I10 -0.00347 0.00073 0.00059
I11 0.00439 0.00074 -0.00022
I12 0.00085 -0.00118 0.00001
I13 0.00109 -0.00083 0.00815
I14 0.00075 -0.00054 0.00378
I15 0.00493 -0.00104 0.00424
I16 0.00068 0.00045 0.00123

I8 moved by -0.00326 -0.00181 -0.01453
Sc1 0.00838 -0.00783 -0.01027
Sc2 -0.00308 -0.00045 0.00339
Sc3 -0.01286 -0.01307 -0.03357
Sc4 0.00284 -0.00132 0.00256
Sn1 0.00090 -0.00204 0.00300
Sn2 -0.00107 0.00084 0.00179
I1 -0.00077 -0.00045 -0.00049
I2 -0.00426 -0.00389 0.00082
I3 -0.00052 0.00201 -0.00120
I4 -0.00121 0.00083 -0.00064
I5 0.00329 0.00049 -0.00246
I6 -0.00155 0.00016 -0.00158
I7 0.00042 -0.00194 -0.00142
I8 0.01812 0.02563 0.06347
I9 0.00386 -0.00687 -0.00435
I10 -0.00237 0.00122 -0.00033
I11 -0.00425 0.00218 0.00059
I12 -0.00015 -0.00116 -0.00147
I13 -0.00081 0.00271 -0.00820
I14 -0.00178 -0.00210 -0.00579
I15 -0.00401 0.00374 -0.00221
I16 0.00089 0.00132 -0.00163

I14 moved by 0.01500 0.00001 0.00001
Sc1 -0.00166 -0.00054 -0.00093
Sc2 -0.00270 0.00077 0.00086
Sc3 0.01038 0.00808 0.01543
Sc4 0.01311 0.01407 -0.00862
Sn1 0.00110 -0.00075 -0.00008
Sn2 -0.00191 0.00001 -0.00114
I1 -0.00074 -0.00088 0.00041
I2 -0.00002 -0.00148 -0.00143
I3 -0.00038 0.00224 -0.00037
I4 -0.00012 -0.00103 0.00028
I5 0.00277 -0.00114 0.00000
I6 -0.00027 0.00115 0.00081
I7 0.00022 -0.00285 0.00123
I8 0.00158 0.00113 0.00149
I9 0.00573 -0.00134 0.00276
I10 0.00336 0.00284 -0.00336
I11 0.00038 0.00030 -0.00229
I12 0.00149 -0.00503 0.00067
I13 0.00256 0.00658 0.00100
I14 -0.03776 -0.02658 -0.00786
I15 0.00078 0.00129 0.00128
I16 0.00211 0.00316 -0.00014

I14 moved by -0.01500 -0.00001 -0.00001
Sc1 0.00104 0.00036 0.00046
Sc2 -0.00275 0.00055 0.00122
Sc3 -0.00970 -0.00801 -0.01529
Sc4 -0.00757 -0.01565 0.00673
Sn1 0.00083 -0.00171 0.00081
Sn2 -0.00002 0.00247 0.00042
I1 -0.00083 -0.00089 -0.00001
I2 -0.00001 -0.00147 0.00105
I3 -0.00063 0.00186 -0.00001
I4 -0.00014 -0.00092 -0.00003
I5 0.00307 -0.00081 -0.00026
I6 -0.00042 0.00119 0.00065
I7 0.00078 -0.00125 -0.00087
I8 -0.00120 0.00071 -0.00046
I9 -0.00618 -0.00048 -0.00390
I10 -0.00929 -0.00096 0.00376
I11 -0.00036 0.00264 0.00267
I12 -0.00082 0.00271 -0.00213
I13 -0.00230 -0.00470 -0.00128
I14 0.03678 0.02435 0.00593
I15 0.00026 0.00137 0.00079
I16 -0.00053 -0.00135 -0.00027

I14 moved by 0.00684 0.01335 0.00002
Sc1 -0.00152 0.00131 0.00081
Sc2 -0.00277 0.00063 0.00172
Sc3 0.01269 0.01511 0.02106
Sc4 0.01944 0.03044 -0.01720
Sn1 0.00119 -0.00075 0.00071
Sn2 -0.00170 0.00158 -0.00021
I1 -0.00072 -0.00083 0.00002
I2 0.00064 -0.00147 -0.00468
I3 -0.00046 0.00205 -0.00056
I4 -0.00009 -0.00096 -0.00019
I5 0.00295 -0.00106 -0.00021
I6 -0.00045 0.00107 0.00044
I7 0.00027 -0.00297 -0.00064
I8 0.00146 0.00135 0.00149
I9 0.00158 -0.00220 -0.00081
I10 0.00134 0.00082 -0.00210
I11 -0.00109 0.00216 0.00174
I12 -0.00342 0.00410 -0.00146
I13 0.00613 0.00971 0.00278
I14 -0.03957 -0.06708 -0.00258
I15 0.00060 0.00120 0.00064
I16 0.00350 0.00580 -0.00078

I14 moved by -0.00684 -0.01335 -0.00002
Sc1 0.00090 -0.00147 -0.00131
Sc2 -0.00268 0.00069 0.00035
Sc3 -0.01230 -0.01497 -0.02131
Sc4 -0.01484 -0.03349 0.01654
Sn1 0.00074 -0.00171 -0.00001
Sn2 -0.00022 0.00087 -0.00053
I1 -0.00086 -0.00094 0.00039
I2 -0.00065 -0.00149 0.00426
I3 -0.00055 0.00205 0.00018
I4 -0.00018 -0.00098 0.00046
I5 0.00289 -0.00089 -0.00005
I6 -0.00024 0.00126 0.00103
I7 0.00075 -0.00111 0.00100
I8 -0.00108 0.00049 -0.00046
I9 -0.00189 0.00037 -0.00017
I10 -0.00721 0.00115 0.00238
I11 0.00111 0.00080 -0.00131
I12 0.00415 -0.00648 0.00002
I13 -0.00599 -0.00790 -0.00314
I14 0.03964 0.06633 -0.00020
I15 0.00044 0.00145 0.00144
I16 -0.00193 -0.00401 0.00044

I14 moved by 0.00326 0.00181 0.01453
Sc1 -0.00057 0.00111 -0.00307
Sc2 -0.00247 0.00128 -0.00330
Sc3 0.01227 0.01099 0.03093
Sc4 0.00319 -0.00138 0.00774
Sn1 0.00154 0.00014 -0.00355
Sn2 -0.00158 0.00284 -0.00240
I1 -0.00106 -0.00141 0.00130
I2 -0.00155 -0.00408 0.00714
I3 -0.00042 0.00197 0.00149
I4 0.00000 -0.00136 0.00204
I5 0.00174 -0.00174 0.00098
I6 0.00039 0.00141 0.00224
I7 0.00064 -0.00547 0.00856
I8 0.00365 0.00227 0.00468
I9 0.00517 -0.00202 0.00235
I10 -0.00583 -0.00081 0.00200
I11 -0.00313 0.00488 0.00461
I12 0.00123 -0.00377 -0.00019
I13 0.00254 0.00582 -0.00374
I14 -0.01773 -0.01158 -0.06682
I15 0.00080 0.00075 0.00332
I16 0.00119 0.00017 0.00369

I14 moved by -0.00326 -0.00181 -0.01453
Sc1 -0.00002 -0.00132 0.00258
Sc2 -0.00297 0.00003 0.00540
Sc3 -0.01278 -0.01183 -0.03277
Sc4 0.00218 -0.00008 -0.00982
Sn1 0.00041 -0.00258 0.00430
Sn2 -0.00037 -0.00038 0.00171
I1 -0.00051 -0.00036 -0.00091
I2 0.00155 0.00122 -0.00774
I3 -0.00059 0.00213 -0.00189
I4 -0.00026 -0.00058 -0.00179
I5 0.00409 -0.00021 -0.00124
I6 -0.00109 0.00092 -0.00078
I7 0.00037 0.00127 -0.00795
I8 -0.00332 -0.00045 -0.00375
I9 -0.00565 0.00021 -0.00337
I10 0.00002 0.00277 -0.00176
I11 0.00321 -0.00201 -0.00429
I12 -0.00055 0.00146 -0.00132
I13 -0.00230 -0.00392 0.00352
I14 0.01791 0.01011 0.06713
I15 0.00023 0.00191 -0.00125
I16 0.00044 0.00170 -0.00404
```

### The modes' shifts

Each relaxed mode's eigenvector was applied to the two cells' dynamical matrices, which gives its frequency in each to first order and keeps the modes paired. The bulk modulus from the two cells is 0.3264/0.02400 = 13.6 GPa. For the highest mode the slope is (245.62 − 243.70)/0.3264 = 5.88 cm⁻¹ per GPa, and its Grüneisen parameter, the modulus times the slope over the frequency, is 13.6 × 5.88/244.7 = 0.33. An error bar is half the difference between the slopes from squeezing and from stretching, so it holds both the noise and the curvature.

| cm⁻¹ | Symmetry | Squeezed | Stretched | Slope (cm⁻¹ per GPa) | Grüneisen parameter | Kinetic energy and motion |
| --- | --- | --- | --- | --- | --- | --- |
| 20.70 | Au | 21.30 | 20.16 | 3.49 ± 0.06 | 2.29 | I 82% |
| 21.73 | Ag | 22.37 | 21.13 | 3.82 ± 0.01 | 2.39 | I 82% |
| 24.40 | Au | 25.37 | 23.50 | 5.75 ± 0.04 | 3.20 | I 85% |
| 27.41 | Ag | 28.42 | 26.46 | 6.01 ± 0.01 | 2.98 | I 93% |
| 33.61 | Ag | 33.96 | 33.30 | 2.04 ± 0.07 | 0.83 | I 72%, Sn 27% |
| 40.48 | Ag | 41.38 | 39.63 | 5.38 ± 0.06 | 1.81 | I 90% |
| 41.69 | Au | 42.36 | 41.06 | 3.97 ± 0.01 | 1.30 | I 90% |
| 44.24 | Ag | 44.75 | 43.76 | 3.02 ± 0.01 | 0.93 | I 83%, Sn 17% |
| 44.93 | Au | 45.72 | 44.19 | 4.68 ± 0.03 | 1.42 | I 99% |
| 45.98 | Ag | 46.74 | 45.26 | 4.56 ± 0.02 | 1.35 | I 98% |
| 48.70 | Au | 49.58 | 47.87 | 5.23 ± 0.03 | 1.46 | I 81%, Sn 15% |
| 49.80 | Ag | 50.33 | 49.30 | 3.17 ± 0.02 | 0.86 | I 93% |
| 51.44 | Ag | 52.21 | 50.70 | 4.62 ± 0.06 | 1.22 | I 93% |
| 53.76 | Au | 54.56 | 53.03 | 4.66 ± 0.03 | 1.18 | I 88% |
| 56.96 | Ag | 57.74 | 56.22 | 4.66 ± 0.04 | 1.11 | I 85% |
| 57.58 | Ag | 58.59 | 56.62 | 6.05 ± 0.08 | 1.43 | I 95% |
| 58.70 | Au | 59.42 | 58.02 | 4.30 ± 0.05 | 1.00 | I 89% |
| 59.94 | Au | 60.79 | 59.13 | 5.07 ± 0.04 | 1.15 | I 89% |
| 64.27 | Ag | 65.38 | 63.20 | 6.70 ± 0.09 | 1.42 | I 67%, Sn 28%; stretches Sn–I |
| 67.80 | Ag | 68.92 | 66.72 | 6.75 ± 0.10 | 1.35 | I 84%, Sn 15% |
| 68.21 | Au | 69.61 | 66.85 | 8.44 ± 0.18 | 1.68 | I 69%, Sn 31%; stretches Sn–I |
| 69.05 | Ag | 69.60 | 68.54 | 3.27 ± 0.01 | 0.64 | I 76% |
| 71.51 | Au | 72.14 | 70.92 | 3.75 ± 0.02 | 0.71 | I 89% |
| 72.53 | Au | 73.56 | 71.57 | 6.07 ± 0.03 | 1.14 | I 93% |
| 74.77 | Ag | 75.83 | 73.76 | 6.33 ± 0.07 | 1.15 | I 86% |
| 77.39 | Au | 77.97 | 76.85 | 3.45 ± 0.01 | 0.61 | I 82% |
| 78.44 | Au | 79.39 | 77.52 | 5.72 ± 0.08 | 0.99 | I 80%, Sn 17% |
| 80.00 | Au | 81.10 | 78.98 | 6.48 ± 0.02 | 1.10 | I 93% |
| 81.34 | Ag | 81.96 | 80.78 | 3.61 ± 0.04 | 0.60 | I 87% |
| 83.89 | Ag | 84.58 | 83.25 | 4.06 ± 0.03 | 0.66 | I 90% |
| 85.22 | Ag | 85.72 | 84.77 | 2.91 ± 0.06 | 0.46 | I 89% |
| 88.32 | Ag | 89.01 | 87.64 | 4.19 ± 0.09 | 0.65 | I 91% |
| 88.91 | Au | 89.70 | 88.14 | 4.78 ± 0.10 | 0.73 | I 96% |
| 88.94 | Ag | 89.85 | 88.08 | 5.43 ± 0.08 | 0.83 | I 90% |
| 89.23 | Au | 90.05 | 88.42 | 4.98 ± 0.12 | 0.76 | I 93% |
| 90.83 | Ag | 91.56 | 90.13 | 4.38 ± 0.11 | 0.66 | I 99% |
| 97.01 | Au | 97.76 | 96.28 | 4.54 ± 0.13 | 0.64 | I 99% |
| 97.68 | Ag | 98.55 | 96.83 | 5.27 ± 0.13 | 0.73 | I 93% |
| 98.29 | Au | 99.14 | 97.45 | 5.18 ± 0.14 | 0.72 | I 98% |
| 99.35 | Ag | 100.32 | 98.42 | 5.82 ± 0.11 | 0.80 | I 97% |
| 100.47 | Au | 101.25 | 99.70 | 4.73 ± 0.10 | 0.64 | I 99% |
| 103.10 | Au | 104.06 | 102.15 | 5.86 ± 0.15 | 0.77 | I 66%, Sn 32%; stretches Sn–I |
| 106.25 | Ag | 107.24 | 105.29 | 5.97 ± 0.13 | 0.76 | I 73%, Sn 26%; stretches Sn–I |
| 115.53 | Ag | 116.50 | 114.57 | 5.91 ± 0.18 | 0.70 | I 51%, Sn 45%; stretches Sn–I |
| 117.31 | Au | 118.26 | 116.37 | 5.77 ± 0.17 | 0.67 | I 56%, Sn 40%; stretches Sn–I |
| 118.46 | Ag | 119.29 | 117.67 | 4.95 ± 0.08 | 0.57 | I 95% |
| 118.90 | Au | 119.76 | 118.08 | 5.18 ± 0.07 | 0.59 | I 99% |
| 120.71 | Ag | 121.66 | 119.81 | 5.66 ± 0.04 | 0.64 | I 100% |
| 122.19 | Au | 122.86 | 121.52 | 4.10 ± 0.11 | 0.46 | I 100% |
| 126.66 | Ag | 127.23 | 126.10 | 3.45 ± 0.07 | 0.37 | I 65%, Sn 34%; stretches Sn–I |
| 129.74 | Au | 130.34 | 129.14 | 3.68 ± 0.09 | 0.39 | I 51%, Sn 46%; stretches Sn–I |
| 165.49 | Au | 166.80 | 164.18 | 8.04 ± 0.28 | 0.66 | Sc 80%, I 19%; stretches Sc–I |
| 166.75 | Ag | 168.08 | 165.43 | 8.12 ± 0.28 | 0.66 | Sc 78%, I 20%; stretches Sc–I |
| 188.31 | Au | 189.49 | 187.12 | 7.28 ± 0.25 | 0.53 | Sc 82%; stretches Sc–I |
| 201.32 | Au | 202.67 | 199.98 | 8.25 ± 0.27 | 0.56 | Sc 85%; stretches Sc–I |
| 201.64 | Ag | 202.89 | 200.39 | 7.68 ± 0.24 | 0.52 | Sc 82%; stretches Sc–I |
| 205.22 | Ag | 206.25 | 204.20 | 6.29 ± 0.20 | 0.42 | Sc 84%; stretches Sc–I |
| 205.98 | Au | 207.08 | 204.90 | 6.68 ± 0.21 | 0.44 | Sc 79%, I 16%; stretches Sc–I |
| 213.21 | Ag | 214.23 | 212.19 | 6.25 ± 0.22 | 0.40 | Sc 85%; stretches Sc–I |
| 230.19 | Ag | 231.23 | 229.15 | 6.38 ± 0.24 | 0.38 | Sc 88%; stretches Sc–I |
| 237.08 | Ag | 238.11 | 236.05 | 6.34 ± 0.22 | 0.36 | Sc 88%; stretches Sc–I |
| 238.60 | Au | 239.68 | 237.51 | 6.65 ± 0.24 | 0.38 | Sc 87%; stretches Sc–I |
| 244.66 | Au | 245.62 | 243.70 | 5.88 ± 0.22 | 0.33 | Sc 87%; stretches Sc–I |

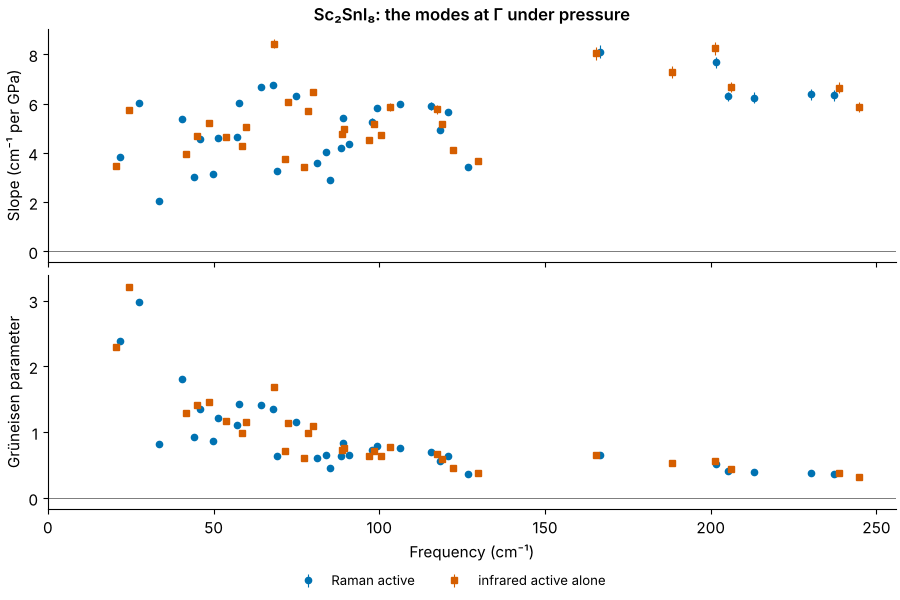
The slope with pressure (top) and the Grüneisen parameter (bottom) of each mode at Γ of polymorph F1 of Sc2SnI8. An error bar is half the difference between the slopes from squeezing and from stretching.

The error bars are numerical, and rounded up. They leave out the functional's own error, which is usually the larger, and all effects of temperature.


```
Our DFT code, r²SCAN+rVV10, the forces in the squeezed cell: 22 atoms (P-1 at rest), 5×4×2 k-points, 500 eV, 4 s (median of 67 runs) on one NVIDIA H100 GPU
Our DFT code, r²SCAN+rVV10, the forces in the stretched cell: 22 atoms (P-1 at rest), 5×4×2 k-points, 500 eV, 4 s (median of 67 runs) on one NVIDIA H100 GPU
```

## Optical properties of Sc2SnI8 in polymorph F1

Values are for ordering F1-1 (P-1) alone. It stands for 100% of this polymorph's weight at 300 K, which includes any orderings that have no DFT of their own.

#### Set-up

The cell has 22 atoms, and these vectors in Å, which fix the axes x, y and z and all fractional coordinates: a₁ = (7.3931, -0.0051, -0.0057); a₂ = (3.6633, 7.1509, 0.0045); a₃ = (3.6714, 1.9994, 16.3516). The ground state is that of r²SCAN+rVV10 in VASP, at 600 eV on a 4×3×2 mesh, with 184 valence electrons.

```
       N       E                     dE             d eps       ncg     rms          rms(c)
DAV:   1    -0.518353049218E+03   -0.51835E+03   -0.57765E+00  5544   0.126E+01    0.462E+00
DAV:   2    -0.518397257993E+03   -0.44209E-01   -0.50191E-01  6152   0.489E+00    0.319E+00
DAV:   3    -0.518403951505E+03   -0.66935E-02   -0.82678E-02  5992   0.201E+00    0.651E-01
DAV:   4    -0.518405890162E+03   -0.19387E-02   -0.22794E-02  6048   0.829E-01    0.402E-01
DAV:   5    -0.518406017302E+03   -0.12714E-03   -0.27131E-03  6008   0.326E-01    0.341E-01
DAV:   6    -0.518405960756E+03    0.56546E-04   -0.67627E-04  5576   0.141E-01    0.203E-01
DAV:   7    -0.518405711856E+03    0.24890E-03   -0.56438E-04  5376   0.109E-01    0.757E-02
DAV:   8    -0.518405684962E+03    0.26893E-04   -0.10739E-04  4120   0.775E-02    0.493E-02
DAV:   9    -0.518405682127E+03    0.28352E-05   -0.19475E-05  2704   0.382E-02
   1 F= -.51840568E+03 E0= -.51840568E+03  d E =-.104199E-29
```

Its density was then held while many empty bands were found on other meshes. ε₂ is the sum of the squared dipoles of all the vertical transitions at each energy, broadened by Gaussians of 0.1 eV, since tetrahedra need too much memory in so large a cell. This treats electrons and holes as independent, so it has no excitons, no local fields and no transitions that need a phonon. These are the optical run's main settings.

```
ENCUT = 600
NBANDS = 337
ISMEAR = 0
SIGMA = 0.1
METAGGA = R2SCAN
LUSE_VDW = True
BPARAM = 11.95
CPARAM = 0.0093
ICHARG = 11
LOPTICS = True
OMEGAMAX = 120
NEDOS = 12001
CSHIFT = 1e-06
```

#### Convergence

Both meshes are moved off Γ by half a step, along each axis that has more than one point. A point that lies right on a light band's edge gives that edge too much weight. Here the edge isn't at Γ, so the mesh whose least direct gap is nearer the true one may overshoot, and the other fall short.

On the 4×4×2 mesh VASP's real part begins with the static tensor:

```
  frequency dependent      REAL DIELECTRIC FUNCTION (independent particle, no local field effects) density-density
     E(ev)        X           Y           Z
    0.000000    6.073835    5.528646    6.073485
```

On the 6×6×3 mesh VASP's real part begins with the static tensor:

```
  frequency dependent      REAL DIELECTRIC FUNCTION (independent particle, no local field effects) density-density
     E(ev)        X           Y           Z
    0.000000    6.076416    5.528519    6.074323
```

| Mesh | Distinct points | Bands | Complete to (eV) | Least direct gap (eV) | ε₁(0) along x | Along y | Along z | Mean |
| --- | --- | --- | --- | --- | --- | --- | --- | --- |
| 4×4×2 | 16 | 352 | 23.6 | 1.931 | 6.072 | 5.528 | 6.073 | 5.891 |
| 6×6×3 | 54 | 352 | 23.59 | 1.935 | 6.075 | 5.528 | 6.073 | 5.892 |

A run is complete up to its top band's lowest level, measured from the valence top. VASP rounds the number of bands up to suit its processors, so two meshes can have unlike numbers. The finer mesh is the one used from here on. As a check, the static limit was also summed directly from the dipoles at the mesh's points, as ε = 1 + (8π e²/V) Σ w r²/ΔE, where r² is the squared dipole as a mean over x, y and z, with e² = 14.400 eV Å, V = 864.81 Å³ and w each point's weight with its spins. That gives 5.892, against 5.893 from VASP. Up to 21 eV, where both runs are complete, this sum is 5.846 on the coarser mesh and 5.847 on the finer. The table shows how this sum and the oscillator strengths build up with the transitions' energy.

| Up to (eV) | ε₁(0) so far | Electrons' worth of strength |
| --- | --- | --- |
| 2 | 1.004 | 0.01 |
| 3 | 1.622 | 2.62 |
| 4 | 2.521 | 9.64 |
| 5 | 3.532 | 22.43 |
| 6 | 4.077 | 32.44 |
| 7 | 4.326 | 39.04 |
| 8 | 4.637 | 50.12 |
| 9 | 4.996 | 66.40 |
| 10 | 5.301 | 83.59 |
| 12 | 5.623 | 107.26 |
| 14 | 5.736 | 119.07 |
| 16 | 5.796 | 127.38 |
| 18 | 5.826 | 132.66 |
| 20 | 5.842 | 136.26 |
| 22 | 5.851 | 138.92 |
| 24 | 5.857 | 140.79 |
| 26 | 5.862 | 142.82 |
| 28 | 5.863 | 142.99 |
| 30 | 5.863 | 143.17 |
| all | 5.892 | 164.21 |

A complete set of bands would give about the cell's 184 electrons, so 20 are missing, all in transitions above 23.59 eV. One electron's strength at the energy ΔE adds (4π e² ħ²/mV)/ΔE² = 1.59 eV²/ΔE² to the static permittivity. So the permittivity here is too low, by at most 20 × 1.59/23.59² = 0.06, and by less as far as those transitions lie higher.

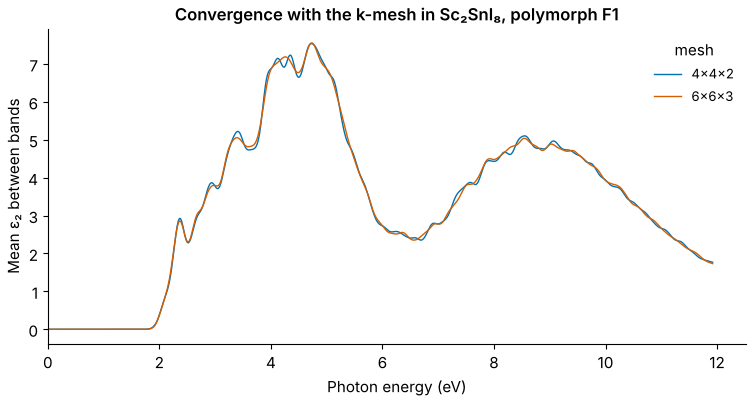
The mean ε₂ of transitions between bands on each k-mesh, as calculated, with no shift and no further smoothing.

#### The gap

The band edges were sought on the finer mesh and in a further run at the held density, at Γ and at the band edges' own points. These are VASP's levels in eV round the gap, where the edges and the least direct gap lie.

```
 k-point     1 :      -0.0833    0.0833    0.5000
  band No.  band energies     occupation
     91       2.2558      2.00000
     92       2.5978      2.00000
     93       4.5328      0.00000
     94       4.5968      0.00000
 k-point     3 :       0.5000    0.3333    0.0000
  band No.  band energies     occupation
     91       2.2058      2.00000
     92       2.2627      2.00000
     93       4.5014      0.00000
     94       4.5514      0.00000
```

So r²SCAN+rVV10 has the valence top at (-0.083, 0.083, 0.5) and the conduction bottom at (0.5, 0.333, 0), and its gap is 4.5014 − 2.5978 = 1.904 eV. The least direct gap is 1.935 eV, at (-0.083, 0.083, 0.5).

A semilocal functional tends to make gaps too narrow, so the levels were calculated again in the hybrid HSE06. A gap needs fewer k-points than a spectrum does. It was run at 500 eV on a 3×3×1 mesh, with the band edges' own points added at no weight where the mesh lacks them. r²SCAN was run first with the same settings and no rVV10, to give the starting orbitals and a gap to compare with.

```
 k-point     6 :       0.0000    0.0000   -0.5000
  band No.  band energies     occupation
     91       2.3110      2.00000
     92       2.5897      2.00000
     93       4.5362      0.00000
     94       4.5925      0.00000
 k-point     7 :       0.5000    0.3333    0.0000
  band No.  band energies     occupation
     91       2.2125      2.00000
     92       2.2696      2.00000
     93       4.5146      0.00000
     94       4.5640      0.00000
```

Its gap is 4.5146 − 2.5897 = 1.925 eV, and its least direct gap among these few points 1.946 eV. The hybrid then took these settings and cycles.

```
ENCUT = 500
NBANDS = 116
GGA = PE
LHFCALC = True
HFSCREEN = 0.20787
PRECFOCK = Fast
```

```
       N       E                     dE             d eps       ncg     rms          rms(c)
DAV:   1    -0.107310127746E+03   -0.10731E+03   -0.45451E+00  2720   0.142E+01    0.121E+00
DAV:   2    -0.107365912850E+03   -0.55785E-01   -0.82883E-01  3240   0.638E+00    0.107E+00
DAV:   3    -0.107354754469E+03    0.11158E-01   -0.13332E-01  3020   0.325E+00    0.766E-01
DAV:   4    -0.107357035026E+03   -0.22806E-02   -0.43958E-02  2988   0.153E+00    0.579E-01
DAV:   5    -0.107358238093E+03   -0.12031E-02   -0.88348E-03  2200   0.108E+00    0.451E-01
DAV:   6    -0.107358264237E+03   -0.26144E-04   -0.40426E-03  1984   0.588E-01    0.347E-01
DAV:   7    -0.107358166638E+03    0.97599E-04   -0.80162E-04  1368   0.433E-01
   1 F= -.10735817E+03 E0= -.10735817E+03  d E =-.286176E-12
```

These are its levels at every point that was run.

```
 k-point     1 :       0.0000    0.0000    0.0000
  band No.  band energies     occupation
     91       2.0217      2.00000
     92       2.1720      2.00000
     93       4.9534      0.00000
     94       5.0326      0.00000
 k-point     2 :       0.3333    0.0000    0.0000
  band No.  band energies     occupation
     91       1.9008      2.00000
     92       2.1676      2.00000
     93       4.9520      0.00000
     94       4.9640      0.00000
 k-point     3 :       0.0000    0.3333    0.0000
  band No.  band energies     occupation
     91       1.9009      2.00000
     92       2.2978      2.00000
     93       4.9770      0.00000
     94       5.0767      0.00000
 k-point     4 :       0.3333    0.3333    0.0000
  band No.  band energies     occupation
     91       2.0214      2.00000
     92       2.1492      2.00000
     93       4.9574      0.00000
     94       4.9930      0.00000
 k-point     5 :      -0.3333    0.3333    0.0000
  band No.  band energies     occupation
     91       1.9413      2.00000
     92       2.0668      2.00000
     93       4.9535      0.00000
     94       5.0254      0.00000
 k-point     6 :       0.0000    0.0000   -0.5000
  band No.  band energies     occupation
     91       2.0469      2.00000
     92       2.3473      1.99999
     93       4.9484      0.00000
     94       5.0290      0.00000
 k-point     7 :       0.5000    0.3333    0.0000
  band No.  band energies     occupation
     91       1.9559      2.00000
     92       2.0199      2.00000
     93       4.9208      0.00000
     94       4.9743      0.00000
```

The valence top lies at (0, 0, -0.5) and the conduction bottom at (0.5, 0.333, 0), so the gap is 4.9208 − 2.3473 = 2.573 eV. Among these points the least direct gap is 2.601 eV, at (0, 0, -0.5). At the same settings the hybrid thus changes the gap by +0.649 eV. Those settings, with no rVV10, a lower cutoff and fewer points, take the gap from r²SCAN+rVV10's 1.904 to 1.925 eV, which no error bar here covers. Against the gap of the spectrum's own bands, HSE06's lies 2.5735 − 1.9036 = 0.6699 eV higher. Moving all their empty levels up by that puts their least direct gap at 1.935 + 0.670 = 2.60 eV.

For an error bar both were run again on a 2×2×1 mesh. First r²SCAN, then HSE06:

```
 k-point     5 :       0.0000    0.0000   -0.5000
  band No.  band energies     occupation
     91       2.3099      2.00000
     92       2.5892      2.00000
     93       4.5352      0.00000
     94       4.5907      0.00000
 k-point     6 :       0.5000    0.3333    0.0000
  band No.  band energies     occupation
     91       2.2114      2.00000
     92       2.2684      2.00000
     93       4.5125      0.00000
     94       4.5620      0.00000
```

```
 k-point     5 :       0.0000    0.0000   -0.5000
  band No.  band energies     occupation
     91       2.0450      2.00000
     92       2.3463      2.00000
     93       4.9508      0.00000
     94       5.0318      0.00000
 k-point     6 :       0.5000    0.3333    0.0000
  band No.  band energies     occupation
     91       1.9553      2.00000
     92       2.0195      2.00000
     93       4.9220      0.00000
     94       4.9755      0.00000
```

Here the gaps are 4.5125 − 2.5892 = 1.923 eV and 4.9220 − 2.3463 = 2.576 eV, so the hybrid's change is +0.652 eV. HSE06's gaps on the two meshes differ by |2.5735 − 2.5757| = 0.0022 eV.

Heavy atoms' orbitals make up part of the band edges, so r²SCAN was also run with spinors and spin–orbit coupling, self-consistently on a 2×2×1 mesh with the band edges' own points added. Without the coupling it gave edges that are already printed above. These are the edges with it, where each level holds one electron.

```
 k-point     5 :       0.0000    0.0000   -0.5000
  band No.  band energies     occupation
    181       2.3889      1.00000
    182       2.3890      1.00000
    183       2.7306      1.00000
    184       2.7310      1.00000
    185       4.5502      0.00000
    186       4.5522      0.00000
    187       4.6079      0.00000
    188       4.6100      0.00000
 k-point     6 :       0.5000    0.3333    0.0000
  band No.  band energies     occupation
    181       2.2878      1.00000
    182       2.2878      1.00000
    183       2.3693      1.00000
    184       2.3693      1.00000
    185       4.5260      0.00000
    186       4.5261      0.00000
    187       4.5760      0.00000
    188       4.5763      0.00000
```

The gap goes from 4.5125 − 2.5892 = 1.923 eV to 4.5260 − 2.7310 = 1.795 eV, a change of -0.128 eV. Added to HSE06's gap, that gives 2.45 eV. The spectrum below leaves the coupling out.

#### Which transitions are allowed

A transition's oscillator strength along an axis is f = ΔE |r|² / (ħ²/2m), with r the dipole between its two states, read from VASP's file WAVEDER. It is added up over degenerate levels, for one spin. ħ²/2m is 3.810 eV Å². Here and below, physical constants are CODATA's. V1 is the highest filled band and C1 the lowest empty one. Here a transition counts as allowed if f reaches 0.05 along some axis, as forbidden if it stays under 0.001, and as weak in between. These are the lowest at the points of the further run, among those from at most the 11 highest filled bands to at most the 7 lowest empty ones, with r²SCAN+rVV10's own energies.

At (-0.083, 0.083, 0.5):

| ΔE (eV) | From | To | r² along x, y, z (Å²) | f along x | f along y | f along z | Kind |
| --- | --- | --- | --- | --- | --- | --- | --- |
| 1.935 | V1 (I p 77% and Sn s 17%) | C1 (Sc d 90%) | 0.0328, 0.0046, 0.0302 | 0.0166 | 0.0024 | 0.0154 | weak |
| 1.999 | V1 (I p 77% and Sn s 17%) | C2 (Sc d 91%) | 0.0047, 0.0599, 0.6653 | 0.0025 | 0.0314 | 0.3491 | allowed |
| 2.062 | V1 (I p 77% and Sn s 17%) | C3 (Sc d 89%) | 0.0002, 0.0653, 0.3948 | 0.0001 | 0.0353 | 0.2137 | allowed |
| 2.172 | V1 (I p 77% and Sn s 17%) | C4 (Sc d 91%) | 0.2260, 0.0001, 0.0051 | 0.1289 | 0.0000 | 0.0029 | allowed |
| 2.249 | V1 (I p 77% and Sn s 17%) | C5 (Sc d 90%) | 0.0004, 0.0021, 0.0517 | 0.0003 | 0.0013 | 0.0305 | weak |
| 2.269 | V1 (I p 77% and Sn s 17%) | C6 (Sc d 91%) | 0.3820, 0.0007, 0.0022 | 0.2275 | 0.0004 | 0.0013 | allowed |
| 2.277 | V2 (I p 76% and Sn s 18%) | C1 (Sc d 90%) | 0.0262, 0.1311, 0.4224 | 0.0156 | 0.0784 | 0.2524 | allowed |
| 2.295 | V1 (I p 77% and Sn s 17%) | C7 (Sc d 88%) | 0.4230, 0.0039, 0.0013 | 0.2547 | 0.0023 | 0.0008 | allowed |
| 2.341 | V2 (I p 76% and Sn s 18%) | C2 (Sc d 91%) | 0.0132, 0.0105, 0.0844 | 0.0081 | 0.0065 | 0.0519 | allowed |
| 2.404 | V2 (I p 76% and Sn s 18%) | C3 (Sc d 89%) | 0.0028, 0.0003, 0.0001 | 0.0018 | 0.0002 | 0.0000 | weak |
| 2.514 | V2 (I p 76% and Sn s 18%) | C4 (Sc d 91%) | 0.0715, 0.0335, 0.0364 | 0.0472 | 0.0221 | 0.0240 | weak |
| 2.566 | V3 (I p 98%) | C1 (Sc d 90%) | 0.0018, 0.0558, 0.0026 | 0.0012 | 0.0376 | 0.0018 | weak |

At (0, 0, -0.5):

| ΔE (eV) | From | To | r² along x, y, z (Å²) | f along x | f along y | f along z | Kind |
| --- | --- | --- | --- | --- | --- | --- | --- |
| 1.936 | V1 (I p 78% and Sn s 16%) | C1 (Sc d 90%) | 0.0000, 0.0000, 0.0000 | 0.0000 | 0.0000 | 0.0000 | forbidden |
| 1.994 | V1 (I p 78% and Sn s 16%) | C2 (Sc d 92%) | 0.0000, 0.0717, 0.7227 | 0.0000 | 0.0375 | 0.3782 | allowed |
| 2.065 | V1 (I p 78% and Sn s 16%) | C3 (Sc d 90%) | 0.0008, 0.0706, 0.4669 | 0.0004 | 0.0382 | 0.2530 | allowed |
| 2.211 | V1 (I p 78% and Sn s 16%) | C4 (Sc d 91%) | 0.5810, 0.0099, 0.0015 | 0.3372 | 0.0057 | 0.0008 | allowed |
| 2.217 | V2 (I p 76% and Sn s 18%) | C1 (Sc d 90%) | 0.0102, 0.1868, 0.5528 | 0.0059 | 0.1087 | 0.3217 | allowed |
| 2.235 | V1 (I p 78% and Sn s 16%) | C5 (Sc d 91%) | 0.0000, 0.0000, 0.0000 | 0.0000 | 0.0000 | 0.0000 | forbidden |
| 2.275 | V2 (I p 76% and Sn s 18%) | C2 (Sc d 92%) | 0.0000, 0.0000, 0.0000 | 0.0000 | 0.0000 | 0.0000 | forbidden |
| 2.296 | V1 (I p 78% and Sn s 16%) | C6 (Sc d 91%) | 0.0000, 0.0000, 0.0000 | 0.0000 | 0.0000 | 0.0000 | forbidden |
| 2.302 | V1 (I p 78% and Sn s 16%) | C7 (Sc d 90%) | 0.2975, 0.0111, 0.0109 | 0.1797 | 0.0067 | 0.0066 | allowed |
| 2.346 | V2 (I p 76% and Sn s 18%) | C3 (Sc d 90%) | 0.0000, 0.0000, 0.0000 | 0.0000 | 0.0000 | 0.0000 | forbidden |
| 2.469 | V3 (I p 99%) | C1 (Sc d 90%) | 0.0000, 0.0000, 0.0000 | 0.0000 | 0.0000 | 0.0000 | forbidden |
| 2.492 | V2 (I p 76% and Sn s 18%) | C4 (Sc d 91%) | 0.0000, 0.0000, 0.0000 | 0.0000 | 0.0000 | 0.0000 | forbidden |

At (0.5, 0.333, 0):

| ΔE (eV) | From | To | r² along x, y, z (Å²) | f along x | f along y | f along z | Kind |
| --- | --- | --- | --- | --- | --- | --- | --- |
| 2.239 | V1 (I p 71% and Sn s 20%) | C1 (Sc d 89%) | 0.0250, 0.0102, 0.2238 | 0.0147 | 0.0060 | 0.1315 | allowed |
| 2.289 | V1 (I p 71% and Sn s 20%) | C2 (Sc d 88%) | 0.0117, 0.0122, 0.0022 | 0.0070 | 0.0073 | 0.0014 | weak |
| 2.296 | V2 (I p 73% and Sn s 19%) | C1 (Sc d 89%) | 0.0194, 0.0004, 0.0079 | 0.0117 | 0.0003 | 0.0047 | weak |
| 2.346 | V2 (I p 73% and Sn s 19%) | C2 (Sc d 88%) | 0.0358, 0.0021, 0.1796 | 0.0220 | 0.0013 | 0.1106 | allowed |
| 2.418 | V1 (I p 71% and Sn s 20%) | C3 (Sc d 88%) | 0.0153, 0.0004, 0.0395 | 0.0097 | 0.0003 | 0.0250 | weak |
| 2.462 | V1 (I p 71% and Sn s 20%) | C4 (Sc d 87%) | 0.0920, 0.0123, 0.0854 | 0.0595 | 0.0079 | 0.0552 | allowed |
| 2.474 | V2 (I p 73% and Sn s 19%) | C3 (Sc d 88%) | 0.1304, 0.0051, 0.1009 | 0.0847 | 0.0033 | 0.0655 | allowed |
| 2.519 | V2 (I p 73% and Sn s 19%) | C4 (Sc d 87%) | 0.0223, 0.0585, 0.0279 | 0.0147 | 0.0387 | 0.0184 | weak |
| 2.575 | V1 (I p 71% and Sn s 20%) | C5 (Sc d 89%) | 0.0472, 0.0014, 0.0726 | 0.0319 | 0.0010 | 0.0490 | weak |
| 2.582 | V1 (I p 71% and Sn s 20%) | C6 (Sc d 91%) | 0.0990, 0.0425, 0.2418 | 0.0671 | 0.0288 | 0.1638 | allowed |
| 2.619 | V1 (I p 71% and Sn s 20%) | C7 (Sc d 89%) | 0.0883, 0.0023, 0.0013 | 0.0607 | 0.0016 | 0.0009 | allowed |
| 2.632 | V2 (I p 73% and Sn s 19%) | C5 (Sc d 89%) | 0.0485, 0.0075, 0.0119 | 0.0335 | 0.0052 | 0.0082 | weak |

At Γ:

| ΔE (eV) | From | To | r² along x, y, z (Å²) | f along x | f along y | f along z | Kind |
| --- | --- | --- | --- | --- | --- | --- | --- |
| 2.120 | V1 (I p 72% and Sn s 20%) | C1 (Sc d 88%) | 0.0000, 0.0003, 0.0483 | 0.0000 | 0.0002 | 0.0268 | weak |
| 2.168 | V1 (I p 72% and Sn s 20%) | C2 (Sc d 92%) | 0.0000, 0.0000, 0.0000 | 0.0000 | 0.0000 | 0.0000 | forbidden |
| 2.254 | V2 (I p 76% and Sn s 17%) | C1 (Sc d 88%) | 0.0000, 0.0000, 0.0000 | 0.0000 | 0.0000 | 0.0000 | forbidden |
| 2.263 | V1 (I p 72% and Sn s 20%) | C3 (Sc d 90%) | 0.0000, 0.0000, 0.0000 | 0.0000 | 0.0000 | 0.0000 | forbidden |
| 2.302 | V2 (I p 76% and Sn s 17%) | C2 (Sc d 92%) | 0.0031, 0.0157, 0.1396 | 0.0019 | 0.0095 | 0.0844 | allowed |
| 2.348 | V1 (I p 72% and Sn s 20%) | C4 (Sc d 93%) | 0.0290, 0.0374, 0.3669 | 0.0179 | 0.0230 | 0.2261 | allowed |
| 2.379 | V1 (I p 72% and Sn s 20%) | C5 (Sc d 91%) | 0.0000, 0.0000, 0.0000 | 0.0000 | 0.0000 | 0.0000 | forbidden |
| 2.397 | V2 (I p 76% and Sn s 17%) | C3 (Sc d 90%) | 0.0077, 0.0234, 0.0063 | 0.0049 | 0.0147 | 0.0040 | weak |
| 2.457 | V3 (I p 99%) | C1 (Sc d 88%) | 0.0000, 0.0000, 0.0000 | 0.0000 | 0.0000 | 0.0000 | forbidden |
| 2.469 | V1 (I p 72% and Sn s 20%) | C6 (Sc d 90%) | 0.7571, 0.0011, 0.0209 | 0.4906 | 0.0007 | 0.0135 | allowed |
| 2.481 | V2 (I p 76% and Sn s 17%) | C4 (Sc d 93%) | 0.0000, 0.0000, 0.0000 | 0.0000 | 0.0000 | 0.0000 | forbidden |
| 2.486 | V1 (I p 72% and Sn s 20%) | C7 (Sc d 88%) | 0.0000, 0.0000, 0.0000 | 0.0000 | 0.0000 | 0.0000 | forbidden |

The lowest transition, at (-0.083, 0.083, 0.5), goes from I p 77% and Sn s 17% to Sc d 90%. It is weak, with f = 0.017 along x. The lowest allowed one at the points listed lies 0.059 eV higher, at (0, 0, -0.5).

#### The spectrum

These are rows of VASP's imaginary part, every 0.1 eV and then every 0.5, on the 6×6×3 mesh, from just under the gap, before any shift.

```
  frequency dependent IMAGINARY DIELECTRIC FUNCTION (independent particle, no local field effects) density-density
     E(ev)      X         Y         Z
    1.700000    0.000032    0.000009    0.000090
    1.800000    0.001941    0.000790    0.008462
    1.900000    0.024934    0.016257    0.163757
    2.000000    0.112549    0.095566    0.874922
    2.100000    0.343482    0.225191    1.922290
    2.200000    1.125229    0.371232    3.000332
    2.300000    3.167464    0.490757    3.967763
    2.400000    4.304098    0.535504    3.591249
    2.500000    3.555862    0.680553    2.660642
    2.600000    4.565475    0.997584    2.323894
    2.700000    5.110953    1.273192    2.897704
    2.800000    4.236663    1.653641    4.079851
    2.900000    3.624535    2.321794    5.209505
    3.000000    3.419164    2.980338    4.997153
    3.100000    3.509275    4.161166    4.008360
    3.200000    3.961828    5.732421    3.890115
    3.300000    4.478044    6.063268    4.269480
    3.400000    5.047485    5.454338    4.690517
    3.500000    5.234076    5.042847    4.492939
    3.600000    5.109656    4.946429    4.360629
    3.700000    5.077870    4.802550    4.733501
    3.800000    6.056407    4.889908    5.017343
    3.900000    7.460688    5.998054    5.222307
    4.000000    7.862665    6.571300    6.136145
    4.100000    7.643990    6.210578    7.183932
    4.200000    7.705892    5.874206    7.779163
    4.300000    7.950567    5.725453    7.790240
    4.400000    7.714517    5.656274    7.417141
    4.500000    6.965246    6.004377    7.361108
    4.600000    6.586279    6.518355    8.155050
    4.700000    6.930259    7.251410    8.388420
    4.800000    7.100711    7.421361    7.727027
    4.900000    6.868889    7.042099    7.262487
    5.000000    6.925827    6.838457    6.882206
    5.100000    6.712356    6.902388    6.155833
    5.200000    6.231378    6.315766    5.588540
    5.300000    5.662676    5.621490    5.193287
    5.400000    4.950271    5.190693    4.668475
    5.500000    4.415482    4.682135    4.281719
    5.600000    3.938304    4.103907    4.127005
    5.700000    3.550655    3.624425    3.981654
    5.800000    3.028987    3.228372    3.556081
    5.900000    2.544818    3.105915    3.083065
    6.000000    2.408320    2.921024    2.883638
    6.100000    2.356625    2.716114    2.635878
    6.200000    2.401725    2.686757    2.469348
    6.300000    2.470165    2.693337    2.446021
    6.400000    2.524288    2.659769    2.412070
    6.500000    2.411414    2.540471    2.219241
    6.600000    2.364410    2.509836    2.220940
    6.700000    2.402584    2.624462    2.344153
    6.800000    2.553651    2.747386    2.452280
    6.900000    2.746698    2.914963    2.556967
    7.000000    2.652648    2.958821    2.738253
    7.100000    2.648062    3.002313    2.958741
    7.200000    3.088325    3.070175    3.216069
    7.300000    3.410499    3.276211    3.259833
    7.400000    3.661209    3.597833    3.356705
    7.500000    3.936640    3.915748    3.531190
    7.600000    3.950558    3.997916    3.510057
    7.700000    4.012770    4.049566    3.836456
    7.800000    4.110902    4.318816    4.355861
    7.900000    4.359887    4.592116    4.529945
    8.000000    4.427062    4.640713    4.412214
    8.100000    4.572246    4.645884    4.447610
    8.200000    4.765176    4.850440    4.422509
    8.300000    4.836855    4.968776    4.597694
    8.400000    4.754222    5.057488    4.772843
    8.500000    4.853089    5.311136    4.843790
    8.600000    4.907623    5.362697    4.703498
    8.700000    4.857946    5.267710    4.484817
    8.800000    4.587159    5.219543    4.518987
    8.900000    4.475598    5.082169    4.655048
    9.000000    4.669945    5.143967    4.822953
    9.100000    4.615029    5.109313    4.789697
    9.200000    4.528854    5.065190    4.666166
    9.300000    4.422516    4.972905    4.698575
    9.400000    4.419314    4.887482    4.827917
    9.500000    4.377674    4.770951    4.737058
    9.600000    4.279046    4.728709    4.530631
    9.700000    4.121522    4.589897    4.407284
    9.800000    4.044603    4.540301    4.259151
    9.900000    3.924660    4.339011    4.136343
   10.000000    3.745571    4.083895    3.952796
   10.100000    3.696451    4.001478    3.813588
   10.200000    3.702193    3.931391    3.765455
   10.300000    3.574716    3.762394    3.715146
   10.400000    3.443162    3.459589    3.493161
   10.500000    3.309239    3.261066    3.318828
   10.600000    3.212051    3.225055    3.202588
   10.700000    3.092125    3.047674    2.991059
   10.800000    3.010330    2.855830    2.895256
   10.900000    2.852521    2.792548    2.834389
   11.000000    2.640544    2.690105    2.668470
   11.100000    2.569338    2.521791    2.508798
   11.200000    2.456440    2.404599    2.412496
   11.300000    2.332632    2.311209    2.309278
   11.400000    2.209290    2.203789    2.175751
   11.500000    2.163012    2.074022    2.081343
   11.600000    2.111276    1.987964    2.007542
   11.700000    1.955019    1.888133    1.909052
   11.800000    1.827725    1.740563    1.850533
   11.900000    1.790069    1.675338    1.756623
   12.000000    1.750636    1.655707    1.684072
   12.500000    1.349668    1.292630    1.419692
   13.000000    1.121264    1.121176    1.116650
   13.500000    0.882839    0.922939    0.920024
   14.000000    0.798961    0.784540    0.785120
   14.500000    0.851700    0.830820    0.834649
   15.000000    0.654858    0.686247    0.641826
   15.500000    0.596013    0.600282    0.585207
   16.000000    0.544806    0.551921    0.572225
   16.500000    0.461431    0.417172    0.443786
   17.000000    0.393172    0.366853    0.373406
   17.500000    0.344674    0.317964    0.333409
   18.000000    0.305538    0.293587    0.297878
   18.500000    0.272912    0.255651    0.262465
   19.000000    0.242532    0.224599    0.227593
   19.500000    0.211795    0.212903    0.209095
   20.000000    0.191038    0.189585    0.187023
   20.500000    0.171557    0.177807    0.172599
   21.000000    0.159981    0.170519    0.157358
   21.500000    0.138513    0.146556    0.140369
   22.000000    0.125155    0.131990    0.118135
   22.500000    0.109639    0.118029    0.109570
   23.000000    0.095488    0.102256    0.099704
   23.500000    0.086183    0.094370    0.089125
```

Every transition under 30 eV was moved up by the 0.670 eV that brings the gap to HSE06's, with its dipole kept, and ε₁ was found again. That takes the mean static permittivity from 5.89 to 5.30, with principal values from 4.97 to 5.49.

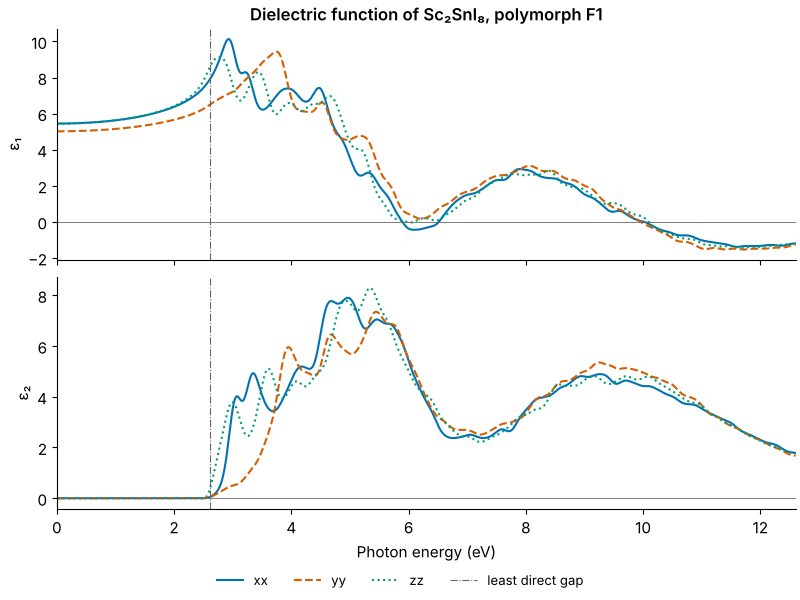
The real (top) and imaginary (bottom) diagonal parts of the dielectric tensor from independent transitions in r²SCAN+rVV10, moved up by 0.67 eV to HSE06's gap, smoothed by 0.05 eV.

The table gives the tensor that results, in the axes above, each value as a mean over 0.02 eV. The complex index is n + ik = √ε, the absorption coefficient is α = 4πk/λ, and the reflectance face on is |(√ε − 1)/(√ε + 1)|². In the table n, k and α are those of the mean of the tensor's diagonal, and R is the mean over its three principal polarisations.

| Energy (eV) | ε₁ xx | ε₁ yy | ε₁ zz | ε₁ xy | ε₁ xz | ε₁ yz | ε₂ xx | ε₂ yy | ε₂ zz | ε₂ xy | ε₂ xz | ε₂ yz | n | k | α (1/µm) | R (%) |
| --- | --- | --- | --- | --- | --- | --- | --- | --- | --- | --- | --- | --- | --- | --- | --- | --- |
| 0.0 | 5.45 | 5.02 | 5.44 | -0.04 | -0.02 | -0.14 | 0.00 | 0.00 | 0.00 | 0.00 | 0.00 | 0.00 | 2.303 | 0.000 | 0.00 | 15.5 |
| 0.5 | 5.49 | 5.05 | 5.48 | -0.04 | -0.03 | -0.14 | 0.00 | 0.00 | 0.00 | 0.00 | 0.00 | 0.00 | 2.311 | 0.000 | 0.00 | 15.7 |
| 1.0 | 5.63 | 5.15 | 5.63 | -0.04 | -0.03 | -0.16 | 0.00 | 0.00 | 0.00 | 0.00 | 0.00 | 0.00 | 2.339 | 0.000 | 0.00 | 16.1 |
| 1.5 | 5.89 | 5.34 | 5.90 | -0.04 | -0.03 | -0.19 | 0.00 | 0.00 | 0.00 | 0.00 | 0.00 | 0.00 | 2.390 | 0.000 | 0.00 | 16.8 |
| 1.7 | 6.05 | 5.45 | 6.07 | -0.04 | -0.03 | -0.21 | 0.00 | 0.00 | 0.00 | 0.00 | 0.00 | 0.00 | 2.420 | 0.000 | 0.00 | 17.2 |
| 1.8 | 6.15 | 5.51 | 6.17 | -0.04 | -0.03 | -0.22 | 0.00 | 0.00 | 0.00 | 0.00 | 0.00 | 0.00 | 2.438 | 0.000 | 0.00 | 17.5 |
| 1.9 | 6.25 | 5.58 | 6.29 | -0.04 | -0.03 | -0.24 | 0.00 | 0.00 | 0.00 | 0.00 | 0.00 | 0.00 | 2.457 | 0.000 | 0.00 | 17.7 |
| 2.0 | 6.37 | 5.66 | 6.42 | -0.04 | -0.04 | -0.26 | 0.00 | 0.00 | 0.00 | 0.00 | 0.00 | 0.00 | 2.480 | 0.000 | 0.00 | 18.1 |
| 2.1 | 6.51 | 5.75 | 6.58 | -0.05 | -0.04 | -0.28 | 0.00 | 0.00 | 0.00 | 0.00 | 0.00 | 0.00 | 2.506 | 0.000 | 0.00 | 18.4 |
| 2.2 | 6.68 | 5.85 | 6.77 | -0.05 | -0.04 | -0.31 | 0.00 | 0.00 | 0.00 | 0.00 | 0.00 | 0.00 | 2.536 | 0.000 | 0.00 | 18.8 |
| 2.3 | 6.87 | 5.96 | 7.00 | -0.05 | -0.04 | -0.35 | 0.00 | 0.00 | 0.00 | 0.00 | 0.00 | 0.00 | 2.571 | 0.000 | 0.00 | 19.3 |
| 2.4 | 7.11 | 6.09 | 7.31 | -0.05 | -0.05 | -0.42 | 0.00 | 0.00 | 0.00 | 0.00 | 0.00 | 0.00 | 2.615 | 0.000 | 0.00 | 19.9 |
| 2.5 | 7.42 | 6.26 | 7.78 | -0.04 | -0.05 | -0.52 | 0.00 | 0.00 | 0.00 | 0.00 | 0.00 | 0.00 | 2.674 | 0.000 | 0.00 | 20.7 |
| 2.6 | 7.83 | 6.47 | 8.52 | -0.04 | -0.08 | -0.71 | 0.00 | 0.00 | 0.00 | 0.00 | 0.00 | 0.00 | 2.758 | 0.000 | 0.00 | 21.7 |
| 2.7 | 8.39 | 6.70 | 9.11 | -0.03 | -0.10 | -0.84 | 0.16 | 0.14 | 1.22 | 0.01 | -0.04 | -0.39 | 2.842 | 0.089 | 2.43 | 22.9 |
| 2.8 | 9.21 | 6.88 | 9.15 | -0.02 | -0.07 | -0.77 | 0.49 | 0.27 | 2.23 | 0.00 | -0.06 | -0.71 | 2.906 | 0.171 | 4.86 | 23.9 |
| 2.9 | 10.22 | 7.05 | 8.80 | 0.05 | -0.08 | -0.56 | 1.60 | 0.41 | 3.37 | 0.02 | -0.07 | -1.02 | 2.964 | 0.303 | 8.90 | 25.0 |
| 3.0 | 9.90 | 7.19 | 7.53 | 0.04 | -0.03 | -0.12 | 3.79 | 0.50 | 3.95 | 0.20 | -0.15 | -1.15 | 2.903 | 0.473 | 14.38 | 25.2 |
| 3.1 | 8.14 | 7.47 | 6.65 | -0.16 | 0.10 | 0.25 | 4.06 | 0.56 | 3.30 | 0.22 | -0.06 | -0.97 | 2.765 | 0.477 | 14.98 | 23.8 |
| 3.2 | 8.38 | 7.84 | 6.84 | -0.21 | 0.01 | 0.34 | 3.72 | 0.77 | 2.47 | 0.11 | 0.05 | -0.62 | 2.804 | 0.414 | 13.42 | 23.7 |
| 3.3 | 8.00 | 8.11 | 7.70 | -0.19 | -0.04 | 0.14 | 4.94 | 1.09 | 2.45 | 0.14 | 0.00 | -0.50 | 2.860 | 0.494 | 16.53 | 24.9 |
| 3.4 | 6.52 | 8.42 | 8.33 | -0.37 | 0.02 | 0.05 | 4.86 | 1.36 | 3.18 | 0.16 | 0.05 | -0.72 | 2.839 | 0.552 | 19.03 | 25.2 |
| 3.5 | 6.16 | 8.84 | 8.24 | -0.46 | -0.16 | 0.34 | 4.03 | 1.85 | 4.50 | -0.03 | 0.13 | -0.96 | 2.849 | 0.607 | 21.54 | 25.4 |
| 3.6 | 6.36 | 9.10 | 7.02 | -0.44 | -0.30 | 0.78 | 3.50 | 2.51 | 5.28 | -0.16 | -0.11 | -0.86 | 2.817 | 0.668 | 24.38 | 25.4 |
| 3.7 | 6.79 | 9.40 | 5.89 | -0.47 | -0.05 | 1.13 | 3.40 | 3.25 | 4.70 | -0.30 | -0.30 | -0.46 | 2.796 | 0.677 | 25.37 | 25.1 |
| 3.8 | 7.23 | 9.47 | 6.08 | -0.38 | 0.07 | 1.08 | 3.63 | 4.67 | 3.88 | -0.61 | -0.11 | 0.13 | 2.846 | 0.713 | 27.48 | 25.4 |
| 3.9 | 7.40 | 8.23 | 6.55 | 0.08 | 0.02 | 0.71 | 4.13 | 5.99 | 3.99 | -0.76 | -0.12 | 0.45 | 2.842 | 0.827 | 32.69 | 26.3 |
| 4.0 | 7.39 | 6.73 | 6.63 | 0.43 | 0.14 | 0.37 | 4.65 | 5.92 | 4.43 | -0.41 | -0.09 | 0.47 | 2.780 | 0.900 | 36.47 | 26.4 |
| 4.1 | 7.06 | 6.16 | 6.22 | 0.31 | 0.10 | 0.20 | 5.14 | 5.27 | 4.69 | -0.13 | 0.10 | 0.42 | 2.710 | 0.928 | 38.58 | 25.9 |
| 4.2 | 6.67 | 6.13 | 6.10 | 0.30 | -0.10 | 0.00 | 5.21 | 4.98 | 4.39 | -0.11 | 0.09 | 0.39 | 2.670 | 0.911 | 38.76 | 25.3 |
| 4.3 | 6.65 | 6.07 | 6.45 | 0.35 | -0.11 | -0.15 | 5.07 | 4.95 | 4.45 | -0.03 | -0.10 | 0.20 | 2.683 | 0.899 | 39.18 | 25.4 |
| 4.4 | 7.24 | 6.14 | 6.55 | 0.53 | 0.13 | -0.06 | 5.23 | 4.75 | 4.86 | 0.20 | -0.05 | 0.06 | 2.732 | 0.905 | 40.37 | 25.9 |
| 4.5 | 7.55 | 6.71 | 6.54 | 0.37 | -0.05 | -0.08 | 6.52 | 5.12 | 5.02 | 0.86 | 0.26 | 0.09 | 2.812 | 0.988 | 45.04 | 27.4 |
| 4.6 | 6.55 | 6.39 | 6.95 | -0.63 | -0.39 | -0.08 | 7.69 | 6.30 | 5.41 | 1.09 | 0.08 | 0.03 | 2.819 | 1.147 | 53.49 | 29.2 |
| 4.7 | 5.38 | 5.24 | 6.98 | -1.34 | -0.42 | -0.16 | 7.81 | 6.51 | 6.46 | 0.23 | -0.33 | 0.13 | 2.734 | 1.267 | 60.34 | 30.0 |
| 4.8 | 4.83 | 4.71 | 6.31 | -1.00 | 0.02 | -0.34 | 7.61 | 6.10 | 7.45 | -0.61 | -0.54 | -0.04 | 2.655 | 1.328 | 64.63 | 29.8 |
| 4.9 | 4.41 | 4.57 | 5.22 | -0.57 | 0.29 | -0.40 | 7.85 | 5.85 | 7.82 | -0.81 | -0.24 | -0.22 | 2.582 | 1.390 | 69.02 | 29.9 |
| 5.0 | 3.54 | 4.52 | 4.37 | -0.21 | 0.22 | -0.34 | 7.93 | 5.66 | 7.73 | -0.99 | 0.05 | -0.59 | 2.487 | 1.429 | 72.43 | 29.8 |
| 5.1 | 2.70 | 4.75 | 3.97 | 0.35 | -0.06 | 0.11 | 7.51 | 5.75 | 7.30 | -0.91 | 0.09 | -0.76 | 2.413 | 1.420 | 73.38 | 29.5 |
| 5.2 | 2.51 | 4.77 | 4.10 | 0.63 | -0.09 | 0.40 | 6.76 | 6.12 | 7.58 | -0.36 | -0.07 | -0.53 | 2.408 | 1.416 | 74.62 | 29.7 |
| 5.3 | 2.79 | 4.64 | 3.36 | 0.37 | -0.15 | 0.50 | 6.65 | 6.75 | 8.31 | 0.07 | -0.11 | -0.36 | 2.416 | 1.498 | 80.45 | 30.7 |
| 5.4 | 2.58 | 3.86 | 2.05 | 0.05 | -0.07 | 0.55 | 7.03 | 7.38 | 8.26 | 0.08 | -0.37 | -0.08 | 2.334 | 1.618 | 88.56 | 32.2 |
| 5.5 | 1.96 | 2.85 | 1.32 | -0.11 | 0.22 | 0.34 | 7.05 | 7.32 | 7.53 | -0.05 | -0.27 | 0.02 | 2.194 | 1.664 | 92.78 | 32.5 |
| 5.6 | 1.61 | 2.32 | 0.94 | -0.16 | 0.16 | 0.33 | 6.86 | 6.92 | 7.18 | -0.18 | -0.15 | -0.08 | 2.097 | 1.665 | 94.52 | 32.3 |
| 5.7 | 1.12 | 2.01 | 0.34 | -0.17 | 0.28 | 0.54 | 6.91 | 6.86 | 6.68 | -0.37 | -0.16 | 0.03 | 2.009 | 1.696 | 97.99 | 32.9 |
| 5.8 | 0.44 | 1.22 | 0.11 | 0.03 | 0.25 | 0.42 | 6.57 | 6.81 | 5.96 | -0.49 | 0.09 | 0.47 | 1.879 | 1.715 | 100.80 | 33.3 |
| 5.9 | -0.03 | 0.58 | 0.06 | 0.16 | 0.03 | -0.11 | 6.11 | 6.09 | 5.48 | -0.44 | 0.09 | 0.51 | 1.747 | 1.687 | 100.90 | 32.7 |
| 6.0 | -0.43 | 0.43 | -0.05 | 0.26 | 0.01 | -0.37 | 5.41 | 5.48 | 5.05 | -0.38 | -0.06 | 0.13 | 1.628 | 1.632 | 99.24 | 32.0 |
| 6.1 | -0.44 | 0.29 | 0.00 | 0.23 | 0.09 | -0.29 | 4.77 | 5.06 | 4.51 | -0.31 | -0.06 | -0.22 | 1.538 | 1.554 | 96.06 | 30.6 |
| 6.2 | -0.42 | 0.13 | 0.19 | 0.30 | 0.06 | -0.03 | 4.27 | 4.49 | 4.25 | -0.40 | -0.06 | -0.43 | 1.467 | 1.478 | 92.87 | 29.0 |
| 6.3 | -0.32 | 0.22 | 0.22 | 0.43 | 0.11 | 0.28 | 3.81 | 3.95 | 4.08 | -0.33 | -0.09 | -0.35 | 1.411 | 1.398 | 89.24 | 27.3 |
| 6.4 | -0.25 | 0.39 | 0.11 | 0.53 | 0.15 | 0.36 | 3.42 | 3.49 | 3.88 | -0.26 | -0.06 | -0.16 | 1.357 | 1.326 | 86.04 | 26.0 |
| 6.5 | -0.10 | 0.71 | 0.05 | 0.61 | 0.17 | 0.34 | 2.86 | 3.17 | 3.39 | -0.10 | -0.03 | -0.03 | 1.298 | 1.210 | 79.70 | 23.8 |
| 6.6 | 0.38 | 0.91 | 0.32 | 0.63 | 0.18 | 0.28 | 2.49 | 3.07 | 3.02 | 0.08 | 0.00 | 0.02 | 1.312 | 1.089 | 72.83 | 20.5 |
| 6.7 | 0.78 | 1.06 | 0.50 | 0.53 | 0.21 | 0.28 | 2.38 | 2.83 | 2.82 | 0.28 | 0.06 | 0.05 | 1.336 | 1.002 | 68.02 | 18.0 |
| 6.8 | 1.13 | 1.35 | 0.73 | 0.32 | 0.15 | 0.26 | 2.37 | 2.69 | 2.57 | 0.38 | 0.16 | 0.09 | 1.384 | 0.920 | 63.38 | 15.5 |
| 6.9 | 1.35 | 1.57 | 1.01 | 0.18 | 0.05 | 0.22 | 2.41 | 2.69 | 2.44 | 0.30 | 0.13 | 0.16 | 1.440 | 0.874 | 61.09 | 14.4 |
| 7.0 | 1.52 | 1.69 | 1.24 | 0.14 | 0.04 | 0.15 | 2.50 | 2.70 | 2.45 | 0.29 | 0.13 | 0.15 | 1.489 | 0.856 | 60.72 | 14.0 |
| 7.1 | 1.55 | 1.76 | 1.32 | 0.03 | -0.03 | 0.14 | 2.50 | 2.61 | 2.35 | 0.27 | 0.12 | 0.14 | 1.496 | 0.831 | 59.83 | 13.5 |
| 7.2 | 1.70 | 1.98 | 1.62 | -0.03 | -0.07 | 0.10 | 2.39 | 2.50 | 2.20 | 0.19 | 0.05 | 0.19 | 1.535 | 0.770 | 56.16 | 12.5 |
| 7.3 | 1.93 | 2.26 | 1.93 | -0.05 | -0.05 | 0.02 | 2.37 | 2.54 | 2.25 | 0.08 | -0.04 | 0.18 | 1.609 | 0.740 | 54.77 | 12.5 |
| 7.4 | 2.17 | 2.43 | 2.15 | 0.01 | 0.03 | -0.06 | 2.43 | 2.67 | 2.40 | 0.00 | -0.07 | 0.12 | 1.675 | 0.746 | 55.97 | 13.1 |
| 7.5 | 2.34 | 2.56 | 2.28 | 0.10 | 0.09 | -0.06 | 2.62 | 2.80 | 2.47 | -0.01 | -0.01 | -0.01 | 1.725 | 0.763 | 57.98 | 13.8 |
| 7.6 | 2.30 | 2.58 | 2.47 | 0.16 | 0.04 | 0.04 | 2.76 | 2.95 | 2.62 | 0.06 | 0.02 | -0.10 | 1.754 | 0.791 | 60.97 | 14.6 |
| 7.7 | 2.42 | 2.63 | 2.60 | 0.11 | 0.09 | 0.16 | 2.60 | 2.95 | 2.78 | 0.15 | -0.04 | -0.05 | 1.777 | 0.781 | 60.97 | 14.6 |
| 7.8 | 2.85 | 2.75 | 2.70 | 0.03 | 0.15 | 0.17 | 2.77 | 3.04 | 3.05 | 0.13 | 0.06 | 0.03 | 1.846 | 0.799 | 63.20 | 15.5 |
| 7.9 | 2.95 | 2.90 | 2.59 | 0.01 | 0.04 | 0.15 | 3.21 | 3.11 | 3.24 | 0.07 | 0.15 | 0.06 | 1.879 | 0.847 | 67.85 | 16.6 |
| 8.0 | 2.88 | 3.09 | 2.59 | 0.04 | -0.08 | 0.14 | 3.47 | 3.36 | 3.28 | 0.05 | 0.04 | 0.05 | 1.906 | 0.883 | 71.62 | 17.4 |
| 8.1 | 2.83 | 3.11 | 2.65 | 0.06 | 0.03 | 0.17 | 3.76 | 3.69 | 3.43 | 0.03 | -0.11 | 0.08 | 1.934 | 0.938 | 76.98 | 18.5 |
| 8.2 | 2.58 | 2.94 | 2.57 | 0.08 | 0.19 | 0.18 | 3.95 | 3.97 | 3.53 | 0.03 | -0.02 | 0.14 | 1.920 | 0.995 | 82.66 | 19.3 |
| 8.3 | 2.47 | 2.79 | 2.74 | 0.13 | 0.17 | 0.12 | 3.97 | 4.01 | 3.57 | 0.05 | 0.12 | 0.20 | 1.916 | 1.004 | 84.47 | 19.4 |
| 8.4 | 2.41 | 2.85 | 2.89 | 0.15 | 0.07 | 0.08 | 4.04 | 4.11 | 3.98 | 0.12 | 0.14 | 0.18 | 1.948 | 1.038 | 88.35 | 20.2 |
| 8.5 | 2.42 | 2.81 | 2.60 | 0.13 | 0.10 | 0.05 | 4.19 | 4.42 | 4.48 | 0.17 | 0.13 | 0.25 | 1.961 | 1.112 | 95.82 | 21.6 |
| 8.6 | 2.25 | 2.54 | 2.13 | 0.07 | 0.04 | -0.07 | 4.39 | 4.62 | 4.49 | 0.23 | 0.26 | 0.23 | 1.919 | 1.172 | 102.18 | 22.4 |
| 8.7 | 2.15 | 2.36 | 2.03 | -0.01 | -0.12 | -0.13 | 4.44 | 4.62 | 4.41 | 0.23 | 0.21 | 0.13 | 1.893 | 1.186 | 104.58 | 22.5 |
| 8.8 | 2.05 | 2.34 | 1.90 | -0.06 | -0.16 | -0.13 | 4.64 | 4.69 | 4.44 | 0.22 | 0.12 | 0.05 | 1.890 | 1.215 | 108.38 | 23.1 |
| 8.9 | 1.80 | 2.20 | 1.89 | -0.16 | -0.19 | -0.10 | 4.81 | 4.92 | 4.44 | 0.17 | 0.01 | -0.02 | 1.881 | 1.256 | 113.27 | 23.8 |
| 9.0 | 1.49 | 1.99 | 1.81 | -0.15 | -0.07 | -0.04 | 4.80 | 5.00 | 4.68 | 0.02 | -0.10 | -0.10 | 1.858 | 1.299 | 118.49 | 24.6 |
| 9.1 | 1.40 | 1.90 | 1.54 | -0.04 | 0.02 | 0.09 | 4.78 | 5.10 | 4.79 | -0.01 | 0.02 | -0.08 | 1.839 | 1.330 | 122.65 | 25.2 |
| 9.2 | 1.21 | 1.62 | 1.23 | -0.03 | -0.09 | 0.13 | 4.88 | 5.38 | 4.84 | 0.08 | 0.04 | -0.05 | 1.812 | 1.389 | 129.49 | 26.3 |
| 9.3 | 0.94 | 1.21 | 0.98 | -0.09 | -0.06 | 0.21 | 4.90 | 5.33 | 4.62 | 0.03 | -0.08 | 0.03 | 1.747 | 1.417 | 133.57 | 26.9 |
| 9.4 | 0.63 | 1.01 | 1.03 | -0.01 | 0.03 | 0.17 | 4.80 | 5.27 | 4.48 | 0.01 | -0.04 | 0.16 | 1.706 | 1.421 | 135.39 | 27.0 |
| 9.5 | 0.53 | 0.75 | 1.05 | -0.03 | 0.02 | 0.09 | 4.50 | 5.16 | 4.56 | 0.12 | 0.00 | 0.18 | 1.671 | 1.419 | 136.64 | 26.9 |
| 9.6 | 0.66 | 0.71 | 0.97 | -0.19 | 0.03 | 0.05 | 4.54 | 5.08 | 4.70 | 0.06 | 0.01 | 0.18 | 1.676 | 1.424 | 138.55 | 27.0 |
| 9.7 | 0.45 | 0.52 | 0.72 | -0.11 | 0.04 | 0.02 | 4.67 | 5.15 | 4.84 | -0.13 | 0.03 | 0.15 | 1.656 | 1.476 | 145.06 | 28.3 |
| 9.8 | 0.25 | 0.31 | 0.45 | 0.04 | 0.05 | 0.05 | 4.59 | 5.09 | 4.74 | -0.07 | 0.10 | 0.16 | 1.605 | 1.497 | 148.72 | 28.9 |
| 9.9 | 0.09 | 0.11 | 0.38 | 0.00 | -0.05 | 0.01 | 4.50 | 5.04 | 4.66 | 0.00 | 0.14 | 0.23 | 1.570 | 1.508 | 151.29 | 29.2 |
| 10.0 | 0.02 | -0.07 | 0.29 | -0.02 | -0.11 | -0.08 | 4.40 | 4.96 | 4.74 | -0.02 | 0.08 | 0.19 | 1.546 | 1.520 | 154.04 | 29.6 |
| 10.1 | -0.10 | -0.26 | -0.01 | -0.01 | -0.15 | -0.07 | 4.44 | 4.85 | 4.84 | -0.07 | 0.03 | 0.15 | 1.515 | 1.554 | 159.12 | 30.7 |
| 10.2 | -0.30 | -0.37 | -0.33 | 0.10 | -0.11 | -0.09 | 4.34 | 4.76 | 4.67 | -0.08 | -0.09 | 0.17 | 1.461 | 1.571 | 162.40 | 31.4 |
| 10.3 | -0.44 | -0.57 | -0.47 | 0.13 | -0.01 | -0.15 | 4.23 | 4.69 | 4.48 | 0.06 | -0.07 | 0.13 | 1.415 | 1.579 | 164.86 | 32.0 |
| 10.4 | -0.53 | -0.69 | -0.61 | 0.04 | 0.00 | -0.13 | 4.08 | 4.57 | 4.37 | 0.09 | -0.04 | 0.07 | 1.374 | 1.579 | 166.48 | 32.4 |
| 10.5 | -0.63 | -0.91 | -0.73 | -0.01 | 0.02 | -0.14 | 4.03 | 4.50 | 4.22 | 0.06 | 0.00 | 0.05 | 1.335 | 1.592 | 169.47 | 33.1 |
| 10.6 | -0.76 | -1.10 | -0.86 | 0.04 | -0.06 | -0.09 | 3.85 | 4.24 | 4.09 | 0.01 | 0.02 | 0.01 | 1.276 | 1.591 | 170.94 | 33.8 |
| 10.7 | -0.74 | -1.09 | -0.92 | 0.06 | -0.07 | -0.07 | 3.72 | 4.05 | 3.91 | 0.10 | -0.08 | 0.07 | 1.241 | 1.568 | 170.01 | 33.6 |
| 10.8 | -0.76 | -1.15 | -0.94 | -0.03 | 0.03 | -0.12 | 3.71 | 3.99 | 3.79 | 0.13 | -0.09 | 0.07 | 1.223 | 1.565 | 171.33 | 33.8 |
| 10.9 | -0.91 | -1.32 | -1.01 | -0.07 | 0.06 | -0.16 | 3.68 | 3.89 | 3.76 | 0.07 | -0.03 | 0.00 | 1.194 | 1.582 | 174.81 | 34.7 |
| 11.0 | -1.03 | -1.49 | -1.21 | -0.08 | 0.04 | -0.09 | 3.53 | 3.68 | 3.66 | 0.03 | 0.02 | -0.04 | 1.138 | 1.593 | 177.58 | 36.0 |
| 11.1 | -1.09 | -1.52 | -1.30 | -0.07 | 0.01 | -0.09 | 3.40 | 3.37 | 3.42 | -0.01 | 0.00 | -0.01 | 1.081 | 1.572 | 176.80 | 36.4 |
| 11.2 | -1.13 | -1.41 | -1.29 | -0.04 | 0.05 | -0.07 | 3.28 | 3.25 | 3.28 | -0.04 | 0.02 | -0.05 | 1.056 | 1.548 | 175.70 | 36.2 |
| 11.3 | -1.19 | -1.49 | -1.37 | 0.03 | 0.00 | -0.02 | 3.18 | 3.19 | 3.14 | -0.03 | 0.05 | -0.01 | 1.024 | 1.548 | 177.34 | 36.9 |
| 11.4 | -1.23 | -1.54 | -1.35 | 0.03 | 0.00 | -0.07 | 3.07 | 2.98 | 2.95 | 0.05 | 0.03 | 0.01 | 0.981 | 1.529 | 176.70 | 37.4 |
| 11.5 | -1.32 | -1.48 | -1.33 | -0.04 | -0.04 | -0.08 | 2.99 | 2.83 | 2.89 | 0.06 | 0.05 | -0.04 | 0.958 | 1.515 | 176.58 | 37.5 |
| 11.6 | -1.41 | -1.49 | -1.41 | -0.07 | -0.06 | -0.04 | 2.77 | 2.77 | 2.79 | -0.01 | -0.02 | -0.06 | 0.920 | 1.510 | 177.56 | 38.4 |
| 11.7 | -1.34 | -1.54 | -1.43 | -0.01 | -0.01 | 0.00 | 2.61 | 2.63 | 2.61 | -0.06 | -0.04 | -0.03 | 0.881 | 1.488 | 176.42 | 38.7 |
| 11.8 | -1.34 | -1.52 | -1.40 | 0.06 | 0.00 | -0.01 | 2.53 | 2.48 | 2.47 | 0.00 | -0.01 | 0.01 | 0.851 | 1.464 | 175.09 | 38.9 |
| 11.9 | -1.34 | -1.48 | -1.38 | 0.02 | -0.01 | -0.04 | 2.42 | 2.38 | 2.38 | 0.07 | -0.01 | 0.00 | 0.829 | 1.444 | 174.22 | 39.0 |
| 12.0 | -1.34 | -1.49 | -1.39 | -0.04 | 0.00 | -0.05 | 2.30 | 2.29 | 2.27 | 0.03 | -0.02 | 0.00 | 0.800 | 1.429 | 173.82 | 39.4 |
| 12.1 | -1.29 | -1.49 | -1.35 | -0.01 | 0.02 | -0.05 | 2.19 | 2.16 | 2.14 | 0.00 | -0.02 | -0.04 | 0.771 | 1.404 | 172.21 | 39.6 |
| 12.2 | -1.27 | -1.45 | -1.31 | 0.01 | 0.03 | -0.01 | 2.15 | 2.04 | 2.06 | 0.04 | 0.00 | -0.03 | 0.754 | 1.382 | 170.90 | 39.5 |
| 12.3 | -1.32 | -1.42 | -1.29 | -0.03 | 0.00 | -0.03 | 2.07 | 1.97 | 1.98 | 0.04 | 0.02 | -0.01 | 0.732 | 1.371 | 170.98 | 40.0 |
| 12.4 | -1.32 | -1.42 | -1.26 | -0.04 | -0.02 | -0.03 | 1.90 | 1.84 | 1.89 | 0.02 | 0.00 | -0.03 | 0.697 | 1.348 | 169.47 | 40.7 |
| 12.5 | -1.22 | -1.34 | -1.24 | -0.04 | 0.00 | -0.02 | 1.81 | 1.71 | 1.82 | 0.01 | -0.03 | -0.02 | 0.678 | 1.314 | 166.50 | 40.3 |
| 12.6 | -1.19 | -1.26 | -1.20 | -0.03 | 0.03 | -0.02 | 1.78 | 1.68 | 1.73 | 0.00 | -0.01 | -0.02 | 0.670 | 1.291 | 164.81 | 39.9 |
| 13.0 | -1.13 | -1.14 | -1.08 | -0.01 | -0.02 | -0.01 | 1.51 | 1.38 | 1.49 | -0.01 | 0.02 | -0.06 | 0.599 | 1.216 | 160.26 | 40.7 |
| 13.5 | -0.93 | -0.88 | -0.95 | -0.03 | -0.02 | 0.02 | 1.21 | 1.15 | 1.22 | -0.02 | -0.01 | 0.00 | 0.542 | 1.103 | 150.89 | 39.7 |
| 14.0 | -0.79 | -0.76 | -0.78 | 0.00 | 0.01 | 0.00 | 0.96 | 0.99 | 1.01 | 0.01 | -0.02 | -0.01 | 0.488 | 1.007 | 142.92 | 39.5 |
| 14.5 | -0.55 | -0.59 | -0.59 | -0.01 | 0.01 | 0.02 | 0.81 | 0.80 | 0.85 | 0.00 | 0.01 | 0.00 | 0.461 | 0.889 | 130.64 | 36.9 |
| 15.0 | -0.39 | -0.41 | -0.41 | -0.01 | -0.01 | -0.03 | 0.82 | 0.82 | 0.77 | 0.01 | 0.01 | 0.02 | 0.498 | 0.806 | 122.53 | 31.2 |
| 15.5 | -0.46 | -0.44 | -0.48 | 0.01 | -0.01 | 0.01 | 0.71 | 0.75 | 0.74 | 0.01 | 0.00 | 0.01 | 0.450 | 0.815 | 128.05 | 34.9 |
| 16.0 | -0.30 | -0.33 | -0.31 | 0.00 | 0.00 | -0.01 | 0.60 | 0.61 | 0.59 | 0.00 | 0.00 | 0.00 | 0.426 | 0.704 | 114.12 | 32.6 |
| 16.5 | -0.22 | -0.26 | -0.24 | 0.00 | 0.00 | 0.00 | 0.57 | 0.59 | 0.58 | 0.00 | 0.00 | -0.01 | 0.439 | 0.658 | 110.11 | 29.9 |
| 17.0 | -0.19 | -0.23 | -0.22 | -0.01 | -0.01 | 0.00 | 0.49 | 0.44 | 0.47 | -0.01 | 0.00 | 0.00 | 0.388 | 0.603 | 103.92 | 32.3 |
| 17.5 | -0.11 | -0.12 | -0.13 | 0.00 | 0.01 | 0.00 | 0.40 | 0.38 | 0.39 | 0.00 | 0.00 | 0.00 | 0.380 | 0.515 | 91.37 | 30.0 |
| 18.0 | -0.04 | -0.04 | -0.05 | 0.00 | 0.00 | 0.00 | 0.36 | 0.34 | 0.35 | 0.01 | 0.00 | -0.01 | 0.390 | 0.446 | 81.39 | 26.8 |
| 18.5 | 0.03 | 0.04 | 0.02 | 0.00 | 0.00 | 0.00 | 0.32 | 0.30 | 0.31 | 0.00 | 0.00 | -0.01 | 0.412 | 0.374 | 70.05 | 22.7 |
| 19.0 | 0.08 | 0.09 | 0.08 | 0.00 | 0.00 | 0.01 | 0.28 | 0.26 | 0.27 | 0.00 | 0.00 | 0.00 | 0.427 | 0.319 | 61.38 | 20.1 |
| 19.5 | 0.14 | 0.14 | 0.13 | 0.00 | 0.00 | 0.00 | 0.25 | 0.24 | 0.23 | 0.00 | 0.00 | 0.00 | 0.457 | 0.263 | 51.90 | 16.6 |
| 20.0 | 0.18 | 0.20 | 0.19 | 0.00 | 0.00 | 0.00 | 0.23 | 0.22 | 0.22 | 0.00 | 0.00 | 0.00 | 0.491 | 0.229 | 46.50 | 13.7 |
| 20.5 | 0.23 | 0.24 | 0.23 | 0.00 | 0.00 | 0.00 | 0.20 | 0.20 | 0.20 | 0.00 | 0.00 | 0.00 | 0.521 | 0.193 | 40.13 | 11.4 |
| 21.0 | 0.27 | 0.28 | 0.28 | 0.00 | 0.00 | 0.00 | 0.18 | 0.18 | 0.18 | 0.00 | 0.00 | 0.00 | 0.550 | 0.165 | 35.12 | 9.5 |
| 21.5 | 0.30 | 0.32 | 0.31 | 0.00 | 0.00 | 0.00 | 0.16 | 0.18 | 0.16 | 0.00 | 0.00 | 0.00 | 0.575 | 0.145 | 31.70 | 8.1 |
| 22.0 | 0.34 | 0.35 | 0.34 | 0.00 | 0.00 | 0.00 | 0.14 | 0.15 | 0.14 | 0.00 | 0.00 | 0.00 | 0.596 | 0.123 | 27.33 | 7.0 |
| 22.5 | 0.37 | 0.38 | 0.37 | 0.00 | 0.00 | 0.00 | 0.13 | 0.13 | 0.13 | 0.00 | 0.00 | 0.00 | 0.620 | 0.106 | 24.07 | 5.9 |
| 23.0 | 0.40 | 0.41 | 0.41 | 0.00 | 0.00 | 0.00 | 0.11 | 0.13 | 0.11 | 0.00 | 0.00 | 0.00 | 0.644 | 0.091 | 21.26 | 5.0 |
| 23.5 | 0.43 | 0.43 | 0.44 | 0.00 | 0.00 | 0.00 | 0.10 | 0.11 | 0.10 | 0.00 | 0.00 | 0.00 | 0.664 | 0.078 | 18.60 | 4.3 |
| 24.0 | 0.46 | 0.47 | 0.47 | 0.00 | 0.00 | 0.00 | 0.09 | 0.10 | 0.09 | 0.00 | 0.00 | 0.00 | 0.686 | 0.067 | 16.41 | 3.6 |

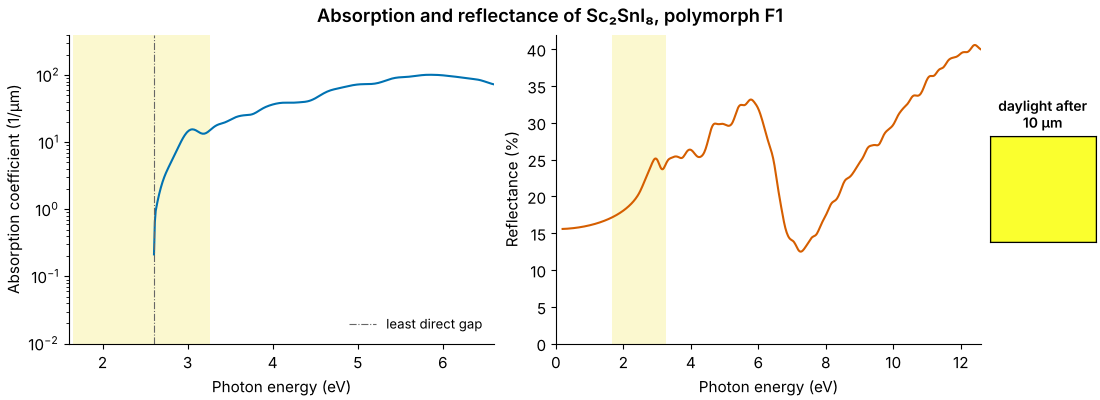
The absorption coefficient of the mean permittivity (left), and the reflectance face on as a mean over polarisations, smoothed by 0.05 eV (middle), moved up by 0.67 eV to HSE06's gap. Yellow marks the visible range. The square is the colour of daylight after 10 µm of the crystal, with no loss to reflection.

Daylight that has passed 10 µm of the crystal has the CIELAB coordinates L* 99, a* -27, b* 90, which is yellow. With no shift it has L* 16, a* 57, b* 27, which is dark red. Daylight and the eye are the CIE's standards, D65 and the observer of 1931.

These are the most prominent peaks of the mean ε₂ between bands below 13 eV, after smoothing by 0.1 eV. The shares are those of the transitions within 0.25 eV of each, by the shells on which they start and end.

| Energy (eV) | ε₂ | Largest shares |
| --- | --- | --- |
| 5.42 | 7.34 | I p → Sc d 52%, I p → Sn p 18% and I p → I p 16% |
| 9.22 | 4.96 | I p → I d 35%, I p → I p 19% and I p → Sc d 10% |

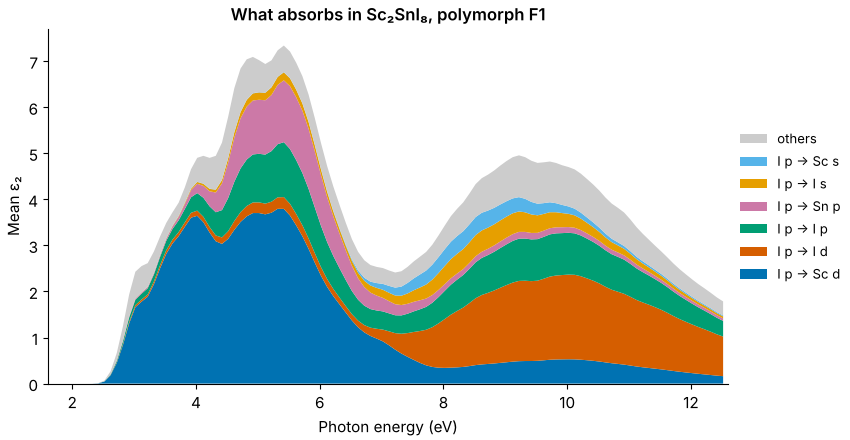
The mean ε₂, moved up by 0.67 eV to HSE06's gap, smoothed by 0.1 eV and split by the shells on which its transitions start and end. The shares are those at the coarser mesh's points, by the states' weights in the atoms' spheres.

#### Energy loss and films

A fast electron loses energy in proportion to −Im(1/ε), which peaks at a plasmon, where ε₁ passes through zero. A peak at which ε₁ stays far from zero comes from transitions between bands, and the main plasmon can lie above the range shown. Local fields, which are left out, move such peaks, and transitions above 30 eV count here only by their static part.

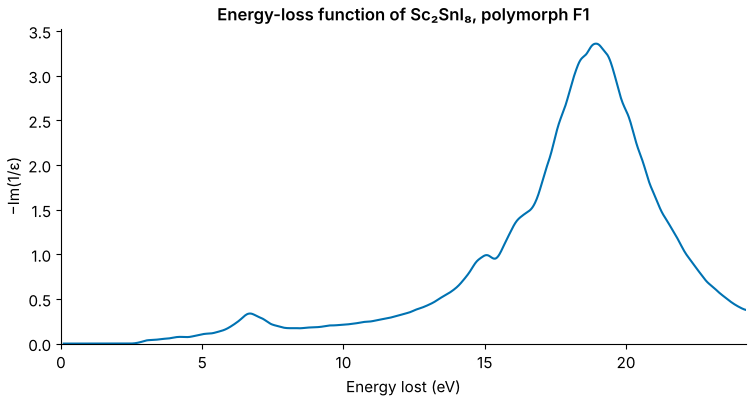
The loss function of the mean permittivity, as fast electrons would see it at small angles, moved up by 0.67 eV to HSE06's gap, smoothed by 0.1 eV.

| Peak (eV) | −Im(1/ε) | ε₁ there | ε₂ there |
| --- | --- | --- | --- |
| 18.94 | 3.36 | 0.08 | 0.28 |

A free-standing film of thickness d passes the share |(1 − r²) e^(iδ) / (1 − r² e^(2iδ))|² of the light, with r = (√ε − 1)/(√ε + 1) and δ = 2π √ε d/λ. The table gives it in %, for the mean permittivity.

| Wavelength (nm) | 50 nm | 200 nm | 1000 nm |
| --- | --- | --- | --- |
| 193 | 1.6 | 0.0 | 0.0 |
| 248 | 1.8 | 0.0 | 0.0 |
| 355 | 22.5 | 0.8 | 0.0 |
| 405 | 26.7 | 2.7 | 0.0 |
| 486 | 42.9 | 61.7 | 73.5 |
| 589 | 48.7 | 58.2 | 47.4 |
| 656 | 52.8 | 48.8 | 48.9 |
| 1064 | 72.4 | 89.5 | 53.4 |
| 1550 | 84.4 | 55.2 | 100.0 |
| 2500 | 93.3 | 57.4 | 84.4 |

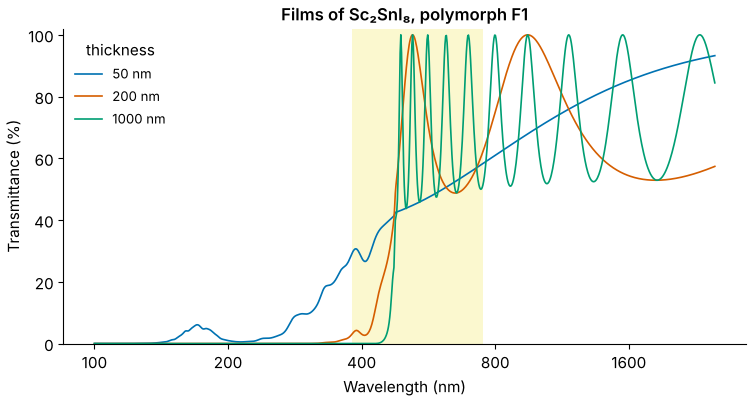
The transmittance of free-standing films of fine grains, with their interference fringes, moved up by 0.67 eV to HSE06's gap. Yellow marks the visible range.

#### Refractive index

Under the gap the principal indices are the roots of the tensor's eigenvalues, and the birefringence is the greatest less the least. The lattice's part, which lowers the index in the infrared, is left out.

| Wavelength (nm) | Least | Middle | Greatest | Mean | Birefringence |
| --- | --- | --- | --- | --- | --- |
| 589 | 2.379 | 2.554 | 2.584 | 2.506 | 0.204 |
| 656 | 2.345 | 2.498 | 2.520 | 2.454 | 0.175 |
| 1064 | 2.269 | 2.387 | 2.399 | 2.352 | 0.130 |
| 1550 | 2.248 | 2.358 | 2.368 | 2.325 | 0.120 |
| 2500 | 2.237 | 2.343 | 2.352 | 2.311 | 0.115 |
| 5000 | 2.232 | 2.336 | 2.345 | 2.304 | 0.113 |

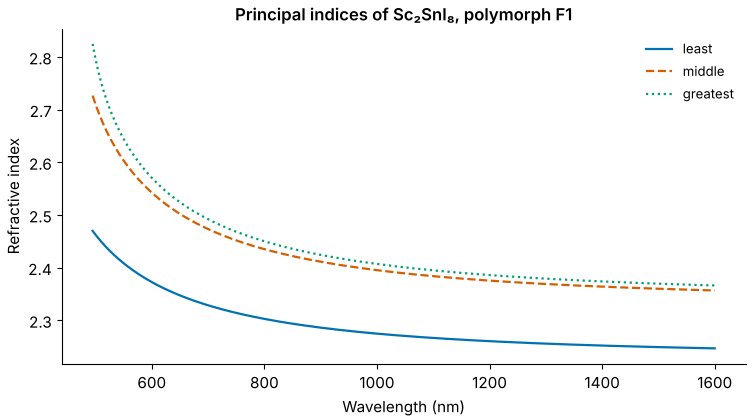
The three principal refractive indices where the crystal doesn't absorb by direct transitions, moved up by 0.67 eV to HSE06's gap. The lattice's part is left out.

Up to 1.95 eV the mean permittivity fits Sellmeier's form n² = 2.9956 + 2.3072 λ²/(λ² − 0.10297), with λ in µm, and misses by 5.0e-04 as a root mean square. From it come the group index, n − λ dn/dλ, and the dispersion of the group velocity, λ³/(2πc²) d²n/dλ². The lattice's part, which turns the dispersion negative in the infrared, is left out.

| Wavelength (nm) | Index | Group index | Dispersion (fs²/mm) |
| --- | --- | --- | --- |
| 656 | 2.455 | 2.844 | 1851 |
| 1064 | 2.352 | 2.460 | 682 |
| 1550 | 2.325 | 2.372 | 403 |
| 2500 | 2.311 | 2.328 | 230 |

#### Excitons

The gap is indirect, so this is the exciton between the two band edges, and not the one that light makes directly. The band structure's run gave the edges' curvatures along x, y and z, as inverse masses in units of the free electron's: -0.042, 0.315, 2.142 for holes and 0.509, 0.131, 0.110 for electrons. Their means are 0.805 and 0.250, so the reduced mass is μ = 1/(0.805 + 0.250) = 0.948. With the electronic permittivity ε = 5.30, the hydrogen model binds an exciton by 13.606 eV × μ/ε² = 459 meV, at a radius of 0.529 Å × ε/μ = 3.0 Å. That radius is under 8 Å, the least at which the model is trusted here, so the number only says that the exciton is tightly bound.

#### As a solar absorber

A film of thickness d with a mirror behind it absorbs the share 1 − exp(−2αd) of each energy in the standard spectrum AM1.5G (ASTM G173, 1000 W/m²), which gives its short-circuit current J. Its dark current is taken as the emission of a perfect absorber with its gap of 2.5735 eV, without spin–orbit coupling, at 300 K: J₀ = 2πq (kT)³ (x² + 2x + 2) exp(−x)/(h³c²) = 1.62e-37 mA/cm², with q the electron's charge and x the gap over kT. So a weak edge lowers the current, and isn't allowed to raise the open-circuit voltage, V = kT ln(J/J₀ + 1)/q. The efficiency is the greatest power on the diode's curve, J × V × the fill factor, over the sunlight's. All the sunlight above the gap would give 5.3 mA/cm² and 11.2%, which is Shockley and Queisser's limit. Defects, reflection and transport are left out.

| Thickness (nm) | J (mA/cm²) | Share of the light above the gap (%) | V (V) | Fill factor | Efficiency (%) |
| --- | --- | --- | --- | --- | --- |
| 50 | 2.64 | 49 | 2.215 | 0.937 | 5.5 |
| 100 | 3.48 | 65 | 2.222 | 0.937 | 7.3 |
| 200 | 4.12 | 77 | 2.227 | 0.937 | 8.6 |
| 500 | 4.67 | 87 | 2.230 | 0.937 | 9.8 |
| 1000 | 4.88 | 91 | 2.231 | 0.937 | 10.2 |
| 2000 | 4.96 | 93 | 2.231 | 0.937 | 10.4 |
| 5000 | 4.99 | 93 | 2.232 | 0.937 | 10.4 |

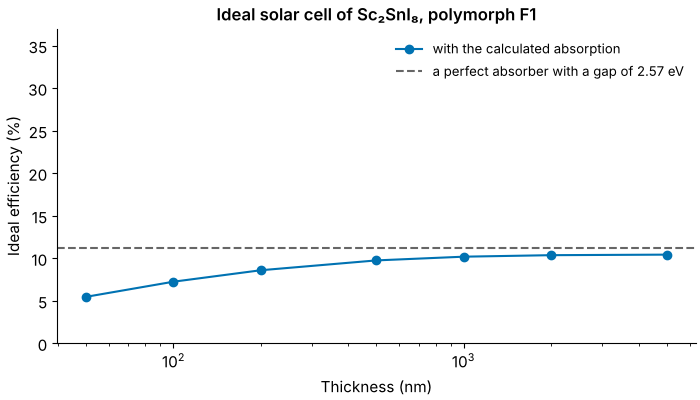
An ideal solar cell's efficiency against the film's thickness, with two passes of the light and a perfect absorber's dark current.

#### Error bars

Each value was found again from the coarser mesh's spectrum, and with the gap raised by its own error bar. Its error bar is the root of the sum of the two changes' squares. That covers the sampling of the Brillouin zone alone. The last column has each value with r²SCAN+rVV10's own gap, and so shows how much it hangs on the functional. Neither covers excitons, local fields or the lattice's motion.

|  | Finer mesh | Coarser mesh | Gap raised by its error bar | ± | With no shift |
| --- | --- | --- | --- | --- | --- |
| Mean electronic permittivity after the shift | 5.302 | 5.301 | 5.301 | 0.002 | 5.892 |
| Least principal permittivity | 4.972 | 4.972 | 4.971 | 0.001 | 5.469 |
| Greatest principal permittivity | 5.487 | 5.486 | 5.485 | 0.002 | 6.132 |
| Mean index at 589 nm | 2.5056 | 2.5053 | 2.5048 | 0.0008 | – |
| Birefringence at 589 nm without local fields | 0.2044 | 0.2047 | 0.2040 | 0.0005 | – |
| Energy at which absorption first reaches 1 per µm (eV) | 2.628 | 2.625 | 2.630 | 0.004 | 1.980 |
| Absorption 0.5 eV above the least direct gap (1/µm) | 14.85 | 15.03 | 14.86 | 0.18 | 11.48 |
| Absorption 1 eV above the least direct gap (1/µm) | 24.46 | 25.11 | 24.47 | 0.65 | 19.68 |
| Ideal solar efficiency of a 500 nm film (%) | 9.76 | 9.79 | 9.72 | 0.05 | 22.29 |
| Ideal solar efficiency of a 2 µm film (%) | 10.37 | 10.38 | 10.32 | 0.05 | 23.67 |
| Solar limit of a perfect absorber with the same gap (%) | 11.18 | 11.18 | 11.14 | 0.04 | 24.93 |
| Reflectance at 589 nm (%) | 18.43 | 18.43 | 18.42 | 0.01 | 24.19 |

The error bar of HSE06's gaps is the 0.0022 eV between its two meshes, and covers the mesh alone.

#### Limits

The shift rests on HSE06. Another hybrid can give another gap, which the error bars don't cover.

The exciton's radius is too small for the hydrogen model, so its binding is only a rough size.

Local fields differ between the axes, so they can change the birefringence by far more than its error bar here. A self-consistent response to a field includes them, and this spectrum doesn't.

Gaussians at a few k-points give the absorption just above the edge as separate bumps, and what they spill under the least direct gap is cut from ε₂ but kept in ε₁. So the onset and any thin film's efficiency are rough.



Further known sources of error: the limited number of empty bands.

## Carrier masses, polarons and mobility of Sc2SnI8 (F1)

The bands are VASP's, in r²SCAN, with a Hubbard U where the polymorph has one.

The values are those of state F1-1, which stands for the polymorph.

### The bands

The cell, in Å, is the one relaxed in r²SCAN+rVV10, with 22 atoms. Tensors below are in its Cartesian frame, directions in square brackets are the nearest short multiples of its vectors, within 8°, and k-points are fractions of its reciprocal vectors.

```
    7.3931    -0.0051    -0.0057
    3.6633     7.1509     0.0045
    3.6714     1.9994    16.3516
```

The density was found in r²SCAN without spin–orbit coupling, in VASP, with plane waves to 500 eV on a 4×4×2 mesh. rVV10, which serves the forces, is left out.

VASP printed these iterations, with the energy, its change and the residuals:

```
       N       E                     dE             d eps       ncg     rms          rms(c)
DAV:   1    -0.523975846037E+03   -0.52398E+03   -0.55686E+00  7016   0.109E+01    0.493E+00
DAV:   2    -0.523945870010E+03    0.29976E-01   -0.67423E-01  9056   0.653E+00    0.317E+00
DAV:   3    -0.523960821699E+03   -0.14952E-01   -0.98029E-02  9040   0.189E+00    0.154E+00
DAV:   4    -0.523963867392E+03   -0.30457E-02   -0.20090E-02  8488   0.102E+00    0.182E-01
DAV:   5    -0.523963534000E+03    0.33339E-03   -0.39526E-03  8304   0.481E-01    0.108E-01
DAV:   6    -0.523963519819E+03    0.14181E-04   -0.56748E-04  6160   0.131E-01    0.791E-02
DAV:   7    -0.523963354272E+03    0.16555E-03   -0.16946E-04  4032   0.108E-01    0.279E-02
DAV:   8    -0.523963314123E+03    0.40149E-04   -0.38547E-05  3568   0.113E-01    0.843E-03
DAV:   9    -0.523963292878E+03    0.21245E-04   -0.23113E-05  3800   0.863E-02    0.676E-03
DAV:  10    -0.523963287298E+03    0.55799E-05   -0.16433E-05  3544   0.767E-02    0.364E-03
DAV:  11    -0.523963283616E+03    0.36821E-05   -0.14000E-05  3792   0.737E-02
   1 F= -.52396328E+03 E0= -.52396328E+03  d E =-.393248E-27
```

Transport needs the bands' slopes within a few kT of each edge, which a uniform mesh smooths over where a valley is narrow. So the levels were found on a 6×6×4 mesh, and its spacing was then halved, up to three times, wherever a band bends sharply near an edge. That gave 90 distinct k-points, 76 of them on the uniform mesh. 11 valence and 14 conduction bands come within 1.2 eV of the edges, and BoltzTraP2 fitted each by a Fourier series that reaches 121 Å in real space.

These are the levels in eV that VASP returned at those k-points, beginning with the nearest to either edge. V1 is the highest valence level and C1 the lowest conduction level.

| k | V3 | V2 | V1 | C1 | C2 | C3 |
| --- | --- | --- | --- | --- | --- | --- |
| (0.5, 0.167, 0.25) | 1.8418 | 2.1993 | 2.2461 | 4.5115 | 4.5650 | 4.6688 |
| (0.5, 0.167, 0) | 1.8034 | 2.1842 | 2.2339 | 4.5119 | 4.5563 | 4.6786 |
| (0.5, 0.167, 0.5) | 1.8356 | 2.2087 | 2.2583 | 4.5134 | 4.5621 | 4.6681 |
| (0.5, 0.167, −0.25) | 1.7998 | 2.1947 | 2.2453 | 4.5144 | 4.5562 | 4.6755 |
| (0.167, 0, 0.5) | 2.0010 | 2.2746 | 2.6071 | 4.5430 | 4.6236 | 4.6507 |
| (0.5, 0.333, 0) | 1.8308 | 2.2153 | 2.2723 | 4.5186 | 4.5675 | 4.6966 |
| (0.5, 0, 0.5) | 1.8489 | 2.2091 | 2.2483 | 4.5204 | 4.5337 | 4.6554 |
| (0.083, 0, 0.5) | 2.0405 | 2.3035 | 2.6034 | 4.5408 | 4.6049 | 4.6632 |
| (0.5, 0, 0.25) | 1.8293 | 2.2007 | 2.2244 | 4.5222 | 4.5321 | 4.6553 |
| (0.5, 0.333, 0.25) | 1.8403 | 2.2189 | 2.2773 | 4.5226 | 4.5737 | 4.6845 |
| (0.5, 0.333, −0.25) | 1.8136 | 2.2225 | 2.2786 | 4.5238 | 4.5651 | 4.6964 |
| (0.5, 0.333, 0.5) | 1.8255 | 2.2258 | 2.2837 | 4.5249 | 4.5708 | 4.6837 |
| (0.5, 0, 0) | 1.7917 | 2.1937 | 2.1989 | 4.5257 | 4.5264 | 4.6580 |
| (0.333, 0, 0.25) | 1.8999 | 2.1951 | 2.4402 | 4.5301 | 4.5715 | 4.6592 |
| (0.333, 0.167, 0.25) | 1.9577 | 2.2468 | 2.4519 | 4.5313 | 4.5705 | 4.6830 |
| (0, 0, 0.5) | 2.0589 | 2.3139 | 2.5931 | 4.5395 | 4.5955 | 4.6669 |
| (0.333, 0, 0.5) | 1.8884 | 2.2042 | 2.4567 | 4.5343 | 4.5801 | 4.6506 |
| (0.333, −0.167, 0.5) | 1.7904 | 2.1730 | 2.3820 | 4.5347 | 4.6145 | 4.6587 |
| (0.167, 0, 0.25) | 2.0211 | 2.2524 | 2.5766 | 4.5350 | 4.6268 | 4.6661 |
| (0, 0.083, −0.375) | 2.0390 | 2.2936 | 2.5894 | 4.5417 | 4.6029 | 4.6770 |
| (0.333, −0.167, 0.25) | 1.7785 | 2.1772 | 2.3731 | 4.5356 | 4.6056 | 4.6587 |
| (0.5, 0.5, 0.5) | 1.8354 | 2.2390 | 2.3035 | 4.5384 | 4.5619 | 4.6957 |
| (0.333, −0.167, −0.25) | 1.7980 | 2.1594 | 2.3602 | 4.5386 | 4.5947 | 4.6871 |
| (0.333, 0, −0.25) | 1.8720 | 2.1831 | 2.4338 | 4.5389 | 4.5701 | 4.6751 |
| (0, 0, 0.375) | 2.0624 | 2.3084 | 2.5745 | 4.5393 | 4.6031 | 4.6628 |
| (0.333, 0.167, 0.5) | 1.9387 | 2.2586 | 2.4614 | 4.5395 | 4.5753 | 4.6756 |
| (0.083, 0, −0.375) | 2.0327 | 2.3016 | 2.5848 | 4.5445 | 4.6082 | 4.6577 |
| (0.333, −0.167, 0) | 1.7868 | 2.1638 | 2.3513 | 4.5405 | 4.5874 | 4.6724 |
| (0.333, 0, 0) | 1.8867 | 2.1735 | 2.4171 | 4.5406 | 4.5551 | 4.6795 |
| (0, 0, 0.25) | 2.0703 | 2.2964 | 2.5239 | 4.5413 | 4.6129 | 4.6607 |
| (0.5, 0.5, 0.25) | 1.8550 | 2.2367 | 2.3014 | 4.5415 | 4.5557 | 4.6983 |
| (0, 0.083, 0.5) | 2.0238 | 2.2979 | 2.5830 | 4.5488 | 4.6017 | 4.6731 |
| (0.333, 0.167, 0) | 1.9560 | 2.2391 | 2.4439 | 4.5419 | 4.5667 | 4.6819 |
| (0.083, 0, 0.125) | 2.0649 | 2.2657 | 2.5046 | 4.5422 | 4.6129 | 4.6809 |
| (0.333, −0.333, 0) | 1.7118 | 2.2089 | 2.3169 | 4.5440 | 4.6183 | 4.6910 |
| (0.5, 0.5, 0) | 1.8732 | 2.2341 | 2.2994 | 4.5442 | 4.5479 | 4.7066 |
| (0, 0.167, −0.25) | 1.9591 | 2.2468 | 2.5782 | 4.5446 | 4.6175 | 4.7004 |
| (0.333, −0.333, 0.25) | 1.7219 | 2.2140 | 2.3190 | 4.5450 | 4.6242 | 4.6856 |
| (0.333, 0.333, 0.5) | 1.8822 | 2.2897 | 2.4028 | 4.5453 | 4.5912 | 4.7030 |
| (0.333, 0.333, 0.25) | 1.8873 | 2.2869 | 2.4027 | 4.5457 | 4.5885 | 4.6831 |
| (0.083, 0.083, −0.375) | 2.0526 | 2.3182 | 2.5785 | 4.5465 | 4.6010 | 4.6653 |
| (0.167, −0.167, 0.25) | 1.8272 | 2.1872 | 2.5774 | 4.5528 | 4.6328 | 4.6897 |
| (0.083, 0.083, 0.5) | 2.0446 | 2.3177 | 2.5767 | 4.5481 | 4.6031 | 4.6647 |
| (0, 0.167, 0) | 1.9237 | 2.2166 | 2.5078 | 4.5481 | 4.6411 | 4.6920 |
| (0, 0.083, 0) | 2.0261 | 2.2581 | 2.4618 | 4.5481 | 4.6145 | 4.6911 |
| (0, 0, 0.125) | 2.0784 | 2.2888 | 2.4596 | 4.5485 | 4.6058 | 4.6790 |
| (0.333, −0.333, 0.5) | 1.7338 | 2.2047 | 2.3214 | 4.5505 | 4.6142 | 4.6950 |
| (0.083, 0, 0) | 2.0594 | 2.2696 | 2.4767 | 4.5508 | 4.6010 | 4.6956 |
| (0.167, 0, 0) | 2.0153 | 2.2381 | 2.5306 | 4.5513 | 4.5996 | 4.7044 |
| (0, 0, 0) | 2.0825 | 2.2898 | 2.4248 | 4.5528 | 4.5986 | 4.6931 |
| (0.167, 0, −0.25) | 1.9914 | 2.2600 | 2.5648 | 4.5532 | 4.6122 | 4.6613 |
| (0.333, −0.333, −0.25) | 1.7260 | 2.1995 | 2.3190 | 4.5533 | 4.6033 | 4.7075 |
| (0.333, 0.5, 0) | 1.7960 | 2.2786 | 2.3345 | 4.5547 | 4.6003 | 4.7035 |
| (0.167, −0.167, 0) | 1.8300 | 2.1672 | 2.5315 | 4.5552 | 4.6411 | 4.6936 |
| (0.083, 0.083, 0) | 2.0695 | 2.2976 | 2.4643 | 4.5552 | 4.5994 | 4.6936 |
| (0.333, 0.333, 0) | 1.9147 | 2.2892 | 2.3976 | 4.5559 | 4.5783 | 4.6844 |
| (0.333, 0.167, −0.25) | 1.9364 | 2.2509 | 2.4533 | 4.5560 | 4.5608 | 4.6775 |
| (0, 0.083, 0.125) | 2.0027 | 2.2722 | 2.4486 | 4.5582 | 4.6042 | 4.6944 |
| (0.167, −0.167, 0.5) | 1.8189 | 2.1866 | 2.5660 | 4.5693 | 4.6340 | 4.6818 |
| (0.333, 0.5, 0.25) | 1.7853 | 2.2749 | 2.3364 | 4.5587 | 4.5918 | 4.6960 |
| (0.167, 0.167, 0) | 2.0317 | 2.3137 | 2.4978 | 4.5591 | 4.6013 | 4.6890 |
| (0.333, 0.333, −0.25) | 1.9080 | 2.2920 | 2.3975 | 4.5594 | 4.5785 | 4.6946 |
| (0.333, 0.5, −0.25) | 1.8169 | 2.2671 | 2.3344 | 4.5606 | 4.5946 | 4.7120 |
| (0.083, 0.083, 0.125) | 2.0596 | 2.2972 | 2.4621 | 4.5606 | 4.5950 | 4.6982 |
| (0.167, 0.167, −0.25) | 2.0280 | 2.3244 | 2.5379 | 4.5616 | 4.6055 | 4.6658 |
| (0.167, 0.167, 0.5) | 2.0033 | 2.3218 | 2.5369 | 4.5627 | 4.6114 | 4.6639 |
| (0.167, 0.333, 0) | 1.8575 | 2.2837 | 2.4810 | 4.5648 | 4.6372 | 4.7054 |
| (0, 0.167, 0.5) | 1.9441 | 2.2568 | 2.5564 | 4.5701 | 4.6116 | 4.6866 |
| (0, 0.333, 0) | 1.8200 | 2.1687 | 2.5404 | 4.5706 | 4.6414 | 4.7431 |
| (0.333, 0.5, 0.5) | 1.8061 | 2.2635 | 2.3363 | 4.5734 | 4.5838 | 4.7124 |
| (0.167, 0.167, 0.25) | 2.0060 | 2.3106 | 2.4972 | 4.5750 | 4.5895 | 4.7079 |
| (0, 0.333, −0.25) | 1.8191 | 2.1782 | 2.5473 | 4.5892 | 4.6238 | 4.7487 |
| (0, 0.167, 0.25) | 1.9025 | 2.2382 | 2.4766 | 4.5781 | 4.6181 | 4.7000 |
| (0.167, 0.333, 0.25) | 1.8424 | 2.2693 | 2.4595 | 4.5784 | 4.6359 | 4.7196 |
| (0.167, −0.167, −0.25) | 1.8337 | 2.1693 | 2.5173 | 4.5788 | 4.6272 | 4.7066 |
| (0.167, 0.5, 0.25) | 1.7597 | 2.2030 | 2.4628 | 4.5831 | 4.6592 | 4.7240 |
| (0, 0.5, 0) | 1.7900 | 2.1599 | 2.5390 | 4.6027 | 4.6209 | 4.7787 |
| (0.167, 0.5, 0) | 1.7233 | 2.2209 | 2.4755 | 4.5866 | 4.6371 | 4.7407 |
| (0.167, −0.333, 0) | 1.7521 | 2.1766 | 2.4963 | 4.5872 | 4.6383 | 4.7175 |
| (0.167, −0.333, 0.25) | 1.7070 | 2.1729 | 2.5083 | 4.5885 | 4.6286 | 4.7344 |
| (0.167, 0.333, −0.25) | 1.8868 | 2.2830 | 2.4823 | 4.5886 | 4.6163 | 4.7061 |
| (0.167, −0.333, 0.5) | 1.7589 | 2.1530 | 2.4796 | 4.5978 | 4.6591 | 4.7134 |
| (0, 0.333, 0.25) | 1.8387 | 2.1545 | 2.4810 | 4.5991 | 4.6584 | 4.7298 |
| (0.167, 0.333, 0.5) | 1.8756 | 2.2687 | 2.4607 | 4.6055 | 4.6182 | 4.7042 |
| (0.167, −0.333, −0.25) | 1.7879 | 2.1578 | 2.4657 | 4.6093 | 4.6426 | 4.7245 |
| (0.167, 0.5, −0.25) | 1.7562 | 2.2051 | 2.4549 | 4.6109 | 4.6415 | 4.7190 |
| (0.167, 0.5, 0.5) | 1.7812 | 2.1861 | 2.4417 | 4.6117 | 4.6479 | 4.7396 |
| (0, 0.5, 0.25) | 1.8043 | 2.1454 | 2.5022 | 4.6153 | 4.6429 | 4.7500 |
| (0, 0.333, 0.5) | 1.8358 | 2.1667 | 2.4894 | 4.6270 | 4.6387 | 4.7184 |
| (0, 0.5, 0.5) | 1.8181 | 2.1361 | 2.4584 | 4.6458 | 4.6568 | 4.7455 |

BoltzTraP2 returned 2.6142 eV for the valence band's top and 4.5103 eV for the conduction band's bottom. Their difference is a gap of 1.896 eV, against 1.914 eV in the run that relaxed the cell, which had rVV10 and other settings. A semilocal gap is too narrow, and a hybrid functional widens it by mixing in exact exchange. In separate runs in our DFT code, the dielectric-dependent hybrid of r²SCAN made this state's gap 1.152 eV wider than r²SCAN did, so for transport the two sides were moved that much further apart. That matters only for carriers that heat excites across it, and leaves the masses as they are.

A series can swing between its points, so 40 further k-points beside the edges were calculated and kept out of the fit:

| k | V1 calculated | V1 fitted | C1 calculated | C1 fitted |
| --- | --- | --- | --- | --- |
| (0.005, −0.012, 0.489) | 2.5933 | 2.5933 | 4.5401 | 4.5396 |
| (−0.026, −0.009, −0.472) | 2.5924 | 2.5924 | 4.5398 | 4.5395 |
| (−0.016, 0.032, 0.429) | 2.5819 | 2.5817 | 4.5426 | 4.5430 |
| (−0.068, 0.059, −0.443) | 2.6079 | 2.6073 | 4.5409 | 4.5412 |
| (0.005, 0.155, −0.261) | 2.5776 | 2.5776 | 4.5442 | 4.5437 |
| (−0.026, 0.158, −0.222) | 2.5817 | 2.5810 | 4.5415 | 4.5404 |
| (−0.016, 0.199, −0.321) | 2.5828 | 2.5823 | 4.5602 | 4.5590 |
| (−0.068, 0.226, −0.193) | 2.5837 | 2.5815 | 4.5552 | 4.5560 |
| (0.171, −0.012, 0.239) | 2.5775 | 2.5778 | 4.5347 | 4.5345 |
| (0.14, −0.009, 0.278) | 2.5846 | 2.5840 | 4.5343 | 4.5337 |
| (0.15, 0.032, 0.179) | 2.5430 | 2.5420 | 4.5418 | 4.5435 |
| (0.099, 0.059, 0.307) | 2.5434 | 2.5413 | 4.5448 | 4.5481 |
| (0.171, −0.012, 0.489) | 2.6072 | 2.6075 | 4.5431 | 4.5428 |
| (0.14, −0.009, −0.472) | 2.6089 | 2.6084 | 4.5450 | 4.5439 |
| (0.15, 0.032, 0.429) | 2.5982 | 2.5974 | 4.5396 | 4.5407 |
| (0.099, 0.059, −0.443) | 2.5900 | 2.5902 | 4.5452 | 4.5447 |
| (0.171, −0.178, 0.239) | 2.5696 | 2.5697 | 4.5544 | 4.5551 |
| (0.14, −0.175, 0.278) | 2.5899 | 2.5888 | 4.5546 | 4.5550 |
| (0.15, −0.135, 0.179) | 2.5799 | 2.5792 | 4.5422 | 4.5430 |
| (0.099, −0.108, 0.307) | 2.6076 | 2.6063 | 4.5394 | 4.5385 |
| (−0.495, 0.155, −0.011) | 2.2263 | 2.2283 | 4.5119 | 4.5127 |
| (0.474, 0.158, 0.028) | 2.2614 | 2.2530 | 4.5121 | 4.5134 |
| (0.484, 0.199, −0.071) | 2.2587 | 2.2552 | 4.5137 | 4.5132 |
| (0.432, 0.226, 0.057) | 2.3260 | 2.3188 | 4.5170 | 4.5198 |
| (−0.495, 0.155, 0.239) | 2.2376 | 2.2404 | 4.5119 | 4.5121 |
| (0.474, 0.158, 0.278) | 2.2760 | 2.2672 | 4.5103 | 4.5121 |
| (0.484, 0.199, 0.179) | 2.2656 | 2.2604 | 4.5114 | 4.5109 |
| (0.432, 0.226, 0.307) | 2.3376 | 2.3290 | 4.5161 | 4.5163 |
| (−0.495, 0.155, 0.489) | 2.2520 | 2.2547 | 4.5118 | 4.5135 |
| (0.474, 0.158, −0.472) | 2.2845 | 2.2766 | 4.5162 | 4.5150 |
| (0.484, 0.199, 0.429) | 2.2792 | 2.2733 | 4.5136 | 4.5131 |
| (0.432, 0.226, −0.443) | 2.3395 | 2.3326 | 4.5260 | 4.5229 |
| (−0.495, 0.155, −0.261) | 2.2394 | 2.2418 | 4.5136 | 4.5146 |
| (0.474, 0.158, −0.222) | 2.2694 | 2.2618 | 4.5171 | 4.5168 |
| (0.484, 0.199, −0.321) | 2.2725 | 2.2677 | 4.5159 | 4.5161 |
| (0.432, 0.226, −0.193) | 2.3276 | 2.3222 | 4.5259 | 4.5283 |
| (−0.495, 0.322, −0.011) | 2.2659 | 2.2671 | 4.5176 | 4.5166 |
| (0.474, 0.325, 0.028) | 2.2915 | 2.2884 | 4.5197 | 4.5213 |
| (0.484, 0.365, −0.071) | 2.2907 | 2.2889 | 4.5280 | 4.5278 |
| (0.432, 0.392, 0.057) | 2.3250 | 2.3219 | 4.5376 | 4.5408 |

Over all the bands, weighted by how near each level is to its edge, the root mean square miss is 2.5 meV. The series overshoots the calculated edges by 7 meV at most.

### Valleys and band edges

A valley is a minimum of a band's distance from the gap. Minima with a barrier of under 15 meV between them count as one valley, which is placed at a point of symmetry if it holds one, and its depth is that of its lowest point. These lie within 0.3 eV of their edge. Copies are those that symmetry makes, less any that are joined in that way, and more copies or bands hold more carriers at the same energy.

| Carriers | k | Depth (eV) | Copies | Bands |
| --- | --- | --- | --- | --- |
| holes | (0.117, −0.067, 0.417) | 0.000 | 2 | 1 |
| holes | (0, 0, 0.5) | 0.289 | 1 | 1 |
| electrons | (0.5, 0, 0.5) | 0.000 | 1 | 1 |
| electrons | (0.5, 0, 0) | 0.016 | 1 | 1 |
| electrons | (0.5, 0, 0.5) | 0.137 | 1 | 1 |
| electrons | (0.5, 0, 0) | 0.194 | 1 | 1 |
| electrons | (0, 0.5, 0.5) | 0.279 | 1 | 1 |

The highest valence band is 0.41 eV wide among the calculated points, and the lowest conduction band 0.13 eV.

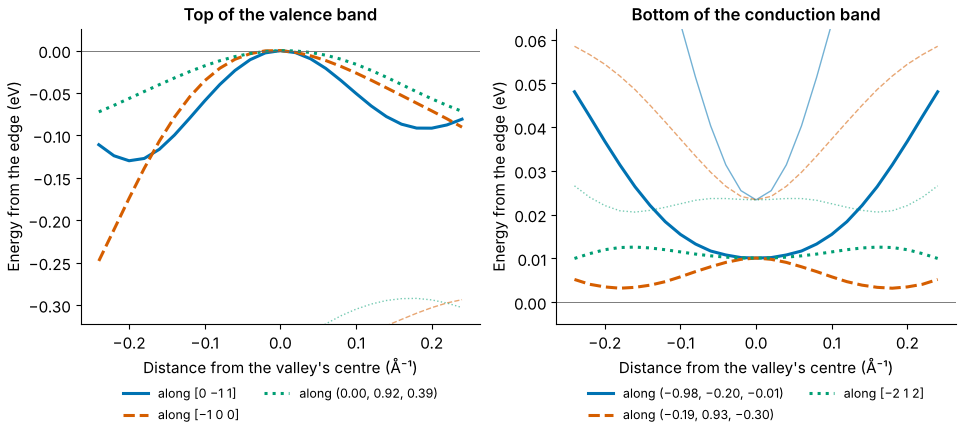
The interpolated bands of Sc2SnI8 (F1) near each edge, in r²SCAN, along the three principal axes of that side's conductivity. Thick lines are the band at the edge, and thin ones any of the next three that come into view. The two panels have their own scales.

The band at the holes' edge, in eV from that edge, through k = (0.117, −0.067, 0.417):

| Distance (Å⁻¹) | Along [0 −1 1] | Along [−1 0 0] | Along (0.00, 0.92, 0.39) |
| --- | --- | --- | --- |
| −0.24 | −0.1110 | −0.2480 | −0.0723 |
| −0.22 | −0.1240 | −0.2112 | −0.0646 |
| −0.20 | −0.1299 | −0.1742 | −0.0565 |
| −0.18 | −0.1272 | −0.1389 | −0.0483 |
| −0.16 | −0.1164 | −0.1067 | −0.0402 |
| −0.14 | −0.0996 | −0.0785 | −0.0323 |
| −0.12 | −0.0798 | −0.0547 | −0.0248 |
| −0.10 | −0.0593 | −0.0355 | −0.0180 |
| −0.08 | −0.0400 | −0.0208 | −0.0120 |
| −0.06 | −0.0235 | −0.0103 | −0.0071 |
| −0.04 | −0.0108 | −0.0037 | −0.0035 |
| −0.02 | −0.0028 | −0.0004 | −0.0011 |
| 0.00 | −0.0001 | −0.0001 | −0.0001 |
| 0.02 | −0.0025 | −0.0021 | −0.0005 |
| 0.04 | −0.0098 | −0.0062 | −0.0023 |
| 0.06 | −0.0211 | −0.0118 | −0.0055 |
| 0.08 | −0.0353 | −0.0187 | −0.0102 |
| 0.10 | −0.0506 | −0.0265 | −0.0162 |
| 0.12 | −0.0653 | −0.0350 | −0.0234 |
| 0.14 | −0.0778 | −0.0439 | −0.0314 |
| 0.16 | −0.0868 | −0.0529 | −0.0400 |
| 0.18 | −0.0914 | −0.0620 | −0.0486 |
| 0.20 | −0.0915 | −0.0711 | −0.0569 |
| 0.22 | −0.0877 | −0.0804 | −0.0646 |
| 0.24 | −0.0809 | −0.0903 | −0.0717 |

Its rise is its mean move away from the gap at ±0.04 Å⁻¹, and a parabola has m/mₑ = 3.81 eV Å² × k² over that rise. These masses are the fitted series' at this one point, and the next section's average over all the warm carriers.

| Along | Rise (meV) | Mass (mₑ) |
| --- | --- | --- |
| [0 −1 1] | 10.20 | 0.60 |
| [−1 0 0] | 4.85 | 1.3 |
| (0.00, 0.92, 0.39) | 2.80 | 2.2 |

The band at the electrons' edge, in eV from that edge, through k = (0.5, 0, 0.5):

| Distance (Å⁻¹) | Along (−0.98, −0.20, −0.01) | Along (−0.19, 0.93, −0.30) | Along [−2 1 2] |
| --- | --- | --- | --- |
| −0.24 | 0.0481 | 0.0052 | 0.0100 |
| −0.22 | 0.0425 | 0.0041 | 0.0111 |
| −0.20 | 0.0368 | 0.0035 | 0.0120 |
| −0.18 | 0.0314 | 0.0032 | 0.0125 |
| −0.16 | 0.0264 | 0.0034 | 0.0126 |
| −0.14 | 0.0221 | 0.0039 | 0.0124 |
| −0.12 | 0.0184 | 0.0047 | 0.0120 |
| −0.10 | 0.0155 | 0.0058 | 0.0115 |
| −0.08 | 0.0133 | 0.0070 | 0.0110 |
| −0.06 | 0.0117 | 0.0081 | 0.0106 |
| −0.04 | 0.0108 | 0.0091 | 0.0103 |
| −0.02 | 0.0102 | 0.0098 | 0.0101 |
| 0.00 | 0.0101 | 0.0101 | 0.0101 |
| 0.02 | 0.0102 | 0.0098 | 0.0101 |
| 0.04 | 0.0108 | 0.0091 | 0.0103 |
| 0.06 | 0.0117 | 0.0081 | 0.0106 |
| 0.08 | 0.0133 | 0.0070 | 0.0110 |
| 0.10 | 0.0155 | 0.0058 | 0.0115 |
| 0.12 | 0.0184 | 0.0047 | 0.0120 |
| 0.14 | 0.0221 | 0.0039 | 0.0124 |
| 0.16 | 0.0264 | 0.0034 | 0.0126 |
| 0.18 | 0.0314 | 0.0032 | 0.0125 |
| 0.20 | 0.0368 | 0.0035 | 0.0120 |
| 0.22 | 0.0425 | 0.0041 | 0.0111 |
| 0.24 | 0.0481 | 0.0052 | 0.0100 |

Its rises and masses are found in the same way. A rise that is smaller than the fit's miss gives only a rough mass.

| Along | Rise (meV) | Mass (mₑ) |
| --- | --- | --- |
| (−0.98, −0.20, −0.01) | 0.70 | 8.7 |
| (−0.19, 0.93, −0.30) | −1.00 | bends towards the gap |
| [−2 1 2] | 0.20 | flat |

### Effective masses

The mass that counts for conduction averages over every valley and band that the carriers occupy. With one time τ between collisions, σ = ne²τ/m, so the calculated σ/τ and n give the tensor 1/m without any knowledge of τ.

For holes at 300 K, BoltzTraP2 returned these densities and conductivities, with σ/τ in 10¹⁶ S/(m s):

| Fermi level into the band (eV) | Holes per cm³ | xx | xy | xz | yy | yz | zz |
| --- | --- | --- | --- | --- | --- | --- | --- |
| −0.230 | 1.10×10¹⁶ | 0.0223 | −0.0005 | 0.0010 | 0.0121 | −0.0090 | 0.0298 |
| −0.210 | 2.38×10¹⁶ | 0.0483 | −0.0010 | 0.0021 | 0.0263 | −0.0194 | 0.0645 |
| −0.190 | 5.16×10¹⁶ | 0.1048 | −0.0022 | 0.0046 | 0.0570 | −0.0421 | 0.1398 |
| −0.170 | 1.12×10¹⁷ | 0.2271 | −0.0047 | 0.0100 | 0.1236 | −0.0911 | 0.3029 |
| −0.150 | 2.42×10¹⁷ | 0.4919 | −0.0102 | 0.0217 | 0.2678 | −0.1974 | 0.6561 |
| −0.130 | 5.25×10¹⁷ | 1.0651 | −0.0221 | 0.0470 | 0.5796 | −0.4272 | 1.4200 |
| −0.110 | 1.13×10¹⁸ | 2.3031 | −0.0480 | 0.1015 | 1.2522 | −0.9230 | 3.0680 |
| −0.090 | 2.45×10¹⁸ | 4.9656 | −0.1046 | 0.2182 | 2.6952 | −1.9868 | 6.6037 |
| −0.070 | 5.24×10¹⁸ | 10.6421 | −0.2293 | 0.4652 | 5.7553 | −4.2431 | 14.1016 |
| −0.050 | 1.11×10¹⁹ | 22.5290 | −0.5078 | 0.9734 | 12.0917 | −8.9155 | 29.6246 |
| −0.030 | 2.30×10¹⁹ | 46.5763 | −1.1452 | 1.9647 | 24.6154 | −18.1500 | 60.2857 |
| −0.010 | 4.57×10¹⁹ | 92.4143 | −2.6381 | 3.7178 | 47.4170 | −34.9358 | 115.9500 |
| +0.010 | 8.56×10¹⁹ | 172.5370 | −6.1185 | 6.3580 | 84.0490 | −61.7000 | 204.4810 |

Between those rows, the 1.0×10¹⁷ holes per cm³ of a net doping of 10¹⁷ have this σ/τ, in the same unit:

```
    0.2031    -0.0042     0.0090
   -0.0042     0.1106    -0.0815
    0.0090    -0.0815     0.2709
```

Dividing by ne²/mₑ = 0.2818, also in that unit, gives 1/m in 1/mₑ:

```
    0.721    -0.015     0.032
   -0.015     0.392    -0.289
    0.032    -0.289     0.961
```

Its principal masses are 0.92 along [0 −1 1], 1.4 along [1 0 0] and 3.7 along (0.00, 0.92, 0.39). The conductivity mass of grains side by side is their harmonic mean, 1.45 mₑ. The Fermi level lies 0.173 eV from the edge, inside the gap, where one parabolic band of free electrons would hold 3.13×10¹⁶ per cm³. The density-of-states mass is therefore (1.00×10¹⁷/3.13×10¹⁶)^(2/3) = 2.17 mₑ.

With four different tenths of the k-points left out of the fit, though never the two at the edges, the conductivity mass is 1.443, 1.445, 1.449 and 1.456. Its largest change, 0.0098 mₑ, is taken as the error from the sampling.

For electrons at 300 K, BoltzTraP2 returned these densities and conductivities, with σ/τ in 10¹⁶ S/(m s):

| Fermi level into the band (eV) | Electrons per cm³ | xx | xy | xz | yy | yz | zz |
| --- | --- | --- | --- | --- | --- | --- | --- |
| −0.280 | 1.44×10¹⁶ | 0.0079 | 0.0011 | 0.0001 | 0.0027 | −0.0002 | 0.0018 |
| −0.260 | 3.12×10¹⁶ | 0.0171 | 0.0024 | 0.0003 | 0.0059 | −0.0005 | 0.0039 |
| −0.240 | 6.76×10¹⁶ | 0.0372 | 0.0053 | 0.0006 | 0.0129 | −0.0011 | 0.0084 |
| −0.220 | 1.46×10¹⁷ | 0.0806 | 0.0114 | 0.0013 | 0.0279 | −0.0024 | 0.0182 |
| −0.200 | 3.17×10¹⁷ | 0.1746 | 0.0247 | 0.0028 | 0.0606 | −0.0052 | 0.0395 |
| −0.180 | 6.88×10¹⁷ | 0.3784 | 0.0535 | 0.0061 | 0.1312 | −0.0112 | 0.0856 |
| −0.160 | 1.49×10¹⁸ | 0.8198 | 0.1158 | 0.0132 | 0.2843 | −0.0243 | 0.1854 |
| −0.140 | 3.23×10¹⁸ | 1.7745 | 0.2508 | 0.0286 | 0.6154 | −0.0527 | 0.4015 |
| −0.120 | 6.98×10¹⁸ | 3.8352 | 0.5423 | 0.0616 | 1.3304 | −0.1140 | 0.8685 |
| −0.100 | 1.51×10¹⁹ | 8.2605 | 1.1694 | 0.1322 | 2.8671 | −0.2466 | 1.8744 |
| −0.080 | 3.24×10¹⁹ | 17.6636 | 2.5066 | 0.2798 | 6.1376 | −0.5321 | 4.0251 |
| −0.060 | 6.88×10¹⁹ | 37.2042 | 5.3054 | 0.5769 | 12.9584 | −1.1417 | 8.5530 |

Between those rows, the 1.0×10¹⁷ electrons per cm³ of a net doping of 10¹⁷ have this σ/τ, in the same unit:

```
    0.055006     0.007771     0.000888
    0.007771     0.019073    -0.001629
    0.000888    -0.001629     0.012436
```

Dividing by ne²/mₑ = 0.2818, also in that unit, gives 1/m in 1/mₑ:

```
    0.19520     0.02758     0.00315
    0.02758     0.06768    -0.00578
    0.00315    -0.00578     0.04413
```

Its principal masses are 5.0 along (0.98, 0.20, 0.01), 16 along (−0.19, 0.93, −0.30) and 24 along [−2 1 2]. The conductivity mass of grains side by side is their harmonic mean, 9.77 mₑ. The Fermi level lies 0.230 eV from the edge, inside the gap, where one parabolic band of free electrons would hold 3.45×10¹⁵ per cm³. The density-of-states mass is therefore (1.00×10¹⁷/3.45×10¹⁵)^(2/3) = 9.43 mₑ.

With four different tenths of the k-points left out of the fit, though never the two at the edges, the conductivity mass is 9.823, 10.01, 9.953 and 9.940. Its largest change, 0.24 mₑ, is taken as the error from the sampling. BoltzTraP2's four fits and sums, for both carriers, took 25 s on 4 CPUs (AMD EPYC).

Hotter carriers reach further from the edge, where a band is no longer a parabola and other valleys begin:

| Carriers | T (K) | Lightest | Middle | Heaviest | Conductivity mass | Density-of-states mass |
| --- | --- | --- | --- | --- | --- | --- |
| holes | 300 | 0.921 | 1.39 | 3.69 | 1.45 | 2.17 |
| holes | 600 | 1.45 | 1.76 | 6.14 | 2.11 | 2.27 |
| holes | 900 | 1.65 | 2.87 | 8.63 | 2.80 | 2.23 |
| electrons | 300 | 4.98 | 15.6 | 23.7 | 9.77 | 9.43 |
| electrons | 600 | 8.62 | 23.0 | over 30 | 15.7 | 8.07 |
| electrons | 900 | 13.0 | 29.8 | over 30 | 22.4 | 7.20 |

### Polarons

A carrier in a polar crystal polarises the ions round it, and drags that cloud along. The coupling comes from the gap between the electronic permittivity ε∞ and the static one ε₀, which were calculated with the infrared response:

```
    5.714    -0.037    -0.013
   -0.037     4.527    -0.358
   -0.013    -0.358     5.581
```

```
   13.455    -0.215     0.015
   -0.215     5.718    -1.886
    0.015    -1.886    11.169
```

For long waves along x, y and z the longitudinal modes are the zeros of ε(ω), and each contributes a part of 1/ε∞ − 1/ε₀, here divided by three for the mean over the directions. The strongest are:

| Wave along | Energy (meV) | Frequency (THz) | Part of 1/ε∞ − 1/ε₀ |
| --- | --- | --- | --- |
| z | 28.1 | 6.80 | 0.0164 |
| x | 28.8 | 6.96 | 0.0151 |
| y | 31.6 | 7.65 | 0.0072 |
| z | 30.8 | 7.45 | 0.0053 |
| x | 14.9 | 3.60 | 0.0044 |
| z | 17.3 | 4.18 | 0.0042 |
| x | 14.2 | 3.43 | 0.0036 |
| x | 21.7 | 5.25 | 0.0032 |
| x | 30.5 | 7.38 | 0.0026 |
| z | 10.2 | 2.47 | 0.0024 |
| x | 9.2 | 2.22 | 0.0020 |
| y | 25.9 | 6.26 | 0.0017 |
| y | 23.7 | 5.74 | 0.0016 |
| y | 16.3 | 3.94 | 0.0015 |
| x | 29.6 | 7.17 | 0.0012 |
| y | 9.8 | 2.37 | 0.0007 |
| y | 14.6 | 3.54 | 0.0006 |
| y | 9.9 | 2.41 | 0.0005 |
| x | 8.8 | 2.12 | 0.0004 |
| x | 11.2 | 2.70 | 0.0004 |

All of them add up to 0.0788. They are replaced by the one phonon that a slow carrier would absorb as often, which is 21.5 meV at 300 K.

For holes, with their conductivity mass at 300 K, Fröhlich's coupling is α = (1/ε∞ − 1/ε₀) √(m Ry/ħω) = 0.0788 × √(1.45 × 13.606/0.0215) = 2.38. Feynman's model ties the carrier by a spring to a second particle that stands for the cloud, and chooses its two frequencies v and w, in units of ω, to make the energy least. At 0 K they are 3.31 and 2.66, which binds the polaron by 52.9 meV. At 300 K the free energy is least for 9.26 and 7.28. The length √(ħ/mω) is 15.7 Å, so the radius is 15.7 × √(3v/(2(v² − w²))) = 10 Å. That spans many atoms, so the continuum applies. The mass rises by a factor of about (v/w)² = 1.62, and Hellwarth and Biaggio's formula gives a mobility of 7.5 cm²/(V s).

For electrons, with their conductivity mass at 300 K, Fröhlich's coupling is α = (1/ε∞ − 1/ε₀) √(m Ry/ħω) = 0.0788 × √(9.77 × 13.606/0.0215) = 6.20. Feynman's model ties the carrier by a spring to a second particle that stands for the cloud, and chooses its two frequencies v and w, in units of ω, to make the energy least. At 0 K they are 4.84 and 1.82, which binds the polaron by 150 meV. At 300 K the free energy is least for 12.48 and 5.74. The length √(ħ/mω) is 6.0 Å, so the radius is 6.0 × √(3v/(2(v² − w²))) = 2.4 Å. That is under 5 Å, no more than a few bonds, so the continuum fails: its binding isn't to be believed, and its mass and mobility aren't given. Such a carrier is likely to trap itself on one site and move by hopping.

| Carriers | T (K) | Phonon (meV) | α | v | w | Radius (Å) | Mobility (cm²/(V s)) |
| --- | --- | --- | --- | --- | --- | --- | --- |
| holes | 300 | 21.5 | 2.38 | 9.26 | 7.28 | 10 | 7.5 |
| holes | 600 | 21.5 | 2.38 | 17.34 | 14.63 | 8.6 | 5.3 |
| holes | 900 | 21.5 | 2.38 | 25.45 | 22.18 | 7.8 | 4.4 |
| electrons | 300 | 21.5 | 6.20 | 12.48 | 5.74 | 2.4 | none |
| electrons | 600 | 21.5 | 6.19 | 20.99 | 12.63 | 2.0 | none |
| electrons | 900 | 21.5 | 6.20 | 29.54 | 19.83 | 1.8 | none |

The model takes one round, parabolic band, with its mass at 300 K in every row, and one phonon, and leaves out the short-range pull of the lattice, which can trap a carrier even where the radius is large. Unlike the Boltzmann solver below, it allows for a collision that only deflects a carrier slightly, and doesn't follow hot carriers into other parts of the bands.

### Deformation potentials

A sound wave scatters a carrier by moving its level. So the cell was stretched and sheared by ±1% in each of the six ways, which takes 12 distinct runs, and every level was followed on a 4×3×3 mesh, without spin–orbit coupling. The atoms shift with each strain, as they would in a sound wave, by the linear response of the potential PET-MAD, at most 0.028 Å here. Without rVV10 the cell isn't quite at rest, so a strain can lower the energy. A periodic cell has no vacuum to measure from, so levels are measured from the mean electrostatic potential at the atoms' cores. The table has the highest valence and lowest conduction levels on that mesh.

For the unstrained cell VASP printed:

```
       N       E                     dE             d eps       ncg     rms          rms(c)
DAV:   1    -0.523945562271E+03   -0.52395E+03   -0.54742E+00  6328   0.109E+01    0.457E+00
DAV:   2    -0.523947441456E+03   -0.18792E-02   -0.64291E-01  8200   0.583E+00    0.326E+00
DAV:   3    -0.523960335691E+03   -0.12894E-01   -0.94103E-02  8344   0.192E+00    0.152E+00
DAV:   4    -0.523963118960E+03   -0.27833E-02   -0.21758E-02  8080   0.105E+00    0.226E-01
DAV:   5    -0.523962970624E+03    0.14834E-03   -0.43523E-03  7632   0.461E-01    0.133E-01
DAV:   6    -0.523962980116E+03   -0.94918E-05   -0.60636E-04  5712   0.140E-01    0.973E-02
DAV:   7    -0.523962771324E+03    0.20879E-03   -0.22233E-04  3648   0.137E-01    0.548E-02
DAV:   8    -0.523962772293E+03   -0.96875E-06   -0.57144E-05  3384   0.136E-01    0.123E-02
DAV:   9    -0.523962750392E+03    0.21901E-04   -0.27915E-05  3376   0.813E-02    0.119E-02
DAV:  10    -0.523962745086E+03    0.53061E-05   -0.19249E-05  3232   0.916E-02    0.874E-03
DAV:  11    -0.523962741654E+03    0.34317E-05   -0.15666E-05  3376   0.680E-02
   1 F= -.52396274E+03 E0= -.52396274E+03  d E =-.529484E-23
```

Its potentials at the cores, in eV, are Sc −105.9519, Sc −105.8875, Sc −105.9516, Sc −105.8875, Sn −83.2908, Sn −83.2907, I −97.6154, I −97.4206, I −97.6303, I −97.4214, I −97.4102, I −97.3994, I −97.6301, I −97.4215, I −97.4215, I −97.4101, I −97.4206, I −97.3994, I −97.4214, I −97.4246, I −97.4247 and I −97.6155. A shift in the table is the change in a level less the change in their mean.

| Strain | Energy change (meV) | Core potential (eV) | Valence top (eV) | Conduction bottom (eV) | Top's shift (meV) | Bottom's shift (meV) |
| --- | --- | --- | --- | --- | --- | --- |
| none | 0.0 | −97.7158 | 2.5606 | 4.5177 | 0.0 | 0.0 |
| +xx | −27.1 | −97.8040 | 2.4488 | 4.4325 | −23.6 | +3.0 |
| −xx | 44.9 | −97.6256 | 2.6741 | 4.6035 | +23.4 | −4.3 |
| +yy | −30.5 | −97.8038 | 2.4641 | 4.4270 | −8.5 | −2.7 |
| −yy | 41.7 | −97.6259 | 2.6597 | 4.6103 | +9.2 | +2.7 |
| +zz | −26.0 | −97.8038 | 2.4421 | 4.4323 | −30.4 | +2.7 |
| −zz | 43.9 | −97.6256 | 2.6822 | 4.6053 | +31.5 | −2.5 |
| +yz | 1.5 | −97.7155 | 2.5708 | 4.5158 | +10.0 | −2.2 |
| −yz | 2.9 | −97.7155 | 2.5507 | 4.5201 | −10.1 | +2.2 |
| +xz | 2.1 | −97.7155 | 2.5610 | 4.5164 | +0.1 | −1.6 |
| −xz | 3.2 | −97.7155 | 2.5602 | 4.5193 | −0.6 | +1.4 |
| +xy | 1.4 | −97.7155 | 2.5537 | 4.5171 | −7.2 | −0.9 |
| −xy | 2.1 | −97.7155 | 2.5681 | 4.5189 | +7.2 | +0.9 |

A deformation potential is the size of a level's shift over the strain, averaged over both signs. AMSET takes each level's own. To sum them up, each level counts by exp(−ΔE/30 meV), where ΔE is its distance from the edge. These levels have 98% of the weight at the holes' edge, with their potentials in eV:

| Level | k | ΔE (meV) | Weight | xx | yy | zz | yz | xz | xy |
| --- | --- | --- | --- | --- | --- | --- | --- | --- | --- |
| V1 | (0, 0, 0.333) | 0 | 0.140 | 2.35 | 0.89 | 3.09 | 1.00 | 0.04 | 0.73 |
| V1 | (0, 0, −0.333) | 0 | 0.140 | 2.35 | 0.89 | 3.09 | 1.00 | 0.04 | 0.73 |
| V1 | (0.25, 0, 0.333) | 8 | 0.108 | 2.55 | 0.94 | 2.82 | 0.32 | 0.12 | 0.07 |
| V1 | (−0.25, 0, −0.333) | 8 | 0.108 | 2.55 | 0.94 | 2.82 | 0.32 | 0.12 | 0.07 |
| V1 | (0.25, 0, −0.333) | 16 | 0.082 | 2.60 | 0.85 | 2.77 | 0.36 | 0.02 | 0.03 |
| V1 | (−0.25, 0, 0.333) | 16 | 0.082 | 2.60 | 0.85 | 2.77 | 0.36 | 0.02 | 0.03 |
| V1 | (0, 0.333, 0) | 20 | 0.071 | 2.72 | 0.36 | 2.87 | 0.72 | 0.12 | 0.20 |
| V1 | (0, −0.333, 0) | 20 | 0.071 | 2.72 | 0.36 | 2.87 | 0.72 | 0.12 | 0.20 |
| V1 | (0, 0.333, −0.333) | 29 | 0.053 | 2.80 | 0.32 | 2.78 | 0.71 | 0.17 | 0.21 |
| V1 | (0, −0.333, 0.333) | 29 | 0.053 | 2.80 | 0.32 | 2.78 | 0.71 | 0.17 | 0.21 |
| V1 | (0.25, 0, 0) | 50 | 0.027 | 2.70 | 0.75 | 2.22 | 0.27 | 0.04 | 0.17 |
| V1 | (−0.25, 0, 0) | 50 | 0.027 | 2.70 | 0.75 | 2.22 | 0.27 | 0.04 | 0.17 |
| V1 | (0, 0.333, 0.333) | 90 | 0.007 | 2.97 | 0.52 | 2.49 | 0.45 | 0.13 | 0.25 |
| V1 | (0, −0.333, −0.333) | 90 | 0.007 | 2.97 | 0.52 | 2.49 | 0.45 | 0.13 | 0.25 |
| V1 | (0.25, 0.333, −0.333) | 122 | 0.002 | 2.08 | 0.36 | 1.97 | 1.16 | 0.09 | 0.10 |
| V1 | (−0.25, −0.333, 0.333) | 122 | 0.002 | 2.08 | 0.36 | 1.97 | 1.16 | 0.09 | 0.10 |

The mean over all the levels is:

```
    2.56     0.29     0.08
    0.29     0.73     0.63
    0.08     0.63     2.84
```

These levels have 64% of the weight at the electrons' edge, with their potentials in eV:

| Level | k | ΔE (meV) | Weight | xx | yy | zz | yz | xz | xy |
| --- | --- | --- | --- | --- | --- | --- | --- | --- | --- |
| C1 | (0.5, 0.333, 0) | 0 | 0.052 | 0.41 | 0.27 | 0.26 | 0.22 | 0.15 | 0.09 |
| C1 | (0.5, −0.333, 0) | 0 | 0.052 | 0.41 | 0.27 | 0.26 | 0.22 | 0.15 | 0.09 |
| C1 | (0.5, 0, 0.333) | 2 | 0.048 | 0.07 | 0.22 | 0.48 | 0.30 | 0.11 | 0.06 |
| C1 | (0.5, 0, −0.333) | 2 | 0.048 | 0.07 | 0.22 | 0.48 | 0.30 | 0.11 | 0.06 |
| C1 | (0.5, 0.333, 0.333) | 3 | 0.047 | 0.38 | 0.33 | 0.24 | 0.19 | 0.16 | 0.10 |
| C1 | (0.5, −0.333, −0.333) | 3 | 0.047 | 0.38 | 0.33 | 0.24 | 0.19 | 0.16 | 0.10 |
| C1 | (0.5, 0.333, −0.333) | 6 | 0.042 | 0.44 | 0.29 | 0.22 | 0.25 | 0.15 | 0.15 |
| C1 | (0.5, −0.333, 0.333) | 6 | 0.042 | 0.44 | 0.29 | 0.22 | 0.25 | 0.15 | 0.15 |
| C1 | (0.5, 0, 0) | 7 | 0.041 | 0.19 | 0.39 | 0.31 | 0.36 | 0.15 | 0.06 |
| C2 | (0.5, 0, 0) | 8 | 0.040 | 0.12 | 0.31 | 0.38 | 0.28 | 0.14 | 0.06 |
| C2 | (0.5, 0, 0.333) | 14 | 0.033 | 0.25 | 0.42 | 0.33 | 0.37 | 0.03 | 0.07 |
| C2 | (0.5, 0, −0.333) | 14 | 0.033 | 0.25 | 0.42 | 0.33 | 0.37 | 0.03 | 0.07 |
| C1 | (0.25, 0, 0.333) | 16 | 0.030 | 0.17 | 0.16 | 0.52 | 0.28 | 0.24 | 0.07 |
| C1 | (−0.25, 0, −0.333) | 16 | 0.030 | 0.17 | 0.16 | 0.52 | 0.28 | 0.24 | 0.07 |
| C1 | (0, 0, 0.333) | 21 | 0.026 | 0.36 | 0.13 | 0.63 | 0.37 | 0.09 | 0.04 |
| C1 | (0, 0, −0.333) | 21 | 0.026 | 0.36 | 0.13 | 0.63 | 0.37 | 0.09 | 0.04 |

The mean over all the levels is:

```
    0.25     0.07     0.13
    0.07     0.29     0.26
    0.13     0.26     0.34
```

### Mobility from the Boltzmann equation

AMSET 0.6.0 sums each state's rate of scattering into all the others, weighted by the overlaps of their orbitals (from the strained runs' mesh, without spin–orbit coupling), and then solves the Boltzmann equation with each state's own time. It counts polar optical phonons, from the permittivities and the one effective phonon above; sound waves, from the deformation potentials and the elastic constants; and ionised dopants, screened by the carriers. The carriers aren't allowed to screen the phonons' fields. To shorten its table of energies, AMSET is given a gap of 25 kT at most, which shows in the Fermi levels that it prints and lets heat excite too many carriers. That can spoil the conductivity and the Seebeck coefficient of the lightest doping, of which only the mobility is used. The elastic constants from the calculation of the elasticity, in GPa, were:

```
   31.2     6.0     9.0    -1.0    -1.1    -1.7
    6.0    19.8     7.4     0.4    -0.8     0.2
    9.0     7.4    32.2    -4.5     1.5     1.4
   -1.0     0.4    -4.5     7.7     1.4    -1.1
   -1.1    -0.8     1.5     1.4     9.3    -0.7
   -1.7     0.2     1.4    -1.1    -0.7     6.0
```

For holes at 300 K the rates were summed on a 21×21×9 mesh. Its first doping is so light that it stands for the pure crystal, and a negative one means electrons. AMSET printed:

```
DOS parameters:
  ├── emin: -0.61 eV
  ├── emax: 0.78 eV
  ├── dos weight: 2
  └── n points: 322
Generating tetrahedral DOS:
  └── time: 0.2293 s
Intrinsic DOS Fermi level: 0.3231 eV
Calculated Fermi levels:
  conc [cm⁻³]    temp [K]    E_fermi [eV]
-------------  ----------  --------------
     1.00e+15         300          0.2813
     3.00e+17         300          0.1432
     1.00e+18         300          0.1121
     3.00e+18         300          0.0835
     1.00e+19         300          0.0516
     3.00e+19         300          0.0213
     1.00e+20         300         -0.0163
     3.00e+20         300         -0.0613
     1.00e+21         300         -0.1494
Calculated Fermi–Dirac cut-offs:
  ├── min: -0.375 eV
  └── max: 0.722 eV
Scattering mechanisms to be calculated: ADP, IMP, POP
Initializing deformation potential interpolator
Inverse screening length (β) and impurity concentration (Nᵢᵢ):
  conc [cm⁻³]    temp [K]    β² [a₀⁻²]    Nᵢᵢ [cm⁻³]
-------------  ----------  -----------  ------------
     1.00e+15         300     3.64e-07      1.00e+15
     3.00e+17         300     5.81e-05      3.00e+17
     1.00e+18         300     1.93e-04      1.00e+18
     3.00e+18         300     5.75e-04      3.00e+18
     1.00e+19         300     1.87e-03      1.00e+19
     3.00e+19         300     5.23e-03      3.00e+19
     1.00e+20         300     1.44e-02      1.00e+20
     3.00e+20         300     3.04e-02      3.00e+20
     1.00e+21         300     4.03e-02      1.00e+21
Initializing POP scattering
  ├── average N_po: 0.7709
  ├── ω_po: 32.66 2π THz
  └── ħω: 0.0215 eV
Forking 16 processes to calculate scattering
  └── time: 1.5595 s
Scattering information:
  └── # ir k-points: 1985
Calculating rates for spin-up band 1
  ├── # k-points within Fermi–Dirac cut-offs: 0
  └── time: 0.0065 s
Calculating rates for spin-up band 2
  ├── # k-points within Fermi–Dirac cut-offs: 2823
  └── time: 525.3759 s
Calculating rates for spin-up band 3
  ├── # k-points within Fermi–Dirac cut-offs: 3969
  └── time: 503.2531 s
Calculating rates for spin-up band 4
  ├── # k-points within Fermi–Dirac cut-offs: 3955
  └── time: 381.9924 s
Interpolating missing scattering rates
  └── time: 0.0704 s
Filling scattering rates [s⁻¹] outside FD cutoffs with:
  conc [cm⁻³]    temp [K]       ADP       IMP       POP
-------------  ----------  --------  --------  --------
     1.00e+15         300  2.13e+13  3.53e+11  3.68e+14
     3.00e+17         300  2.13e+13  8.31e+12  3.68e+14
     1.00e+18         300  2.13e+13  1.53e+13  3.68e+14
     3.00e+18         300  2.13e+13  2.65e+13  3.68e+14
     1.00e+19         300  2.13e+13  4.55e+13  3.68e+14
     3.00e+19         300  2.13e+13  6.75e+13  3.67e+14
     1.00e+20         300  2.13e+13  9.52e+13  3.67e+14
     3.00e+20         300  2.13e+13  1.33e+14  3.66e+14
     1.00e+21         300  2.13e+13  3.22e+14  3.65e+14
Calculating conductivity, Seebeck, and electronic thermal conductivity
  └── time: 0.1958 s
Calculating overall mobility
  └── time: 0.1555 s
Average conductivity (σ), Seebeck (S) and mobility (μ) results:
  conc [cm⁻³]    temp [K]    σ [S/m]    S [µV/K]    μ [cm²/Vs]
-------------  ----------  ---------  ----------  ------------
     1.00e+15         300   1.02e-01    1.01e+03           4.3
     3.00e+17         300   1.94e+01    6.45e+02           4.0
     1.00e+18         300   6.22e+01    5.44e+02           3.9
     3.00e+18         300   1.78e+02    4.52e+02           3.7
     1.00e+19         300   5.54e+02    3.51e+02           3.5
     3.00e+19         300   1.54e+03    2.59e+02           3.2
     1.00e+20         300   4.34e+03    1.64e+02           2.7
     3.00e+20         300   9.48e+03    8.84e+01           2.0
     1.00e+21         300   1.97e+04    4.76e+00           1.2
```

Without the dopants' scattering, the mobility that it returned for the pure crystal is, in cm²/(V s):

```
    4.53    -0.10     0.23
   -0.10     2.56    -1.76
    0.23    -1.76     5.86
```

Its mean is 4.32, and a coarser mesh of 17×15×7 gives 4.39. Single entries are less sure, and any that symmetry forbids come from the mesh. By how much the mobility falls as each cause's rates rise, the scattering is 89% by polar optical phonons and 11% by sound waves' deformation of the bands. With a mass of 1.45 mₑ the time between collisions is τ = μm/e = 3.5 fs. The thermal speed √(3kT/m) is 0.97 Å/fs, so the free path is 3.4 Å. That is only a few atomic spacings, so band transport is doubtful here. AMSET's two meshes together took 1888 s on 16 CPUs (AMD EPYC).

| Holes per cm³ | Fermi level into the band (eV) | μ xx | μ yy | μ zz | Mean μ | Mean without the dopants' scattering |
| --- | --- | --- | --- | --- | --- | --- |
| 3×10¹⁷ | −0.143 | 4.30 | 2.38 | 5.45 | 4.04 | 4.31 |
| 10¹⁸ | −0.112 | 4.17 | 2.28 | 5.21 | 3.89 | 4.30 |
| 3×10¹⁸ | −0.084 | 4.00 | 2.16 | 4.93 | 3.70 | 4.27 |
| 10¹⁹ | −0.052 | 3.81 | 2.00 | 4.57 | 3.46 | 4.17 |
| 3×10¹⁹ | −0.021 | 3.61 | 1.82 | 4.17 | 3.20 | 3.92 |
| 10²⁰ | +0.016 | 3.30 | 1.48 | 3.34 | 2.71 | 3.33 |
| 3×10²⁰ | +0.061 | 2.96 | 0.969 | 1.98 | 1.97 | 2.50 |
| 10²¹ | +0.149 | 3.02 | 0.383 | 0.289 | 1.23 | 1.74 |

For holes at 600 K the rates were summed on a 17×15×7 mesh. Its first doping is so light that it stands for the pure crystal, and a negative one means electrons. AMSET printed:

```
Average conductivity (σ), Seebeck (S) and mobility (μ) results:
  conc [cm⁻³]    temp [K]    σ [S/m]    S [µV/K]    μ [cm²/Vs]
-------------  ----------  ---------  ----------  ------------
     1.00e+15         600   5.08e-02    9.98e+02           1.2
     3.00e+17         600   5.85e+00    7.25e+02           1.2
     1.00e+18         600   1.92e+01    6.22e+02           1.2
     3.00e+18         600   5.64e+01    5.29e+02           1.2
     1.00e+19         600   1.81e+02    4.26e+02           1.1
     3.00e+19         600   5.20e+02    3.32e+02           1.1
     1.00e+20         600   1.60e+03    2.29e+02           1.0
     3.00e+20         600   4.17e+03    1.35e+02           0.9
     1.00e+21         600   1.00e+04    1.90e+01           0.6
```

Without the dopants' scattering, the mobility that it returned for the pure crystal is, in cm²/(V s):

```
    1.93    -0.12     0.04
   -0.12     0.60    -0.36
    0.04    -0.36     1.21
```

Its mean is 1.25, and a coarser mesh of 13×13×5 gives 1.29. By how much the mobility falls as each cause's rates rise, the scattering is 89% by polar optical phonons and 11% by sound waves' deformation of the bands. With a mass of 2.11 mₑ the time between collisions is τ = μm/e = 1.5 fs. The thermal speed √(3kT/m) is 1.1 Å/fs, so the free path is 1.7 Å. That is no more than an atomic spacing, so the Boltzmann equation has failed here, and the value shows only that the mobility is low. AMSET's two meshes together took 743 s on 16 CPUs (Intel Xeon @ 2.80GHz).

| Holes per cm³ | Fermi level into the band (eV) | μ xx | μ yy | μ zz | Mean μ | Mean without the dopants' scattering |
| --- | --- | --- | --- | --- | --- | --- |
| 3×10¹⁷ | −0.344 | 1.90 | 0.583 | 1.17 | 1.22 | 1.25 |
| 10¹⁸ | −0.282 | 1.88 | 0.572 | 1.14 | 1.20 | 1.25 |
| 3×10¹⁸ | −0.225 | 1.86 | 0.558 | 1.11 | 1.17 | 1.24 |
| 10¹⁹ | −0.162 | 1.81 | 0.534 | 1.05 | 1.13 | 1.24 |
| 3×10¹⁹ | −0.104 | 1.77 | 0.504 | 0.974 | 1.08 | 1.21 |
| 10²⁰ | −0.037 | 1.71 | 0.451 | 0.840 | 1.00 | 1.15 |
| 3×10²⁰ | +0.033 | 1.65 | 0.357 | 0.591 | 0.867 | 1.01 |
| 10²¹ | +0.149 | 1.53 | 0.192 | 0.156 | 0.625 | 0.771 |

For holes at 900 K the rates were summed on a 17×15×7 mesh. Its first doping is so light that it stands for the pure crystal, and a negative one means electrons. AMSET printed:

```
Average conductivity (σ), Seebeck (S) and mobility (μ) results:
  conc [cm⁻³]    temp [K]    σ [S/m]    S [µV/K]    μ [cm²/Vs]
-------------  ----------  ---------  ----------  ------------
     1.00e+15         900   3.51e-02    9.75e+02           0.6
     3.00e+17         900   2.95e+00    7.56e+02           0.6
     1.00e+18         900   9.74e+00    6.52e+02           0.6
     3.00e+18         900   2.88e+01    5.58e+02           0.6
     1.00e+19         900   9.37e+01    4.55e+02           0.6
     3.00e+19         900   2.72e+02    3.60e+02           0.6
     1.00e+20         900   8.54e+02    2.56e+02           0.5
     3.00e+20         900   2.31e+03    1.59e+02           0.5
     1.00e+21         900   5.67e+03    4.41e+01           0.4
```

Without the dopants' scattering, the mobility that it returned for the pure crystal is, in cm²/(V s):

```
    1.15    -0.09     0.01
   -0.09     0.27    -0.13
    0.01    -0.13     0.45
```

Its mean is 0.623, and a coarser mesh of 13×13×5 gives 0.637. By how much the mobility falls as each cause's rates rise, the scattering is 89% by polar optical phonons and 11% by sound waves' deformation of the bands. With a mass of 2.80 mₑ the time between collisions is τ = μm/e = 0.99 fs. The thermal speed √(3kT/m) is 1.2 Å/fs, so the free path is 1.2 Å. That is no more than an atomic spacing, so the Boltzmann equation has failed here, and the value shows only that the mobility is low. AMSET's two meshes together took 4221 s on 16 CPUs (Intel Xeon).

| Holes per cm³ | Fermi level into the band (eV) | μ xx | μ yy | μ zz | Mean μ | Mean without the dopants' scattering |
| --- | --- | --- | --- | --- | --- | --- |
| 3×10¹⁷ | −0.563 | 1.14 | 0.262 | 0.443 | 0.614 | 0.623 |
| 10¹⁸ | −0.470 | 1.13 | 0.258 | 0.435 | 0.608 | 0.622 |
| 3×10¹⁸ | −0.385 | 1.12 | 0.254 | 0.424 | 0.600 | 0.622 |
| 10¹⁹ | −0.291 | 1.10 | 0.246 | 0.405 | 0.585 | 0.620 |
| 3×10¹⁹ | −0.204 | 1.08 | 0.235 | 0.380 | 0.565 | 0.614 |
| 10²⁰ | −0.107 | 1.05 | 0.217 | 0.336 | 0.533 | 0.594 |
| 3×10²⁰ | −0.008 | 1.00 | 0.185 | 0.255 | 0.480 | 0.546 |
| 10²¹ | +0.134 | 0.846 | 0.119 | 0.0962 | 0.354 | 0.418 |

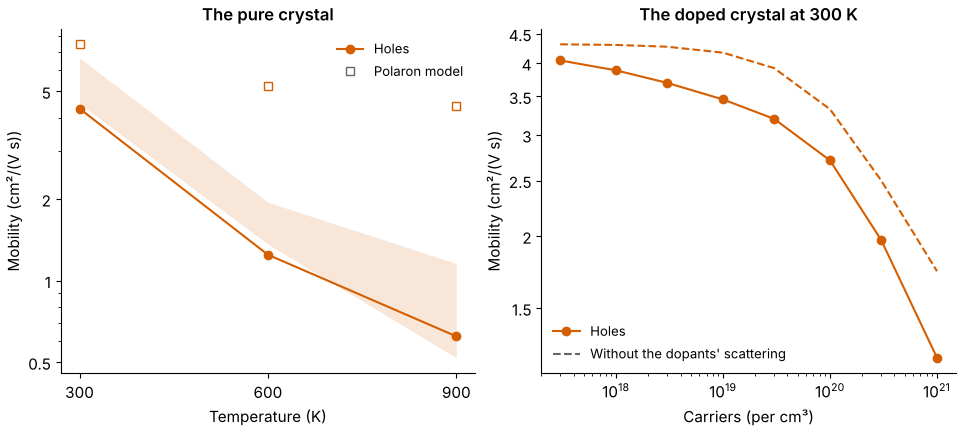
The mobility of holes in Sc2SnI8 (F1), from the Boltzmann equation with calculated scattering rates. Lines are means over the three directions, and the shading on the left runs from the worst direction to the best, leaving out any along which the mass is over 3 at 300 K. Open squares are the polaron model's values, which count polar phonons alone and keep the mass at 300 K. On the right each carrier comes from one singly charged dopant. The free path is too short for the Boltzmann equation for holes at 600 and 900 K.

### Rates of scattering

A carrier can emit a polar phonon only once it has that much energy, so that rate steps up there. Dopants scatter slow carriers most.

At 300 K AMSET returned these rates for holes, per ps, averaged over the states in each range of energy. The dopants' are for 10¹⁹ per cm³.

| Energy from the edge (eV) | States | Deformation | Dopants | Polar phonons |
| --- | --- | --- | --- | --- |
| 0.005 | 20 | 7.71 | 86.0 | 136 |
| 0.014 | 34 | 16.1 | 78.8 | 132 |
| 0.024 | 64 | 26.0 | 78.3 | 160 |
| 0.035 | 62 | 29.1 | 50.9 | 258 |
| 0.043 | 76 | 32.8 | 42.2 | 310 |
| 0.054 | 86 | 37.2 | 34.9 | 328 |
| 0.063 | 106 | 40.9 | 35.1 | 339 |
| 0.073 | 124 | 54.4 | 53.3 | 335 |
| 0.082 | 158 | 62.1 | 64.4 | 346 |
| 0.092 | 156 | 62.5 | 45.4 | 377 |
| 0.102 | 182 | 64.4 | 40.8 | 436 |
| 0.112 | 146 | 65.0 | 39.1 | 445 |
| 0.121 | 194 | 65.4 | 40.0 | 444 |
| 0.131 | 174 | 69.4 | 51.0 | 418 |
| 0.141 | 186 | 74.0 | 80.7 | 391 |
| 0.150 | 158 | 55.6 | 71.1 | 388 |
| 0.160 | 130 | 30.6 | 27.9 | 386 |
| 0.170 | 124 | 22.7 | 11.1 | 354 |
| 0.180 | 78 | 16.7 | 17.9 | 294 |
| 0.190 | 67 | 14.4 | 4.05 | 272 |
| 0.199 | 70 | 14.3 | 4.17 | 251 |
| 0.209 | 78 | 12.1 | 3.03 | 255 |
| 0.217 | 66 | 14.1 | 4.36 | 228 |
| 0.228 | 86 | 13.9 | 3.90 | 232 |

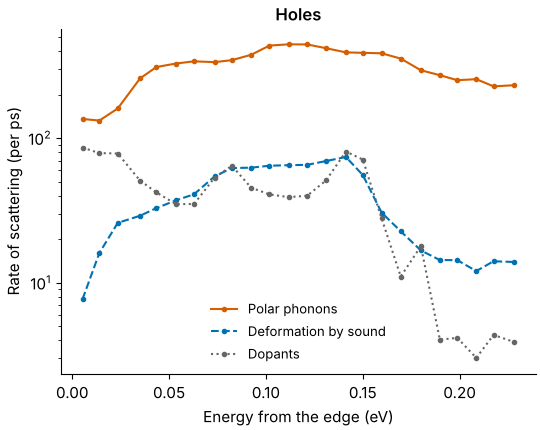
The rates at which holes in Sc2SnI8 (F1) are scattered at 300 K, by cause, averaged over the states at each energy. The dopants' rate is for the doping that the table gives.

### The undoped crystal, and its dopants

A band holds carriers as N = 2(m kT/2πħ²)^(3/2) levels at its edge would, with m the density-of-states mass above. Heat then excites nᵢ = √(N_c N_v) exp(−E_g/2kT) of each kind. The gap is 1.896 + 1.152 = 3.048 eV, with the correction from the dielectric-dependent hybrid of r²SCAN, and is kept at its value for atoms at rest. Hybrids differ in how much exact exchange they mix in, and so in the gap. In the calculation of this polymorph's optics, HSE06 widens it by 2.574 − 1.904 = 0.670 eV. That would multiply nᵢ at 300 K by exp((1.152 − 0.670) eV/2kT), which is about 11000, and shows how uncertain nᵢ is.

| T (K) | N_c (per cm³) | N_v (per cm³) | E_g/2kT | nᵢ (per cm³) | Fermi level above the valence top (eV) |
| --- | --- | --- | --- | --- | --- |
| 300 | 7.27×10²⁰ | 8.03×10¹⁹ | 58.95 | 6.03×10⁻⁶ | 1.496 |
| 600 | 1.63×10²¹ | 2.43×10²⁰ | 29.48 | 9.94×10⁷ | 1.475 |
| 900 | 2.52×10²¹ | 4.34×10²⁰ | 19.65 | 3.06×10¹² | 1.456 |

A singly charged acceptor that kept the band's shape would hold one of its holes as a hydrogen atom does. With the mean static permittivity of 10.11, it is bound by 13.606 eV × 1.45/10.11² = 192 meV, at a radius of 0.529 Å × 10.11/1.45 = 3.7 Å. That is under 5 Å, too small for this picture, so the real level depends on the dopant and is likely to be deep.

A singly charged donor that kept the band's shape would hold one of its electrons as a hydrogen atom does. With the mean static permittivity of 10.11, it is bound by 13.606 eV × 9.77/10.11² = 1300 meV, at a radius of 0.529 Å × 10.11/9.77 = 0.55 Å. That is under 5 Å, too small for this picture, so the real level depends on the dopant and is likely to be deep.

Doping fills the band, which moves the absorption edge up once the Fermi level is inside it, and the free carriers reflect light below their plasma energy ħ√((σ/τ)/(ε_vac ε∞)), where ε_vac is the vacuum's permittivity. Carriers with a mass over 3 are left out. With a mean ε∞ of 5.27, at 300 K:

| Carriers | Per cm³ | Fermi level into the band (eV) | Mean σ/τ (10¹⁶ S/(m s)) | Plasma energy (eV) |
| --- | --- | --- | --- | --- |
| holes | 10¹⁸ | −0.113 | 1.95 | 0.0134 |
| holes | 10¹⁹ | −0.053 | 19.3 | 0.0423 |
| holes | 10²⁰ | +0.015 | 177 | 0.128 |
| holes | 10²¹ | +0.150 | 847 | 0.280 |

### The Hall effect

With one kind of carrier alone, a Hall measurement gives n/r in place of the carriers' density n. With one time between collisions, the factor r is 1 for a single parabolic band, and departs from it where bands are warped or where light and heavy carriers conduct together. The sums were taken on a mesh of 75×75×33. For each carrier, S is the sum of v²(−∂f/∂E) along an axis, in 1/mₑ, and A is that of the slopes times the band's curvature in the plane of two axes, in 1/mₑ². For a field along axis 3, r₃ = A₁₂/(S₁S₂), and likewise for the others. None is given where the carriers would have to move along an axis with a mass over 3, since they would hop. A time that changes with energy would raise r.

For holes, axes 1, 2 and 3 lie along [0 −1 1], [−1 0 0] and (0.00, 0.92, 0.39).

| T (K) | Per cm³ | S₁ | S₂ | S₃ | A₂₃ | A₁₃ | A₁₂ | r₃ |
| --- | --- | --- | --- | --- | --- | --- | --- | --- |
| 300 | 10¹⁷ | 1.086 | 0.7173 | 0.2711 | 0.2073 | 0.2732 | 0.5398 | 0.69 |
| 300 | 10¹⁹ | 1.071 | 0.7163 | 0.2673 | 0.2044 | 0.2642 | 0.5258 | 0.69 |
| 300 | 10²⁰ | 0.9397 | 0.7106 | 0.2361 | 0.1818 | 0.1934 | 0.4152 | 0.62 |
| 600 | 10¹⁷ | 0.5818 | 0.6725 | 0.1648 | 0.1253 | 0.09781 | 0.2320 | 0.60 |
| 600 | 10¹⁹ | 0.5750 | 0.6719 | 0.1634 | 0.1242 | 0.09547 | 0.2279 | 0.59 |
| 600 | 10²⁰ | 0.5163 | 0.6663 | 0.1512 | 0.1147 | 0.07633 | 0.1936 | 0.57 |
| 900 | 10¹⁷ | 0.3568 | 0.5945 | 0.1190 | 0.08373 | 0.04751 | 0.1273 | 0.61 |
| 900 | 10¹⁹ | 0.3533 | 0.5937 | 0.1183 | 0.08312 | 0.04663 | 0.1256 | 0.61 |
| 900 | 10²⁰ | 0.3230 | 0.5857 | 0.1121 | 0.07774 | 0.03925 | 0.1108 | 0.59 |

### Limits

A mass's error bar is its largest change when a tenth of the k-points is left out of the fit. An error bar on a value with calculated scattering is its change on a coarser mesh. That covers the sampling alone, and not the functional or the model. The holes' coupling to polar phonons is α = 2.4, and AMSET's rates are only of the first order in it, so their mobility from the Boltzmann equation is rough. Along (0.00, 0.92, 0.39) the holes' mass is over 3, so their motion that way would be by hopping, and band transport's values along it aren't to be believed. At 600 and 900 K the holes' free path is no more than an atomic spacing, so the Boltzmann equation fails there, with all that rests on it. Two of the electrons' bands meet within 0.1 eV of the edge. The series rounds such a crossing, which can move the mass by more than its error bar. Spin–orbit coupling is left out of F1-1, though heavy elements make up much of a band edge in the run that relaxed the cell, so that side's mass is uncertain. No Boltzmann mobility is given for electrons. The electrons' conductivity mass is over 3 electron masses, so they would go only about an atomic spacing between collisions, and band transport doesn't describe them. Scattering by optical phonons' short-range forces, by other defects and by grain boundaries is left out, which makes a mobility too high. AMSET counts each collision with a polar phonon in full, though most only deflect a carrier slightly, which makes it too low. These mobilities are of carriers that stay in their bands. One that traps itself on a site hops in every direction, and its band's mobility then doesn't apply. AMSET can't tell whether that happens. Whether the crystal can be doped is a question for its defects.

Further known sources of error: a numerical error that none of the above covers.

## The gap against temperature of Sc2SnI8 in polymorph F1

Structure: F1-1 (P-1), 22 atoms; these results are for that ordering alone

Atoms move even at 0 K, and that moves the band edges. The shift is found here by freezing the motion. In a supercell every phonon is given its root mean square amplitude at a temperature, with a random sign, and DFT gives the levels of that one arrangement. Each pattern of signs is calculated forward and reversed, which cancels every term that is odd in the displacements, and several patterns show how much is left of the cross terms between modes. The same signs serve at every temperature. Freezing the atoms is sound between levels that lie far more than a phonon's energy apart, and is rough for closer ones.

The levels are from VASP with r²SCAN+rVV10 at a cutoff of 500 eV. The density is summed at the one wave vector (¼, ¼, ¼) of the supercell, which can split degenerate levels a little, and the wave vectors of the band edges are added with no weight. The weighted point alone sets the Fermi level, so the occupations that VASP prints at the others mean nothing, and the edges are found by counting bands. Only differences from the same supercell at rest are used. A single edge's shift is measured from the cell's mean electrostatic potential, and only the gap's is free of that reference.

### The supercells and their phonons

A displaced supercell samples only the phonons whose waves fit it, so it should be wide in every direction. Among the multiples of the cell of its size, the roundest was taken, and a smaller one to show how much the size matters.

| Supercell | Atoms | Rows, in the cell's vectors | Lengths (Å) | Volume (Å³) |
| --- | --- | --- | --- | --- |
| Main | 66 | −1 −1 0; −2 1 0; 0 0 −1 | 13.16, 13.23, 16.88 | 2594 |
| Small | 22 | 1 0 0; 0 1 0; 0 0 1 | 7.39, 8.03, 16.88 | 865 |

The phonons come from PET-MAD, a potential learned from r²SCAN, which is the one meant here unless another is named, by displacements of 0.02 Å at DFT's lattice. Its atoms were first relaxed, and moved by at most 0.037 Å. The modes are then laid on DFT's own positions. The main supercell has 195 modes besides the translations, all real. Their frequencies in THz are:

```
0.64 0.64 0.64 0.65 0.70 0.71 0.71 0.76 0.76 0.79 0.80 0.80 0.92 0.92 0.96 1.00
1.00 1.06 1.06 1.14 1.14 1.17 1.17 1.18 1.23 1.23 1.26 1.26 1.27 1.32 1.34 1.34
1.34 1.36 1.39 1.39 1.43 1.43 1.43 1.46 1.49 1.49 1.53 1.54 1.54 1.56 1.58 1.58
1.60 1.60 1.61 1.61 1.66 1.68 1.68 1.68 1.72 1.74 1.74 1.76 1.80 1.80 1.82 1.82
1.85 1.86 1.86 1.86 1.97 1.97 1.98 1.98 1.98 2.06 2.09 2.09 2.11 2.11 2.13 2.13
2.15 2.15 2.19 2.20 2.20 2.22 2.22 2.24 2.26 2.35 2.37 2.37 2.37 2.42 2.42 2.48
2.48 2.49 2.49 2.49 2.53 2.56 2.56 2.56 2.60 2.62 2.62 2.67 2.67 2.68 2.68 2.70
2.77 2.77 2.82 2.82 2.83 2.83 2.83 2.87 2.89 2.89 2.90 2.93 3.00 3.02 3.02 3.03
3.09 3.12 3.12 3.16 3.16 3.18 3.18 3.35 3.38 3.40 3.40 3.45 3.45 3.49 3.49 3.50
3.52 3.55 3.55 3.59 3.59 3.62 3.62 3.62 3.64 3.72 3.72 3.77 3.78 3.78 3.84 4.80
4.85 4.94 4.94 4.96 4.96 5.46 5.47 5.47 5.55 5.55 5.71 5.73 5.95 5.96 5.97 5.97
6.01 6.01 6.22 6.22 6.28 6.28 6.32 6.71 6.86 6.86 6.98 6.98 7.01 7.11 7.21 7.21
7.37 7.37 7.39
```

A mode of angular frequency ω has the mean square amplitude σ² = (ħ/2ω) coth(ħω/2kT), in coordinates weighted by the square root of the mass. Summed over the modes, that gives each element's root mean square displacement along one axis, in pm:

| T (K) | Sc | Sn | I |
| --- | --- | --- | --- |
| 0 | 5.1 | 4.8 | 4.7 |
| 75 | 6.6 | 7.9 | 7.3 |
| 150 | 8.6 | 10.8 | 10.0 |
| 300 | 11.8 | 15.2 | 14.0 |
| 600 | 16.5 | 21.5 | 19.8 |

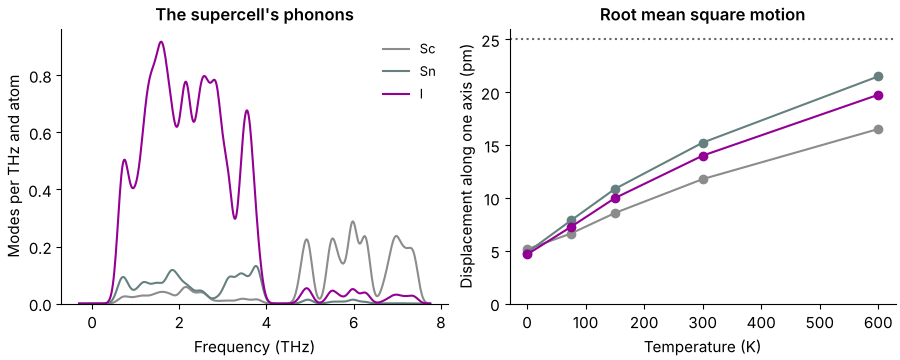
The phonons from which the supercell of 66 atoms is displaced, divided among the elements by their shares of each mode's kinetic energy (left), and each element's harmonic motion (right). Temperatures at which any element passes the dotted line aren't used.

Harmonic motion is taken as a guide only up to 25 pm, and the supercells are displaced as at 0, 300 and 600 K.

### The main supercell, of 66 atoms

At rest its 552 electrons fill 276 bands. VASP's settings, its cycles and its levels round the gap were:

```
ENCUT = 500
EDIFF = 1.98e-05
NBANDS = 336
ISMEAR = 0
SIGMA = 0.02
METAGGA = R2SCAN
LUSE_VDW = True
BPARAM = 11.95
CPARAM = 0.0093
ISYM = -1
```

```
       N       E                     dE             d eps       ncg     rms          rms(c)
DAV:   1    -0.155525506660E+04   -0.15553E+04   -0.16248E+01  3600   0.126E+01    0.831E+00
DAV:   2    -0.155492728029E+04    0.32779E+00   -0.18403E+00  4140   0.656E+00    0.511E+00
DAV:   3    -0.155498952834E+04   -0.62248E-01   -0.37554E-01  4140   0.238E+00    0.212E+00
DAV:   4    -0.155499584226E+04   -0.63139E-02   -0.47034E-02  4110   0.130E+00    0.737E-01
DAV:   5    -0.155499665004E+04   -0.80779E-03   -0.14716E-02  4140   0.517E-01    0.234E-01
DAV:   6    -0.155499626757E+04    0.38248E-03   -0.22636E-03  3990   0.329E-01    0.177E-01
DAV:   7    -0.155499572001E+04    0.54756E-03   -0.11362E-03  3540   0.162E-01    0.365E-02
DAV:   8    -0.155499577687E+04   -0.56858E-04   -0.16701E-04  2670   0.101E-01    0.241E-02
DAV:   9    -0.155499574794E+04    0.28925E-04   -0.24348E-05  1710   0.450E-02    0.149E-02
DAV:  10    -0.155499561619E+04    0.13175E-03   -0.26683E-05  1800   0.401E-02    0.498E-03
DAV:  11    -0.155499561864E+04   -0.24543E-05   -0.99286E-06  1680   0.357E-02    0.285E-03
DAV:  12    -0.155499561752E+04    0.11212E-05   -0.67052E-06  1710   0.280E-02
   1 F= -.15549956E+04 E0= -.15549956E+04  d E =-.474577E-30
```

```
 k-point     2 :       0.0000    0.0000   -0.5000
  band No.  band energies     occupation
    271       2.1961      2.00000
    272       2.1961      2.00000
    273       2.3070      2.00000
    274       2.3132      2.00000
    275       2.3132      2.00000
    276       2.5881      2.00000
    277       4.5245      0.00000
    278       4.5340      0.00000
    279       4.5341      0.00000
    280       4.5829      0.00000
    281       4.5971      0.00000
    282       4.5972      0.00000
 k-point     1 :       0.2500    0.2500    0.2500
  band No.  band energies     occupation
    271       2.1677      2.00000
    272       2.1954      2.00000
    273       2.2535      2.00000
    274       2.2817      2.00000
    275       2.4476      2.00000
    276       2.5343      2.00000
    277       4.5000      0.00000
    278       4.5322      0.00000
    279       4.5499      0.00000
    280       4.5889      0.00000
    281       4.6007      0.00000
    282       4.6323      0.00000
```
The first 12 conduction levels, from the gap outwards: 4.5000 4.5322 4.5499 4.5889 4.6007 4.6323 4.6705 4.6752 4.7057 4.7110 4.7320 4.7645

In the supercell's zone the valence edge lies at (0, 0, −0.5), and the conduction edge at (0.25, 0.25, 0.25). The gap at rest is 4.5000 − 2.5881 = 1.9119 eV, the energy is −1554.9956 eV, and the root mean square force 0.008 eV/Å.

Vibrations mix levels that are closer than a phonon's energy, which here reaches 31 meV. So each edge is followed as the mean of a group of levels, cut off at the widest spacing that starts within 35 meV of the edge and ends beyond 35 meV. That is one level for the valence edge, at 2.5881 eV, and the mean of 2 levels within 0.032 eV for the conduction edge, at 4.5161 eV. Their separation at rest is 1.9280 eV, and its change is taken as the gap's shift.

#### Main supercell at 0 K

Pattern 1, forward: 13 cycles, energy −1554.3693 eV, root mean square force 0.201 eV/Å.

```
 k-point     2 :       0.0000    0.0000   -0.5000
  band No.  band energies     occupation
    271       2.2274      2.00000
    272       2.2809      2.00000
    273       2.3299      2.00000
    274       2.3676      2.00000
    275       2.4712      2.00000
    276       2.6656      2.00000
    277       4.3931      0.00000
    278       4.4446      0.00000
    279       4.4613      0.00000
    280       4.4766      0.00000
    281       4.5646      0.00000
    282       4.5735      0.00000
 k-point     1 :       0.2500    0.2500    0.2500
  band No.  band energies     occupation
    271       2.1993      2.00000
    272       2.2588      2.00000
    273       2.3171      2.00000
    274       2.3746      2.00000
    275       2.5259      2.00000
    276       2.6355      2.00000
    277       4.3884      0.00000
    278       4.4358      0.00000
    279       4.4622      0.00000
    280       4.5055      0.00000
    281       4.5561      0.00000
    282       4.5876      0.00000
```
The first 12 conduction levels, from the gap outwards: 4.3884 4.4358 4.4622 4.5055 4.5561 4.5876 4.6038 4.6413 4.6651 4.6985 4.7041 4.7649

Pattern 1, reversed: 13 cycles, energy −1554.4133 eV, root mean square force 0.183 eV/Å.

```
 k-point     2 :       0.0000    0.0000   -0.5000
  band No.  band energies     occupation
    271       2.1171      2.00000
    272       2.1606      2.00000
    273       2.1998      2.00000
    274       2.2950      2.00000
    275       2.3114      2.00000
    276       2.5582      2.00000
    277       4.5066      0.00000
    278       4.5571      0.00000
    279       4.5788      0.00000
    280       4.5863      0.00000
    281       4.6396      0.00000
    282       4.6432      0.00000
 k-point     1 :       0.2500    0.2500    0.2500
  band No.  band energies     occupation
    271       2.0983      2.00000
    272       2.1473      2.00000
    273       2.1933      2.00000
    274       2.2644      2.00000
    275       2.3996      2.00000
    276       2.5092      2.00000
    277       4.5109      0.00000
    278       4.5549      0.00000
    279       4.5739      0.00000
    280       4.6010      0.00000
    281       4.6362      0.00000
    282       4.6700      0.00000
```
The first 12 conduction levels, from the gap outwards: 4.5109 4.5549 4.5739 4.6010 4.6362 4.6700 4.6916 4.7105 4.7287 4.7569 4.7664 4.8004

Pattern 2, forward: 13 cycles, energy −1554.3741 eV, root mean square force 0.206 eV/Å.

```
 k-point     2 :       0.0000    0.0000   -0.5000
  band No.  band energies     occupation
    271       2.1434      2.00000
    272       2.2446      2.00000
    273       2.2618      2.00000
    274       2.3250      2.00000
    275       2.3983      2.00000
    276       2.6069      2.00000
    277       4.4651      0.00000
    278       4.5125      0.00000
    279       4.5512      0.00000
    280       4.5771      0.00000
    281       4.5992      0.00000
    282       4.6234      0.00000
 k-point     1 :       0.2500    0.2500    0.2500
  band No.  band energies     occupation
    271       2.1411      2.00000
    272       2.1879      2.00000
    273       2.2799      2.00000
    274       2.3095      2.00000
    275       2.4700      2.00000
    276       2.5563      2.00000
    277       4.4690      0.00000
    278       4.5139      0.00000
    279       4.5501      0.00000
    280       4.5787      0.00000
    281       4.6202      0.00000
    282       4.6332      0.00000
```
The first 12 conduction levels, from the gap outwards: 4.4690 4.5139 4.5501 4.5787 4.6202 4.6332 4.6442 4.6938 4.7108 4.7334 4.7497 4.7753

Pattern 2, reversed: 13 cycles, energy −1554.4086 eV, root mean square force 0.190 eV/Å.

```
 k-point     2 :       0.0000    0.0000   -0.5000
  band No.  band energies     occupation
    271       2.1387      2.00000
    272       2.2314      2.00000
    273       2.2585      2.00000
    274       2.3000      2.00000
    275       2.3795      2.00000
    276       2.5921      2.00000
    277       4.4730      0.00000
    278       4.5134      0.00000
    279       4.5442      0.00000
    280       4.5739      0.00000
    281       4.5832      0.00000
    282       4.6038      0.00000
 k-point     1 :       0.2500    0.2500    0.2500
  band No.  band energies     occupation
    271       2.1336      2.00000
    272       2.1799      2.00000
    273       2.2580      2.00000
    274       2.3032      2.00000
    275       2.4569      2.00000
    276       2.5447      2.00000
    277       4.4649      0.00000
    278       4.5121      0.00000
    279       4.5322      0.00000
    280       4.5680      0.00000
    281       4.6006      0.00000
    282       4.6329      0.00000
```
The first 12 conduction levels, from the gap outwards: 4.4649 4.5121 4.5322 4.5680 4.6006 4.6329 4.6483 4.6746 4.6875 4.7072 4.7393 4.7693

Pattern 3, forward: 13 cycles, energy −1554.3697 eV, root mean square force 0.204 eV/Å.

```
 k-point     2 :       0.0000    0.0000   -0.5000
  band No.  band energies     occupation
    271       2.1544      2.00000
    272       2.1885      2.00000
    273       2.2699      2.00000
    274       2.3129      2.00000
    275       2.3911      2.00000
    276       2.6097      1.99999
    277       4.4983      0.00000
    278       4.5278      0.00000
    279       4.5408      0.00000
    280       4.5680      0.00000
    281       4.5736      0.00000
    282       4.6090      0.00000
 k-point     1 :       0.2500    0.2500    0.2500
  band No.  band energies     occupation
    271       2.1421      2.00000
    272       2.1749      2.00000
    273       2.2501      2.00000
    274       2.3060      2.00000
    275       2.4570      2.00000
    276       2.5627      2.00000
    277       4.4764      0.00000
    278       4.5224      0.00000
    279       4.5479      0.00000
    280       4.5664      0.00000
    281       4.6046      0.00000
    282       4.6430      0.00000
```
The first 12 conduction levels, from the gap outwards: 4.4764 4.5224 4.5479 4.5664 4.6046 4.6430 4.6664 4.6931 4.7120 4.7239 4.7656 4.7744

Pattern 3, reversed: 13 cycles, energy −1554.3984 eV, root mean square force 0.193 eV/Å.

```
 k-point     2 :       0.0000    0.0000   -0.5000
  band No.  band energies     occupation
    271       2.1507      2.00000
    272       2.2267      2.00000
    273       2.3096      2.00000
    274       2.3195      2.00000
    275       2.3728      2.00000
    276       2.6020      1.99998
    277       4.4607      0.00000
    278       4.4914      0.00000
    279       4.5428      0.00000
    280       4.5593      0.00000
    281       4.5818      0.00000
    282       4.6171      0.00000
 k-point     1 :       0.2500    0.2500    0.2500
  band No.  band energies     occupation
    271       2.1310      2.00000
    272       2.2095      2.00000
    273       2.2833      2.00000
    274       2.3181      2.00000
    275       2.4593      2.00000
    276       2.5573      2.00000
    277       4.4657      0.00000
    278       4.4925      0.00000
    279       4.5347      0.00000
    280       4.5786      0.00000
    281       4.5906      0.00000
    282       4.6151      0.00000
```
The first 12 conduction levels, from the gap outwards: 4.4657 4.4925 4.5347 4.5786 4.5906 4.6151 4.6299 4.6585 4.6849 4.7311 4.7405 4.7616

| Pattern | Separation, forward (eV) | Reversed (eV) | Their mean (eV) | Less that at rest (meV) | Valence edge's shift (meV) | Conduction edge's shift (meV) |
| --- | --- | --- | --- | --- | --- | --- |
| 1 | 1.7465 | 1.9747 | 1.8606 | −67.4 | +23.8 | −43.6 |
| 2 | 1.8846 | 1.8964 | 1.8905 | −37.5 | +11.4 | −26.1 |
| 3 | 1.8897 | 1.8771 | 1.8834 | −44.6 | +17.8 | −26.8 |

The mean shift of the gap is −49.8 meV, with a standard error of 9.0 meV over the 3 patterns.

#### Main supercell at 300 K

Pattern 1, forward: 13 cycles, energy −1552.1539 eV, root mean square force 0.375 eV/Å.

```
 k-point     2 :       0.0000    0.0000   -0.5000
  band No.  band energies     occupation
    271       2.2779      2.00000
    272       2.3500      2.00000
    273       2.3584      2.00000
    274       2.4172      2.00000
    275       2.5880      2.00000
    276       2.7866      2.00000
    277       4.2755      0.00000
    278       4.3297      0.00000
    279       4.3674      0.00000
    280       4.3950      0.00000
    281       4.5290      0.00000
    282       4.5628      0.00000
 k-point     1 :       0.2500    0.2500    0.2500
  band No.  band energies     occupation
    271       2.2271      2.00000
    272       2.3297      2.00000
    273       2.3708      2.00000
    274       2.4338      2.00000
    275       2.5980      2.00000
    276       2.7832      2.00000
    277       4.2735      0.00000
    278       4.3321      0.00000
    279       4.3661      0.00000
    280       4.4083      0.00000
    281       4.5362      0.00000
    282       4.5429      0.00000
```
The first 12 conduction levels, from the gap outwards: 4.2735 4.3321 4.3661 4.4083 4.5362 4.5429 4.5761 4.5950 4.6566 4.6834 4.6944 4.7493

Pattern 1, reversed: 13 cycles, energy −1552.4227 eV, root mean square force 0.315 eV/Å.

```
 k-point     2 :       0.0000    0.0000   -0.5000
  band No.  band energies     occupation
    271       2.1438      2.00000
    272       2.1746      2.00000
    273       2.1902      2.00000
    274       2.3056      2.00000
    275       2.3501      2.00000
    276       2.5600      2.00000
    277       4.4843      0.00000
    278       4.5242      0.00000
    279       4.5562      0.00000
    280       4.5840      0.00000
    281       4.6454      0.00000
    282       4.6627      0.00000
 k-point     1 :       0.2500    0.2500    0.2500
  band No.  band energies     occupation
    271       2.1274      2.00000
    272       2.1731      2.00000
    273       2.1887      2.00000
    274       2.2918      2.00000
    275       2.4002      2.00000
    276       2.5293      2.00000
    277       4.4951      0.00000
    278       4.5258      0.00000
    279       4.5688      0.00000
    280       4.5846      0.00000
    281       4.6336      0.00000
    282       4.6759      0.00000
```
The first 12 conduction levels, from the gap outwards: 4.4951 4.5258 4.5688 4.5846 4.6336 4.6759 4.6904 4.7046 4.7284 4.7303 4.7579 4.7729

Pattern 2, forward: 13 cycles, energy −1552.2246 eV, root mean square force 0.379 eV/Å.

```
 k-point     2 :       0.0000    0.0000   -0.5000
  band No.  band energies     occupation
    271       2.1034      2.00000
    272       2.2214      2.00000
    273       2.3046      2.00000
    274       2.3619      2.00000
    275       2.5537      2.00000
    276       2.6718      2.00000
    277       4.4067      0.00000
    278       4.4740      0.00000
    279       4.5339      0.00000
    280       4.5656      0.00000
    281       4.5909      0.00000
    282       4.6187      0.00000
 k-point     1 :       0.2500    0.2500    0.2500
  band No.  band energies     occupation
    271       2.1041      2.00000
    272       2.2074      2.00000
    273       2.3039      2.00000
    274       2.3832      2.00000
    275       2.5715      2.00000
    276       2.6447      2.00000
    277       4.4159      0.00000
    278       4.4828      0.00000
    279       4.5437      0.00000
    280       4.5528      0.00000
    281       4.6038      0.00000
    282       4.6341      0.00000
```
The first 12 conduction levels, from the gap outwards: 4.4159 4.4828 4.5437 4.5528 4.6038 4.6341 4.6537 4.6813 4.6961 4.7261 4.7365 4.7521

Pattern 2, reversed: 12 cycles, energy −1552.2753 eV, root mean square force 0.340 eV/Å.

```
 k-point     2 :       0.0000    0.0000   -0.5000
  band No.  band energies     occupation
    271       2.1210      2.00000
    272       2.2025      2.00000
    273       2.2826      2.00000
    274       2.3505      2.00000
    275       2.4475      2.00000
    276       2.6187      2.00000
    277       4.4296      0.00000
    278       4.5066      0.00000
    279       4.5204      0.00000
    280       4.5510      0.00000
    281       4.5700      0.00000
    282       4.6058      0.00000
 k-point     1 :       0.2500    0.2500    0.2500
  band No.  band energies     occupation
    271       2.1301      2.00000
    272       2.1773      2.00000
    273       2.2673      2.00000
    274       2.3859      2.00000
    275       2.4822      2.00000
    276       2.5855      2.00000
    277       4.4220      0.00000
    278       4.4939      0.00000
    279       4.5062      0.00000
    280       4.5583      0.00000
    281       4.5794      0.00000
    282       4.6230      0.00000
```
The first 12 conduction levels, from the gap outwards: 4.4220 4.4939 4.5062 4.5583 4.5794 4.6230 4.6534 4.6658 4.6929 4.7057 4.7175 4.7327

Pattern 3, forward: 23 cycles, energy −1552.1297 eV, root mean square force 0.387 eV/Å.

```
 k-point     2 :       0.0000    0.0000   -0.5000
  band No.  band energies     occupation
    271       2.1296      2.00000
    272       2.1594      2.00000
    273       2.2690      2.00000
    274       2.3382      2.00000
    275       2.4966      2.00000
    276       2.7367      2.00000
    277       4.4500      0.00000
    278       4.5007      0.00000
    279       4.5302      0.00000
    280       4.5325      0.00000
    281       4.5747      0.00000
    282       4.6096      0.00000
 k-point     1 :       0.2500    0.2500    0.2500
  band No.  band energies     occupation
    271       2.1191      2.00000
    272       2.1559      2.00000
    273       2.2690      2.00000
    274       2.3337      2.00000
    275       2.5122      2.00000
    276       2.7160      2.00000
    277       4.4296      0.00000
    278       4.5099      0.00000
    279       4.5301      0.00000
    280       4.5429      0.00000
    281       4.5911      0.00000
    282       4.6342      0.00000
```
The first 12 conduction levels, from the gap outwards: 4.4296 4.5099 4.5301 4.5429 4.5911 4.6342 4.6758 4.6934 4.7056 4.7357 4.7593 4.7857

Pattern 3, reversed: 12 cycles, energy −1552.3750 eV, root mean square force 0.334 eV/Å.

```
 k-point     2 :       0.0000    0.0000   -0.5000
  band No.  band energies     occupation
    271       2.1582      2.00000
    272       2.2454      2.00000
    273       2.3396      2.00000
    274       2.3619      2.00000
    275       2.4343      2.00000
    276       2.6275      2.00000
    277       4.4038      0.00000
    278       4.4335      0.00000
    279       4.5213      0.00000
    280       4.5295      0.00000
    281       4.5532      0.00000
    282       4.6123      0.00000
 k-point     1 :       0.2500    0.2500    0.2500
  band No.  band energies     occupation
    271       2.1547      2.00000
    272       2.2365      2.00000
    273       2.3319      2.00000
    274       2.3763      2.00000
    275       2.4776      2.00000
    276       2.5935      2.00000
    277       4.4024      0.00000
    278       4.4419      0.00000
    279       4.4992      0.00000
    280       4.5510      0.00000
    281       4.5793      0.00000
    282       4.6065      0.00000
```
The first 12 conduction levels, from the gap outwards: 4.4024 4.4419 4.4992 4.5510 4.5793 4.6065 4.6157 4.6406 4.6694 4.6976 4.7336 4.7668

| Pattern | Separation, forward (eV) | Reversed (eV) | Their mean (eV) | Less that at rest (meV) | Valence edge's shift (meV) | Conduction edge's shift (meV) |
| --- | --- | --- | --- | --- | --- | --- |
| 1 | 1.5162 | 1.9505 | 1.7333 | −194.7 | +85.2 | −109.5 |
| 2 | 1.7775 | 1.8393 | 1.8084 | −119.6 | +57.2 | −62.5 |
| 3 | 1.7330 | 1.7947 | 1.7638 | −164.2 | +94.0 | −70.1 |

The mean shift of the gap is −159.5 meV, with a standard error of 21.8 meV over the 3 patterns.

#### Main supercell at 600 K

Pattern 1, forward: 119 cycles, energy −1549.2740 eV, root mean square force 0.561 eV/Å.

```
 k-point     2 :       0.0000    0.0000   -0.5000
  band No.  band energies     occupation
    271       2.3338      2.00000
    272       2.4081      2.00000
    273       2.4313      2.00000
    274       2.4738      2.00000
    275       2.6842      2.00000
    276       2.9735      2.00000
    277       4.1517      0.00000
    278       4.2220      0.00000
    279       4.2732      0.00000
    280       4.3168      0.00000
    281       4.4700      0.00000
    282       4.5075      0.00000
 k-point     1 :       0.2500    0.2500    0.2500
  band No.  band energies     occupation
    271       2.2891      2.00000
    272       2.3993      2.00000
    273       2.4333      2.00000
    274       2.4996      2.00000
    275       2.6781      2.00000
    276       2.9851      2.00000
    277       4.1516      0.00000
    278       4.2231      0.00000
    279       4.2732      0.00000
    280       4.3238      0.00000
    281       4.4774      0.00000
    282       4.5025      0.00000
```
The first 12 conduction levels, from the gap outwards: 4.1516 4.2231 4.2732 4.3238 4.4774 4.5025 4.5217 4.5538 4.6280 4.6562 4.6712 4.7019

Pattern 1, reversed: 21 cycles, energy −1549.9763 eV, root mean square force 0.439 eV/Å.

```
 k-point     2 :       0.0000    0.0000   -0.5000
  band No.  band energies     occupation
    271       2.1746      2.00000
    272       2.2389      2.00000
    273       2.2793      2.00000
    274       2.3430      2.00000
    275       2.4104      2.00000
    276       2.5899      2.00000
    277       4.4568      0.00000
    278       4.4981      0.00000
    279       4.5511      0.00000
    280       4.5707      0.00000
    281       4.6073      0.00000
    282       4.6394      0.00000
 k-point     1 :       0.2500    0.2500    0.2500
  band No.  band energies     occupation
    271       2.1741      2.00000
    272       2.2187      2.00000
    273       2.2752      2.00000
    274       2.3346      2.00000
    275       2.4351      2.00000
    276       2.5700      2.00000
    277       4.4737      0.00000
    278       4.4994      0.00000
    279       4.5656      0.00000
    280       4.5816      0.00000
    281       4.5899      0.00000
    282       4.6270      0.00000
```
The first 12 conduction levels, from the gap outwards: 4.4737 4.4994 4.5656 4.5816 4.5899 4.6270 4.6759 4.6851 4.6963 4.7075 4.7299 4.7551

Pattern 2, forward: 14 cycles, energy −1549.4007 eV, root mean square force 0.570 eV/Å.

```
 k-point     2 :       0.0000    0.0000   -0.5000
  band No.  band energies     occupation
    271       2.1611      2.00000
    272       2.2281      2.00000
    273       2.3401      2.00000
    274       2.4212      2.00000
    275       2.6700      2.00000
    276       2.7472      2.00000
    277       4.3591      0.00000
    278       4.4348      0.00000
    279       4.5111      0.00000
    280       4.5410      0.00000
    281       4.5873      0.00000
    282       4.6079      0.00000
 k-point     1 :       0.2500    0.2500    0.2500
  band No.  band energies     occupation
    271       2.1512      2.00000
    272       2.2471      2.00000
    273       2.3311      2.00000
    274       2.4406      2.00000
    275       2.6714      2.00000
    276       2.7363      2.00000
    277       4.3702      0.00000
    278       4.4476      0.00000
    279       4.5128      0.00000
    280       4.5464      0.00000
    281       4.5873      0.00000
    282       4.6325      0.00000
```
The first 12 conduction levels, from the gap outwards: 4.3702 4.4476 4.5128 4.5464 4.5873 4.6325 4.6471 4.6723 4.6987 4.7134 4.7302 4.7430

Pattern 2, reversed: 13 cycles, energy −1549.5226 eV, root mean square force 0.484 eV/Å.

```
 k-point     2 :       0.0000    0.0000   -0.5000
  band No.  band energies     occupation
    271       2.2027      2.00000
    272       2.2341      2.00000
    273       2.3119      2.00000
    274       2.4088      2.00000
    275       2.4977      2.00000
    276       2.6477      2.00000
    277       4.3771      0.00000
    278       4.4604      0.00000
    279       4.5013      0.00000
    280       4.5171      0.00000
    281       4.5545      0.00000
    282       4.5864      0.00000
 k-point     1 :       0.2500    0.2500    0.2500
  band No.  band energies     occupation
    271       2.2105      2.00000
    272       2.2407      2.00000
    273       2.2994      2.00000
    274       2.4376      2.00000
    275       2.5273      2.00000
    276       2.6226      2.00000
    277       4.3714      0.00000
    278       4.4512      0.00000
    279       4.4803      0.00000
    280       4.5385      0.00000
    281       4.5510      0.00000
    282       4.5917      0.00000
```
The first 12 conduction levels, from the gap outwards: 4.3714 4.4512 4.4803 4.5385 4.5510 4.5917 4.6234 4.6408 4.6746 4.6806 4.6890 4.7051

Pattern 3, forward: 14 cycles, energy −1549.1572 eV, root mean square force 0.586 eV/Å.

```
 k-point     2 :       0.0000    0.0000   -0.5000
  band No.  band energies     occupation
    271       2.1560      2.00000
    272       2.2050      2.00000
    273       2.2738      2.00000
    274       2.3751      2.00000
    275       2.5532      2.00000
    276       2.8975      2.00000
    277       4.4049      0.00000
    278       4.4758      0.00000
    279       4.5016      0.00000
    280       4.5177      0.00000
    281       4.5711      0.00000
    282       4.6109      0.00000
 k-point     1 :       0.2500    0.2500    0.2500
  band No.  band energies     occupation
    271       2.1693      2.00000
    272       2.1956      2.00000
    273       2.2881      2.00000
    274       2.3581      2.00000
    275       2.5608      2.00000
    276       2.8893      2.00000
    277       4.3909      0.00000
    278       4.4884      0.00000
    279       4.5017      0.00000
    280       4.5302      0.00000
    281       4.5792      0.00000
    282       4.6276      0.00000
```
The first 12 conduction levels, from the gap outwards: 4.3909 4.4884 4.5017 4.5302 4.5792 4.6276 4.6716 4.6901 4.7137 4.7383 4.7486 4.7786

Pattern 3, reversed: 13 cycles, energy −1549.8512 eV, root mean square force 0.469 eV/Å.

```
 k-point     2 :       0.0000    0.0000   -0.5000
  band No.  band energies     occupation
    271       2.2250      2.00000
    272       2.2912      2.00000
    273       2.3776      2.00000
    274       2.4251      2.00000
    275       2.4975      2.00000
    276       2.6646      2.00000
    277       4.3476      0.00000
    278       4.3847      0.00000
    279       4.4699      0.00000
    280       4.5032      0.00000
    281       4.5263      0.00000
    282       4.5924      0.00000
 k-point     1 :       0.2500    0.2500    0.2500
  band No.  band energies     occupation
    271       2.2236      2.00000
    272       2.2853      2.00000
    273       2.3874      2.00000
    274       2.4354      2.00000
    275       2.5175      2.00000
    276       2.6359      2.00000
    277       4.3446      0.00000
    278       4.3925      0.00000
    279       4.4476      0.00000
    280       4.5266      0.00000
    281       4.5462      0.00000
    282       4.5804      0.00000
```
The first 12 conduction levels, from the gap outwards: 4.3446 4.3925 4.4476 4.5266 4.5462 4.5804 4.6016 4.6238 4.6358 4.6440 4.7370 4.7691

| Pattern | Separation, forward (eV) | Reversed (eV) | Their mean (eV) | Less that at rest (meV) | Valence edge's shift (meV) | Conduction edge's shift (meV) |
| --- | --- | --- | --- | --- | --- | --- |
| 1 | 1.2139 | 1.8966 | 1.5552 | −372.8 | +193.6 | −179.1 |
| 2 | 1.6617 | 1.7636 | 1.7127 | −215.3 | +109.4 | −106.0 |
| 3 | 1.5422 | 1.7039 | 1.6231 | −304.9 | +193.0 | −112.0 |

The mean shift of the gap is −297.7 meV, with a standard error of 45.6 meV over the 3 patterns.

### The small supercell, of 22 atoms

At rest its 184 electrons fill 92 bands. VASP's settings, its cycles and its levels round the gap were:

```
ENCUT = 500
EDIFF = 6.5999999999999995e-06
NBANDS = 112
ISMEAR = 0
SIGMA = 0.02
METAGGA = R2SCAN
LUSE_VDW = True
BPARAM = 11.95
CPARAM = 0.0093
ISYM = -1
```

```
       N       E                     dE             d eps       ncg     rms          rms(c)
DAV:   1    -0.517463667866E+03   -0.51746E+03   -0.55851E+00  1144   0.127E+01    0.516E+00
DAV:   2    -0.517453199048E+03    0.10469E-01   -0.58015E-01  1336   0.549E+00    0.298E+00
DAV:   3    -0.517469066227E+03   -0.15867E-01   -0.11284E-01  1312   0.172E+00    0.119E+00
DAV:   4    -0.517471795056E+03   -0.27288E-02   -0.26563E-02  1256   0.114E+00    0.249E-01
DAV:   5    -0.517471852985E+03   -0.57929E-04   -0.37548E-03  1320   0.462E-01    0.145E-01
DAV:   6    -0.517471834003E+03    0.18983E-04   -0.55973E-04  1216   0.144E-01    0.911E-02
DAV:   7    -0.517471532840E+03    0.30116E-03   -0.46463E-04  1192   0.136E-01    0.351E-02
DAV:   8    -0.517471602201E+03   -0.69361E-04   -0.64986E-05   664   0.769E-02    0.163E-02
DAV:   9    -0.517471604244E+03   -0.20434E-05   -0.21285E-05   576   0.379E-02    0.158E-02
DAV:  10    -0.517471606716E+03   -0.24724E-05   -0.34805E-06   512   0.317E-02    0.161E-02
DAV:  11    -0.517471599896E+03    0.68203E-05   -0.22959E-06   536   0.343E-02    0.131E-02
DAV:  12    -0.517471539191E+03    0.60705E-04   -0.79197E-06   544   0.623E-02    0.137E-02
DAV:  13    -0.517471521671E+03    0.17520E-04   -0.27717E-06   552   0.254E-02    0.146E-02
DAV:  14    -0.517471516541E+03    0.51299E-05   -0.18373E-06   528   0.301E-02
   1 F= -.51747152E+03 E0= -.51747152E+03  d E =-.111572E-57
```

```
 k-point     2 :       0.0000    0.0000   -0.5000
  band No.  band energies     occupation
     87       1.8354      2.00000
     88       1.9218      2.00000
     89       1.9230      2.00000
     90       2.0692      2.00000
     91       2.3199      2.00000
     92       2.6022      2.00000
     93       4.5323      0.00000
     94       4.5958      0.00000
     95       4.6626      0.00000
     96       4.8186      0.00000
     97       4.8374      0.00000
     98       4.8940      0.00000
 k-point     3 :      -0.5000    0.3333    0.0000
  band No.  band energies     occupation
     87       1.6400      2.00000
     88       1.6829      2.00000
     89       1.7996      2.00000
     90       1.8380      2.00000
     91       2.2191      2.00000
     92       2.2748      2.00000
     93       4.5193      0.00000
     94       4.5687      0.00000
     95       4.6925      0.00000
     96       4.7354      0.00000
     97       4.8489      0.00000
     98       4.8529      0.00000
```

In the supercell's zone the valence edge lies at (0, 0, −0.5), and the conduction edge at (−0.5, 0.333, 0). The gap at rest is 4.5193 − 2.6022 = 1.9171 eV, the energy is −517.4715 eV, and the root mean square force 0.072 eV/Å.

Vibrations mix levels that are closer than a phonon's energy, which here reaches 31 meV. So each edge is followed as the mean of a group of levels, cut off at the widest spacing that starts within 35 meV of the edge and ends beyond 35 meV. That is one level for the valence edge, at 2.6022 eV, and one level for the conduction edge, at 4.5193 eV. Their separation at rest is 1.9171 eV, and its change is taken as the gap's shift.

#### Small supercell at 300 K

Pattern 1, forward: 12 cycles, energy −516.5183 eV, root mean square force 0.370 eV/Å.

```
 k-point     2 :       0.0000    0.0000   -0.5000
  band No.  band energies     occupation
     87       1.8846      2.00000
     88       1.9353      2.00000
     89       1.9953      2.00000
     90       2.0885      2.00000
     91       2.2956      2.00000
     92       2.6155      1.99446
     93       4.4786      0.00000
     94       4.5771      0.00000
     95       4.6470      0.00000
     96       4.8006      0.00000
     97       4.8283      0.00000
     98       4.8748      0.00000
 k-point     3 :      -0.5000    0.3333    0.0000
  band No.  band energies     occupation
     87       1.6629      2.00000
     88       1.7632      2.00000
     89       1.8230      2.00000
     90       1.9302      2.00000
     91       2.2355      2.00000
     92       2.2818      2.00000
     93       4.5042      0.00000
     94       4.5621      0.00000
     95       4.6752      0.00000
     96       4.7087      0.00000
     97       4.8075      0.00000
     98       4.8311      0.00000
```

Pattern 1, reversed: 14 cycles, energy −516.7061 eV, root mean square force 0.370 eV/Å.

```
 k-point     2 :       0.0000    0.0000   -0.5000
  band No.  band energies     occupation
     87       1.8960      2.00000
     88       1.9474      2.00000
     89       2.0140      2.00000
     90       2.1831      2.00000
     91       2.3342      2.00000
     92       2.5599      1.89309
     93       4.5995      0.00000
     94       4.6087      0.00000
     95       4.7302      0.00000
     96       4.8495      0.00000
     97       4.8802      0.00000
     98       4.9016      0.00000
 k-point     3 :      -0.5000    0.3333    0.0000
  band No.  band energies     occupation
     87       1.7236      2.00000
     88       1.8077      2.00000
     89       1.9151      2.00000
     90       1.9855      2.00000
     91       2.2314      2.00000
     92       2.3212      2.00000
     93       4.5507      0.00000
     94       4.6194      0.00000
     95       4.7060      0.00000
     96       4.8044      0.00000
     97       4.8580      0.00000
     98       4.9170      0.00000
```

Pattern 2, forward: 13 cycles, energy −516.4983 eV, root mean square force 0.362 eV/Å.

```
 k-point     2 :       0.0000    0.0000   -0.5000
  band No.  band energies     occupation
     87       1.8442      2.00000
     88       1.8609      2.00000
     89       1.9667      2.00000
     90       2.0856      2.00000
     91       2.3215      2.00000
     92       2.5911      2.00000
     93       4.5257      0.00000
     94       4.6189      0.00000
     95       4.6765      0.00000
     96       4.7505      0.00000
     97       4.8380      0.00000
     98       4.8813      0.00000
 k-point     3 :      -0.5000    0.3333    0.0000
  band No.  band energies     occupation
     87       1.6944      2.00000
     88       1.7240      2.00000
     89       1.7958      2.00000
     90       1.9190      2.00000
     91       2.2305      2.00000
     92       2.4035      2.00000
     93       4.5334      0.00000
     94       4.6052      0.00000
     95       4.6947      0.00000
     96       4.7670      0.00000
     97       4.8366      0.00000
     98       4.8686      0.00000
```

Pattern 2, reversed: 12 cycles, energy −516.7557 eV, root mean square force 0.331 eV/Å.

```
 k-point     2 :       0.0000    0.0000   -0.5000
  band No.  band energies     occupation
     87       1.9839      2.00000
     88       2.0344      2.00000
     89       2.0743      2.00000
     90       2.1859      2.00000
     91       2.3553      2.00000
     92       2.6460      1.99856
     93       4.4756      0.00000
     94       4.5682      0.00000
     95       4.6418      0.00000
     96       4.7306      0.00000
     97       4.7650      0.00000
     98       4.8308      0.00000
 k-point     3 :      -0.5000    0.3333    0.0000
  band No.  band energies     occupation
     87       1.7644      2.00000
     88       1.8148      2.00000
     89       1.9167      2.00000
     90       2.0130      2.00000
     91       2.1212      2.00000
     92       2.3816      2.00000
     93       4.4663      0.00000
     94       4.4960      0.00000
     95       4.6194      0.00000
     96       4.7075      0.00000
     97       4.7494      0.00000
     98       4.8021      0.00000
```

| Pattern | Separation, forward (eV) | Reversed (eV) | Their mean (eV) | Less that at rest (meV) | Valence edge's shift (meV) | Conduction edge's shift (meV) |
| --- | --- | --- | --- | --- | --- | --- |
| 1 | 1.8887 | 1.9908 | 1.9398 | +22.6 | −14.5 | +8.1 |
| 2 | 1.9423 | 1.8203 | 1.8813 | −35.8 | +16.4 | −19.4 |

The mean shift of the gap is −6.6 meV, with a standard error of 29.2 meV over the 2 patterns.

### Wider groups of levels

Displacements also make the edge's levels repel those a little further out. That narrows the gap in the real crystal too, but a supercell holds only a few of those levels, and one that happens to lie close can push far too hard. In a flat band the outermost level is also just that of the site which the displacements favour most. The mean of a wider group, cut off at the widest spacing between 0.15 and 0.35 eV from the edge, has none of these effects among its own levels, real or not, though it keeps those with deeper ones, and may take in other bands that move differently. Its difference from the edge's own shift is counted as an error. In the main supercell the wide groups have 1 and 12 of the valence and conduction levels, whose means lie 2.0505 eV apart at rest. In the small supercell the wide groups have 1 and 2 of the valence and conduction levels, whose means lie 1.9418 eV apart at rest.

| Supercell | T (K) | Pattern | Separation, forward (eV) | Reversed (eV) | Their mean less that at rest (meV) |
| --- | --- | --- | --- | --- | --- |
| Main | 0 | 1 | 1.9188 | 2.1086 | −36.8 |
| Main | 0 | 2 | 2.0325 | 2.0360 | −16.3 |
| Main | 0 | 3 | 2.0316 | 2.0216 | −23.8 |
| Main | 300 | 1 | 1.7479 | 2.0957 | −128.7 |
| Main | 300 | 2 | 1.9514 | 1.9939 | −77.8 |
| Main | 300 | 3 | 1.8961 | 1.9728 | −116.0 |
| Main | 600 | 1 | 1.5002 | 2.0423 | −279.2 |
| Main | 600 | 2 | 1.8613 | 1.9354 | −152.1 |
| Main | 600 | 3 | 1.7241 | 1.9062 | −235.4 |
| Small | 300 | 1 | 1.9177 | 2.0252 | +29.6 |
| Small | 300 | 2 | 1.9782 | 1.8352 | −35.1 |

### The amplitudes against DFT's forces

The displaced supercells also test the amplitudes. DFT's forces F do the work W = −F·u against the displacements u, which for harmonic motion is twice the energy E above rest. So 2E − W/2 is the quadratic part of DFT's energy, which should equal the potential's harmonic energy, and W/2 − E is the quartic part.

| T (K) | Pattern | Potential's harmonic energy (eV) | E, mean of the pair (eV) | W, mean of the pair (eV) | Quadratic part (eV) | Quartic part (eV) |
| --- | --- | --- | --- | --- | --- | --- |
| 0 | 1 | 0.586 | 0.604 | 1.211 | 0.603 | 0.001 |
| 0 | 2 | 0.586 | 0.604 | 1.214 | 0.602 | 0.003 |
| 0 | 3 | 0.586 | 0.612 | 1.228 | 0.609 | 0.002 |
| 300 | 1 | 2.582 | 2.707 | 5.467 | 2.681 | 0.026 |
| 300 | 2 | 2.582 | 2.746 | 5.631 | 2.676 | 0.070 |
| 300 | 3 | 2.582 | 2.743 | 5.594 | 2.690 | 0.054 |
| 600 | 1 | 5.072 | 5.370 | 10.957 | 5.263 | 0.108 |
| 600 | 2 | 5.072 | 5.534 | 11.646 | 5.245 | 0.289 |
| 600 | 3 | 5.072 | 5.491 | 11.409 | 5.278 | 0.213 |

The mean work over twice the potential's mean harmonic energy is r = 1.038 at 0 K, r = 1.077 at 300 K and r = 1.118 at 600 K. A ratio above 1, from either part, means that DFT's own amplitudes would be smaller. Their squares, and with them the shift, go as 1/√r at 0 K and nearer to 1/r when warm.

### Polar waves longer than the supercell

A periodic supercell holds no wave longer than itself, and so misses the long-range field of those longitudinal optical phonons, which binds a free electron and a free hole. That part is added by Fröhlich's model, to lowest order, over a sphere of wave vectors with the volume of the supercell's zone. Its radius is q = (6π²/2594)^(1/3) = 0.2837 Å⁻¹. A phonon of energy ħω and strength s moves an edge of mass m into the gap by s (e²k/π) [(n + 1) arctan(q/k) + (n/2) ln|(q − k)/(q + k)|], where k = √(2mω/ħ), n is its Bose occupation and e² = 14.400 eV Å. The second term, for absorption, works against the first, so this part need not grow on warming. Its singularity at q = k is rounded off over a tenth of k.

The phonons and strengths are the poles of the inverse of the direction-averaged permittivity, from this structure's Born charges, modes at Γ and electronic permittivity, ε∞ = 5.274. Those three are taken from the calculation of the permittivity and Born charges, by perturbation theory and finite displacements. The strengths add up to 0.0904, which is 1/ε∞ less the inverse of the static permittivity. The bands' curvatures are second differences of VASP's r²SCAN levels in the relaxed structure, at each edge and 0.05 Å⁻¹ to either side of it:

| Inverse mass (1/mₑ) | Along x | Along y | Along z |
| --- | --- | --- | --- |
| Holes | −0.042 | 0.315 | 2.142 |
| Electrons | 0.509 | 0.131 | 0.110 |

The masses are the inverses of these, and are capped at 50 electron masses. An inverse mass under 0.1 means that the level moves by under 1 meV over that step, or the wrong way, so it shows little more than that the band is flat there. The formula is averaged over 400 directions d, along each of which the inverse mass is the sum of d²/m over x, y and z.

| Phonon (meV) | Strength s | Hole at 0 K (meV) | Electron at 0 K (meV) | Hole at 300 K (meV) | Electron at 300 K (meV) | Hole at 600 K (meV) | Electron at 600 K (meV) |
| --- | --- | --- | --- | --- | --- | --- | --- |
| 6.05 | 0.0003 | 0.1 | 0.1 | 0.4 | 0.6 | 0.7 | 1.0 |
| 6.67 | 0.0002 | 0.1 | 0.1 | 0.3 | 0.4 | 0.5 | 0.7 |
| 7.44 | 0.0001 | 0.0 | 0.1 | 0.1 | 0.2 | 0.2 | 0.3 |
| 8.63 | 0.0022 | 0.9 | 1.3 | 2.5 | 3.4 | 4.4 | 6.0 |
| 8.91 | 0.0007 | 0.3 | 0.4 | 0.8 | 1.0 | 1.3 | 1.8 |
| 9.04 | 0.0014 | 0.6 | 0.8 | 1.5 | 2.1 | 2.7 | 3.6 |
| 9.61 | 0.0001 | 0.1 | 0.1 | 0.1 | 0.2 | 0.3 | 0.3 |
| 9.85 | 0.0013 | 0.5 | 0.8 | 1.3 | 1.8 | 2.3 | 3.0 |
| 10.00 | 0.0030 | 1.3 | 1.8 | 3.2 | 4.3 | 5.4 | 7.2 |
| 11.13 | 0.0012 | 0.5 | 0.7 | 1.2 | 1.5 | 1.9 | 2.5 |
| 12.06 | 0.0002 | 0.1 | 0.1 | 0.2 | 0.3 | 0.3 | 0.4 |
| 12.25 | 0.0007 | 0.3 | 0.5 | 0.7 | 0.9 | 1.1 | 1.4 |
| 12.47 | 0.0001 | 0.0 | 0.1 | 0.1 | 0.1 | 0.2 | 0.2 |
| 13.31 | 0.0088 | 4.3 | 5.9 | 8.1 | 10.6 | 13.1 | 16.6 |
| 14.60 | 0.0009 | 0.5 | 0.6 | 0.8 | 1.0 | 1.3 | 1.6 |
| 16.71 | 0.0093 | 4.9 | 6.7 | 7.9 | 10.0 | 12.1 | 14.5 |
| 20.91 | 0.0036 | 2.0 | 2.7 | 2.8 | 3.4 | 4.0 | 4.5 |
| 24.19 | 0.0035 | 2.1 | 2.8 | 2.7 | 3.3 | 3.8 | 3.9 |
| 25.48 | 0.0004 | 0.3 | 0.3 | 0.3 | 0.4 | 0.4 | 0.4 |
| 27.23 | 0.0314 | 19.4 | 25.9 | 23.9 | 27.7 | 31.5 | 30.9 |
| 29.71 | 0.0016 | 1.0 | 1.3 | 1.2 | 1.4 | 1.5 | 1.4 |
| 31.14 | 0.0191 | 12.3 | 16.3 | 14.4 | 16.4 | 18.1 | 16.4 |
| Sum | 0.0904 | 51.6 | 69.4 | 74.6 | 90.8 | 107.2 | 118.9 |

Both edges move into the gap, so its shift is minus their sum. A band isn't parabolic over the whole sphere, so the sum is repeated with every mass halved and doubled, and the larger change is its error bar.

| T (K) | Shift of the gap (meV) | With the masses halved | Doubled | Error bar |
| --- | --- | --- | --- | --- |
| 0 | −121.1 | −96.1 | −146.9 | 25.8 |
| 300 | −165.4 | −148.1 | −161.3 | 17.3 |
| 600 | −226.1 | −222.8 | −175.1 | 51.0 |

Fröhlich's coupling constant, the sum of s e²k/2ħω averaged over directions, is 3.49 for holes and 5.05 for electrons with these masses. The carriers' calculation uses its own bands' thermally averaged masses and one effective phonon, so its constants differ.

### Thermal expansion

The supercells keep the static lattice. In the calculation of compression and biaxial strain, VASP's relaxations under pressure changed this polymorph's gap by dE/d ln V = 1.92 eV. The calculation of thermal expansion and heat capacity works to first order in the phonons' Grüneisen tensors, in the structure search's learned potential, which isn't PET-MAD. It gave the volume's expansion coefficient, in 10⁻⁶/K, as 70.4 at 100 K, 76.1 at 200 K, 77.4 at 300 K, 77.9 at 400 K and 78.2 at 600 K. That is joined by straight lines from zero at 0 K and integrated. This leaves out the expansion by zero-point motion, and takes the cell to swell in the shape in which it shrinks under pressure.

| T (K) | ΔV/V | Shift of the gap (meV) |
| --- | --- | --- |
| 300 | 0.01852 | 1.92 eV × 0.01852 = +35.6 |
| 600 | 0.04189 | 1.92 eV × 0.04189 = +80.5 |

### Error bars and the sum

The sampling error is the standard error over the patterns. The error from the choice of levels is the difference from the wide groups' mean shifts, of −25.6 meV at 0 K, −107.5 meV at 300 K and −222.2 meV at 600 K. The error from the size is the difference between the two supercells' wide groups at 300 K, |−107.5 − (−2.8)| = 104.7 meV, or that difference's standard error of 35.8 meV if it is more. It includes the smaller supercell's sampling noise and its coarser sum over the electrons' wave vectors, and tests no direction in which the two are equally long. At another temperature it is multiplied by the ratio of the wide groups' shifts, capped at 2. The error from the amplitudes is the shift times |1/√r − 1| at 0 K, and times |1/r − 1| above.

| T (K) | Sampling (meV) | Choice of levels (meV) | Supercell's size, by the wider groups (meV) | Amplitudes (meV) | In quadrature (meV) | DFT's restoring work over the harmonic one |
| --- | --- | --- | --- | --- | --- | --- |
| 0 | 9.0 | 24.2 | 25.0 | 0.9 | 35.9 | 1.04 |
| 300 | 21.8 | 52.0 | 104.7 | 11.5 | 119.5 | 1.08 |
| 600 | 45.6 | 75.5 | 209.5 | 31.3 | 229.4 | 1.12 |

The parts add up as follows, and their bars in quadrature.

| T (K) | In the supercell (meV) | By longer polar waves (meV) | By expansion (meV) | In all (meV) |
| --- | --- | --- | --- | --- |
| 0 | −50 ± 36 | −121 ± 26 | 0 | −171 ± 44 |
| 300 | −159 ± 119 | −165 ± 17 | +36 | −288 ± 121 |
| 600 | −298 ± 229 | −226 ± 51 | +81 | −443 ± 235 |

Between 300 and 600 K the slope is (−443 − (−288))/300 = −0.517 meV/K. The patterns' own slopes in the supercell are −0.594, −0.319 and −0.469 meV/K, with a standard error of 0.079. The errors from the levels, the size and the amplitudes change between those temperatures by 0.078, 0.349 and 0.066 meV/K, and all four in quadrature give ±0.372 meV/K.

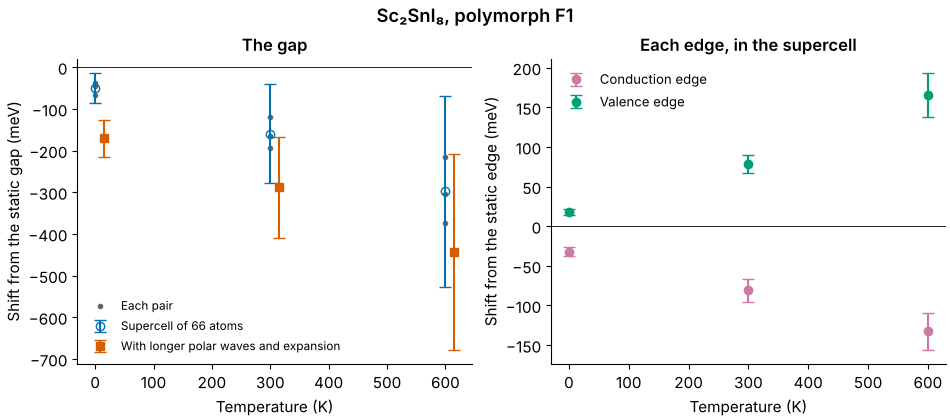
The gap's shift from its value with the atoms at rest, with its error bars (left), and each edge's shift in the main supercell, with its standard error (right). Points of one temperature are set a little apart.

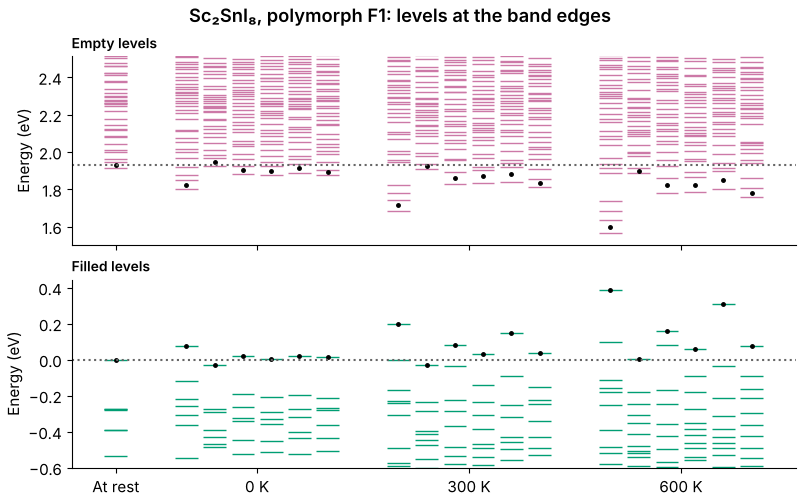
The levels at each band edge's wave vector in the main supercell, at rest and in each displaced arrangement that is used, measured from the highest filled level at rest. Black dots are the means that stand for the edges, and the dotted lines are those at rest.

### Limits

No bar covers the functional's error in the coupling, or the error of the expansion's part. Self-trapping and spin–orbit coupling are left out. Each edge is followed at one wave vector, and another may pass it.

The conduction edge lies among many close levels, so its outermost ones pick out whichever sites the displacements favour. Reversal doesn't cancel that, and it grows with the supercell. Its wider group moves by −8, −29 and −57 meV, which that edge's standard errors don't cover, and the error from the choice of levels is one-sided, towards a smaller shift.

Fröhlich's coupling constant is 3.5 for holes and 5.1 for electrons, from the masses at the very edges and summed over all polar phonons (thermally averaged masses and one effective phonon, as used for mobility, give other values). The longer polar waves are taken only to lowest order, which no bar covers.

The longer polar waves' part is for a free electron and a free hole, and would be smaller for a bound pair. Its bar is from halving and doubling the masses.

The expansion by zero-point motion is left out.

### Wall time and hardware

Phonons by finite displacements in PET-MAD, supercells of 66 and 22 atoms: 110 s of wall time on 16 virtual x86-64 CPUs (AMD EPYC), loading included

## Molecular dynamics of Sc2SnI8, polymorph F1

Classical molecular dynamics in a learned interatomic potential, by velocity Verlet with stochastic rescaling of the velocities and of the cell, which sample the constant-temperature, constant-pressure ensemble. It asks whether the structure survives heat, where it melts, and how its atoms move. The nuclei are classical, which overstates the heat capacity and the expansion of light or stiffly bound atoms near room temperature, and understates their motion. The potential has no explicit electrons. The runs last tens of picoseconds in small boxes, so surviving them shows that nothing happens quickly, and says nothing of slow decomposition.

Polymorph F1 has several orderings. Only F1-1 was run, and it stands for orderings that have 100% of the weight at 300 K. No run is long enough for the orderings to come to equilibrium, so each keeps the one that it began with unless atoms are seen to move.

### The box

Relaxed again in the learned potential, the cell has 22 atoms, with a = 7.333, b = 7.943 and c = 16.748 Å, α = 78.2°, β = 77.4° and γ = 62.8°. Its volume is 38.191 Å³ per atom, 2.8% less than in r²SCAN+rVV10. This is the smallest cell with its shortest edges, and all directions below refer to it.

| Atom | Element | x | y | z |
| --- | --- | --- | --- | --- |
| 1 | Sc | 0.2497 | 0.5595 | 0.4409 |
| 2 | Sc | 0.2439 | 0.7998 | 0.1983 |
| 3 | Sc | 0.7503 | 0.4405 | 0.5591 |
| 4 | Sc | 0.7561 | 0.2002 | 0.8017 |
| 5 | Sn | 0.7429 | 0.9292 | 0.0760 |
| 6 | Sn | 0.2571 | 0.0708 | 0.9240 |
| 7 | I | 0.2597 | 0.1479 | 0.1154 |
| 8 | I | 0.8051 | 0.7700 | 0.4748 |
| 9 | I | 0.2197 | 0.6866 | 0.0497 |
| 10 | I | 0.2775 | 0.8958 | 0.3491 |
| 11 | I | 0.6871 | 0.5875 | 0.1633 |
| 12 | I | 0.8016 | 0.0129 | 0.2309 |
| 13 | I | 0.7803 | 0.3134 | 0.9503 |
| 14 | I | 0.6940 | 0.3416 | 0.4138 |
| 15 | I | 0.3060 | 0.6584 | 0.5862 |
| 16 | I | 0.3129 | 0.4125 | 0.8367 |
| 17 | I | 0.1949 | 0.2300 | 0.5252 |
| 18 | I | 0.1984 | 0.9871 | 0.7691 |
| 19 | I | 0.7225 | 0.1042 | 0.6509 |
| 20 | I | 0.7790 | 0.5390 | 0.7103 |
| 21 | I | 0.2210 | 0.4610 | 0.2897 |
| 22 | I | 0.7403 | 0.8521 | 0.8846 |

It was repeated 3×3×2 times, which gives 396 atoms and a box 19.4 Å wide at its narrowest. The time step was 3 fs, set by the lightest atom.

### Heating until it flows

Three independent runs began at 100 K and were heated at 20 K/ps at zero pressure, with the cell free to change size and shape. The first run's table has every element. Each row is a mean over 2 ps. An element's order is the projection of its 20 strongest Bragg amplitudes on those of the crystal at rest, Re Σ F(hkl) F₀(hkl)* / Σ |F₀(hkl)|². Vibration lowers it gently, and melting takes it to 0. Its move is the mean squared shift, in Å², of its atoms' mean positions since two rows before. The order counts as lost from where its mean over the atoms stays under 0.25, which sliding layers or turning groups can bring about too. The box flows from where every element's move stays over 1.5 Å².

| T (K) | Enthalpy (meV/atom) | V (Å³/atom) | Sc order | Sn order | I order | Mean order | Sc move | Sn move | I move |
| --- | --- | --- | --- | --- | --- | --- | --- | --- | --- |
| 120 | 0.0 | 38.531 | 0.98 | 0.99 | 0.96 | 0.97 | 0.00 | 0.00 | 0.00 |
| 160 | 9.6 | 38.597 | 0.98 | 0.98 | 0.94 | 0.95 | 0.00 | 0.00 | 0.00 |
| 199 | 21.3 | 38.659 | 0.97 | 0.98 | 0.93 | 0.94 | 0.00 | 0.01 | 0.00 |
| 239 | 31.9 | 38.756 | 0.97 | 0.97 | 0.91 | 0.93 | 0.00 | 0.00 | 0.00 |
| 279 | 43.4 | 38.980 | 0.96 | 0.97 | 0.89 | 0.91 | 0.00 | 0.00 | 0.00 |
| 319 | 50.7 | 39.297 | 0.95 | 0.96 | 0.89 | 0.91 | 0.00 | 0.01 | 0.01 |
| 358 | 60.8 | 39.054 | 0.95 | 0.96 | 0.88 | 0.90 | 0.01 | 0.01 | 0.01 |
| 398 | 74.5 | 39.467 | 0.95 | 0.95 | 0.86 | 0.88 | 0.00 | 0.01 | 0.01 |
| 438 | 86.9 | 39.524 | 0.94 | 0.95 | 0.85 | 0.88 | 0.01 | 0.01 | 0.01 |
| 478 | 96.8 | 39.664 | 0.94 | 0.95 | 0.84 | 0.87 | 0.01 | 0.02 | 0.01 |
| 518 | 106.1 | 39.813 | 0.93 | 0.94 | 0.82 | 0.85 | 0.01 | 0.02 | 0.01 |
| 557 | 113.0 | 39.968 | 0.92 | 0.94 | 0.82 | 0.85 | 0.01 | 0.01 | 0.01 |
| 597 | 128.1 | 39.849 | 0.92 | 0.94 | 0.81 | 0.84 | 0.01 | 0.03 | 0.02 |
| 637 | 133.8 | 40.092 | 0.92 | 0.93 | 0.79 | 0.83 | 0.02 | 0.03 | 0.02 |
| 677 | 143.8 | 40.153 | 0.91 | 0.92 | 0.78 | 0.82 | 0.01 | 0.02 | 0.02 |
| 716 | 162.9 | 40.964 | 0.90 | 0.92 | 0.77 | 0.80 | 0.01 | 0.02 | 0.02 |
| 756 | 177.9 | 41.068 | 0.89 | 0.90 | 0.73 | 0.78 | 0.02 | 0.03 | 0.03 |
| 796 | 193.1 | 41.309 | 0.88 | 0.89 | 0.71 | 0.76 | 0.03 | 0.05 | 0.04 |
| 836 | 196.8 | 41.764 | 0.87 | 0.89 | 0.69 | 0.74 | 0.03 | 0.05 | 0.05 |
| 876 | 204.4 | 41.941 | 0.87 | 0.90 | 0.70 | 0.75 | 0.04 | 0.07 | 0.05 |
| 915 | 221.5 | 41.642 | 0.85 | 0.88 | 0.66 | 0.71 | 0.03 | 0.05 | 0.04 |
| 955 | 224.1 | 41.499 | 0.83 | 0.86 | 0.64 | 0.70 | 0.03 | 0.07 | 0.04 |
| 995 | 228.8 | 41.345 | 0.84 | 0.88 | 0.65 | 0.71 | 0.03 | 0.04 | 0.04 |
| 1035 | 253.4 | 41.305 | 0.84 | 0.87 | 0.63 | 0.69 | 0.04 | 0.08 | 0.05 |
| 1074 | 259.5 | 41.468 | 0.85 | 0.86 | 0.64 | 0.70 | 0.04 | 0.05 | 0.05 |
| 1114 | 278.0 | 41.856 | 0.83 | 0.85 | 0.60 | 0.67 | 0.03 | 0.09 | 0.05 |
| 1154 | 290.1 | 42.437 | 0.81 | 0.82 | 0.58 | 0.64 | 0.04 | 0.12 | 0.05 |
| 1194 | 307.4 | 42.571 | 0.77 | 0.77 | 0.53 | 0.60 | 0.09 | 0.43 | 0.11 |
| 1234 | 320.5 | 42.894 | 0.77 | 0.72 | 0.51 | 0.58 | 0.13 | 0.81 | 0.14 |
| 1273 | 330.5 | 43.387 | 0.76 | 0.73 | 0.50 | 0.57 | 0.06 | 0.57 | 0.09 |
| 1313 | 346.5 | 43.556 | 0.78 | 0.74 | 0.51 | 0.58 | 0.09 | 0.62 | 0.14 |
| 1353 | 372.4 | 43.971 | 0.73 | 0.67 | 0.46 | 0.53 | 0.19 | 1.02 | 0.25 |
| 1393 | 381.2 | 44.810 | 0.69 | 0.63 | 0.40 | 0.47 | 0.26 | 1.41 | 0.33 |
| 1433 | 401.9 | 45.705 | 0.62 | 0.59 | 0.31 | 0.39 | 0.56 | 1.55 | 0.86 |
| 1472 | 417.4 | 45.679 | 0.63 | 0.58 | 0.30 | 0.38 | 0.31 | 1.72 | 0.60 |
| 1512 | 445.1 | 46.653 | 0.62 | 0.55 | 0.31 | 0.39 | 0.54 | 1.89 | 0.82 |
| 1552 | 481.1 | 47.730 | 0.48 | 0.35 | 0.20 | 0.26 | 0.70 | 2.97 | 1.63 |
| 1592 | 518.5 | 49.415 | 0.28 | 0.14 | 0.07 | 0.11 | 2.08 | 9.24 | 4.09 |
| 1631 | 560.5 | 51.323 | 0.09 | 0.12 | 0.03 | 0.05 | 4.54 | 10.38 | 8.10 |
| 1671 | 603.5 | 53.712 | 0.04 | 0.03 | 0.01 | 0.02 | 11.97 | 20.37 | 16.58 |
| 1711 | 619.2 | 55.540 | 0.00 | 0.01 | 0.00 | 0.00 | 11.36 | 27.82 | 18.60 |
| 1751 | 643.3 | 57.244 | 0.00 | 0.00 | 0.00 | 0.00 | 13.90 | 23.83 | 21.50 |
| 1791 | 647.8 | 59.342 | 0.00 | 0.01 | 0.00 | 0.00 | 16.58 | 28.60 | 23.61 |

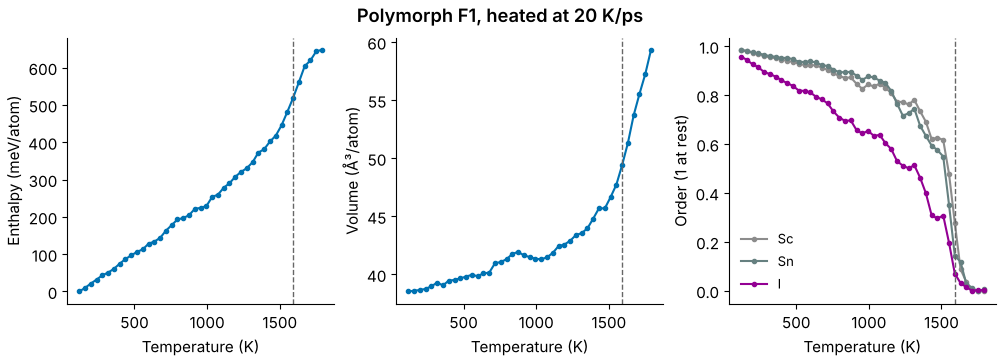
The enthalpy (from the first point), volume and each element's order as polymorph F1 is heated at 20 K/ps in the learned potential. The dashed line, at 1592 K, is where the order's mean over the atoms falls under 0.25 for good.

Heated at 20 K/ps, the crystal lost its order at about 1592 K and flowed from there. A perfect crystal with no surface superheats at this rate, so it would melt below where it flowed.

Another run, with the order's mean over the atoms, and the least move among the elements:

| T (K) | Enthalpy (meV/atom) | V (Å³/atom) | Mean order | Move |
| --- | --- | --- | --- | --- |
| 120 | 0.0 | 38.309 | 0.97 | 0.00 |
| 160 | 10.2 | 38.358 | 0.96 | 0.00 |
| 199 | 20.9 | 38.625 | 0.95 | 0.00 |
| 239 | 31.3 | 38.932 | 0.93 | 0.00 |
| 279 | 41.1 | 38.871 | 0.93 | 0.00 |
| 319 | 52.5 | 38.889 | 0.92 | 0.00 |
| 358 | 62.5 | 39.194 | 0.90 | 0.00 |
| 398 | 74.6 | 39.496 | 0.89 | 0.00 |
| 438 | 84.1 | 39.231 | 0.88 | 0.01 |
| 478 | 98.3 | 39.415 | 0.86 | 0.01 |
| 518 | 109.8 | 39.481 | 0.86 | 0.00 |
| 557 | 119.3 | 39.887 | 0.85 | 0.01 |
| 597 | 125.9 | 40.034 | 0.83 | 0.01 |
| 637 | 140.7 | 40.343 | 0.81 | 0.02 |
| 677 | 155.1 | 40.404 | 0.80 | 0.02 |
| 716 | 162.1 | 40.473 | 0.79 | 0.02 |
| 756 | 170.9 | 40.585 | 0.78 | 0.03 |
| 796 | 183.8 | 40.756 | 0.77 | 0.01 |
| 836 | 198.9 | 40.949 | 0.76 | 0.03 |
| 876 | 197.4 | 40.931 | 0.75 | 0.01 |
| 915 | 219.5 | 41.092 | 0.75 | 0.03 |
| 955 | 226.4 | 40.942 | 0.76 | 0.01 |
| 995 | 233.1 | 40.893 | 0.74 | 0.02 |
| 1035 | 257.3 | 41.695 | 0.70 | 0.02 |
| 1074 | 275.4 | 42.286 | 0.68 | 0.04 |
| 1114 | 272.9 | 41.754 | 0.67 | 0.04 |
| 1154 | 300.1 | 42.536 | 0.64 | 0.06 |
| 1194 | 303.9 | 43.357 | 0.62 | 0.05 |
| 1234 | 312.5 | 43.257 | 0.60 | 0.03 |
| 1273 | 338.8 | 43.304 | 0.58 | 0.10 |
| 1313 | 346.2 | 43.520 | 0.58 | 0.12 |
| 1353 | 355.4 | 43.769 | 0.55 | 0.12 |
| 1393 | 361.8 | 43.967 | 0.47 | 0.19 |
| 1433 | 371.9 | 43.908 | 0.49 | 0.36 |
| 1472 | 402.2 | 44.865 | 0.44 | 0.51 |
| 1512 | 438.3 | 45.570 | 0.38 | 0.69 |
| 1552 | 479.0 | 47.255 | 0.29 | 0.92 |
| 1592 | 510.2 | 48.830 | 0.16 | 2.47 |
| 1631 | 558.5 | 51.046 | 0.05 | 5.82 |
| 1671 | 581.8 | 52.517 | 0.02 | 9.13 |
| 1711 | 611.0 | 54.082 | 0.01 | 8.94 |
| 1751 | 621.5 | 55.820 | 0.01 | 11.00 |
| 1791 | 636.3 | 56.929 | 0.00 | 17.25 |

Another run, with the order's mean over the atoms, and the least move among the elements:

| T (K) | Enthalpy (meV/atom) | V (Å³/atom) | Mean order | Move |
| --- | --- | --- | --- | --- |
| 120 | 0.0 | 38.355 | 0.97 | 0.00 |
| 160 | 10.6 | 38.522 | 0.95 | 0.00 |
| 199 | 20.5 | 38.661 | 0.94 | 0.00 |
| 239 | 29.3 | 38.848 | 0.94 | 0.00 |
| 279 | 38.6 | 38.863 | 0.92 | 0.00 |
| 319 | 52.2 | 39.089 | 0.91 | 0.00 |
| 358 | 63.8 | 39.388 | 0.91 | 0.01 |
| 398 | 74.0 | 39.598 | 0.89 | 0.00 |
| 438 | 84.2 | 39.830 | 0.88 | 0.00 |
| 478 | 90.9 | 39.785 | 0.87 | 0.01 |
| 518 | 108.6 | 39.976 | 0.85 | 0.01 |
| 557 | 116.8 | 39.892 | 0.83 | 0.01 |
| 597 | 121.4 | 40.004 | 0.84 | 0.01 |
| 637 | 135.9 | 39.913 | 0.83 | 0.01 |
| 677 | 148.0 | 40.456 | 0.82 | 0.01 |
| 716 | 161.6 | 40.514 | 0.80 | 0.02 |
| 756 | 163.4 | 40.707 | 0.79 | 0.02 |
| 796 | 180.9 | 40.483 | 0.77 | 0.02 |
| 836 | 194.9 | 41.070 | 0.75 | 0.04 |
| 876 | 205.9 | 41.243 | 0.75 | 0.01 |
| 915 | 220.5 | 41.413 | 0.74 | 0.04 |
| 955 | 233.5 | 41.553 | 0.74 | 0.03 |
| 995 | 240.5 | 41.436 | 0.71 | 0.02 |
| 1035 | 253.0 | 41.908 | 0.66 | 0.06 |
| 1074 | 253.7 | 41.827 | 0.67 | 0.05 |
| 1114 | 267.7 | 41.941 | 0.67 | 0.05 |
| 1154 | 287.5 | 42.043 | 0.64 | 0.04 |
| 1194 | 299.5 | 42.445 | 0.63 | 0.06 |
| 1234 | 319.0 | 42.898 | 0.59 | 0.08 |
| 1273 | 338.0 | 43.430 | 0.55 | 0.11 |
| 1313 | 345.6 | 43.698 | 0.55 | 0.13 |
| 1353 | 360.3 | 44.064 | 0.53 | 0.11 |
| 1393 | 361.8 | 44.452 | 0.56 | 0.10 |
| 1433 | 385.7 | 44.521 | 0.53 | 0.33 |
| 1472 | 405.5 | 44.982 | 0.46 | 0.28 |
| 1512 | 419.0 | 45.981 | 0.37 | 0.47 |
| 1552 | 474.1 | 46.243 | 0.28 | 1.18 |
| 1592 | 498.9 | 47.112 | 0.24 | 0.98 |
| 1631 | 551.3 | 49.076 | 0.13 | 2.32 |
| 1671 | 593.3 | 50.830 | 0.02 | 9.64 |
| 1711 | 595.8 | 52.664 | 0.01 | 11.49 |
| 1751 | 618.8 | 53.462 | 0.00 | 12.10 |
| 1791 | 642.1 | 55.026 | 0.00 | 12.16 |
| 1830 | 651.2 | 56.135 | 0.00 | 9.93 |

Read in the same way, the runs give:

| Run | Order lost (K) | Flows (K) |
| --- | --- | --- |
| 1 | 1592 | 1592 |
| 2 | 1592 | 1592 |
| 3 | 1592 | 1631 |

Over 3 independent heating runs the order was lost at 1592 ± 20 K. That error is the runs' scatter, and leaves out the potential's own. It is the standard error of the mean, or half the step between rows if that is larger.

### The crystal beside its own melt

A second copy of the box was melted, and cooled to 1150 K. That melt and the crystal were each followed there for 8 ps at zero pressure. The enthalpy is from the crystal at rest. Errors are from five blocks, and are doubled, since blocks so short are correlated.

|  | Enthalpy (meV/atom) | V (Å³/atom) |
| --- | --- | --- |
| Crystal | 317.7 ± 4.8 | 42.439 ± 0.181 |
| Melt | 489.1 ± 6.2 | 56.134 ± 0.357 |

So the heat of melting at that temperature is 489.1 − 317.7 = 171 ± 8 meV per atom, and the volume changes by 56.134/42.439 − 1 = 32%. A melt that is thick at that temperature may not have had time to settle, which those errors leave out.

A surface takes away the barrier to melting, so such a melt was stacked on a slab of the crystal 40.0 Å thick, cut across the a axis where that leaves the least dipole. That gave 1188 atoms, 68.1 Å long, with two interfaces of 840 Å². Copies settled for 4 ps at each temperature and then ran for 40 ps at zero pressure. Melting takes up heat and freezing gives it out, so the enthalpy shows which side grows. The table has it in meV per atom, from the mean of each run's first three values.

| Time (ps) | 910 K | 1030 K | 1140 K | 1260 K | 1370 K | 1480 K |
| --- | --- | --- | --- | --- | --- | --- |
| 1 | 3.8 | 7.0 | 1.5 | -3.8 | 0.7 | -8.0 |
| 3 | -4.0 | -4.2 | 1.1 | -2.3 | -2.8 | 1.0 |
| 5 | 0.2 | -2.8 | -2.5 | 6.0 | 2.1 | 7.0 |
| 7 | -1.5 | 1.9 | -4.9 | 5.6 | 8.1 | 19.2 |
| 9 | -6.1 | -0.2 | 0.5 | 2.3 | 23.5 | 25.5 |
| 11 | -4.6 | 3.4 | 2.8 | 7.9 | 24.5 | 41.2 |
| 13 | 0.2 | 4.0 | 2.6 | 6.9 | 33.7 | 45.5 |
| 15 | -4.1 | 0.3 | 2.4 | 14.4 | 35.3 | 54.4 |
| 17 | -9.0 | 7.8 | -0.7 | 23.9 | 39.9 | 51.7 |
| 19 | -7.9 | 8.2 | 1.2 | 25.0 | 43.1 | 54.0 |
| 21 | -2.6 | 6.2 | 2.0 | 22.8 | 47.6 | 56.8 |
| 23 | -5.2 | 5.2 | 6.7 | 29.3 | 63.2 | 47.0 |
| 25 | -6.9 | 3.2 | 2.7 | 30.0 | 60.1 | 55.5 |
| 27 | -12.5 | 3.3 | 7.2 | 36.8 | 66.9 | 60.1 |
| 29 | -10.6 | 3.6 | 11.3 | 43.8 | 77.9 | 57.5 |
| 31 | -9.0 | 3.6 | 12.3 | 51.8 | 68.1 | 55.2 |
| 33 | -6.1 | 6.5 | 16.2 | 53.6 | 70.2 | 70.7 |
| 35 | -7.2 | 8.3 | 10.5 | 53.6 | 67.8 | 69.6 |
| 37 | -11.4 | 1.6 | 11.2 | 48.7 | 67.5 | 68.5 |
| 39 | -11.6 | 0.9 | 15.7 | 60.8 | 76.2 | 68.7 |

The mean of the last three values, over the heat of melting of 171 meV per atom, is the run's rise, which is about the share of the box that melted between those times. It misses what melted sooner, so it can be small in a hot run whose slab has gone. Its error is from the scatter between successive values, taken 1.6 times since they are correlated. The table also gives the share of each element's atoms in the slab that ended within 1.5 Å of where they began, and the share of the melt's atoms within 0.7 Å of the crystal's lattice, carried on beyond its faces, at the start and at the end. A run melts if its rise is over 6% and over twice its error. If instead no element kept 30% of its places, its slab counts as gone, by melting while it settled, provided that a colder run melted. Otherwise it has only left its places, as sliding would do too. It grows if half the melt ends on the lattice, or if the enthalpy fell by 6% and the share on the lattice rose by 10 points, since a cold melt also gives out heat by relaxing.

| T (K) | Rise (%) | Sc kept (%) | Sn kept (%) | I kept (%) | Melt on the lattice (%) | Verdict |
| --- | --- | --- | --- | --- | --- | --- |
| 910 | -6 ± 2 | 100 | 88 | 96 | 3 to 6 | steady |
| 1030 | 2 ± 2 | 99 | 83 | 94 | 5 to 3 | steady |
| 1140 | 7 ± 2 | 85 | 64 | 79 | 2 to 2 | melts |
| 1260 | 32 ± 3 | 10 | 3 | 9 | 2 to 1 | melts |
| 1370 | 41 ± 3 | 1 | 0 | 1 | 3 to 1 | melts |
| 1480 | 40 ± 4 | 1 | 0 | 0 | 2 to 2 | melts |

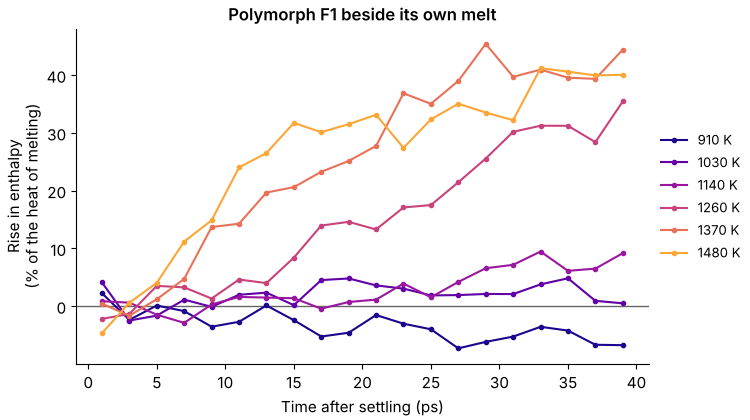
The enthalpy of a box of polymorph F1 and its melt against time, at 6 temperatures, from each run's start and as a share of the heat of melting. A rising line is melting, and a falling one is growth or a relaxing melt. A level line is a slab that neither melts nor grows, or one that has already gone.

Beside its own melt it melted from 1140 K, and at 1030 K did not clearly melt in 40 ps. It was never seen to grow, so the melting point may be well below 1140 K, and below runs in which the slab stood. A complex crystal grows far more slowly than it melts, and a slab this thin can melt a little below the bulk. This is melting to a liquid of the same composition, and a real sample may first split into other compounds, which takes longer than any of these runs.

### Runs at fixed temperatures

Independent runs began from the crystal at rest. Each settled for 10 ps and was measured for 20 ps at zero pressure, and then ran for 20 ps in its mean cell with a weak thermostat, so that the vibrations are undisturbed. The temperatures were chosen from the runs above. The enthalpy is measured from the crystal at rest, and errors are from five blocks.

| T set (K) | T found (K) | Enthalpy (meV/atom) | V (Å³/atom) | a (Å) | b (Å) | c (Å) | α (°) | β (°) | γ (°) |
| --- | --- | --- | --- | --- | --- | --- | --- | --- | --- |
| 300 | 303 | 79.4 ± 0.7 | 39.151 ± 0.081 | 7.382 ± 0.007 | 8.019 ± 0.008 | 16.908 ± 0.018 | 77.91 ± 0.12 | 77.62 ± 0.04 | 62.68 ± 0.10 |
| 500 | 497 | 131.5 ± 0.3 | 39.842 ± 0.016 | 7.415 ± 0.013 | 8.067 ± 0.030 | 16.955 ± 0.016 | 77.78 ± 0.16 | 77.75 ± 0.14 | 63.17 ± 0.29 |
| 675 | 681 | 182.0 ± 1.9 | 40.380 ± 0.064 | 7.460 ± 0.009 | 8.143 ± 0.016 | 17.060 ± 0.019 | 77.72 ± 0.11 | 77.14 ± 0.11 | 62.44 ± 0.15 |
| 850 | 844 | 229.2 ± 1.3 | 41.198 ± 0.074 | 7.457 ± 0.009 | 8.228 ± 0.023 | 16.967 ± 0.026 | 78.77 ± 0.28 | 77.32 ± 0.25 | 63.91 ± 0.12 |
| 1050 | 1040 | 287.5 ± 3.7 | 42.164 ± 0.167 | 7.536 ± 0.013 | 8.243 ± 0.020 | 17.366 ± 0.012 | 77.11 ± 0.19 | 77.19 ± 0.18 | 63.00 ± 0.40 |

A run that is still changing shows a drift. These are successive tenths of each measured stretch, as the enthalpy in meV per atom and V in Å³ per atom.

| Tenth | 300 K | 500 K | 675 K | 850 K | 1050 K |
| --- | --- | --- | --- | --- | --- |
| 1 | 81.6, 39.265 | 128.5, 39.743 | 178.4, 40.433 | 233.9, 41.454 | 294.3, 42.723 |
| 2 | 79.2, 39.236 | 132.8, 39.967 | 177.2, 40.226 | 230.5, 40.860 | 293.2, 42.217 |
| 3 | 78.5, 38.964 | 133.9, 39.874 | 181.8, 40.280 | 230.5, 41.077 | 276.3, 41.849 |
| 4 | 80.0, 39.223 | 129.8, 39.740 | 183.4, 40.080 | 234.4, 41.632 | 280.0, 42.417 |
| 5 | 76.4, 38.905 | 132.3, 39.603 | 184.1, 40.408 | 229.9, 41.472 | 293.3, 42.362 |
| 6 | 77.3, 38.860 | 130.7, 40.016 | 192.5, 40.674 | 224.3, 41.244 | 295.5, 42.031 |
| 7 | 81.0, 39.141 | 133.2, 40.081 | 184.8, 40.517 | 226.6, 41.214 | 291.3, 42.475 |
| 8 | 79.6, 39.180 | 129.0, 39.712 | 180.6, 40.467 | 229.7, 41.113 | 293.2, 42.454 |
| 9 | 83.0, 39.355 | 131.8, 39.842 | 181.2, 40.484 | 226.5, 40.889 | 279.2, 41.672 |
| 10 | 77.9, 39.380 | 133.2, 39.848 | 175.5, 40.233 | 225.8, 41.028 | 279.0, 41.439 |

Straight lines were put through the runs at 300, 500, 675 and 850 K. They take the two coldest runs, and further ones for as long as the framework stands, no element diffuses and the relaxed frame stays within 3 meV per atom of the coldest's (below). A line's slope is Σ (T − T̄) y / Σ (T − T̄)², where T is the temperature found and Σ (T − T̄)² = 163509 K². With y = ln V, the volume's expansion is 15.001/163509 = 92 ± 7 × 10⁻⁶/K. The same for a, b and c gives 20 ± 5, 48 ± 5 and 10 ± 9 × 10⁻⁶/K. With y the enthalpy in meV, the heat capacity is 45188/163509 = 0.2764 meV/K per atom, or 3.21 ± 0.04 k. The errors are from the blocks' errors, or from the points' scatter about the line where that is larger. These are means over that range with classical nuclei, and a classical harmonic crystal has exactly 3 k.

### Whether it survives

The last frame of each run was relaxed at 0 K, cell and all. A crystal that only vibrated returns to its starting energy, one that gathered defects ends above it, and an end below it is a lower structure or distortion that this box can hold. The framework counts as standing if the order's mean over the atoms is over 0.2 and some element's is over 0.3.

| T (K) | Sc order | Sn order | I order | Mean order | Relaxed energy (meV/atom) | Relaxed V (Å³/atom) | Atoms off their sites |
| --- | --- | --- | --- | --- | --- | --- | --- |
| 300 | 0.96 | 0.97 | 0.89 | 0.91 | 0.0 | 38.190 | 0 |
| 500 | 0.94 | 0.95 | 0.84 | 0.87 | 0.0 | 38.187 | 0 |
| 675 | 0.91 | 0.93 | 0.79 | 0.82 | 0.0 | 38.189 | 0 |
| 850 | 0.88 | 0.90 | 0.71 | 0.76 | 0.0 | 38.192 | 0 |
| 1050 | 0.84 | 0.83 | 0.62 | 0.68 | 3.5 | 38.236 | 2 Sn, 2 I |

The framework stood for 50 ps at 300, 500, 675, 850 and 1050 K. Relaxed at 0 K, the last frame from 300, 500, 675 and 850 K returned to the starting structure. That from 1050 K ended 3.5 meV per atom above the starting structure, with 4 atoms more than 0.7 Å from any starting site of their element. No element's own diffusion was resolved while the framework stood.

### Thermal motion

The atoms' paths were followed over the last 40 ps of each run.

The mean squared displacement of Sc, in Å²:

| Time (ps) | 300 K | 500 K | 675 K | 850 K | 1050 K |
| --- | --- | --- | --- | --- | --- |
| 0.05 | 0.031 | 0.052 | 0.072 | 0.090 | 0.113 |
| 0.10 | 0.052 | 0.090 | 0.127 | 0.161 | 0.210 |
| 0.15 | 0.055 | 0.095 | 0.137 | 0.177 | 0.238 |
| 0.26 | 0.105 | 0.175 | 0.243 | 0.306 | 0.397 |
| 0.46 | 0.123 | 0.203 | 0.280 | 0.372 | 0.492 |
| 0.77 | 0.146 | 0.239 | 0.326 | 0.450 | 0.613 |
| 1.33 | 0.123 | 0.215 | 0.289 | 0.440 | 0.607 |
| 2.29 | 0.119 | 0.196 | 0.265 | 0.407 | 0.530 |
| 3.98 | 0.120 | 0.196 | 0.283 | 0.380 | 0.502 |
| 6.02 | 0.114 | 0.202 | 0.272 | 0.372 | 0.518 |
| 8.01 | 0.131 | 0.191 | 0.277 | 0.420 | 0.507 |
| 10.00 | 0.114 | 0.194 | 0.274 | 0.370 | 0.552 |
| 11.98 | 0.113 | 0.213 | 0.260 | 0.410 | 0.533 |
| 13.97 | 0.126 | 0.203 | 0.256 | 0.372 | 0.557 |
| 16.01 | 0.112 | 0.210 | 0.266 | 0.418 | 0.509 |

The mean squared displacement of Sn, in Å²:

| Time (ps) | 300 K | 500 K | 675 K | 850 K | 1050 K |
| --- | --- | --- | --- | --- | --- |
| 0.05 | 0.016 | 0.025 | 0.035 | 0.043 | 0.054 |
| 0.10 | 0.051 | 0.084 | 0.115 | 0.143 | 0.178 |
| 0.15 | 0.087 | 0.145 | 0.199 | 0.250 | 0.315 |
| 0.26 | 0.136 | 0.232 | 0.323 | 0.414 | 0.536 |
| 0.46 | 0.200 | 0.347 | 0.479 | 0.629 | 0.839 |
| 0.77 | 0.222 | 0.396 | 0.533 | 0.733 | 1.006 |
| 1.33 | 0.153 | 0.302 | 0.390 | 0.619 | 0.899 |
| 2.29 | 0.162 | 0.280 | 0.407 | 0.618 | 0.829 |
| 3.98 | 0.156 | 0.276 | 0.394 | 0.608 | 0.846 |
| 6.02 | 0.170 | 0.301 | 0.410 | 0.616 | 0.859 |
| 8.01 | 0.173 | 0.272 | 0.429 | 0.717 | 0.869 |
| 10.00 | 0.179 | 0.298 | 0.403 | 0.665 | 0.982 |
| 11.98 | 0.149 | 0.293 | 0.392 | 0.669 | 0.960 |
| 13.97 | 0.169 | 0.325 | 0.401 | 0.664 | 0.927 |
| 16.01 | 0.169 | 0.318 | 0.391 | 0.678 | 0.936 |

The mean squared displacement of I, in Å²:

| Time (ps) | 300 K | 500 K | 675 K | 850 K | 1050 K |
| --- | --- | --- | --- | --- | --- |
| 0.05 | 0.015 | 0.024 | 0.033 | 0.041 | 0.051 |
| 0.10 | 0.050 | 0.083 | 0.114 | 0.142 | 0.177 |
| 0.15 | 0.090 | 0.150 | 0.207 | 0.260 | 0.325 |
| 0.26 | 0.143 | 0.242 | 0.337 | 0.431 | 0.550 |
| 0.46 | 0.183 | 0.309 | 0.428 | 0.562 | 0.736 |
| 0.77 | 0.193 | 0.323 | 0.445 | 0.608 | 0.834 |
| 1.33 | 0.155 | 0.283 | 0.378 | 0.567 | 0.793 |
| 2.29 | 0.158 | 0.262 | 0.372 | 0.549 | 0.715 |
| 3.98 | 0.159 | 0.265 | 0.381 | 0.507 | 0.681 |
| 6.02 | 0.155 | 0.275 | 0.372 | 0.501 | 0.701 |
| 8.01 | 0.170 | 0.260 | 0.383 | 0.554 | 0.690 |
| 10.00 | 0.161 | 0.264 | 0.376 | 0.503 | 0.743 |
| 11.98 | 0.148 | 0.286 | 0.366 | 0.536 | 0.728 |
| 13.97 | 0.164 | 0.285 | 0.363 | 0.501 | 0.731 |
| 16.01 | 0.149 | 0.287 | 0.366 | 0.538 | 0.710 |

U is the variance of an atom's position along one direction, for the atoms that kept to one site, with their mean position over each picosecond within 1 Å of it, and B = 8π²U is the thermal factor that diffraction would measure. Their errors are from the scatter among copies of one site, and from how far the run was off its temperature, and are doubled, since the copies don't move independently. The counts and the furthest move compare an atom's mean position in the last picosecond with that in the first, so they leave out vibration and fast turning. D is a sixth of the slope of the mean squared displacement, between a tenth and four tenths of the run. It is resolved if it's over three times its error, from resampling the atoms, and ten atoms went beyond 2 Å, or if it's over twice its error and five went beyond 6 Å. The element then diffuses if two went beyond 6 Å, and otherwise D is an upper limit. Short of that, it changes place if any atom went beyond 2 Å, and strays if over a quarter of its atoms didn't keep to one site. Otherwise it vibrates, off its site if half its atoms ended over 0.5 Å from any.

| T (K) | Element | Atoms | Kept one site | Median from a site (Å) | U (Å²) | B (Å²) | Over 2 Å | Over 6 Å | Furthest (Å) | D (cm²/s) | Verdict |
| --- | --- | --- | --- | --- | --- | --- | --- | --- | --- | --- | --- |
| 300 | Sc | 72 | 72 | 0.12 | 0.0197 ± 0.0005 | 1.55 ± 0.04 | 0 | 0 | 0.3 | not resolved | vibrates |
| 300 | Sn | 36 | 36 | 0.10 | 0.0272 ± 0.0010 | 2.15 ± 0.08 | 0 | 0 | 0.3 | not resolved | vibrates |
| 300 | I | 288 | 288 | 0.12 | 0.0262 ± 0.0006 | 2.07 ± 0.05 | 0 | 0 | 0.3 | not resolved | vibrates |
| 500 | Sc | 72 | 72 | 0.13 | 0.0329 ± 0.0008 | 2.60 ± 0.06 | 0 | 0 | 0.3 | not resolved | vibrates |
| 500 | Sn | 36 | 36 | 0.17 | 0.0491 ± 0.0019 | 3.88 ± 0.15 | 0 | 0 | 0.4 | not resolved | vibrates |
| 500 | I | 288 | 288 | 0.15 | 0.0449 ± 0.0008 | 3.54 ± 0.06 | 0 | 0 | 0.5 | not resolved | vibrates |
| 675 | Sc | 72 | 72 | 0.16 | 0.0447 ± 0.0011 | 3.53 ± 0.09 | 0 | 0 | 0.5 | not resolved | vibrates |
| 675 | Sn | 36 | 36 | 0.20 | 0.0666 ± 0.0022 | 5.26 ± 0.17 | 0 | 0 | 0.7 | not resolved | vibrates |
| 675 | I | 288 | 288 | 0.18 | 0.0613 ± 0.0012 | 4.84 ± 0.10 | 0 | 0 | 0.7 | not resolved | vibrates |
| 850 | Sc | 72 | 72 | 0.16 | 0.0647 ± 0.0012 | 5.11 ± 0.09 | 0 | 0 | 0.6 | not resolved | vibrates |
| 850 | Sn | 36 | 35 | 0.23 | 0.0953 ± 0.0029 | 7.52 ± 0.23 | 0 | 0 | 0.9 | not resolved | vibrates |
| 850 | I | 288 | 288 | 0.21 | 0.0871 ± 0.0014 | 6.88 ± 0.11 | 0 | 0 | 0.8 | not resolved | vibrates |
| 1050 | Sc | 72 | 72 | 0.28 | 0.0880 ± 0.0023 | 6.95 ± 0.18 | 0 | 0 | 0.7 | not resolved | vibrates |
| 1050 | Sn | 36 | 33 | 0.29 | 0.1325 ± 0.0044 | 10.46 ± 0.34 | 2 | 0 | 2.9 | not resolved | changes place |
| 1050 | I | 288 | 285 | 0.32 | 0.1185 ± 0.0025 | 9.36 ± 0.20 | 0 | 0 | 1.0 | not resolved | vibrates |

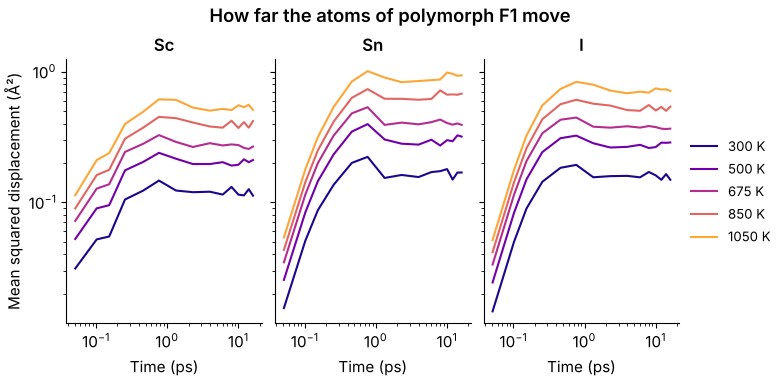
Each element's mean squared displacement against time in polymorph F1, with no defects put in. A level line is bounded motion, such as vibration or a group's turning, and one that keeps rising is hopping, diffusion or the sliding of layers or chains.

### Radial distributions

g(r) is the density of one element's atoms at a distance r from another's, over their mean density. It was gathered in the mean cell in steps of 0.05 Å, and is printed in steps of 0.1 Å from the first that isn't empty.

At 300 K:

| r (Å) | Sc–Sc | Sc–Sn | Sc–I | Sn–Sn | Sn–I | I–I |
| --- | --- | --- | --- | --- | --- | --- |
| 2.65 | 0 | 0 | 0.27 | 0 | 0 | 0 |
| 2.75 | 0 | 0 | 4.79 | 0 | 0.15 | 0 |
| 2.85 | 0 | 0 | 13.17 | 0 | 1.83 | 0 |
| 2.95 | 0 | 0 | 9.47 | 0 | 4.99 | 0 |
| 3.05 | 0 | 0 | 2.72 | 0 | 5.42 | 0 |
| 3.15 | 0 | 0 | 0.39 | 0 | 3.92 | 0 |
| 3.25 | 0 | 0 | 0.03 | 0 | 2.89 | 0 |
| 3.35 | 0 | 0 | 0 | 0 | 2.29 | 0 |
| 3.45 | 0 | 0 | 0 | 0 | 1.90 | 0 |
| 3.55 | 0 | 0 | 0 | 0 | 1.28 | 0.01 |
| 3.65 | 0 | 0 | 0 | 0 | 0.64 | 0.09 |
| 3.75 | 0 | 0 | 0 | 0.03 | 0.22 | 0.51 |
| 3.85 | 0.19 | 0.08 | 0 | 0.08 | 0.08 | 1.72 |
| 3.95 | 1.04 | 0.40 | 0 | 0.22 | 0.02 | 3.39 |
| 4.05 | 3.60 | 1.70 | 0 | 0.71 | 0.01 | 4.69 |
| 4.15 | 6.09 | 4.22 | 0 | 1.60 | 0 | 4.98 |
| 4.25 | 5.57 | 5.92 | 0 | 2.94 | 0 | 4.19 |
| 4.35 | 2.54 | 4.56 | 0 | 5.01 | 0 | 3.02 |
| 4.45 | 0.50 | 2.55 | 0 | 6.63 | 0 | 2.02 |
| 4.55 | 0.06 | 1.74 | 0.01 | 6.15 | 0.02 | 1.39 |
| 4.65 | 0 | 2.01 | 0.03 | 5.16 | 0.06 | 0.95 |
| 4.75 | 0 | 1.63 | 0.15 | 3.03 | 0.17 | 0.66 |
| 4.85 | 0 | 1.14 | 0.42 | 1.52 | 0.43 | 0.45 |
| 4.95 | 0 | 0.55 | 0.83 | 0.57 | 0.79 | 0.32 |
| 5.05 | 0 | 0.17 | 1.38 | 0.20 | 1.35 | 0.18 |
| 5.15 | 0 | 0.05 | 1.68 | 0 | 1.63 | 0.09 |
| 5.25 | 0 | 0 | 1.63 | 0 | 1.88 | 0.05 |
| 5.35 | 0 | 0 | 1.38 | 0 | 1.88 | 0.05 |
| 5.45 | 0 | 0 | 1.27 | 0 | 1.89 | 0.08 |
| 5.55 | 0 | 0 | 1.55 | 0 | 1.78 | 0.26 |
| 5.65 | 0 | 0 | 1.77 | 0 | 1.66 | 0.70 |
| 5.75 | 0 | 0 | 1.83 | 0 | 1.39 | 1.11 |
| 5.85 | 0 | 0 | 1.46 | 0 | 0.95 | 1.07 |
| 5.95 | 0 | 0 | 0.98 | 0 | 0.62 | 0.84 |

At 500 K:

| r (Å) | Sc–Sc | Sc–Sn | Sc–I | Sn–Sn | Sn–I | I–I |
| --- | --- | --- | --- | --- | --- | --- |
| 2.55 | 0 | 0 | 0.03 | 0 | 0 | 0 |
| 2.65 | 0 | 0 | 0.98 | 0 | 0.03 | 0 |
| 2.75 | 0 | 0 | 5.52 | 0 | 0.45 | 0 |
| 2.85 | 0 | 0 | 10.83 | 0 | 2.29 | 0 |
| 2.95 | 0 | 0 | 8.46 | 0 | 4.42 | 0 |
| 3.05 | 0 | 0 | 3.87 | 0 | 4.86 | 0 |
| 3.15 | 0 | 0 | 1.13 | 0 | 3.80 | 0 |
| 3.25 | 0 | 0 | 0.28 | 0 | 3.01 | 0 |
| 3.35 | 0 | 0 | 0.07 | 0 | 2.46 | 0 |
| 3.45 | 0 | 0 | 0.01 | 0 | 1.77 | 0.01 |
| 3.55 | 0 | 0 | 0 | 0.03 | 1.19 | 0.08 |
| 3.65 | 0.02 | 0.01 | 0 | 0 | 0.79 | 0.31 |
| 3.75 | 0.08 | 0.04 | 0 | 0.08 | 0.47 | 0.93 |
| 3.85 | 0.51 | 0.24 | 0 | 0.16 | 0.22 | 1.97 |
| 3.95 | 1.44 | 0.94 | 0 | 0.38 | 0.07 | 3.14 |
| 4.05 | 3.24 | 1.99 | 0 | 0.63 | 0.04 | 3.98 |
| 4.15 | 4.81 | 3.50 | 0 | 2.00 | 0.01 | 4.08 |
| 4.25 | 4.60 | 4.46 | 0 | 3.30 | 0.01 | 3.76 |
| 4.35 | 3.05 | 4.32 | 0 | 4.72 | 0.02 | 2.94 |
| 4.45 | 1.48 | 3.22 | 0.01 | 5.43 | 0.02 | 2.28 |
| 4.55 | 0.46 | 2.36 | 0.03 | 5.31 | 0.06 | 1.71 |
| 4.65 | 0.06 | 1.97 | 0.10 | 4.43 | 0.14 | 1.23 |
| 4.75 | 0.02 | 1.61 | 0.24 | 3.28 | 0.32 | 0.87 |
| 4.85 | 0 | 1.14 | 0.52 | 2.37 | 0.56 | 0.60 |
| 4.95 | 0 | 0.71 | 0.83 | 1.16 | 0.77 | 0.42 |
| 5.05 | 0 | 0.31 | 1.17 | 0.48 | 1.21 | 0.28 |
| 5.15 | 0 | 0.13 | 1.37 | 0.24 | 1.52 | 0.18 |
| 5.25 | 0 | 0.05 | 1.42 | 0.09 | 1.64 | 0.12 |
| 5.35 | 0 | 0.01 | 1.40 | 0.06 | 1.67 | 0.11 |
| 5.45 | 0 | 0 | 1.36 | 0 | 1.70 | 0.15 |
| 5.55 | 0 | 0 | 1.42 | 0 | 1.62 | 0.34 |
| 5.65 | 0 | 0 | 1.49 | 0 | 1.53 | 0.66 |
| 5.75 | 0 | 0 | 1.46 | 0.01 | 1.25 | 0.87 |
| 5.85 | 0 | 0 | 1.40 | 0 | 1.01 | 0.91 |
| 5.95 | 0 | 0 | 1.15 | 0.01 | 0.79 | 0.78 |

At 675 K:

| r (Å) | Sc–Sc | Sc–Sn | Sc–I | Sn–Sn | Sn–I | I–I |
| --- | --- | --- | --- | --- | --- | --- |
| 2.55 | 0 | 0 | 0.14 | 0 | 0 | 0 |
| 2.65 | 0 | 0 | 1.59 | 0 | 0.02 | 0 |
| 2.75 | 0 | 0 | 5.97 | 0 | 0.79 | 0 |
| 2.85 | 0 | 0 | 9.20 | 0 | 2.42 | 0 |
| 2.95 | 0 | 0 | 7.63 | 0 | 4.16 | 0 |
| 3.05 | 0 | 0 | 4.25 | 0 | 4.40 | 0 |
| 3.15 | 0 | 0 | 1.82 | 0 | 3.72 | 0 |
| 3.25 | 0 | 0 | 0.57 | 0 | 2.94 | 0 |
| 3.35 | 0 | 0 | 0.17 | 0 | 2.40 | 0.01 |
| 3.45 | 0 | 0 | 0.06 | 0.03 | 1.75 | 0.05 |
| 3.55 | 0 | 0 | 0.02 | 0 | 1.21 | 0.17 |
| 3.65 | 0.01 | 0.02 | 0.01 | 0.03 | 0.89 | 0.55 |
| 3.75 | 0.19 | 0.13 | 0 | 0.09 | 0.56 | 1.22 |
| 3.85 | 0.55 | 0.33 | 0 | 0.32 | 0.35 | 2.13 |
| 3.95 | 1.47 | 0.94 | 0 | 0.59 | 0.18 | 3.00 |
| 4.05 | 2.79 | 1.91 | 0 | 1.07 | 0.09 | 3.52 |
| 4.15 | 3.88 | 2.95 | 0 | 1.97 | 0.05 | 3.59 |
| 4.25 | 4.45 | 4.06 | 0.01 | 2.60 | 0.04 | 3.32 |
| 4.35 | 3.27 | 4.12 | 0.01 | 4.12 | 0.05 | 2.81 |
| 4.45 | 1.97 | 3.15 | 0.02 | 4.23 | 0.06 | 2.28 |
| 4.55 | 0.84 | 2.68 | 0.07 | 4.09 | 0.12 | 1.75 |
| 4.65 | 0.28 | 1.96 | 0.14 | 4.34 | 0.26 | 1.35 |
| 4.75 | 0.07 | 1.51 | 0.29 | 3.59 | 0.33 | 1.03 |
| 4.85 | 0.02 | 1.13 | 0.51 | 2.85 | 0.62 | 0.74 |
| 4.95 | 0.01 | 0.81 | 0.76 | 1.83 | 0.85 | 0.53 |
| 5.05 | 0 | 0.67 | 1.01 | 1.21 | 1.09 | 0.39 |
| 5.15 | 0 | 0.37 | 1.22 | 0.42 | 1.35 | 0.28 |
| 5.25 | 0 | 0.15 | 1.34 | 0.35 | 1.55 | 0.22 |
| 5.35 | 0 | 0.07 | 1.39 | 0.17 | 1.65 | 0.20 |
| 5.45 | 0 | 0.03 | 1.43 | 0.04 | 1.55 | 0.25 |
| 5.55 | 0 | 0.02 | 1.47 | 0.04 | 1.51 | 0.40 |
| 5.65 | 0 | 0 | 1.42 | 0.01 | 1.36 | 0.62 |
| 5.75 | 0 | 0.01 | 1.39 | 0.02 | 1.23 | 0.78 |
| 5.85 | 0 | 0.01 | 1.31 | 0.07 | 1.05 | 0.78 |
| 5.95 | 0 | 0.03 | 1.15 | 0.05 | 0.88 | 0.73 |

At 850 K:

| r (Å) | Sc–Sc | Sc–Sn | Sc–I | Sn–Sn | Sn–I | I–I |
| --- | --- | --- | --- | --- | --- | --- |
| 2.45 | 0 | 0 | 0.01 | 0 | 0 | 0 |
| 2.55 | 0 | 0 | 0.29 | 0 | 0.02 | 0 |
| 2.65 | 0 | 0 | 2.20 | 0 | 0.21 | 0 |
| 2.75 | 0 | 0 | 5.92 | 0 | 0.87 | 0 |
| 2.85 | 0 | 0 | 8.45 | 0 | 2.50 | 0 |
| 2.95 | 0 | 0 | 7.09 | 0 | 4.11 | 0 |
| 3.05 | 0 | 0 | 4.23 | 0 | 4.30 | 0 |
| 3.15 | 0 | 0 | 2.15 | 0 | 3.67 | 0 |
| 3.25 | 0 | 0 | 0.91 | 0 | 2.85 | 0 |
| 3.35 | 0 | 0 | 0.39 | 0 | 2.08 | 0.02 |
| 3.45 | 0 | 0 | 0.15 | 0 | 1.71 | 0.10 |
| 3.55 | 0.01 | 0.02 | 0.06 | 0 | 1.33 | 0.31 |
| 3.65 | 0.11 | 0.05 | 0.02 | 0.25 | 0.90 | 0.69 |
| 3.75 | 0.25 | 0.16 | 0.02 | 0.26 | 0.66 | 1.37 |
| 3.85 | 0.66 | 0.57 | 0 | 0.41 | 0.45 | 2.08 |
| 3.95 | 1.65 | 1.08 | 0 | 0.71 | 0.30 | 2.81 |
| 4.05 | 2.76 | 2.08 | 0 | 1.27 | 0.18 | 3.14 |
| 4.15 | 3.54 | 2.90 | 0 | 2.16 | 0.13 | 3.26 |
| 4.25 | 3.73 | 3.37 | 0 | 2.33 | 0.09 | 3.06 |
| 4.35 | 3.26 | 3.51 | 0.02 | 3.22 | 0.09 | 2.68 |
| 4.45 | 2.16 | 3.15 | 0.04 | 3.92 | 0.13 | 2.22 |
| 4.55 | 1.23 | 2.58 | 0.10 | 4.09 | 0.18 | 1.87 |
| 4.65 | 0.47 | 2.12 | 0.20 | 4.03 | 0.29 | 1.39 |
| 4.75 | 0.22 | 1.67 | 0.35 | 2.99 | 0.44 | 1.15 |
| 4.85 | 0.04 | 1.29 | 0.52 | 2.54 | 0.58 | 0.89 |
| 4.95 | 0.01 | 0.91 | 0.76 | 2.27 | 0.82 | 0.70 |
| 5.05 | 0 | 0.70 | 0.92 | 1.41 | 0.97 | 0.52 |
| 5.15 | 0 | 0.44 | 1.11 | 0.99 | 1.19 | 0.41 |
| 5.25 | 0 | 0.32 | 1.26 | 0.44 | 1.32 | 0.34 |
| 5.35 | 0 | 0.17 | 1.31 | 0.44 | 1.41 | 0.32 |
| 5.45 | 0 | 0.13 | 1.30 | 0.18 | 1.43 | 0.34 |
| 5.55 | 0 | 0.08 | 1.30 | 0.21 | 1.36 | 0.46 |
| 5.65 | 0 | 0.03 | 1.26 | 0.12 | 1.26 | 0.60 |
| 5.75 | 0 | 0.02 | 1.19 | 0.12 | 1.21 | 0.68 |
| 5.85 | 0 | 0.04 | 1.18 | 0.06 | 1.06 | 0.71 |
| 5.95 | 0.01 | 0.03 | 1.09 | 0.13 | 0.93 | 0.66 |

At 1050 K:

| r (Å) | Sc–Sc | Sc–Sn | Sc–I | Sn–Sn | Sn–I | I–I |
| --- | --- | --- | --- | --- | --- | --- |
| 2.45 | 0 | 0 | 0.04 | 0 | 0 | 0 |
| 2.55 | 0 | 0 | 0.57 | 0 | 0.02 | 0 |
| 2.65 | 0 | 0 | 2.65 | 0 | 0.28 | 0 |
| 2.75 | 0 | 0 | 5.85 | 0 | 1.37 | 0 |
| 2.85 | 0 | 0 | 7.57 | 0 | 2.63 | 0 |
| 2.95 | 0 | 0 | 6.44 | 0 | 3.65 | 0 |
| 3.05 | 0 | 0 | 4.29 | 0 | 3.78 | 0 |
| 3.15 | 0 | 0 | 2.47 | 0 | 3.35 | 0 |
| 3.25 | 0 | 0 | 1.28 | 0.04 | 2.64 | 0.01 |
| 3.35 | 0 | 0.02 | 0.58 | 0.04 | 2.19 | 0.06 |
| 3.45 | 0.01 | 0.03 | 0.27 | 0.10 | 1.69 | 0.17 |
| 3.55 | 0.06 | 0.06 | 0.15 | 0.03 | 1.33 | 0.43 |
| 3.65 | 0.12 | 0.11 | 0.08 | 0.16 | 1.05 | 0.87 |
| 3.75 | 0.29 | 0.33 | 0.06 | 0.53 | 0.71 | 1.42 |
| 3.85 | 0.55 | 0.73 | 0.03 | 0.59 | 0.52 | 2.09 |
| 3.95 | 1.42 | 1.24 | 0.01 | 0.91 | 0.43 | 2.56 |
| 4.05 | 2.31 | 1.68 | 0.01 | 1.17 | 0.33 | 2.86 |
| 4.15 | 3.06 | 2.34 | 0.01 | 1.50 | 0.25 | 2.95 |
| 4.25 | 3.34 | 3.06 | 0.02 | 1.76 | 0.21 | 2.84 |
| 4.35 | 3.20 | 3.31 | 0.04 | 2.50 | 0.19 | 2.47 |
| 4.45 | 2.54 | 3.13 | 0.07 | 3.36 | 0.21 | 2.22 |
| 4.55 | 1.58 | 2.70 | 0.13 | 3.26 | 0.27 | 1.87 |
| 4.65 | 0.97 | 2.16 | 0.22 | 3.32 | 0.37 | 1.52 |
| 4.75 | 0.43 | 1.70 | 0.33 | 2.87 | 0.51 | 1.23 |
| 4.85 | 0.20 | 1.38 | 0.49 | 2.92 | 0.59 | 0.97 |
| 4.95 | 0.06 | 1.00 | 0.67 | 2.24 | 0.76 | 0.81 |
| 5.05 | 0.03 | 0.89 | 0.82 | 2.10 | 0.91 | 0.63 |
| 5.15 | 0.01 | 0.61 | 0.98 | 1.18 | 1.13 | 0.51 |
| 5.25 | 0 | 0.38 | 1.17 | 0.99 | 1.18 | 0.43 |
| 5.35 | 0 | 0.30 | 1.18 | 0.69 | 1.23 | 0.40 |
| 5.45 | 0 | 0.21 | 1.23 | 0.44 | 1.28 | 0.43 |
| 5.55 | 0 | 0.17 | 1.31 | 0.33 | 1.25 | 0.51 |
| 5.65 | 0 | 0.09 | 1.24 | 0.20 | 1.25 | 0.60 |
| 5.75 | 0 | 0.07 | 1.23 | 0.18 | 1.14 | 0.65 |
| 5.85 | 0 | 0.05 | 1.19 | 0.10 | 1.06 | 0.68 |
| 5.95 | 0 | 0.08 | 1.19 | 0.12 | 1.01 | 0.65 |

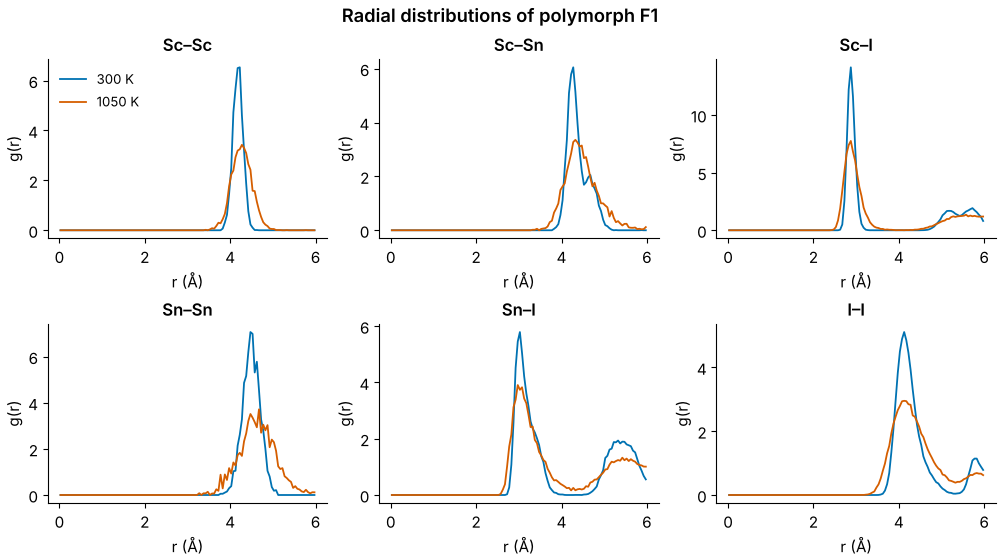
The radial distribution of each pair of elements in polymorph F1, at 300 and 1050 K.

The number of neighbours is the integral of 4πr²ρ g(r) out to the minimum after the first peak, on the finer steps. A peak under 0.8 doesn't count, and a pair is left out unless g(r), smoothed, then falls to under 1 and under 0.6 of the peak within the range gathered.

| T (K) | Pair | Peak (Å) | Height | Minimum (Å) | Of the second round the first | Of the first round the second |
| --- | --- | --- | --- | --- | --- | --- |
| 300 | Sc–Sc | 4.23 | 6.5 | 4.80 | 2.00 | 2.00 |
| 500 | Sc–Sc | 4.23 | 5.1 | 4.95 | 2.00 | 2.00 |
| 675 | Sc–Sc | 4.23 | 4.7 | 5.10 | 2.00 | 2.00 |
| 850 | Sc–Sc | 4.28 | 3.8 | 5.20 | 2.00 | 2.00 |
| 1050 | Sc–Sc | 4.28 | 3.4 | 5.50 | 2.00 | 2.00 |
| 300 | Sc–Sn | 4.28 | 6.0 | 5.45 | 1.50 | 3.00 |
| 500 | Sc–Sn | 4.28 | 4.8 | 5.50 | 1.50 | 3.00 |
| 675 | Sc–Sn | 4.28 | 4.3 | 5.70 | 1.50 | 3.00 |
| 850 | Sc–Sn | 4.33 | 3.5 | 5.75 | 1.51 | 3.01 |
| 300 | Sc–I | 2.88 | 14.1 | 3.55 | 6.00 | 1.50 |
| 500 | Sc–I | 2.88 | 11.2 | 3.80 | 6.00 | 1.50 |
| 675 | Sc–I | 2.88 | 9.6 | 4.10 | 6.00 | 1.50 |
| 850 | Sc–I | 2.88 | 8.6 | 4.05 | 6.00 | 1.50 |
| 1050 | Sc–I | 2.88 | 7.7 | 4.05 | 5.99 | 1.50 |
| 300 | Sn–Sn | 4.48 | 7.1 | 5.25 | 2.00 | 2.00 |
| 500 | Sn–Sn | 4.58 | 5.5 | 5.55 | 2.00 | 2.00 |
| 675 | Sn–Sn | 4.38 | 4.6 | 5.70 | 2.00 | 2.00 |
| 300 | Sn–I | 3.03 | 5.8 | 4.25 | 6.00 | 0.75 |
| 500 | Sn–I | 3.03 | 5.2 | 4.25 | 6.00 | 0.75 |
| 675 | Sn–I | 3.03 | 4.5 | 4.30 | 5.99 | 0.75 |
| 850 | Sn–I | 3.03 | 4.6 | 4.35 | 6.02 | 0.75 |
| 1050 | Sn–I | 2.98 | 3.9 | 4.35 | 6.00 | 0.75 |
| 300 | I–I | 4.12 | 5.1 | 5.35 | 12.00 | 12.00 |
| 500 | I–I | 4.17 | 4.1 | 5.35 | 12.00 | 12.00 |
| 675 | I–I | 4.12 | 3.6 | 5.35 | 11.97 | 11.97 |
| 850 | I–I | 4.12 | 3.3 | 5.35 | 11.91 | 11.91 |
| 1050 | I–I | 4.12 | 3.0 | 5.35 | 11.69 | 11.69 |

### Vibrational spectra

Each element's spectrum is the power of the Fourier transform of its velocities, in overlapping windows of 4 ps, with the frequencies corrected for the time step. For comparison the 1188 harmonic modes of the same box were found at 0 K by finite displacements, up to 8.0 THz, and none is imaginary beyond 0.3i THz. The difference between the two is from expansion and anharmonic motion.

The spectrum of Sc in 1/THz, smoothed by a Gaussian of σ = 0.15 THz, up to 9.1 THz and without the empty rows:

| THz | Harmonic | 300 K | 500 K | 675 K | 850 K | 1050 K |
| --- | --- | --- | --- | --- | --- | --- |
| 0.12 | 0.003 | 0.005 | 0.005 | 0.006 | 0.009 | 0.009 |
| 0.38 | 0.013 | 0.020 | 0.019 | 0.021 | 0.024 | 0.026 |
| 0.62 | 0.036 | 0.038 | 0.036 | 0.036 | 0.040 | 0.041 |
| 0.88 | 0.043 | 0.045 | 0.044 | 0.044 | 0.047 | 0.047 |
| 1.12 | 0.049 | 0.047 | 0.053 | 0.052 | 0.053 | 0.054 |
| 1.38 | 0.057 | 0.060 | 0.062 | 0.062 | 0.063 | 0.061 |
| 1.62 | 0.072 | 0.073 | 0.068 | 0.071 | 0.070 | 0.067 |
| 1.88 | 0.076 | 0.082 | 0.076 | 0.079 | 0.076 | 0.078 |
| 2.12 | 0.090 | 0.088 | 0.086 | 0.087 | 0.083 | 0.089 |
| 2.38 | 0.088 | 0.080 | 0.080 | 0.081 | 0.079 | 0.084 |
| 2.62 | 0.047 | 0.051 | 0.055 | 0.058 | 0.062 | 0.067 |
| 2.88 | 0.011 | 0.026 | 0.033 | 0.039 | 0.046 | 0.051 |
| 3.12 | 0.010 | 0.019 | 0.027 | 0.034 | 0.040 | 0.046 |
| 3.38 | 0.011 | 0.022 | 0.029 | 0.036 | 0.039 | 0.048 |
| 3.62 | 0.018 | 0.025 | 0.032 | 0.038 | 0.042 | 0.052 |
| 3.88 | 0.018 | 0.023 | 0.032 | 0.039 | 0.046 | 0.057 |
| 4.12 | 0.008 | 0.022 | 0.034 | 0.043 | 0.055 | 0.068 |
| 4.38 | 0.001 | 0.025 | 0.041 | 0.054 | 0.068 | 0.084 |
| 4.62 | 0.000 | 0.034 | 0.059 | 0.080 | 0.093 | 0.104 |
| 4.88 | 0.004 | 0.070 | 0.098 | 0.118 | 0.125 | 0.129 |
| 5.12 | 0.108 | 0.145 | 0.152 | 0.155 | 0.154 | 0.155 |
| 5.38 | 0.320 | 0.180 | 0.183 | 0.182 | 0.181 | 0.177 |
| 5.62 | 0.111 | 0.188 | 0.210 | 0.215 | 0.211 | 0.202 |
| 5.88 | 0.207 | 0.245 | 0.247 | 0.253 | 0.243 | 0.235 |
| 6.12 | 0.317 | 0.323 | 0.285 | 0.284 | 0.277 | 0.261 |
| 6.38 | 0.380 | 0.367 | 0.319 | 0.304 | 0.291 | 0.267 |
| 6.62 | 0.448 | 0.340 | 0.330 | 0.302 | 0.273 | 0.251 |
| 6.88 | 0.264 | 0.330 | 0.326 | 0.275 | 0.237 | 0.221 |
| 7.12 | 0.325 | 0.335 | 0.275 | 0.219 | 0.195 | 0.186 |
| 7.38 | 0.436 | 0.244 | 0.182 | 0.156 | 0.156 | 0.153 |
| 7.62 | 0.312 | 0.126 | 0.116 | 0.118 | 0.129 | 0.126 |
| 7.88 | 0.080 | 0.077 | 0.091 | 0.100 | 0.105 | 0.099 |
| 8.12 | 0.032 | 0.060 | 0.072 | 0.082 | 0.081 | 0.074 |
| 8.38 | 0.002 | 0.043 | 0.053 | 0.061 | 0.062 | 0.059 |
| 8.62 | 0.000 | 0.032 | 0.041 | 0.045 | 0.047 | 0.047 |
| 8.88 | 0.000 | 0.025 | 0.032 | 0.034 | 0.035 | 0.038 |
| 9.12 | 0.000 | 0.019 | 0.024 | 0.026 | 0.027 | 0.032 |

The spectrum of Sn in 1/THz, smoothed by a Gaussian of σ = 0.15 THz, up to 9.1 THz and without the empty rows:

| THz | Harmonic | 300 K | 500 K | 675 K | 850 K | 1050 K |
| --- | --- | --- | --- | --- | --- | --- |
| 0.12 | 0.009 | 0.015 | 0.019 | 0.020 | 0.035 | 0.038 |
| 0.38 | 0.053 | 0.080 | 0.092 | 0.100 | 0.118 | 0.130 |
| 0.62 | 0.200 | 0.191 | 0.196 | 0.215 | 0.219 | 0.232 |
| 0.88 | 0.268 | 0.249 | 0.239 | 0.260 | 0.259 | 0.268 |
| 1.12 | 0.242 | 0.249 | 0.247 | 0.261 | 0.260 | 0.272 |
| 1.38 | 0.229 | 0.238 | 0.245 | 0.276 | 0.270 | 0.278 |
| 1.62 | 0.226 | 0.264 | 0.269 | 0.310 | 0.301 | 0.284 |
| 1.88 | 0.338 | 0.308 | 0.300 | 0.305 | 0.299 | 0.272 |
| 2.12 | 0.277 | 0.264 | 0.254 | 0.239 | 0.242 | 0.233 |
| 2.38 | 0.167 | 0.201 | 0.194 | 0.189 | 0.192 | 0.197 |
| 2.62 | 0.157 | 0.167 | 0.167 | 0.170 | 0.175 | 0.186 |
| 2.88 | 0.103 | 0.164 | 0.191 | 0.190 | 0.198 | 0.206 |
| 3.12 | 0.198 | 0.221 | 0.247 | 0.235 | 0.236 | 0.227 |
| 3.38 | 0.294 | 0.293 | 0.302 | 0.277 | 0.255 | 0.232 |
| 3.62 | 0.374 | 0.355 | 0.333 | 0.280 | 0.240 | 0.221 |
| 3.88 | 0.471 | 0.307 | 0.258 | 0.207 | 0.182 | 0.182 |
| 4.12 | 0.213 | 0.150 | 0.127 | 0.115 | 0.117 | 0.125 |
| 4.38 | 0.024 | 0.049 | 0.055 | 0.062 | 0.074 | 0.081 |
| 4.62 | 0.002 | 0.024 | 0.032 | 0.041 | 0.051 | 0.054 |
| 4.88 | 0.000 | 0.017 | 0.026 | 0.033 | 0.040 | 0.041 |
| 5.12 | 0.006 | 0.019 | 0.024 | 0.028 | 0.033 | 0.035 |
| 5.38 | 0.025 | 0.020 | 0.022 | 0.024 | 0.028 | 0.030 |
| 5.62 | 0.010 | 0.017 | 0.019 | 0.022 | 0.026 | 0.026 |
| 5.88 | 0.007 | 0.017 | 0.021 | 0.023 | 0.026 | 0.025 |
| 6.12 | 0.015 | 0.024 | 0.024 | 0.025 | 0.026 | 0.024 |
| 6.38 | 0.027 | 0.029 | 0.026 | 0.024 | 0.024 | 0.021 |
| 6.62 | 0.033 | 0.023 | 0.020 | 0.018 | 0.018 | 0.016 |
| 6.88 | 0.014 | 0.013 | 0.013 | 0.013 | 0.012 | 0.012 |
| 7.12 | 0.005 | 0.008 | 0.009 | 0.009 | 0.008 | 0.009 |
| 7.38 | 0.004 | 0.005 | 0.006 | 0.006 | 0.006 | 0.007 |
| 7.62 | 0.003 | 0.003 | 0.003 | 0.004 | 0.004 | 0.005 |
| 7.88 | 0.001 | 0.002 | 0.002 | 0.003 | 0.004 | 0.004 |
| 8.12 | 0.001 | 0.001 | 0.002 | 0.002 | 0.003 | 0.003 |
| 8.38 | 0.000 | 0.001 | 0.001 | 0.001 | 0.002 | 0.002 |
| 8.62 | 0.000 | 0.001 | 0.001 | 0.001 | 0.002 | 0.002 |
| 8.88 | 0.000 | 0.000 | 0.001 | 0.001 | 0.001 | 0.001 |
| 9.12 | 0.000 | 0.000 | 0.001 | 0.001 | 0.001 | 0.001 |

The spectrum of I in 1/THz, smoothed by a Gaussian of σ = 0.15 THz, up to 9.1 THz and without the empty rows:

| THz | Harmonic | 300 K | 500 K | 675 K | 850 K | 1050 K |
| --- | --- | --- | --- | --- | --- | --- |
| 0.12 | 0.009 | 0.017 | 0.016 | 0.019 | 0.029 | 0.032 |
| 0.38 | 0.046 | 0.074 | 0.076 | 0.083 | 0.097 | 0.107 |
| 0.62 | 0.157 | 0.162 | 0.160 | 0.167 | 0.180 | 0.193 |
| 0.88 | 0.213 | 0.215 | 0.217 | 0.227 | 0.238 | 0.251 |
| 1.12 | 0.267 | 0.264 | 0.286 | 0.293 | 0.302 | 0.310 |
| 1.38 | 0.338 | 0.324 | 0.340 | 0.351 | 0.359 | 0.351 |
| 1.62 | 0.356 | 0.350 | 0.341 | 0.359 | 0.358 | 0.347 |
| 1.88 | 0.341 | 0.351 | 0.331 | 0.339 | 0.334 | 0.344 |
| 2.12 | 0.331 | 0.336 | 0.328 | 0.338 | 0.337 | 0.364 |
| 2.38 | 0.291 | 0.333 | 0.336 | 0.353 | 0.346 | 0.355 |
| 2.62 | 0.294 | 0.340 | 0.338 | 0.329 | 0.318 | 0.296 |
| 2.88 | 0.318 | 0.310 | 0.294 | 0.260 | 0.249 | 0.224 |
| 3.12 | 0.277 | 0.224 | 0.217 | 0.199 | 0.196 | 0.183 |
| 3.38 | 0.160 | 0.190 | 0.202 | 0.193 | 0.178 | 0.161 |
| 3.62 | 0.269 | 0.186 | 0.187 | 0.162 | 0.139 | 0.122 |
| 3.88 | 0.146 | 0.109 | 0.101 | 0.084 | 0.077 | 0.076 |
| 4.12 | 0.032 | 0.035 | 0.036 | 0.037 | 0.040 | 0.045 |
| 4.38 | 0.003 | 0.012 | 0.017 | 0.021 | 0.025 | 0.030 |
| 4.62 | 0.000 | 0.007 | 0.012 | 0.016 | 0.019 | 0.022 |
| 4.88 | 0.000 | 0.008 | 0.011 | 0.014 | 0.017 | 0.018 |
| 5.12 | 0.006 | 0.011 | 0.013 | 0.014 | 0.015 | 0.016 |
| 5.38 | 0.019 | 0.012 | 0.013 | 0.014 | 0.014 | 0.015 |
| 5.62 | 0.006 | 0.011 | 0.013 | 0.013 | 0.014 | 0.014 |
| 5.88 | 0.010 | 0.013 | 0.013 | 0.014 | 0.014 | 0.014 |
| 6.12 | 0.015 | 0.015 | 0.014 | 0.014 | 0.014 | 0.014 |
| 6.38 | 0.016 | 0.016 | 0.014 | 0.014 | 0.013 | 0.013 |
| 6.62 | 0.019 | 0.014 | 0.014 | 0.013 | 0.012 | 0.012 |
| 6.88 | 0.011 | 0.013 | 0.013 | 0.011 | 0.010 | 0.010 |
| 7.12 | 0.012 | 0.012 | 0.011 | 0.009 | 0.008 | 0.008 |
| 7.38 | 0.015 | 0.009 | 0.007 | 0.006 | 0.006 | 0.007 |
| 7.62 | 0.011 | 0.005 | 0.005 | 0.005 | 0.005 | 0.006 |
| 7.88 | 0.003 | 0.003 | 0.004 | 0.004 | 0.004 | 0.005 |
| 8.12 | 0.001 | 0.002 | 0.003 | 0.003 | 0.004 | 0.004 |
| 8.38 | 0.000 | 0.002 | 0.002 | 0.003 | 0.003 | 0.003 |
| 8.62 | 0.000 | 0.001 | 0.002 | 0.002 | 0.002 | 0.002 |
| 8.88 | 0.000 | 0.001 | 0.001 | 0.002 | 0.002 | 0.002 |
| 9.12 | 0.000 | 0.001 | 0.001 | 0.001 | 0.001 | 0.002 |

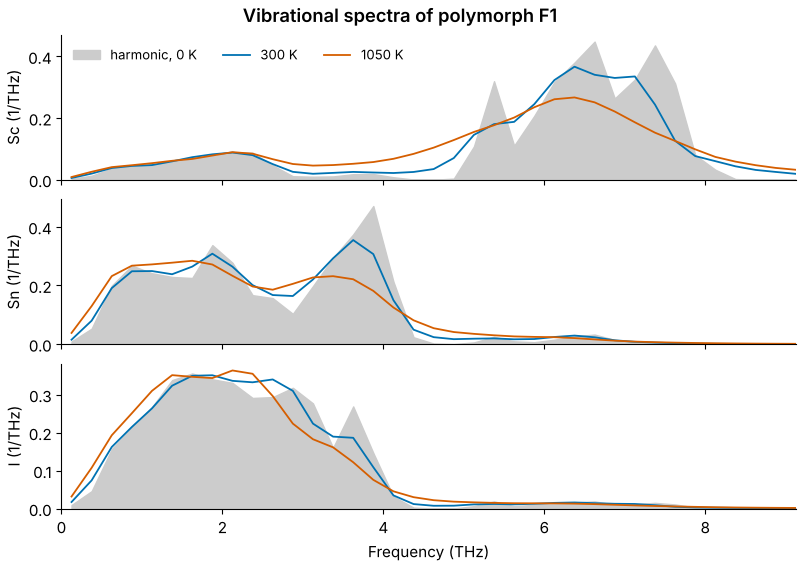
Each element's vibrational spectrum in polymorph F1, from its velocities at 300 and 1050 K, over the harmonic spectrum of the same box at 0 K (grey). Each curve has an area of 1.

Each element's mean frequency is the first moment of its spectrum before smoothing, from 0.2 THz to a quarter above the highest harmonic mode. Broad tails count in it, so it can rise while the peaks fall. The table has it in THz, with the error from the scatter between parts of the run, and its change from the harmonic one.

| Element | Harmonic | 300 K | 500 K | 675 K | 850 K | 1050 K |
| --- | --- | --- | --- | --- | --- | --- |
| Sc | 5.84 | 5.73 ± 0.02 (−1.9%) | 5.67 ± 0.01 (−2.8%) | 5.60 ± 0.02 (−4.2%) | 5.54 ± 0.02 (−5.2%) | 5.47 ± 0.01 (−6.3%) |
| Sn | 2.60 | 2.57 ± 0.01 (−1.0%) | 2.56 ± 0.02 (−1.3%) | 2.49 ± 0.02 (−3.9%) | 2.49 ± 0.02 (−4.1%) | 2.47 ± 0.03 (−4.7%) |
| I | 2.35 | 2.31 ± 0.02 (−1.8%) | 2.31 ± 0.02 (−1.8%) | 2.27 ± 0.01 (−3.5%) | 2.23 ± 0.01 (−5.0%) | 2.21 ± 0.01 (−5.9%) |

## NMR shieldings of Sc2SnI8, polymorph F1

A magnetic field drives currents in the electrons, whose own field at a nucleus is −σB. The shielding tensor σ has principal values σ₁₁ ≤ σ₂₂ ≤ σ₃₃. Their mean is the isotropic shielding, which places a line under fast spinning. The span σ₃₃ − σ₁₁ and the skew, 3(mean − σ₂₂)/span, give the shape of a powder's line at rest. A spectrum shows shifts and not shieldings, δ = σ(reference) − σ, so each reference here is calculated too.

VASP finds the currents by linear response with gauge-including projectors (GIPAW), at a cutoff of 600 eV and with scalar relativity. It has that response neither for hybrids nor with the kinetic-energy density, so the functional is r²SCAN-L, the form of r²SCAN that takes the density's Laplacian in its place, on the structures as r²SCAN+rVV10 relaxed them. Its gaps are too narrow, which tends to stretch the differences between sites. The k-meshes are moved off Γ, which makes them converge faster, and each crystal is run on two. Their difference is the error bar, which leaves out the functional's error, vibrations and spin–orbit coupling. That last omission matters at and beside Sn, I.

VASP lists each atom's tensor without and with the field of the sample's own magnetisation. The first is used here, and that field is added for a sphere from the valence electrons' susceptibility, since spherical cores add nothing to another nucleus's isotropic shielding. VASP has two approximations to that susceptibility, and this is the one called vGv, whereas its own second column takes pGv. The tensors are then averaged over the crystal's symmetry, of which VASP may use only a part.

Ordering of polymorph F1: F1-1, P-1, 22 atoms, standing for orderings with 100% of the polymorph's weight at 300 K.

For reference, ScI3 and SnI2 are relaxed in the same way and put through the same calculation. They made up the lowest mixture of competing phases at 0 K in the learned potential of the structure search. DFT may favour another mixture, so a sample that split could hold other phases, with other spectra.

### Sc2SnI8, polymorph F1, ordering F1-1

Within 0.02 Å its space group is P-1, and its cell of 22 atoms has these vectors in Å, which fix x, y and z: a₁ = (7.3931, 0.0000, 0.0000); a₂ = (3.6584, 7.1534, 0.0000); a₃ = (3.6574, 2.0187, 16.3524). Each atom's number in VASP's tables for this cell (a supercell has its own), its site and its fractional coordinates are:

```
  1 Sc1   0.24970 0.55934 0.44091
  2 Sc2   0.24479 0.80041 0.19851
  3 Sc1   0.75030 0.44066 0.55909
  4 Sc2   0.75521 0.19959 0.80149
  5 Sn1   0.74369 0.92984 0.07496
  6 Sn1   0.25631 0.07016 0.92504
  7 I1    0.26392 0.14635 0.11448
  8 I2    0.80665 0.76775 0.47454
  9 I3    0.21906 0.69067 0.04914
 10 I4    0.27847 0.89426 0.34916
 11 I5    0.68543 0.59088 0.16362
 12 I6    0.80449 0.01440 0.22928
 13 I3    0.78094 0.30933 0.95086
 14 I7    0.69236 0.34215 0.41429
 15 I7    0.30764 0.65785 0.58571
 16 I5    0.31457 0.40912 0.83638
 17 I2    0.19335 0.23225 0.52546
 18 I6    0.19551 0.98560 0.77072
 19 I4    0.72153 0.10574 0.65084
 20 I8    0.78110 0.53553 0.71036
 21 I8    0.21890 0.46447 0.28964
 22 I1    0.73608 0.85365 0.88552
```

| Site | Atoms in the cell | Neighbours (within 1.2 times either atom's nearest, as they are or scaled by covalent radii, with no atom but hydrogen between; a cation among anions lists only those) |
| --- | --- | --- |
| Sc1 | 2 | 6 I at 2.88–2.91 Å |
| Sc2 | 2 | 6 I at 2.89–2.91 Å |
| Sn1 | 2 | 6 I at 2.99–3.41 Å |
| I1 | 2 | 1 Sc at 2.90 Å; 2 Sn at 3.14–3.39 Å |
| I2 | 2 | 2 Sc at 2.88–2.91 Å |
| I3 | 2 | 1 Sc at 2.91 Å; 2 Sn at 3.12–3.41 Å |
| I4 | 2 | 2 Sc at 2.89 Å |
| I5 | 2 | 1 Sc at 2.89 Å; 1 Sn at 2.99 Å |
| I6 | 2 | 1 Sc at 2.89 Å; 1 Sn at 2.99 Å |
| I7 | 2 | 2 Sc at 2.89–2.91 Å |
| I8 | 2 | 2 Sc at 2.89–2.89 Å |

The main mesh makes the crystal repeat after at least 22.2 Å, with 18 k-points. On it r²SCAN-L's least direct gap is 1.90 eV. VASP's susceptibility, in 10⁻⁶ cm³ per mole of cells, and its tensors, in ppm, are:

```
Approximate magnetic susceptibility, vGv (10^-6 cm^3/mole)
     1       -400.579724         -0.102570          1.936589
     2         -1.089009       -398.055525         -3.359636
     3          1.157814         -3.051838       -397.867370

CSA tensor (J. Mason, Solid State Nucl. Magn. Reson. 2, 285 (1993))
  for chemical shielding  (including the isotropic core contribution)
  BDIR labels direction of applied magnetic field (i.e. B0)
  For BDIR==1, B0 along x-axis, etc.
  Induced field listed along cartesian directions for each BDIR
 ------------------------------------------------------------------------------------------
                 EXCLUDING G=0 CONTRIBUTION              INCLUDING G=0 CONTRIBUTION
 ------------------------------------------------------------------------------------------
  ion  BDIR            X           Y           Z                X           Y           Z
          (   iso_shield        span        skew ) (   iso_shield        span        skew )
 ------------------------------------------------------------------------------------------
    1     1     147.0295      4.8197     -0.3479         157.2899      4.8282     -0.3799
          2       6.3796    143.3339     -4.3841           6.3970    153.5241     -4.3402
          3      -0.4720     -5.1411    150.5892          -0.4926     -5.1031    160.8015
          (     146.9842     16.2329     -0.2606 ) (     157.2052     16.2139     -0.2624 )
    2     1     163.9451    -33.4446    -11.9899         174.2055    -33.4361    -12.0218
          2     -38.0191    139.8238      9.3700         -38.0017    150.0141      9.4139
          3     -10.4787      9.3407    121.5462         -10.4993      9.3786    131.7584
          (     141.7717     78.6476      0.8769 ) (     151.9927     78.6748      0.8772 )
    3     1     147.0295      4.8197     -0.3479         157.2899      4.8282     -0.3799
          2       6.3796    143.3339     -4.3841           6.3970    153.5241     -4.3402
          3      -0.4720     -5.1411    150.5892          -0.4926     -5.1031    160.8015
          (     146.9842     16.2329     -0.2606 ) (     157.2052     16.2139     -0.2624 )
    4     1     163.9451    -33.4446    -11.9899         174.2055    -33.4361    -12.0218
          2     -38.0191    139.8238      9.3700         -38.0017    150.0141      9.4139
          3     -10.4787      9.3407    121.5462         -10.4993      9.3786    131.7584
          (     141.7717     78.6476      0.8769 ) (     151.9927     78.6748      0.8772 )
    5     1    3049.3352    154.7594     62.6255        3059.5956    154.7679     62.5936
          2     210.5420   3144.1548    -36.2810         210.5593   3154.3450    -36.2371
          3      76.5296    -41.5044   3264.7559          76.5091    -41.4664   3274.9681
          (    3152.7486    403.7812     -0.8838 ) (    3162.9696    403.7789     -0.8835 )
    6     1    3049.3352    154.7594     62.6255        3059.5956    154.7679     62.5936
          2     210.5420   3144.1548    -36.2810         210.5593   3154.3450    -36.2371
          3      76.5296    -41.5044   3264.7559          76.5091    -41.4664   3274.9681
          (    3152.7486    403.7812     -0.8838 ) (    3162.9696    403.7789     -0.8835 )
    7     1    3564.8293    306.2526   -102.2621        3575.0897    306.2611   -102.2940
          2     316.2170   3995.2216   -219.3633         316.2344   4005.4119   -219.3194
          3    -103.7365   -225.5660   3764.7368        -103.7571   -225.5281   3774.9491
          (    3774.9293    874.6434      0.4357 ) (    3785.1502    874.6022      0.4357 )
    8     1    3185.6984      6.7054   -108.0595        3195.9588      6.7139   -108.0914
          2      49.5734   3078.7851     12.0396          49.5908   3088.9754     12.0835
          3    -113.0806    -56.4368   3097.4481        -113.1012    -56.3988   3107.6604
          (    3120.6439    245.0066      0.5939 ) (    3130.8649    245.0620      0.5941 )
    9     1    3601.9289    253.1985    299.5584        3612.1893    253.2071    299.5265
          2     243.2828   3750.0053    174.3995         243.3002   3760.1956    174.4435
          3     281.9951    184.8236   4091.3659         281.9745    184.8616   4101.5782
          (    3814.4334    964.5192      0.3381 ) (    3824.6544    964.4992      0.3382 )
   10     1    3003.7513     60.6850    -58.6817        3014.0117     60.6935    -58.7136
          2       9.0131   3074.6172    -31.3598           9.0305   3084.8075    -31.3159
          3      17.5289    -19.3414   3235.3565          17.5083    -19.3035   3245.5688
          (    3104.5750    252.9772      0.2614 ) (    3114.7960    252.9429      0.2615 )
   11     1    3889.0630   -267.0981    -77.3341        3899.3234   -267.0896    -77.3660
          2    -267.4040   3482.4318    165.7688        -267.3867   3492.6221    165.8127
          3     -52.4095    181.3666   3452.7783         -52.4301    181.4046   3462.9906
          (    3608.0910    796.4856      0.3530 ) (    3618.3120    796.5574      0.3530 )
   12     1    3893.3652   -285.0974    -94.2241        3903.6256   -285.0889    -94.2560
          2    -243.4002   3601.1935    -36.3049        -243.3828   3611.3838    -36.2610
          3    -102.8501    -52.1835   3284.5248        -102.8707    -52.1456   3294.7371
          (    3593.0278    812.8064      0.4055 ) (    3603.2488    812.8193      0.4056 )
   13     1    3601.9289    253.1985    299.5584        3612.1893    253.2071    299.5265
          2     243.2828   3750.0053    174.3995         243.3002   3760.1956    174.4435
          3     281.9951    184.8236   4091.3659         281.9745    184.8616   4101.5782
          (    3814.4334    964.5192      0.3381 ) (    3824.6544    964.4992      0.3382 )
   14     1    3163.7882    -58.4491     96.1656        3174.0486    -58.4405     96.1337
          2     -20.1531   3060.1969    -25.3602         -20.1357   3070.3872    -25.3163
          3     132.5220     44.5223   3127.8488         132.5014     44.5602   3138.0611
          (    3117.2780    256.0049      0.4473 ) (    3127.4990    255.9899      0.4472 )
   15     1    3163.7882    -58.4491     96.1656        3174.0486    -58.4405     96.1337
          2     -20.1531   3060.1969    -25.3602         -20.1357   3070.3872    -25.3163
          3     132.5220     44.5223   3127.8488         132.5014     44.5602   3138.0611
          (    3117.2780    256.0049      0.4473 ) (    3127.4990    255.9899      0.4472 )
   16     1    3889.0630   -267.0981    -77.3341        3899.3234   -267.0896    -77.3660
          2    -267.4040   3482.4318    165.7688        -267.3867   3492.6221    165.8127
          3     -52.4095    181.3666   3452.7783         -52.4301    181.4046   3462.9906
          (    3608.0910    796.4856      0.3530 ) (    3618.3120    796.5574      0.3530 )
   17     1    3185.6984      6.7054   -108.0595        3195.9588      6.7139   -108.0914
          2      49.5734   3078.7851     12.0396          49.5908   3088.9754     12.0835
          3    -113.0806    -56.4368   3097.4481        -113.1012    -56.3988   3107.6604
          (    3120.6439    245.0066      0.5939 ) (    3130.8649    245.0620      0.5941 )
   18     1    3893.3652   -285.0974    -94.2241        3903.6256   -285.0889    -94.2560
          2    -243.4002   3601.1935    -36.3049        -243.3828   3611.3838    -36.2610
          3    -102.8501    -52.1835   3284.5248        -102.8707    -52.1456   3294.7371
          (    3593.0278    812.8064      0.4055 ) (    3603.2488    812.8193      0.4056 )
   19     1    3003.7513     60.6850    -58.6817        3014.0117     60.6935    -58.7136
          2       9.0131   3074.6172    -31.3598           9.0305   3084.8075    -31.3159
          3      17.5289    -19.3414   3235.3565          17.5083    -19.3035   3245.5688
          (    3104.5750    252.9772      0.2614 ) (    3114.7960    252.9429      0.2615 )
   20     1    3005.2822      5.3050     58.4259        3015.5426      5.3135     58.3940
          2       1.7038   3117.0664    -40.5199           1.7212   3127.2567    -40.4760
          3     -20.1623    -60.1683   3184.8651         -20.1828    -60.1303   3195.0774
          (    3102.4046    210.2772      0.1496 ) (    3112.6256    210.1829      0.1495 )
   21     1    3005.2822      5.3050     58.4259        3015.5426      5.3135     58.3940
          2       1.7038   3117.0664    -40.5199           1.7212   3127.2567    -40.4760
          3     -20.1623    -60.1683   3184.8651         -20.1828    -60.1303   3195.0774
          (    3102.4046    210.2772      0.1496 ) (    3112.6256    210.1829      0.1495 )
   22     1    3564.8293    306.2526   -102.2621        3575.0897    306.2611   -102.2940
          2     316.2170   3995.2216   -219.3633         316.2344   4005.4119   -219.3194
          3    -103.7365   -225.5660   3764.7368        -103.7571   -225.5281   3774.9491
          (    3774.9293    874.6434      0.4357 ) (    3785.1502    874.6022      0.4357 )
```

The susceptibility's mean is -398.8. For a cell of 864.8 Å³ that is -0.766×10⁻⁶ by volume, so the sample's own field adds −(8π/3) × (-0.766) = 6.42 ppm. Atom 1's tensor without that term has the diagonal 147.03, 143.33, 150.59, whose mean is 146.98. With the term, and averaged over like atoms, Sc1 has 153.40 ppm. Like atoms differ by at most 0.00 ppm before they are averaged.

| Site | σ₁₁ | σ₂₂ | σ₃₃ | Isotropic |
| --- | --- | --- | --- | --- |
| Sc1 | 144.6 | 154.8 | 160.8 | 153.4 |
| Sc2 | 120.4 | 125.2 | 199.0 | 148.2 |
| Sn1 | 2897.8 | 3278.1 | 3301.6 | 3159.2 |
| I1 | 3407.6 | 3654.3 | 4282.2 | 3781.3 |
| I2 | 3028.8 | 3078.5 | 3273.8 | 3127.1 |
| I3 | 3393.0 | 3712.1 | 4357.5 | 3820.8 |
| I4 | 2995.5 | 3089.0 | 3248.5 | 3111.0 |
| I5 | 3263.1 | 3520.8 | 4059.6 | 3614.5 |
| I6 | 3248.0 | 3489.6 | 4060.8 | 3599.4 |
| I7 | 3014.8 | 3085.6 | 3270.8 | 3123.7 |
| I8 | 3009.0 | 3098.4 | 3219.1 | 3108.8 |

The coarser mesh makes the crystal repeat after at least 16.1 Å, with 6 k-points. On it r²SCAN-L's least direct gap is 1.98 eV. VASP's susceptibility, in 10⁻⁶ cm³ per mole of cells, and its tensors, in ppm, are:

```
Approximate magnetic susceptibility, vGv (10^-6 cm^3/mole)
     1       -393.229352        -12.964166          8.816367
     2        -14.872073       -402.530134         -7.047519
     3          6.101609         -9.400057       -358.369377

CSA tensor (J. Mason, Solid State Nucl. Magn. Reson. 2, 285 (1993))
  for chemical shielding  (including the isotropic core contribution)
  BDIR labels direction of applied magnetic field (i.e. B0)
  For BDIR==1, B0 along x-axis, etc.
  Induced field listed along cartesian directions for each BDIR
 ------------------------------------------------------------------------------------------
                 EXCLUDING G=0 CONTRIBUTION              INCLUDING G=0 CONTRIBUTION
 ------------------------------------------------------------------------------------------
  ion  BDIR            X           Y           Z                X           Y           Z
          (   iso_shield        span        skew ) (   iso_shield        span        skew )
 ------------------------------------------------------------------------------------------
    1     1     116.6218     26.5159      4.9679         126.7376     26.6993      4.8463
          2      29.3064    137.1130    -10.8497          29.5276    147.3495    -10.7227
          3       2.4651    -12.1155    147.6109           2.4125    -11.9645    157.0991
          (     133.7819     65.6995     -0.5112 ) (     143.7287     65.7802     -0.5017 )
    2     1     179.7271    -45.4638    -15.3875         189.8429    -45.2804    -15.5091
          2     -47.9727    144.0135     13.0738         -47.7515    154.2500     13.2008
          3     -13.7402      9.9523    115.6910         -13.7929     10.1033    125.1792
          (     146.4772    104.4994      0.9533 ) (     156.4240    104.6647      0.9503 )
    3     1     116.6218     26.5159      4.9679         126.7376     26.6993      4.8463
          2      29.3064    137.1130    -10.8497          29.5276    147.3495    -10.7227
          3       2.4651    -12.1155    147.6109           2.4125    -11.9645    157.0991
          (     133.7819     65.6995     -0.5112 ) (     143.7287     65.7802     -0.5017 )
    4     1     179.7271    -45.4638    -15.3875         189.8429    -45.2804    -15.5091
          2     -47.9727    144.0135     13.0738         -47.7515    154.2500     13.2008
          3     -13.7402      9.9523    115.6910         -13.7929     10.1033    125.1792
          (     146.4772    104.4994      0.9533 ) (     156.4240    104.6647      0.9503 )
    5     1    3051.3215    157.3953     67.0589        3061.4373    157.5787     66.9373
          2     215.3508   3141.0618    -36.4009         215.5720   3151.2983    -36.2739
          3      78.9209    -40.0195   3271.6581          78.8682    -39.8686   3281.1463
          (    3154.6805    415.7526     -0.8573 ) (    3164.6273    415.7088     -0.8568 )
    6     1    3051.3215    157.3953     67.0589        3061.4373    157.5787     66.9373
          2     215.3508   3141.0618    -36.4009         215.5720   3151.2983    -36.2739
          3      78.9209    -40.0195   3271.6581          78.8682    -39.8686   3281.1463
          (    3154.6805    415.7526     -0.8573 ) (    3164.6273    415.7088     -0.8568 )
    7     1    3761.5345    189.1568   -138.5290        3771.6503    189.3402   -138.6506
          2     180.9914   4037.4597   -196.6632         181.2127   4047.6962   -196.5363
          3    -152.4133   -201.1072   3758.7309        -152.4660   -200.9563   3768.2191
          (    3852.5750    637.0577      0.7524 ) (    3862.5219    637.4895      0.7517 )
    8     1    3202.3280     14.1819   -101.2329        3212.4438     14.3653   -101.3545
          2      56.3438   3102.6531     21.2046          56.5650   3112.8896     21.3316
          3     -97.5730    -60.9199   3093.9564         -97.6257    -60.7689   3103.4446
          (    3132.9792    236.1586      0.5085 ) (    3142.9260    236.6772      0.5044 )
    9     1    3546.8619    264.8929    288.8656        3556.9777    265.0763    288.7440
          2     290.4277   3720.2302    163.2435         290.6489   3730.4667    163.3705
          3     281.9659    197.8278   4108.2363         281.9132    197.9788   4117.7245
          (    3791.7762   1035.1447      0.2569 ) (    3801.7230   1034.9752      0.2568 )
   10     1    3050.5806     94.4160    -88.7184        3060.6964     94.5993    -88.8401
          2      -4.9962   3084.0936    -11.3824          -4.7749   3094.3301    -11.2554
          3      15.7434    -20.2776   3240.5312          15.6907    -20.1267   3250.0194
          (    3125.0685    233.3366      0.2342 ) (    3135.0153    232.9438      0.2292 )
   11     1    3870.8953   -188.5103   -117.1921        3881.0111   -188.3270   -117.3138
          2    -205.9684   3457.4605    149.1349        -205.7472   3467.6970    149.2619
          3    -119.6466    167.5590   3513.7270        -119.6992    167.7100   3523.2152
          (    3614.0276    698.1175      0.3981 ) (    3623.9744    698.1673      0.3984 )
   12     1    4023.9591   -338.7174   -107.3460        4034.0749   -338.5340   -107.4676
          2    -301.0770   3686.0646    -23.4143        -300.8558   3696.3011    -23.2873
          3    -139.0329    -42.8395   3315.9563        -139.0856    -42.6886   3325.4445
          (    3675.3267    955.6413      0.4542 ) (    3685.2735    955.9841      0.4532 )
   13     1    3546.8619    264.8929    288.8656        3556.9777    265.0763    288.7440
          2     290.4277   3720.2302    163.2435         290.6489   3730.4667    163.3705
          3     281.9659    197.8278   4108.2363         281.9132    197.9788   4117.7245
          (    3791.7762   1035.1447      0.2569 ) (    3801.7230   1034.9752      0.2568 )
   14     1    2929.5171    -18.6069    108.1877        2939.6329    -18.4236    108.0660
          2      30.4288   3072.1762    -30.1703          30.6500   3082.4127    -30.0433
          3     177.5677     33.4522   3152.0648         177.5151     33.6032   3161.5530
          (    3051.2527    362.4025     -0.1731 ) (    3061.1995    361.8973     -0.1757 )
   15     1    2929.5171    -18.6069    108.1877        2939.6329    -18.4236    108.0660
          2      30.4288   3072.1762    -30.1703          30.6500   3082.4127    -30.0433
          3     177.5677     33.4522   3152.0648         177.5151     33.6032   3161.5530
          (    3051.2527    362.4025     -0.1731 ) (    3061.1995    361.8973     -0.1757 )
   16     1    3870.8953   -188.5103   -117.1921        3881.0111   -188.3270   -117.3138
          2    -205.9684   3457.4605    149.1349        -205.7472   3467.6970    149.2619
          3    -119.6466    167.5590   3513.7270        -119.6992    167.7100   3523.2152
          (    3614.0276    698.1175      0.3981 ) (    3623.9744    698.1673      0.3984 )
   17     1    3202.3280     14.1819   -101.2329        3212.4438     14.3653   -101.3545
          2      56.3438   3102.6531     21.2046          56.5650   3112.8896     21.3316
          3     -97.5730    -60.9199   3093.9564         -97.6257    -60.7689   3103.4446
          (    3132.9792    236.1586      0.5085 ) (    3142.9260    236.6772      0.5044 )
   18     1    4023.9591   -338.7174   -107.3460        4034.0749   -338.5340   -107.4676
          2    -301.0770   3686.0646    -23.4143        -300.8558   3696.3011    -23.2873
          3    -139.0329    -42.8395   3315.9563        -139.0856    -42.6886   3325.4445
          (    3675.3267    955.6413      0.4542 ) (    3685.2735    955.9841      0.4532 )
   19     1    3050.5806     94.4160    -88.7184        3060.6964     94.5993    -88.8401
          2      -4.9962   3084.0936    -11.3824          -4.7749   3094.3301    -11.2554
          3      15.7434    -20.2776   3240.5312          15.6907    -20.1267   3250.0194
          (    3125.0685    233.3366      0.2342 ) (    3135.0153    232.9438      0.2292 )
   20     1    3054.9169     -8.7735     68.2032        3065.0327     -8.5902     68.0816
          2       1.6319   3144.9016    -65.9343           1.8531   3155.1381    -65.8073
          3      -1.1852    -42.9171   3179.3569          -1.2379    -42.7661   3188.8451
          (    3126.3918    179.0552      0.2809 ) (    3136.3387    178.5338      0.2773 )
   21     1    3054.9169     -8.7735     68.2032        3065.0327     -8.5902     68.0816
          2       1.6319   3144.9016    -65.9343           1.8531   3155.1381    -65.8073
          3      -1.1852    -42.9171   3179.3569          -1.2379    -42.7661   3188.8451
          (    3126.3918    179.0552      0.2809 ) (    3136.3387    178.5338      0.2773 )
   22     1    3761.5345    189.1568   -138.5290        3771.6503    189.3402   -138.6506
          2     180.9914   4037.4597   -196.6632         181.2127   4047.6962   -196.5363
          3    -152.4133   -201.1072   3758.7309        -152.4660   -200.9563   3768.2191
          (    3852.5750    637.0577      0.7524 ) (    3862.5219    637.4895      0.7517 )
```

The susceptibility's mean is -384.7. For a cell of 864.8 Å³ that is -0.739×10⁻⁶ by volume, so the sample's own field adds −(8π/3) × (-0.739) = 6.19 ppm. Atom 1's tensor without that term has the diagonal 116.62, 137.11, 147.61, whose mean is 133.78. With the term, and averaged over like atoms, Sc1 has 139.97 ppm. Like atoms differ by at most 0.00 ppm before they are averaged.

| Site | σ₁₁ | σ₂₂ | σ₃₃ | Isotropic |
| --- | --- | --- | --- | --- |
| Sc1 | 101.5 | 151.0 | 167.4 | 140.0 |
| Sc2 | 117.0 | 119.5 | 221.5 | 152.7 |
| Sn1 | 2893.6 | 3279.6 | 3309.3 | 3160.9 |
| I1 | 3619.9 | 3699.0 | 4257.4 | 3858.8 |
| I2 | 3040.7 | 3099.4 | 3277.4 | 3139.2 |
| I3 | 3324.7 | 3709.4 | 4359.7 | 3798.0 |
| I4 | 3023.6 | 3113.5 | 3256.7 | 3131.3 |
| I5 | 3317.5 | 3527.5 | 4015.6 | 3620.2 |
| I6 | 3275.7 | 3537.1 | 4231.7 | 3681.5 |
| I7 | 2865.9 | 3078.6 | 3227.8 | 3057.4 |
| I8 | 3051.6 | 3116.1 | 3230.1 | 3132.6 |

| Site | Atoms | Isotropic shielding (ppm) | Span (ppm) | Skew |
| --- | --- | --- | --- | --- |
| Sc1 | 2 | 153.4 ± 13.4 | 16.2 ± 49.7 | -0.26 |
| Sc2 | 2 | 148.2 ± 4.5 | 78.7 ± 25.9 | +0.88 |
| Sn1 | 2 | 3159.2 ± 1.7 | 403.8 ± 11.9 | -0.88 |
| I1 | 2 | 3781.3 ± 77.4 | 874.6 ± 237.1 | +0.44 |
| I2 | 2 | 3127.1 ± 12.1 | 245.1 ± 8.3 | +0.59 |
| I3 | 2 | 3820.8 ± 22.9 | 964.5 ± 70.5 | +0.34 |
| I4 | 2 | 3111.0 ± 20.3 | 252.9 ± 19.9 | +0.26 |
| I5 | 2 | 3614.5 ± 5.7 | 796.6 ± 98.4 | +0.35 |
| I6 | 2 | 3599.4 ± 82.1 | 812.8 ± 143.1 | +0.41 |
| I7 | 2 | 3123.7 ± 66.3 | 256.0 ± 105.9 | +0.45 |
| I8 | 2 | 3108.8 ± 23.8 | 210.2 ± 31.6 | +0.15 |

### ScI3, a competing phase

Within 0.02 Å its space group is R-3, and its cell of 8 atoms has these vectors in Å, which fix x, y and z: a₁ = (-7.1848, 0.0000, 0.0000); a₂ = (3.5924, -6.2223, 0.0000); a₃ = (3.5924, 2.0741, 6.8242). Each atom's number in VASP's tables for this cell (a supercell has its own), its site and its fractional coordinates are:

```
  1 Sc1   0.33289 0.16644 0.49933
  2 Sc1   0.66711 0.83356 0.50067
  3 I1    0.16387 0.23596 0.74485
  4 I1    0.49111 0.07209 0.25515
  5 I1    0.18305 0.41902 0.25515
  6 I1    0.83613 0.76404 0.25515
  7 I1    0.81695 0.58098 0.74485
  8 I1    0.50889 0.92791 0.74485
```

| Site | Atoms in the cell | Neighbours (within 1.2 times either atom's nearest, as they are or scaled by covalent radii, with no atom but hydrogen between; a cation among anions lists only those) |
| --- | --- | --- |
| Sc1 | 2 | 6 I at 2.88 Å |
| I1 | 6 | 2 Sc at 2.88 Å |

The main mesh makes the crystal repeat after at least 35.9 Å, with 150 k-points. On it r²SCAN-L's least direct gap is 2.39 eV. VASP's susceptibility, in 10⁻⁶ cm³ per mole of cells, and its tensors, in ppm, are:

```
Approximate magnetic susceptibility, vGv (10^-6 cm^3/mole)
     1       -128.949754          0.038156          0.941571
     2          0.005712       -128.927507         -0.095522
     3          0.883136         -0.075370       -126.348904

CSA tensor (J. Mason, Solid State Nucl. Magn. Reson. 2, 285 (1993))
  for chemical shielding  (including the isotropic core contribution)
  BDIR labels direction of applied magnetic field (i.e. B0)
  For BDIR==1, B0 along x-axis, etc.
  Induced field listed along cartesian directions for each BDIR
 ------------------------------------------------------------------------------------------
                 EXCLUDING G=0 CONTRIBUTION              INCLUDING G=0 CONTRIBUTION
 ------------------------------------------------------------------------------------------
  ion  BDIR            X           Y           Z                X           Y           Z
          (   iso_shield        span        skew ) (   iso_shield        span        skew )
 ------------------------------------------------------------------------------------------
    1     1     153.6634      0.1401      0.0095         163.4759      0.1395     -0.0160
          2      -0.1455    153.6770      0.0057          -0.1478    163.4878      0.0089
          3       0.0793     -0.0054    152.3987           0.0598     -0.0019    162.0706
          (     153.2464      1.2804     -0.9794 ) (     163.0114      1.4189     -0.9799 )
    2     1     153.6634      0.1401      0.0095         163.4759      0.1395     -0.0160
          2      -0.1455    153.6770      0.0057          -0.1478    163.4878      0.0089
          3       0.0793     -0.0054    152.3987           0.0598     -0.0019    162.0706
          (     153.2464      1.2804     -0.9794 ) (     163.0114      1.4189     -0.9799 )
    3     1    3205.8211    117.6233     31.4633        3215.6336    117.6226     31.4378
          2     125.5271   3098.6495    -55.8710         125.5248   3108.4603    -55.8678
          3     -11.1684      8.4942   3072.4317         -11.1879      8.4977   3082.1036
          (    3125.6341    276.0139      0.4684 ) (    3135.3992    276.0218      0.4693 )
    4     1    3230.9416   -111.1696     32.8344        3240.7541   -111.1703     32.8089
          2    -103.0770   3073.6215     55.1908        -103.0793   3083.4323     55.1940
          3      -1.9321    -13.8203   3072.3631          -1.9516    -13.8167   3082.0350
          (    3125.6420    276.1398      0.4686 ) (    3135.4071    276.1564      0.4694 )
    5     1    3020.2051    -18.5204    -64.3755        3030.0176    -18.5211    -64.4009
          2     -10.4874   3284.2959      0.7998         -10.4897   3294.1068      0.8030
          3      12.7066      5.3382   3071.4146          12.6871      5.3418   3081.0865
          (    3125.3052    276.2914      0.4720 ) (    3135.0703    276.3261      0.4725 )
    6     1    3205.8211    117.6233     31.4633        3215.6336    117.6226     31.4378
          2     125.5271   3098.6495    -55.8710         125.5248   3108.4603    -55.8678
          3     -11.1684      8.4942   3072.4317         -11.1879      8.4977   3082.1036
          (    3125.6341    276.0139      0.4684 ) (    3135.3992    276.0218      0.4693 )
    7     1    3020.2051    -18.5204    -64.3755        3030.0176    -18.5211    -64.4009
          2     -10.4874   3284.2959      0.7998         -10.4897   3294.1068      0.8030
          3      12.7066      5.3382   3071.4146          12.6871      5.3418   3081.0865
          (    3125.3052    276.2914      0.4720 ) (    3135.0703    276.3261      0.4725 )
    8     1    3230.9416   -111.1696     32.8344        3240.7541   -111.1703     32.8089
          2    -103.0770   3073.6215     55.1908        -103.0793   3083.4323     55.1940
          3      -1.9321    -13.8203   3072.3631          -1.9516    -13.8167   3082.0350
          (    3125.6420    276.1398      0.4686 ) (    3135.4071    276.1564      0.4694 )
```

The susceptibility's mean is -128.1. For a cell of 305.1 Å³ that is -0.697×10⁻⁶ by volume, so the sample's own field adds −(8π/3) × (-0.697) = 5.84 ppm. Atom 1's tensor without that term has the diagonal 153.66, 153.68, 152.40, whose mean is 153.25. With the term, and averaged over like atoms, Sc1 has 159.09 ppm. Like atoms differ by at most 0.34 ppm before they are averaged.

| Site | σ₁₁ | σ₂₂ | σ₃₃ | Isotropic |
| --- | --- | --- | --- | --- |
| Sc1 | 158.2 | 159.5 | 159.5 | 159.1 |
| I1 | 3014.9 | 3088.1 | 3291.1 | 3131.4 |

The coarser mesh makes the crystal repeat after at least 28.7 Å, with 96 k-points. On it r²SCAN-L's least direct gap is 2.41 eV. VASP's susceptibility, in 10⁻⁶ cm³ per mole of cells, and its tensors, in ppm, are:

```
Approximate magnetic susceptibility, vGv (10^-6 cm^3/mole)
     1       -128.670111         -0.132568          0.761681
     2         -0.068773       -129.089872         -0.111117
     3          0.576351         -0.143419       -123.801732

CSA tensor (J. Mason, Solid State Nucl. Magn. Reson. 2, 285 (1993))
  for chemical shielding  (including the isotropic core contribution)
  BDIR labels direction of applied magnetic field (i.e. B0)
  For BDIR==1, B0 along x-axis, etc.
  Induced field listed along cartesian directions for each BDIR
 ------------------------------------------------------------------------------------------
                 EXCLUDING G=0 CONTRIBUTION              INCLUDING G=0 CONTRIBUTION
 ------------------------------------------------------------------------------------------
  ion  BDIR            X           Y           Z                X           Y           Z
          (   iso_shield        span        skew ) (   iso_shield        span        skew )
 ------------------------------------------------------------------------------------------
    1     1     153.6295      0.1568     -0.0441         163.4313      0.1647     -0.0610
          2      -0.1189    153.5436      0.0045          -0.1172    163.3640      0.0099
          3       0.3318     -0.0215    152.5318           0.3293     -0.0142    162.0750
          (     153.2350      1.1378     -0.8063 ) (     162.9568      1.3889     -0.8660 )
    2     1     153.6295      0.1568     -0.0441         163.4313      0.1647     -0.0610
          2      -0.1189    153.5436      0.0045          -0.1172    163.3640      0.0099
          3       0.3318     -0.0215    152.5318           0.3293     -0.0142    162.0750
          (     153.2350      1.1378     -0.8063 ) (     162.9568      1.3889     -0.8660 )
    3     1    3206.6308    118.0998     31.1310        3216.4325    118.1077     31.1140
          2     125.1075   3098.6197    -55.4695         125.1092   3108.4401    -55.4641
          3     -11.5661      8.8461   3074.8129         -11.5687      8.8534   3084.3561
          (    3126.6878    275.7707      0.4614 ) (    3136.4096    275.7993      0.4630 )
    4     1    3231.8826   -111.5682     32.4656        3241.6844   -111.5603     32.4487
          2    -102.7518   3073.5281     55.3206        -102.7501   3083.3485     55.3259
          3      -2.5514    -13.9840   3074.7443          -2.5540    -13.9767   3084.2875
          (    3126.7183    276.3186      0.4591 ) (    3136.4401    276.3364      0.4606 )
    5     1    3020.5308    -18.5648    -64.3606        3030.3325    -18.5569    -64.3775
          2     -10.3679   3283.8708      1.0149         -10.3662   3293.6912      1.0203
          3      11.8271      5.3165   3075.2206          11.8246      5.3239   3084.7638
          (    3126.5408    275.3539      0.4477 ) (    3136.2625    275.4134      0.4491 )
    6     1    3206.6308    118.0998     31.1310        3216.4325    118.1077     31.1140
          2     125.1075   3098.6197    -55.4695         125.1092   3108.4401    -55.4641
          3     -11.5661      8.8461   3074.8129         -11.5687      8.8534   3084.3561
          (    3126.6878    275.7707      0.4614 ) (    3136.4096    275.7993      0.4630 )
    7     1    3020.5308    -18.5648    -64.3606        3030.3325    -18.5569    -64.3775
          2     -10.3679   3283.8708      1.0149         -10.3662   3293.6912      1.0203
          3      11.8271      5.3165   3075.2206          11.8246      5.3239   3084.7638
          (    3126.5408    275.3539      0.4477 ) (    3136.2625    275.4134      0.4491 )
    8     1    3231.8826   -111.5682     32.4656        3241.6844   -111.5603     32.4487
          2    -102.7518   3073.5281     55.3206        -102.7501   3083.3485     55.3259
          3      -2.5514    -13.9840   3074.7443          -2.5540    -13.9767   3084.2875
          (    3126.7183    276.3186      0.4591 ) (    3136.4401    276.3364      0.4606 )
```

The susceptibility's mean is -127.2. For a cell of 305.1 Å³ that is -0.692×10⁻⁶ by volume, so the sample's own field adds −(8π/3) × (-0.692) = 5.80 ppm. Atom 1's tensor without that term has the diagonal 153.63, 153.54, 152.53, whose mean is 153.23. With the term, and averaged over like atoms, Sc1 has 159.03 ppm. Like atoms differ by at most 0.18 ppm before they are averaged.

| Site | σ₁₁ | σ₂₂ | σ₃₃ | Isotropic |
| --- | --- | --- | --- | --- |
| Sc1 | 158.2 | 159.5 | 159.5 | 159.0 |
| I1 | 3015.6 | 3090.4 | 3291.4 | 3132.4 |

| Site | Atoms | Isotropic shielding (ppm) | Span (ppm) | Skew |
| --- | --- | --- | --- | --- |
| Sc1 | 2 | 159.1 ± 0.1 | 1.4 ± 0.1 | -1.00 |
| I1 | 6 | 3131.4 ± 1.1 | 276.2 ± 0.3 | +0.47 |

### SnI2, a competing phase

Within 0.02 Å its space group is P3m1, and its cell of 30 atoms has these vectors in Å, which fix x, y and z: a₁ = (4.4786, 0.0000, 0.0000); a₂ = (-2.2393, 3.8786, 0.0000); a₃ = (0.0000, 0.0000, 70.4043). Each atom's number in VASP's tables for this cell (a supercell has its own), its site and its fractional coordinates are:

```
  1 Sn1   0.00000 0.00000 0.82674
  2 Sn2   0.33333 0.66667 0.32668
  3 Sn3   0.33333 0.66667 0.52666
  4 Sn4   0.33333 0.66667 0.12666
  5 Sn5   0.00000 0.00000 0.92666
  6 Sn6   0.33333 0.66667 0.42662
  7 Sn7   0.33333 0.66667 0.72662
  8 Sn8   0.33333 0.66667 0.22669
  9 Sn9   0.33333 0.66667 0.02671
 10 Sn10  0.33333 0.66667 0.62661
 11 I1    0.00000 0.00000 0.10016
 12 I2    0.33333 0.66667 0.90014
 13 I3    0.00000 0.00000 0.60011
 14 I4    0.66667 0.33333 0.85326
 15 I5    0.00000 0.00000 0.30018
 16 I6    0.00000 0.00000 0.20020
 17 I7    0.00000 0.00000 0.40012
 18 I8    0.66667 0.33333 0.15316
 19 I9    0.66667 0.33333 0.35319
 20 I10   0.33333 0.66667 0.80025
 21 I11   0.00000 0.00000 0.00023
 22 I12   0.66667 0.33333 0.55316
 23 I13   0.66667 0.33333 0.05323
 24 I14   0.66667 0.33333 0.65312
 25 I15   0.66667 0.33333 0.75310
 26 I16   0.66667 0.33333 0.95314
 27 I17   0.66667 0.33333 0.25320
 28 I18   0.00000 0.00000 0.50016
 29 I19   0.00000 0.00000 0.70010
 30 I20   0.66667 0.33333 0.45314
```

| Site | Atoms in the cell | Neighbours (within 1.2 times either atom's nearest, as they are or scaled by covalent radii, with no atom but hydrogen between; a cation among anions lists only those) |
| --- | --- | --- |
| Sn1 | 1 | 6 I at 3.19 Å |
| Sn2 | 1 | 6 I at 3.19 Å |
| Sn3 | 1 | 6 I at 3.19 Å |
| Sn4 | 1 | 6 I at 3.19 Å |
| Sn5 | 1 | 6 I at 3.19 Å |
| Sn6 | 1 | 6 I at 3.19 Å |
| Sn7 | 1 | 6 I at 3.19 Å |
| Sn8 | 1 | 6 I at 3.19 Å |
| Sn9 | 1 | 6 I at 3.19 Å |
| Sn10 | 1 | 6 I at 3.19 Å |
| I1 | 1 | 3 Sn at 3.19 Å |
| I2 | 1 | 3 Sn at 3.19 Å |
| I3 | 1 | 3 Sn at 3.19 Å |
| I4 | 1 | 3 Sn at 3.19 Å |
| I5 | 1 | 3 Sn at 3.19 Å |
| I6 | 1 | 3 Sn at 3.19 Å |
| I7 | 1 | 3 Sn at 3.19 Å |
| I8 | 1 | 3 Sn at 3.19 Å |
| I9 | 1 | 3 Sn at 3.19 Å |
| I10 | 1 | 3 Sn at 3.19 Å |
| I11 | 1 | 3 Sn at 3.19 Å |
| I12 | 1 | 3 Sn at 3.19 Å |
| I13 | 1 | 3 Sn at 3.19 Å |
| I14 | 1 | 3 Sn at 3.19 Å |
| I15 | 1 | 3 Sn at 3.19 Å |
| I16 | 1 | 3 Sn at 3.19 Å |
| I17 | 1 | 3 Sn at 3.19 Å |
| I18 | 1 | 3 Sn at 3.19 Å |
| I19 | 1 | 3 Sn at 3.19 Å |
| I20 | 1 | 3 Sn at 3.19 Å |

The main mesh makes the crystal repeat after at least 9 Å, with 4 k-points. On it r²SCAN-L's least direct gap is 2.56 eV. VASP's susceptibility, in 10⁻⁶ cm³ per mole of cells, and its tensors, in ppm, are:

```
Approximate magnetic susceptibility, vGv (10^-6 cm^3/mole)
     1       -265.130629          0.000000          0.000000
     2          0.000000       -984.628466       -465.538022
     3          0.000000       -464.217635        -71.583187

CSA tensor (J. Mason, Solid State Nucl. Magn. Reson. 2, 285 (1993))
  for chemical shielding  (including the isotropic core contribution)
  BDIR labels direction of applied magnetic field (i.e. B0)
  For BDIR==1, B0 along x-axis, etc.
  Induced field listed along cartesian directions for each BDIR
 ------------------------------------------------------------------------------------------
                 EXCLUDING G=0 CONTRIBUTION              INCLUDING G=0 CONTRIBUTION
 ------------------------------------------------------------------------------------------
  ion  BDIR            X           Y           Z                X           Y           Z
          (   iso_shield        span        skew ) (   iso_shield        span        skew )
 ------------------------------------------------------------------------------------------
    1     1    3213.6626      0.0000      0.0000        3222.3263      0.0000     -0.0000
          2       0.0000   3238.3971     -2.5689           0.0000   3253.4082      2.3462
          3       0.0000    -11.6282   3188.2392           0.0000     -7.3367   3194.2921
          (    3213.4330     52.1284     -0.0132 ) (    3223.3422     59.3265      0.0514 )
    2     1    3234.7640      0.0000     -0.0000        3243.4276      0.0000     -0.0000
          2       0.0000   3239.2982     14.0685           0.0000   3254.3094     18.9836
          3      -0.0000     20.9415   3185.8038          -0.0000     25.2330   3191.8567
          (    3219.9553     63.9324     -0.6949 ) (    3229.8646     76.5209     -0.5317 )
    3     1    3234.8386      0.0000     -0.0000        3243.5023      0.0000     -0.0000
          2       0.0000   3238.1622     14.1339           0.0000   3253.1733     19.0490
          3      -0.0000     21.0433   3185.6125          -0.0000     25.3348   3191.6654
          (    3219.5378     63.2369     -0.7259 ) (    3229.4470     75.8495     -0.5559 )
    4     1    3234.7581      0.0000     -0.0000        3243.4218      0.0000     -0.0000
          2       0.0000   3238.9684     13.9664           0.0000   3253.9796     18.8815
          3      -0.0000     20.9325   3185.4065          -0.0000     25.2240   3191.4593
          (    3219.7110     63.9282     -0.7061 ) (    3229.6202     76.5119     -0.5412 )
    5     1    3224.2542      0.0000      0.0000        3232.9179      0.0000      0.0000
          2       0.0000   3243.1731    -17.9814           0.0000   3258.1843    -13.0663
          3       0.0000    -16.4334   3170.7540           0.0000    -12.1419   3176.8068
          (    3212.7271     80.1805     -0.4313 ) (    3222.6363     85.1924     -0.3621 )
    6     1    3234.5342      0.0000     -0.0000        3243.1979      0.0000     -0.0000
          2       0.0000   3237.5735     13.6444           0.0000   3252.5847     18.5595
          3      -0.0000     20.6048   3184.6325          -0.0000     24.8963   3190.6853
          (    3218.9134     63.0536     -0.7432 ) (    3228.8226     75.6302     -0.5702 )
    7     1    3223.6557      0.0000     -0.0000        3232.3193      0.0000     -0.0000
          2       0.0000   3241.4101     16.8978           0.0000   3256.4213     21.8130
          3      -0.0000     11.5166   3169.0869          -0.0000     15.8081   3175.1397
          (    3211.3842     77.7048     -0.4738 ) (    3221.2934     89.5658     -0.3693 )
    8     1    3234.7965      0.0000     -0.0000        3243.4602      0.0000     -0.0000
          2       0.0000   3238.8205     13.6737           0.0000   3253.8317     18.5888
          3      -0.0000     20.8081   3185.6762          -0.0000     25.0995   3191.7291
          (    3219.7644     63.3506     -0.7119 ) (    3229.6736     75.9302     -0.5447 )
    9     1    3213.6958      0.0000     -0.0000        3222.3594      0.0000     -0.0000
          2       0.0000   3238.8531      2.7860           0.0000   3253.8643      7.7011
          3      -0.0000      7.2040   3188.6489          -0.0000     11.4955   3194.7018
          (    3213.7326     51.1885      0.0022 ) (    3223.6418     62.1990      0.0619 )
   10     1    3234.7556      0.0000     -0.0000        3243.4193      0.0000     -0.0000
          2       0.0000   3237.6386     13.5263           0.0000   3252.6498     18.4414
          3      -0.0000     20.4120   3184.4742          -0.0000     24.7035   3190.5270
          (    3218.9562     63.0735     -0.7515 ) (    3228.8654     75.6354     -0.5773 )
   11     1    2501.8561      0.0000     -0.0000        2510.5197      0.0000     -0.0000
          2       0.0000   4153.7608   1084.8059           0.0000   4168.7719   1089.7210
          3      -0.0000   1593.3779   3318.1041          -0.0000   1597.6694   3324.1569
          (    3324.5737   2805.5285      0.8797 ) (    3334.4829   2816.9916      0.8775 )
   12     1    2424.9599      0.0000      0.0000        2433.6236      0.0000      0.0000
          2       0.0000   4064.4868  -1036.7244           0.0000   4079.4979  -1031.8093
          3       0.0000  -1597.0058   3256.8646           0.0000  -1592.7143   3262.9174
          (    3248.7704   2754.7756      0.8971 ) (    3258.6796   2748.6229      0.9005 )
   13     1    2506.5857      0.0000     -0.0000        2515.2493      0.0000     -0.0000
          2       0.0000   4162.1076   1085.2272           0.0000   4177.1188   1090.1423
          3      -0.0000   1593.8847   3322.6836          -0.0000   1598.1761   3328.7365
          (    3330.4590   2807.5386      0.8804 ) (    3340.3682   2819.0085      0.8781 )
   14     1    2398.6526      0.0000      0.0000        2407.3163      0.0000      0.0000
          2       0.0000   4135.9073  -1112.8378           0.0000   4150.9184  -1107.9227
          3       0.0000  -1592.6663   3296.1502           0.0000  -1588.3748   3302.2030
          (    3276.9034   2832.8333      0.9301 ) (    3286.8126   2826.7186      0.9334 )
   15     1    2507.1529      0.0000     -0.0000        2515.8165      0.0000     -0.0000
          2       0.0000   4162.5975   1084.1171           0.0000   4177.6087   1089.0322
          3      -0.0000   1590.9664   3322.7525          -0.0000   1595.2579   3328.8053
          (    3330.8343   2803.8208      0.8813 ) (    3340.7435   2815.2940      0.8790 )
   16     1    2506.9381      0.0000     -0.0000        2515.6017      0.0000     -0.0000
          2       0.0000   4162.9959   1085.1655           0.0000   4178.0071   1090.0806
          3      -0.0000   1592.5161   3321.3034          -0.0000   1596.8076   3327.3562
          (    3330.4125   2806.8532      0.8801 ) (    3340.3217   2818.3284      0.8779 )
   17     1    2497.5258      0.0000     -0.0000        2506.1895      0.0000     -0.0000
          2       0.0000   4161.8001   1090.4544           0.0000   4176.8113   1095.3695
          3      -0.0000   1596.7653   3317.8475          -0.0000   1601.0568   3323.9004
          (    3325.7245   2816.6302      0.8821 ) (    3335.6337   2828.1039      0.8799 )
   18     1    2510.8564      0.0000     -0.0000        2519.5200      0.0000     -0.0000
          2       0.0000   4157.2821   1076.5082           0.0000   4172.2932   1081.4233
          3      -0.0000   1585.8545   3323.5423          -0.0000   1590.1459   3329.5951
          (    3330.5602   2789.8561      0.8814 ) (    3340.4695   2801.3251      0.8792 )
   19     1    2506.6451      0.0000     -0.0000        2515.3087      0.0000     -0.0000
          2       0.0000   4159.5203   1080.8433           0.0000   4174.5315   1085.7584
          3      -0.0000   1589.1846   3323.2917          -0.0000   1593.4761   3329.3445
          (    3329.8190   2797.9148      0.8826 ) (    3339.7283   2809.3839      0.8804 )
   20     1    2772.6834      0.0000      0.0000        2781.3471      0.0000      0.0000
          2       0.0000   4119.0560  -1010.0678           0.0000   4134.0671  -1005.1527
          3       0.0000  -1541.7321   3346.9473           0.0000  -1537.4406   3353.0002
          (    3412.8956   2666.0522      0.7204 ) (    3422.8048   2659.8583      0.7235 )
   21     1    2766.2661      0.0000     -0.0000        2774.9297      0.0000     -0.0000
          2       0.0000   4116.0403   1011.5092           0.0000   4131.0514   1016.4243
          3      -0.0000   1537.9410   3343.2487          -0.0000   1542.2325   3349.3015
          (    3408.5183   2664.0014      0.7233 ) (    3418.4275   2675.4173      0.7216 )
   22     1    2503.9323      0.0000     -0.0000        2512.5960      0.0000     -0.0000
          2       0.0000   4159.4587   1082.9070           0.0000   4174.4699   1087.8221
          3      -0.0000   1591.3512   3321.2515          -0.0000   1595.6427   3327.3043
          (    3328.2142   2802.5432      0.8824 ) (    3338.1234   2814.0136      0.8801 )
   23     1    2402.9718      0.0000     -0.0000        2411.6354      0.0000     -0.0000
          2       0.0000   4138.2601   1111.2168           0.0000   4153.2713   1116.1319
          3      -0.0000   1583.8538   3299.7514          -0.0000   1588.1452   3305.8042
          (    3280.3278   2822.4993      0.9325 ) (    3290.2370   2833.9575      0.9301 )
   24     1    2509.4118      0.0000     -0.0000        2518.0755      0.0000     -0.0000
          2       0.0000   4159.2583   1080.0327           0.0000   4174.2694   1084.9478
          3      -0.0000   1589.4959   3323.3698          -0.0000   1593.7874   3329.4226
          (    3330.6800   2797.3367      0.8808 ) (    3340.5892   2808.8055      0.8785 )
   25     1    2448.8027      0.0000     -0.0000        2457.4663      0.0000     -0.0000
          2       0.0000   4145.4625    973.1386           0.0000   4160.4737    978.0538
          3      -0.0000   1477.9724   3284.4549          -0.0000   1482.2639   3290.5077
          (    3292.9067   2597.9375      0.9747 ) (    3302.8159   2609.5984      0.9718 )
   26     1    2448.2446      0.0000      0.0000        2456.9082      0.0000      0.0000
          2       0.0000   4142.4945   -967.6576           0.0000   4157.5057   -962.7425
          3       0.0000  -1478.2382   3285.2356           0.0000  -1473.9468   3291.2885
          (    3291.9916   2591.7753      0.9766 ) (    3301.9008   2586.0756      0.9802 )
   27     1    2507.3023      0.0000     -0.0000        2515.9659      0.0000     -0.0000
          2       0.0000   4158.6914   1080.3933           0.0000   4173.7026   1085.3084
          3      -0.0000   1588.9507   3322.4756          -0.0000   1593.2422   3328.5284
          (    3329.4898   2797.2584      0.8818 ) (    3339.3990   2808.7280      0.8795 )
   28     1    2509.4412      0.0000     -0.0000        2518.1048      0.0000     -0.0000
          2       0.0000   4161.6076   1081.7310           0.0000   4176.6187   1086.6461
          3      -0.0000   1589.3456   3323.4811          -0.0000   1593.6371   3329.5339
          (    3331.5100   2799.4833      0.8810 ) (    3341.4192   2810.9555      0.8787 )
   29     1    2427.1571      0.0000     -0.0000        2435.8207      0.0000     -0.0000
          2       0.0000   4070.9961   1037.3556           0.0000   4086.0073   1042.2707
          3      -0.0000   1592.7744   3257.8371          -0.0000   1597.0659   3263.8900
          (    3251.9968   2752.9641      0.8989 ) (    3261.9060   2764.4122      0.8965 )
   30     1    2512.9465      0.0000     -0.0000        2521.6102      0.0000     -0.0000
          2       0.0000   4159.9722   1077.9563           0.0000   4174.9833   1082.8714
          3      -0.0000   1584.6679   3326.5318          -0.0000   1588.9593   3332.5846
          (    3333.1502   2790.0162      0.8819 ) (    3343.0594   2801.4844      0.8797 )
```

The susceptibility's mean is -440.4. For a cell of 1223.0 Å³ that is -0.598×10⁻⁶ by volume, so the sample's own field adds −(8π/3) × (-0.598) = 5.01 ppm. Atom 1's tensor without that term has the diagonal 3213.66, 3238.40, 3188.24, whose mean is 3213.43. With the term, and averaged over like atoms, Sn1 has 3218.44 ppm. Like atoms differ by at most 0.00 ppm before they are averaged.

| Site | σ₁₁ | σ₂₂ | σ₃₃ | Isotropic |
| --- | --- | --- | --- | --- |
| Sn1 | 3189.1 | 3233.1 | 3233.1 | 3218.4 |
| Sn2 | 3186.6 | 3244.1 | 3244.1 | 3225.0 |
| Sn3 | 3186.4 | 3243.6 | 3243.6 | 3224.5 |
| Sn4 | 3186.2 | 3244.0 | 3244.0 | 3224.7 |
| Sn5 | 3171.6 | 3240.8 | 3240.8 | 3217.7 |
| Sn6 | 3185.4 | 3243.2 | 3243.2 | 3223.9 |
| Sn7 | 3169.9 | 3239.6 | 3239.6 | 3216.4 |
| Sn8 | 3186.5 | 3243.9 | 3243.9 | 3224.8 |
| Sn9 | 3189.5 | 3233.4 | 3233.4 | 3218.7 |
| Sn10 | 3185.3 | 3243.3 | 3243.3 | 3224.0 |
| I1 | 3318.9 | 3334.9 | 3334.9 | 3329.6 |
| I2 | 3251.8 | 3251.8 | 3257.7 | 3253.8 |
| I3 | 3323.5 | 3341.5 | 3341.5 | 3335.5 |
| I4 | 3274.4 | 3274.4 | 3297.0 | 3281.9 |
| I5 | 3323.6 | 3342.0 | 3342.0 | 3335.8 |
| I6 | 3322.1 | 3342.1 | 3342.1 | 3335.4 |
| I7 | 3318.7 | 3336.8 | 3336.8 | 3330.7 |
| I8 | 3324.4 | 3341.2 | 3341.2 | 3335.6 |
| I9 | 3324.1 | 3340.2 | 3340.2 | 3334.8 |
| I10 | 3347.8 | 3453.0 | 3453.0 | 3417.9 |
| I11 | 3344.1 | 3448.3 | 3448.3 | 3413.5 |
| I12 | 3322.1 | 3338.8 | 3338.8 | 3333.2 |
| I13 | 3277.7 | 3277.7 | 3300.6 | 3285.3 |
| I14 | 3324.2 | 3341.4 | 3341.4 | 3335.7 |
| I15 | 3285.3 | 3304.2 | 3304.2 | 3297.9 |
| I16 | 3286.0 | 3302.5 | 3302.5 | 3297.0 |
| I17 | 3323.3 | 3340.1 | 3340.1 | 3334.5 |
| I18 | 3324.3 | 3342.6 | 3342.6 | 3336.5 |
| I19 | 3256.2 | 3256.2 | 3258.7 | 3257.0 |
| I20 | 3327.3 | 3343.6 | 3343.6 | 3338.2 |

| Site | Atoms | Isotropic shielding (ppm) | Span (ppm) | Skew |
| --- | --- | --- | --- | --- |
| Sn1 | 1 | 3218.4 | 44.1 | -1.00 |
| Sn2 | 1 | 3225.0 | 57.5 | -1.00 |
| Sn3 | 1 | 3224.5 | 57.2 | -1.00 |
| Sn4 | 1 | 3224.7 | 57.8 | -1.00 |
| Sn5 | 1 | 3217.7 | 69.3 | -1.00 |
| Sn6 | 1 | 3223.9 | 57.7 | -1.00 |
| Sn7 | 1 | 3216.4 | 69.7 | -1.00 |
| Sn8 | 1 | 3224.8 | 57.4 | -1.00 |
| Sn9 | 1 | 3218.7 | 43.9 | -1.00 |
| Sn10 | 1 | 3224.0 | 58.0 | -1.00 |
| I1 | 1 | 3329.6 | 16.0 | -1.00 |
| I2 | 1 | 3253.8 | 5.8 | +1.00 |
| I3 | 1 | 3335.5 | 18.0 | -1.00 |
| I4 | 1 | 3281.9 | 22.6 | +1.00 |
| I5 | 1 | 3335.8 | 18.4 | -1.00 |
| I6 | 1 | 3335.4 | 20.0 | -1.00 |
| I7 | 1 | 3330.7 | 18.1 | -1.00 |
| I8 | 1 | 3335.6 | 16.8 | -1.00 |
| I9 | 1 | 3334.8 | 16.1 | -1.00 |
| I10 | 1 | 3417.9 | 105.2 | -1.00 |
| I11 | 1 | 3413.5 | 104.2 | -1.00 |
| I12 | 1 | 3333.2 | 16.7 | -1.00 |
| I13 | 1 | 3285.3 | 22.8 | +1.00 |
| I14 | 1 | 3335.7 | 17.3 | -1.00 |
| I15 | 1 | 3297.9 | 19.0 | -1.00 |
| I16 | 1 | 3297.0 | 16.4 | -1.00 |
| I17 | 1 | 3334.5 | 16.8 | -1.00 |
| I18 | 1 | 3336.5 | 18.3 | -1.00 |
| I19 | 1 | 3257.0 | 2.5 | +1.00 |
| I20 | 1 | 3338.2 | 16.2 | -1.00 |

### Shifts

Sc's mean shielding in ScI3 is 159.1 ppm, so Sc1 has a shift of 159.1 − (153.4) = +5.7 ppm. The others follow in the same way.

| Element | Reference | Its mean shielding (ppm) |
| --- | --- | --- |
| Sc | ScI3 | 159.1 |
| Sn | SnI2 | 3221.8 |
| I | ScI3 | 3131.4 |

| Phase | Site | Reference | Shift (ppm) |
| --- | --- | --- | --- |
| F1-1 | Sc1 | ScI3 | +5.7 ± 13.4 |
| F1-1 | Sc2 | ScI3 | +10.9 ± 4.5 |
| F1-1 | Sn1 | SnI2 | +62.7 |
| SnI2 | Sn1 | SnI2 | +3.4 |
| SnI2 | Sn2 | SnI2 | -3.1 |
| SnI2 | Sn3 | SnI2 | -2.7 |
| SnI2 | Sn4 | SnI2 | -2.9 |
| SnI2 | Sn5 | SnI2 | +4.1 |
| SnI2 | Sn6 | SnI2 | -2.1 |
| SnI2 | Sn7 | SnI2 | +5.4 |
| SnI2 | Sn8 | SnI2 | -3.0 |
| SnI2 | Sn9 | SnI2 | +3.1 |
| SnI2 | Sn10 | SnI2 | -2.1 |
| F1-1 | I1 | ScI3 | -650.0 ± 76.3 |
| F1-1 | I2 | ScI3 | +4.3 ± 11.0 |
| F1-1 | I3 | ScI3 | -689.5 ± 24.0 |
| F1-1 | I4 | ScI3 | +20.4 ± 19.2 |
| F1-1 | I5 | ScI3 | -483.1 ± 4.6 |
| F1-1 | I6 | ScI3 | -468.1 ± 81.0 |
| F1-1 | I7 | ScI3 | +7.7 ± 67.3 |
| F1-1 | I8 | ScI3 | +22.5 ± 22.7 |
| SnI2 | I1 | ScI3 | -198.2 |
| SnI2 | I2 | ScI3 | -122.4 |
| SnI2 | I3 | ScI3 | -204.1 |
| SnI2 | I4 | ScI3 | -150.5 |
| SnI2 | I5 | ScI3 | -204.5 |
| SnI2 | I6 | ScI3 | -204.1 |
| SnI2 | I7 | ScI3 | -199.4 |
| SnI2 | I8 | ScI3 | -204.2 |
| SnI2 | I9 | ScI3 | -203.5 |
| SnI2 | I10 | ScI3 | -286.5 |
| SnI2 | I11 | ScI3 | -282.2 |
| SnI2 | I12 | ScI3 | -201.9 |
| SnI2 | I13 | ScI3 | -154.0 |
| SnI2 | I14 | ScI3 | -204.3 |
| SnI2 | I15 | ScI3 | -166.5 |
| SnI2 | I16 | ScI3 | -165.6 |
| SnI2 | I17 | ScI3 | -203.1 |
| SnI2 | I18 | ScI3 | -205.2 |
| SnI2 | I19 | ScI3 | -125.6 |
| SnI2 | I20 | ScI3 | -206.8 |

### Pictures

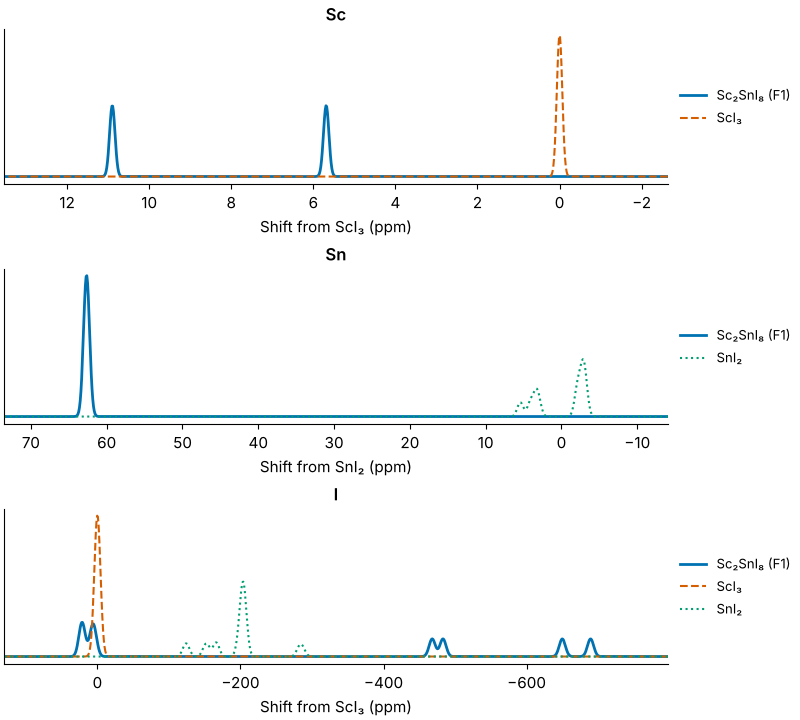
The isotropic NMR lines of Sc2SnI8 (F1) and of its competing phases, as fast spinning would leave them, in r²SCAN-L. Areas follow the numbers of atoms. The widths are only for drawing, and quadrupolar shifts and broadening are left out.

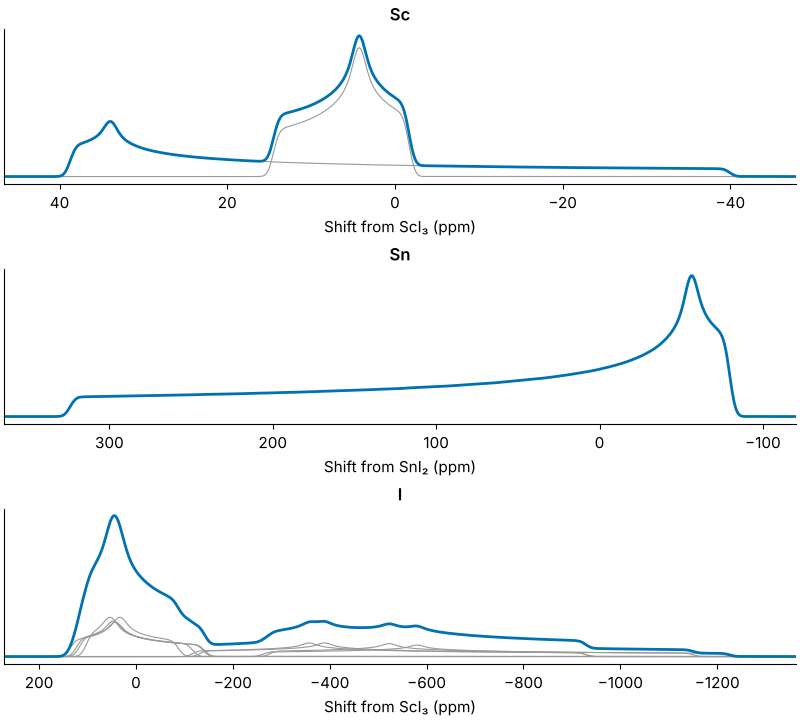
The lines of a powder of Sc2SnI8 (F1-1) at rest, from the shieldings' anisotropy alone. Thick lines are the sums, and thin ones single sites. Quadrupolar and dipolar broadening are left out.


Each is the whole time from the start to the converged result. Like runs can differ several times over from one machine to another.

```
```

## Surface energies, cleavage and equilibrium shape of Sc₂SnI₈, polymorph F1

### Set-up

The slabs are cut from polymorph F1, in its state F1-1, as DFT relaxed it. Miller indices refer to the conventional P-1 cell with a = 7.393, b = 8.035 and c = 16.878 Å, α = 78.2°, β = 77.5° and γ = 62.9°.

A face's energy γ is what it costs to make a unit of its area, found from a slab with two faces: γ = (E_slab − N e_crystal)/2A, where the slab has N atoms and A is the area of one side. It sets which faces a crystal shows, where it cleaves, and how much small particles or thin films pay for their surface.

The many faces and cuts are ranked first in PET-MAD, an open machine-learned potential trained on r²SCAN, with the D3 dispersion correction added. The faces tried are the lattice's densest planes and those whose planes of atoms lie furthest apart. Each is cut between every two planes of atoms, through a plane whose atoms can be shared between the two sides, and along the path that breaks the weakest bonds, which needn't be flat. Every slab has the crystal's own composition. The lowest cuts are relaxed with their middle held, first in their own symmetry and then after a random shake of 0.1 Å.

### The ranking in PET-MAD

| Face | Spacing of lattice planes (Å) | Widest empty space between planes of atoms (Å) | Faces of its kind, with their opposites |
| --- | --- | --- | --- |
| (001) | 16.35 | 1.61 | 2 |
| (010) | 7.10 | 0.55 | 2 |
| (011) | 6.83 | 3.27 | 2 |
| (100) | 6.52 | 2.52 | 2 |
| (111) | 6.49 | 1.26 | 2 |
| (101) | 6.37 | 0.55 | 2 |
| (110) | 6.35 | 0.94 | 2 |
| (0 1 −1) | 6.24 | 0.56 | 2 |
| (1 0 −1) | 5.78 | 0.54 | 2 |
| (112) | 5.75 | 0.70 | 2 |
| (115) | 3.25 | 2.24 | 2 |
| (1 2 −2) | 3.25 | 2.13 | 2 |
| (315) | 2.14 | 1.74 | 2 |

For the cuts that were relaxed the program returned the following, with energies in J/m². Each relaxation has at most 90 steps, and a shake is kept only if it gains over 0.02 J/m² and 4%. A result is rejected if an atom moves over 3 Å, atoms come too close, the slab swells by 2.4 Å or its surface energy falls below −0.03 J/m², which may also drop a real reconstruction. Broken bonds are counted for one surface cell, whose area is given. A bond's cutoff is put in the widest gap among that pair's distances in the crystal, between 1.15 and 1.4 times the shortest, which gives 3.68 Å for Sc–I and 3.82 Å for Sn–I.

| Face | Atoms | Area (Å²) | Like sides | Broken bonds | Largest move (Å) | As cut | Relaxed | Shaken |
| --- | --- | --- | --- | --- | --- | --- | --- | --- |
| (011) | 44 | 126.7 | yes | none | 0.02 | 0.093 | 0.093 | 0.093 |
| (010) | 44 | 121.8 | yes | 4 Sn–I | 0.10 | 0.146 | 0.139 | 0.139 |
| (001) | 22 | 52.9 | yes | 4 Sn–I | 0.08 | 0.182 | 0.166 | 0.166 |
| (1 0 −1) | 66 | 149.7 | yes | 2 Sc–I, 4 Sn–I | 0.40 | 0.351 | 0.239 | 0.239 |
| (112) | 66 | 150.4 | yes | 4 Sn–I, 2 Sc–I | 0.92 | 0.343 | 0.239 | 0.239 |
| (1 0 −1) | 66 | 149.7 | yes | 2 Sn–I, 4 Sc–I | 0.40 | 0.335 | 0.242 | 0.242 |
| (112) | 66 | 150.4 | yes | 2 Sc–I, 4 Sn–I | 1.57 | 0.362 | 0.242 | 0.242 |
| (110) | 66 | 136.2 | yes | 2 Sc–I, 4 Sn–I | 1.10 | 0.365 | 0.247 | 0.247 |
| (110) | 66 | 136.2 | yes | 2 Sc–I, 4 Sn–I | 1.16 | 0.372 | 0.252 | 0.252 |
| (100) | 66 | 132.7 | yes | 2 Sn–I, 4 Sc–I | 0.72 | 0.372 | 0.252 | 0.252 |
| (101) | 66 | 135.7 | yes | 4 Sn–I, 2 Sc–I | 0.43 | 0.377 | 0.253 | 0.253 |
| (100) | 66 | 132.7 | yes | 4 Sc–I, 2 Sn–I | 0.69 | 0.376 | 0.256 | 0.256 |
| (115) | 66 | 265.8 | yes | 12 Sn–I, 4 Sc–I | 0.92 | 0.303 | 0.257 | 0.257 |
| (0 1 −1) | 66 | 138.6 | no | 4 Sc–I, 3 Sn–I | 2.41 | 0.399 | 0.257 | 0.257 |
| (111) | 66 | 133.3 | yes | 4 Sn–I, 2 Sc–I | 0.60 | 0.390 | 0.261 | 0.261 |
| (111) | 66 | 133.3 | yes | 2 Sc–I, 4 Sn–I | 1.23 | 0.379 | 0.263 | 0.263 |
| (111) | 66 | 133.3 | yes | 2 Sc–I, 4 Sn–I | 1.26 | 0.386 | 0.264 | 0.264 |
| (1 2 −2) | 66 | 265.8 | yes | 4 Sn–I, 8 Sc–I | 1.25 | 0.369 | 0.267 | 0.267 |
| (115) | 66 | 265.8 | yes | 4 Sn–I, 8 Sc–I | 1.20 | 0.368 | 0.268 | 0.268 |
| (100) | 66 | 132.7 | yes | 2 Sc–I, 4 Sn–I | 1.05 | 0.370 | 0.272 | 0.272 |
| (100) | 66 | 132.7 | yes | 4 Sn–I, 2 Sc–I | 1.12 | 0.371 | 0.272 | 0.272 |
| (1 2 −2) | 66 | 265.8 | yes | 4 Sc–I, 12 Sn–I | 0.98 | 0.324 | 0.273 | 0.273 |
| (1 0 −1) | 66 | 149.7 | no | 3 Sc–I, 3 Sn–I | 0.48 | 0.385 | 0.275 | 0.275 |
| (001) | 22 | 52.9 | no | 2 Sc–I | 0.70 | 0.383 | 0.278 | 0.278 |
| (0 1 −1) | 132 | 277.2 | no | 4 Sn–I, 9 Sc–I | 2.92 | 0.456 | 0.281 | 0.281 |
| (011) | 44 | 126.7 | no | 2 Sn–I, 1 Sc–I | 0.92 | 0.324 | 0.282 | 0.282 |
| (011) | 44 | 126.7 | no | 2 Sn–I, 1 Sc–I | 1.10 | 0.325 | 0.283 | 0.283 |
| (112) | 66 | 150.4 | no | 3 Sc–I, 4 Sn–I | 2.71 | 0.435 | 0.286 (cut to 40 steps, as more were rejected) | rejected |
| (101) | 66 | 135.7 | no | 3 Sc–I, 3 Sn–I | 0.45 | 0.414 | 0.296 | 0.296 |
| (112) | 66 | 150.4 | no | 4 Sn–I, 2 Sc–I | 1.67 | 0.450 | 0.300 | 0.300 |
| (1 2 −2) | 66 | 265.8 | no | 7 Sc–I, 6 Sn–I | 1.47 | 0.410 | 0.314 | 0.314 |
| (0 1 −1) | 66 | 138.6 | no | 1 Sn–I, 5 Sc–I | 2.95 | 0.528 | 0.319 | 0.319 |
| (1 0 −1) | 66 | 149.7 | no | 4 Sc–I, 4 Sn–I | 2.15 | 0.485 | 0.321 | 0.321 |
| (0 1 −1) | 66 | 138.6 | yes | 4 Sn–I, 6 Sc–I | 2.47 | 0.568 | 0.324 (cut to 40 steps, as more were rejected) | rejected |
| (110) | 66 | 136.2 | no | 4 Sn–I, 2 Sc–I | 1.01 | 0.475 | 0.324 | 0.324 |
| (115) | 66 | 265.8 | no | 7 Sc–I, 6 Sn–I | 1.79 | 0.419 | 0.327 | 0.327 |
| (111) | 66 | 133.3 | no | 4 Sn–I, 2 Sc–I | 1.81 | 0.488 | 0.328 | 0.328 |
| (011) | 44 | 126.7 | no | 2 Sc–I, 4 Sn–I | 2.61 | 0.578 | 0.332 | 0.332 |
| (115) | 66 | 265.8 | no | 4 Sn–I, 8 Sc–I | 1.34 | 0.433 | 0.334 | 0.334 |
| (0 1 −1) | 132 | 277.2 | no | 10 Sc–I, 6 Sn–I | 2.77 | 0.515 | 0.337 (cut to 40 steps, as more were rejected) | rejected |
| (101) | 66 | 135.7 | no | 4 Sn–I, 4 Sc–I | 2.11 | 0.516 | 0.345 | 0.345 |
| (010) | 44 | 121.8 | no | 3 Sc–I, 5 Sn–I | 2.45 | 0.612 | 0.349 | 0.348 |
| (001) | 22 | 52.9 | no | 2 Sn–I, 2 Sc–I | 2.25 | 0.602 | 0.367 | 0.368 |
| (1 2 −2) | 66 | 265.8 | no | 6 Sn–I, 7 Sc–I | 2.30 | 0.474 | 0.373 | 0.373 |
| (1 2 −2) | 66 | 265.8 | yes | 10 Sc–I, 6 Sn–I | 2.85 | 0.589 | 0.374 | 0.374 |
| (112) | 66 | 150.4 | yes | 10 Sc–I, 2 Sn–I | 2.46 | 0.859 | 0.379 | 0.379 |
| (315) | 110 | 404.8 | yes | 12 Sn–I, 8 Sc–I | 2.16 | 0.464 | 0.386 | 0.386 |
| (1 0 −1) | 66 | 149.7 | yes | 8 Sc–I, 2 Sn–I | 2.47 | 0.785 | 0.387 (cut to 40 steps, as more were rejected) | rejected |
| (110) | 66 | 136.2 | yes | 10 Sc–I, 2 Sn–I | 2.54 | 0.896 | 0.389 | 0.389 |
| (115) | 66 | 265.8 | no | 7 Sc–I, 6 Sn–I | 2.24 | 0.489 | 0.391 | 0.391 |
| (315) | 110 | 404.8 | yes | 6 Sc–I, 16 Sn–I | 2.73 | 0.460 | 0.392 | 0.392 |
| (010) | 44 | 121.8 | no | 5 Sn–I, 3 Sc–I | 2.77 | 0.564 | 0.401 | 0.400 |
| (111) | 66 | 133.3 | yes | 8 Sc–I, 4 Sn–I | 2.51 | 0.918 | 0.411 | 0.411 |
| (001) | 22 | 52.9 | yes | 4 Sc–I | 1.27 | 0.726 | 0.412 (cut to 15 steps, as more were rejected) | rejected |
| (1 2 −2) | 66 | 265.8 | no | 8 Sc–I, 7 Sn–I | 1.25 | 0.535 | 0.415 (cut to 15 steps, as more were rejected) | rejected |
| (101) | 66 | 135.7 | no | 3 Sc–I, 3 Sn–I | 1.63 | 0.573 | 0.420 | 0.420 |
| (315) | 110 | 404.8 | yes | 16 Sn–I, 6 Sc–I | 2.73 | 0.507 | 0.427 | 0.427 |
| (010) | 44 | 121.8 | no | 3 Sn–I, 4 Sc–I | 2.14 | 0.614 | 0.430 (cut to 15 steps, as more were rejected) | rejected |
| (111) | 66 | 133.3 | no | 6 Sc–I, 4 Sn–I | 2.63 | 0.715 | 0.448 (cut to 40 steps, as more were rejected) | rejected |
| (111) | 66 | 133.3 | no | 6 Sc–I, 4 Sn–I | 2.58 | 0.704 | 0.448 (cut to 40 steps, as more were rejected) | rejected |
| (110) | 66 | 136.2 | no | 4 Sn–I, 3 Sc–I | 2.77 | 0.618 | 0.450 (cut to 40 steps, as more were rejected) | rejected |
| (010) | 44 | 121.8 | yes | 6 Sn–I, 4 Sc–I | 2.73 | 0.836 | 0.513 (cut to 40 steps, as more were rejected) | rejected |
| (001) | 22 | 52.9 | no | 4 Sn–I, 1 Sc–I | 0.54 | 0.683 | 0.529 | 0.529 |
| (011) | 44 | 126.7 | yes | 6 Sn–I, 12 Sc–I | 2.92 | 1.150 | 0.535 | 0.534 |
| (101) | 66 | 135.7 | yes | 8 Sc–I, 2 Sn–I | 1.29 | 0.829 | 0.562 (cut to 15 steps, as more were rejected) | rejected |
| (115) | 66 | 265.8 | yes | 12 Sc–I, 6 Sn–I | 1.94 | 0.863 | 0.692 (cut to 15 steps, as more were rejected) | rejected |

A face's best cut is its lowest, though a tie within 5% goes to one with like sides, and then to the one with fewest atoms.

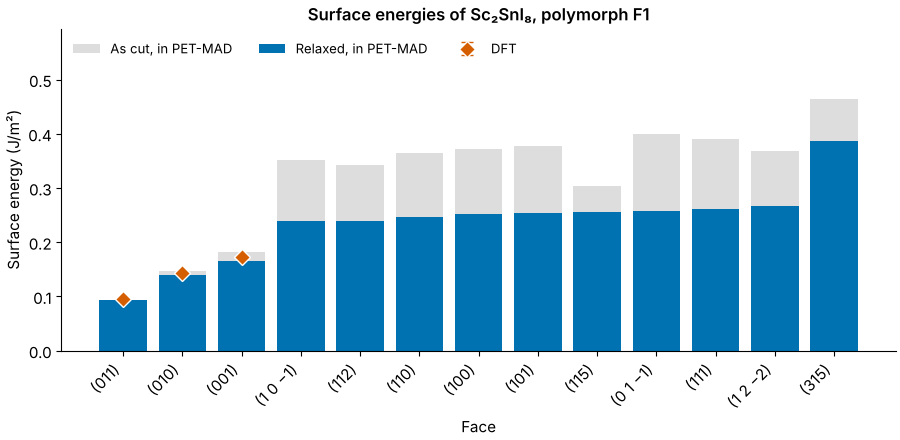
The energy of each face's best cut, before and after relaxing in PET-MAD, and in DFT for the faces that were run there, with their numerical errors where those are larger than the markers.

### The equilibrium shape

By Wulff's construction, the shape of least surface energy for its volume has each face at a distance from the centre in proportion to its γ. A face whose plane lies outside the others' doesn't appear. Where a slab's sides differ, both get their mean energy.

| Face | γ (J/m²) | Share of the area |
| --- | --- | --- |
| (011) | 0.093 | 42% |
| (010) | 0.139 | 9% |
| (001) | 0.166 | 23% |
| (1 0 −1) | 0.239 | 4% |
| (112) | 0.239 | 5% |
| (110) | 0.247 | 8% |
| (100) | 0.252 | 2% |
| (101) | 0.253 | 6% |
| (115) | 0.257 | none |
| (0 1 −1) | 0.257 | none |
| (111) | 0.261 | under 1% |
| (1 2 −2) | 0.267 | none |
| (315) | 0.386 | none |

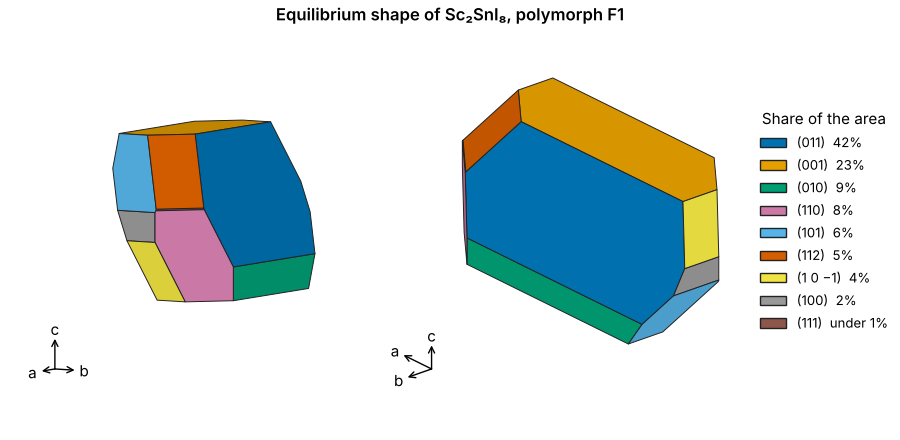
The equilibrium shape by Wulff's construction from PET-MAD's surface energies, seen from two directions. Faces that symmetry makes equal share a colour with their opposites, and the arrows are the cell's edges.

The mean over the area is Σ share × γ = 0.154 J/m², and the faces' spread about it is 40% of that. With the distances in units of γ, the shape has an area of 0.5755 and a volume of 0.02952, so its shape factor A/V^(2/3) is 6.03, against (36π)^(1/3) = 4.84 for a sphere. The crystal has 39.31 Å³ an atom, so a particle whose volume is that of a cube of side L has a surface energy per atom of 9.60 meV/Å² × 6.03 × 39.31 Å³/L, which is 45 meV for 5 nm, 11 meV for 20 nm and 2 meV for 100 nm.

### Slabs in DFT

The faces (011), (010) and (001) are calculated in r²SCAN+rVV10, in VASP with a 600 eV cutoff. Each run starts from PET-MAD's slab. After each DFT point, the next geometry is the least of PET-MAD's energy with its slope corrected to DFT's forces, within 0.2 Å.

#### The (011) face

The slab has 44 atoms in 2 repeats of the crystal, and as cut is 10.4 Å thick between its outermost atoms, with 14.9 Å of vacuum. Its surface cell is 7.393 by 17.140 Å at 90.0°, with an area of 126.72 Å², and its k-mesh is 3×1×1. The cut breaks no bond of the crystal's first shells. A symmetry turns one side into the other, so the slab has no dipole. The 16 atoms nearest the middle are held.

The crystal itself is calculated first, in a cell with the same surface vectors and a 3×1×3 mesh, so that errors of the mesh cancel. VASP printed:

```
  FREE ENERGIE OF THE ION-ELECTRON SYSTEM (eV)
  ---------------------------------------------------
  free  energy   TOTEN  =      -518.40840483 eV

  energy  without entropy=     -518.40840483  energy(sigma->0) =     -518.40840483

 POSITION                                       TOTAL-FORCE (eV/Angst)
 -----------------------------------------------------------------------------------
      5.50598     11.72612      3.41416         0.003531      0.005976      0.002374
      5.46508     15.87793      3.40507         0.000210     -0.014219      0.007874
      9.20506      9.69954      3.41069        -0.003531     -0.005976     -0.002374
      1.85284      5.54774      3.41978        -0.000210      0.014219     -0.007874
      9.17518     18.00809      3.44520         0.001622      0.012359     -0.001337
      5.53586      3.41758      3.37965        -0.001622     -0.012359      0.001337
      6.56474     17.87944      5.19253        -0.012203      0.006075     -0.000477
      3.11590     11.66842      5.06601        -0.003442     -0.005970     -0.003561
      4.32602      0.74328      1.63665         0.007094      0.003433     -0.005175
      6.60847     13.81977      5.07378        -0.000892      0.001503     -0.001361
      7.82859     15.95212      1.73691         0.009620     -0.013662     -0.018537
      3.10529     15.87509      5.07552        -0.009823     -0.013722      0.004085
      2.99086      3.54279      5.18820        -0.007094     -0.003433      0.005175
      7.88668     11.65988      1.75016         0.001701     -0.001346      0.017233
      6.82436      9.76579      5.07469        -0.001701      0.001346     -0.017233
      6.88245      5.47355      5.08794        -0.009620      0.013662      0.018537
      4.20202      9.75724      1.75884         0.003442      0.005970      0.003561
      4.21263      5.55058      1.74933         0.009823      0.013722     -0.004085
      8.10257      7.60589      1.75107         0.000892     -0.001503      0.001361
      2.93998      7.63433      5.09058        -0.003678     -0.003724      0.004602
      4.37794     13.79134      1.73427         0.003678      0.003724     -0.004602
      8.14631      3.54623      1.63232         0.012203     -0.006075      0.000477
 -----------------------------------------------------------------------------------
    total drift:                                0.000836      0.000175      0.000138
```

Its 22 atoms have −518.4084 eV, or −23.56402 eV each, and its largest force is 0.025 eV/Å. Those leftover forces are taken off the slab's, and the work that they do is added back to its energy, so that only the face moves the atoms.

The slab's point 1:

```
       N       E                     dE             d eps       ncg     rms          rms(c)
DAV:   1    -0.103576426853E+04   -0.10358E+04   -0.10786E+01  1584   0.154E+01    0.724E+00
DAV:   2    -0.103542879097E+04    0.33548E+00   -0.15508E+00  1888   0.605E+00    0.576E+00
DAV:   3    -0.103529535108E+04    0.13344E+00   -0.32846E-01  1884   0.385E+00    0.399E+00
DAV:   4    -0.103530145291E+04   -0.61018E-02   -0.18205E-01  1840   0.183E+00    0.173E+00
DAV:   5    -0.103529547973E+04    0.59732E-02   -0.45399E-02  1872   0.986E-01    0.584E-01
DAV:   6    -0.103529612316E+04   -0.64343E-03   -0.10812E-02  1832   0.494E-01    0.464E-01
DAV:   7    -0.103529525346E+04    0.86970E-03   -0.17132E-03  1768   0.300E-01    0.323E-01
DAV:   8    -0.103529543942E+04   -0.18596E-03   -0.21462E-03  1736   0.216E-01    0.694E-02
DAV:   9    -0.103529578227E+04   -0.34285E-03   -0.73595E-04  1776   0.124E-01    0.870E-02
DAV:  10    -0.103529602018E+04   -0.23791E-03   -0.63312E-05  1040   0.695E-02    0.745E-02
DAV:  11    -0.103529752152E+04   -0.15013E-02   -0.11443E-03  1464   0.138E-01    0.532E-02
DAV:  12    -0.103529805371E+04   -0.53219E-03   -0.73647E-04  1344   0.797E-02    0.348E-02
DAV:  13    -0.103529816899E+04   -0.11528E-03   -0.14137E-04  1408   0.519E-02    0.390E-02
DAV:  14    -0.103529824547E+04   -0.76481E-04   -0.70432E-06   752   0.304E-02    0.340E-02
DAV:  15    -0.103529956539E+04   -0.13199E-02   -0.81870E-04  1172   0.813E-02    0.644E-02
DAV:  16    -0.103529964603E+04   -0.80644E-04   -0.86572E-05  1144   0.551E-02    0.518E-02
DAV:  17    -0.103529974797E+04   -0.10194E-03   -0.17481E-05   792   0.435E-02    0.355E-02
DAV:  18    -0.103529995813E+04   -0.21016E-03   -0.11445E-04  1184   0.580E-02    0.257E-02
DAV:  19    -0.103530005809E+04   -0.99959E-04   -0.47935E-05   912   0.423E-02    0.405E-02
DAV:  20    -0.103530007455E+04   -0.16465E-04   -0.23320E-05   872   0.477E-02    0.405E-02
DAV:  21    -0.103530009285E+04   -0.18301E-04   -0.33305E-05   776   0.465E-02    0.303E-02
DAV:  22    -0.103530013027E+04   -0.37411E-04   -0.89450E-06   672   0.377E-02    0.127E-02
DAV:  23    -0.103530016632E+04   -0.36058E-04   -0.10516E-05   656   0.379E-02    0.157E-02
DAV:  24    -0.103530021423E+04   -0.47910E-04   -0.96355E-06   624   0.376E-02    0.275E-02
DAV:  25    -0.103530024830E+04   -0.34063E-04   -0.85189E-06   656   0.333E-02    0.203E-02
DAV:  26    -0.103530025954E+04   -0.11246E-04   -0.69254E-06   588   0.346E-02
   1 F= -.10353003E+04 E0= -.10353003E+04  d E =-.478624E-19

  FREE ENERGIE OF THE ION-ELECTRON SYSTEM (eV)
  ---------------------------------------------------
  free  energy   TOTEN  =     -1035.30025954 eV

  energy  without entropy=    -1035.30025954  energy(sigma->0) =    -1035.30025954

 POSITION                                       TOTAL-FORCE (eV/Angst)
 -----------------------------------------------------------------------------------
      5.46909     15.87782      9.21929        -0.009221     -0.005223      0.031999
      1.81151      9.70260      9.22835        -0.013804     -0.014500      0.022847
      5.50507     11.72650      9.22724        -0.001219      0.012330      0.031729
      1.85185      5.54716      9.23428        -0.011379      0.001539      0.007568
      1.73036      0.88193     16.05078         0.011379     -0.001539     -0.007568
      5.47129     11.84221     16.05782         0.001219     -0.012330     -0.031729
      1.77172     13.86610     16.05671         0.013804      0.014500     -0.022847
      5.50728      7.69088     16.06577         0.009221      0.005223     -0.031999
      5.53501      3.41585      9.19509         0.012244     -0.011625     -0.002120
      1.78258      0.86691      9.26317         0.013207      0.012144     -0.020919
      1.79963      5.56219     16.02189        -0.013207     -0.012144      0.020919
      5.44032      3.01325     16.08997        -0.012244      0.011625      0.002120
      0.74917      3.55039      7.43351        -0.000749     -0.004638      0.006045
      4.33011      0.73296      7.44360         0.001399      0.010470     -0.002694
      4.38030     13.79678      7.55229         0.005551     -0.004196     -0.020062
      0.43881     15.94799      7.55870         0.027924     -0.011886     -0.020891
      4.21097      5.54865      7.56638         0.015919      0.005208     -0.013491
      0.48769     11.65766      7.56553         0.001586     -0.006974      0.001964
      0.71098      7.60856      7.57130        -0.000908      0.006906     -0.008468
      4.19163      9.75983      7.57516         0.004890      0.018170     -0.011959
      3.11590     11.66842     10.88369         0.002576     -0.003952     -0.004296
      6.60847     13.81977     10.89146        -0.011728     -0.006669     -0.008197
      6.82436      9.76579     10.89237        -0.010202      0.014387     -0.023975
      3.10529     15.87509     10.89320         0.001821     -0.004255     -0.001444
      6.88245      5.47355     10.90562        -0.002603     -0.000400      0.003921
      2.93998      7.63433     10.90826        -0.015640     -0.012587     -0.008910
      2.99086      3.54279     11.00588        -0.012282      0.006820     -0.007643
      6.56370      0.73983     11.01021        -0.007866      0.001930     -0.005564
      4.41163      5.68926     14.27485         0.007866     -0.001930      0.005564
      0.59134      2.88631     14.27918         0.012282     -0.006820      0.007643
      0.64326     15.93437     14.37680         0.015640      0.012587      0.008910
      4.09288      0.95555     14.37944         0.002603      0.000400     -0.003921
      0.47795      7.69362     14.39186        -0.001821      0.004255      0.001444
      4.15200     13.80291     14.39269         0.010202     -0.014387      0.023975
      4.36789      9.74893     14.39360         0.011728      0.006669      0.008197
      0.46734     11.90028     14.40137        -0.002576      0.003952      0.004296
      6.78473     13.80887     17.70990        -0.004890     -0.018170      0.011959
      2.87226     15.96015     17.71376         0.000908     -0.006906      0.008468
      3.09555     11.91104     17.71953        -0.001586      0.006974     -0.001964
      6.76436      0.88045     17.71868        -0.015919     -0.005208      0.013491
      3.14443      7.62071     17.72636        -0.027924      0.011886      0.020891
      6.59606      9.77192     17.73277        -0.005551      0.004196      0.020062
      6.64522      5.69614     17.84146        -0.001399     -0.010470      0.002694
      2.83303      2.87871     17.85155         0.000749      0.004638     -0.006045
 -----------------------------------------------------------------------------------
    total drift:                               -0.000064      0.000048      0.000552
```

For each point the relaxation's driver returned the following. Its force is the largest on a free atom, after the crystal's are taken off.

| Point | Energy (eV) | Work added back (eV) | Largest force (eV/Å) | Surface energy (J/m²) | Expected further fall (J/m²) | Electronic cycles |
| --- | --- | --- | --- | --- | --- | --- |
| 1 | −1035.3003 | −0.0003 | 0.030 | 0.0959 | 0.0001 | 26 |

At the lowest point, γ = (E_slab + W − N e_crystal)/2A = (−1035.3003 + (−0.0003) − 44 × (−23.56402))/(2 × 126.72) = 0.00598 eV/Å², or 0.096 J/m². PET-MAD gave 0.093. The largest force on a held atom is 0.03 eV/Å. The relaxation ends here, since the forces on free atoms are under 0.04 eV/Å.

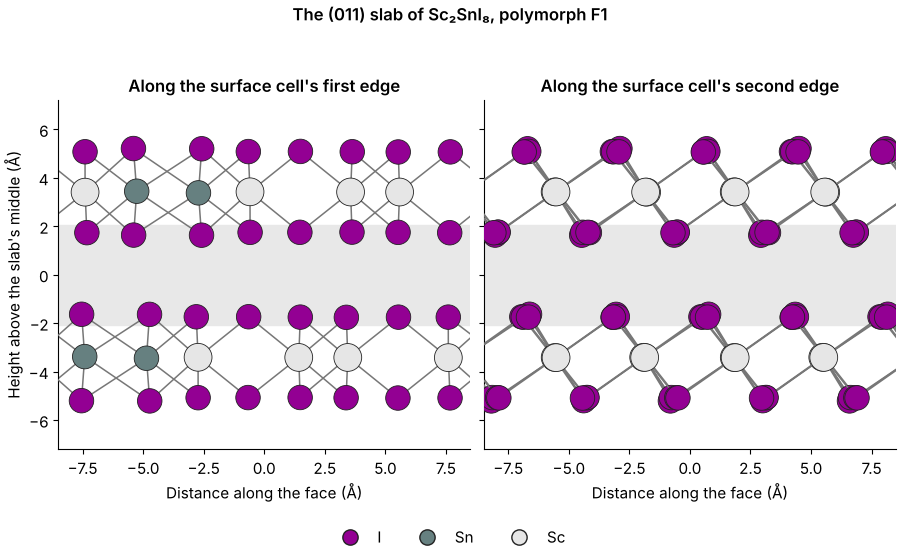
The (011) slab as PET-MAD relaxed it, seen edge on from two directions, with vacuum above and below. The grey band spans the atoms that were held where the crystal has them.

To test the thickness, the same cut is relaxed in PET-MAD with more repeats and a deeper skin of free atoms, in the cut's own symmetry. It returned:

| Atoms | Thickness (Å) | Energy (eV) | Crystal's energy per atom (eV) | γ (J/m²) |
| --- | --- | --- | --- | --- |
| 44 | 10.39 | −166.0597 | −3.807456 | 0.0928 |
| 66 | 17.21 | −249.8242 | −3.807456 | 0.0928 |
| 88 | 24.03 | −333.5882 | −3.807456 | 0.0928 |

Once relaxed it has I outermost. The atom that moved most is I 13, by 0.02 Å. The atoms are numbered in the order of VASP's output. In the table x and y lie in the face and z is the height above the slab's middle, all in Å. The move is from the atom's place in the crystal, and a positive outward move is away from the middle. Neighbours are counted out to the bonds' cutoffs.

| Atom | x | y | z | Move | Outward | Neighbours in the crystal, as cut and relaxed |
| --- | --- | --- | --- | --- | --- | --- |
| Sc 1 | 5.469 | 15.878 | −3.423 | 0.005 | +0.003 | 6, 6, 6 |
| Sc 2 | 1.812 | 9.703 | −3.414 | 0.003 | 0.000 | 6, 6, 6 |
| Sc 3 | 5.505 | 11.726 | −3.415 | 0.005 | +0.005 | 6, 6, 6 |
| Sc 4 | 1.852 | 5.547 | −3.408 | 0.003 | +0.003 | 6, 6, 6 |
| Sc 5 | 1.730 | 0.882 | 3.408 | 0.003 | +0.003 | 6, 6, 6 |
| Sc 6 | 5.471 | 11.842 | 3.415 | 0.005 | +0.005 | 6, 6, 6 |
| Sc 7 | 1.772 | 13.866 | 3.414 | 0.003 | 0.000 | 6, 6, 6 |
| Sc 8 | 5.507 | 7.691 | 3.423 | 0.005 | +0.003 | 6, 6, 6 |
| Sn 9 | 5.535 | 3.416 | −3.447 | 0.003 | +0.002 | 6, 6, 6 |
| Sn 10 | 1.783 | 0.867 | −3.379 | 0.002 | 0.000 | 6, 6, 6 |
| Sn 11 | 1.800 | 5.562 | 3.379 | 0.002 | 0.000 | 6, 6, 6 |
| Sn 12 | 5.440 | 3.013 | 3.447 | 0.003 | +0.002 | 6, 6, 6 |
| I 13 | 0.749 | 3.550 | −5.209 | 0.017 | +0.016 | 3, 3, 3 |
| I 14 | 4.330 | 0.733 | −5.199 | 0.015 | +0.011 | 3, 3, 3 |
| I 15 | 4.380 | 13.797 | −5.090 | 0.006 | 0.000 | 2, 2, 2 |
| I 16 | 0.439 | 15.948 | −5.084 | 0.007 | −0.004 | 2, 2, 2 |
| I 17 | 4.211 | 5.549 | −5.076 | 0.003 | +0.001 | 2, 2, 2 |
| I 18 | 0.488 | 11.658 | −5.077 | 0.007 | +0.002 | 2, 2, 2 |
| I 19 | 0.711 | 7.609 | −5.071 | 0.004 | −0.003 | 2, 2, 2 |
| I 20 | 4.192 | 9.760 | −5.067 | 0.011 | +0.001 | 2, 2, 2 |
| I 21 | 3.116 | 11.668 | −1.759 | held |  | 2, 2, 2 |
| I 22 | 6.608 | 13.820 | −1.751 | held |  | 2, 2, 2 |
| I 23 | 6.824 | 9.766 | −1.750 | held |  | 2, 2, 2 |
| I 24 | 3.105 | 15.875 | −1.749 | held |  | 2, 2, 2 |
| I 25 | 6.882 | 5.474 | −1.737 | held |  | 2, 2, 2 |
| I 26 | 2.940 | 7.634 | −1.734 | held |  | 2, 2, 2 |
| I 27 | 2.991 | 3.543 | −1.637 | held |  | 3, 3, 3 |
| I 28 | 6.564 | 0.740 | −1.632 | held |  | 3, 3, 3 |
| I 29 | 4.412 | 5.689 | 1.632 | held |  | 3, 3, 3 |
| I 30 | 0.591 | 2.886 | 1.637 | held |  | 3, 3, 3 |
| I 31 | 0.643 | 15.934 | 1.734 | held |  | 2, 2, 2 |
| I 32 | 4.093 | 0.956 | 1.737 | held |  | 2, 2, 2 |
| I 33 | 0.478 | 7.694 | 1.749 | held |  | 2, 2, 2 |
| I 34 | 4.152 | 13.803 | 1.750 | held |  | 2, 2, 2 |
| I 35 | 4.368 | 9.749 | 1.751 | held |  | 2, 2, 2 |
| I 36 | 0.467 | 11.900 | 1.759 | held |  | 2, 2, 2 |
| I 37 | 6.785 | 13.809 | 5.067 | 0.011 | +0.001 | 2, 2, 2 |
| I 38 | 2.872 | 15.960 | 5.071 | 0.004 | −0.003 | 2, 2, 2 |
| I 39 | 3.096 | 11.911 | 5.077 | 0.007 | +0.002 | 2, 2, 2 |
| I 40 | 6.764 | 0.880 | 5.076 | 0.003 | +0.001 | 2, 2, 2 |
| I 41 | 3.144 | 7.621 | 5.084 | 0.007 | −0.004 | 2, 2, 2 |
| I 42 | 6.596 | 9.772 | 5.090 | 0.006 | 0.000 | 2, 2, 2 |
| I 43 | 6.645 | 5.696 | 5.199 | 0.015 | +0.011 | 3, 3, 3 |
| I 44 | 2.833 | 2.879 | 5.209 | 0.017 | +0.016 | 3, 3, 3 |

These are the cut slab's bonds that have an atom within 2 Å of the outermost ones, with the same pairs of atoms after relaxing.

| Bond | Count | Mean and range as cut (Å) | Relaxed (Å) |
| --- | --- | --- | --- |
| Sc–I | 48 | 2.894 (2.88 to 2.91) | 2.894 (2.88 to 2.91) |
| Sn–I | 24 | 3.177 (2.99 to 3.41) | 3.180 (2.99 to 3.42) |

The surface stress f is the face's pull on the crystal along it. VASP printed these stresses for the slab's lowest point and then for the crystal, where a negative one is tension. x and y are those of the coordinates above, in which the surface cell's edges are (7.393, 0.000) and (0.001, 17.140) Å.

```
  Direction    XX          YY          ZZ          XY          YZ          ZX
  in kB      -0.56811    -0.67042    -0.64579    -0.00053    -0.03514    -0.14849

  Direction    XX          YY          ZZ          XY          YZ          ZX
  in kB      -1.36100    -1.48138    -1.36723    -0.00446    -0.04622    -0.17545
```

With the slab's cell of 3204.0 Å³, and the 1729.6 Å³ that its atoms fill in the crystal, f = −0.01 (σ_slab V_slab − σ_crystal V_crystal)/2A in N/m. So f_xx = −0.01 × (−0.568 × 3204.0 − (−1.361) × 1729.6)/(2 × 126.72) = −0.02 N/m, and likewise f_yy = −0.02 and f_xy = 0.00. Its principal values are −0.02 and −0.02 N/m. A positive value means that the face would shrink, and each is the mean of the slab's two sides.

The error bar of this face's principal stresses, in N/m, is 0.003 for the mesh, as tested on (001) (rounded up to 0.01). It leaves out the thickness and the held atoms.

By Tersoff and Hamann's rule, an STM's current follows the density of the states between the Fermi level and the bias, at the tip. The tip is set to follow the density that those states have on average 2.5 Å above the outermost atom, or 8 times their largest near 5 Å if that is more. From VASP's partial densities the program returned:

| States | Window on the slab's zero (eV) | Levels in it | Density followed (e/Å³) | Lowest and highest tip (Å) | Corrugation (Å) |
| --- | --- | --- | --- | --- | --- |
| filled | −1.98 to −1.47 | 8 | 3.20e−05 | −1.57 and 3.19 | 4.76 |
| empty | 0.59 to 1.10 | 39 | 1.42e−04 | 1.58 and 2.92 | 1.34 |

The tip is kept between −2.0 and 5 Å. An image that rests on few levels depends on the k-mesh. A crystal with a gap would have to be doped, or be a thin film on a conductor, to be imaged.

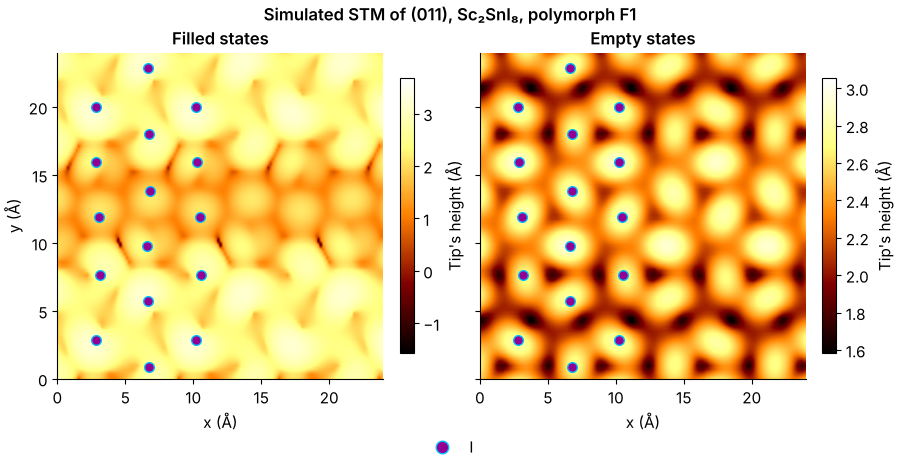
The (011) slab's upper side in a simulated constant-current STM, from its filled and empty states within 0.5 eV of the gap. Heights are from the outermost atom, and the atoms within 1.2 Å of that are marked in the left half.

#### The (010) face

The slab has 44 atoms in 2 repeats of the crystal, and as cut is 16.3 Å thick between its outermost atoms, with 14.9 Å of vacuum. Its surface cell is 7.393 by 16.878 Å at 102.5°, with an area of 121.81 Å², and its k-mesh is 3×1×1. The cut breaks 4 Sn–I bonds in each surface cell. A symmetry turns one side into the other, so the slab has no dipole. The 20 atoms nearest the middle are held.

The crystal itself is calculated first, in a cell with the same surface vectors and a 3×1×3 mesh, so that errors of the mesh cancel. VASP printed:

```
  FREE ENERGIE OF THE ION-ELECTRON SYSTEM (eV)
  ---------------------------------------------------
  free  energy   TOTEN  =      -518.40607939 eV

  energy  without entropy=     -518.40607939  energy(sigma->0) =     -518.40607939

 POSITION                                       TOTAL-FORCE (eV/Angst)
 -----------------------------------------------------------------------------------
      1.84754      8.72160      2.04858         0.000571     -0.003055     -0.003645
      1.80664     12.50425      3.76006         0.000829      0.003904      0.003920
      5.54662      6.87849      1.20598        -0.000571      0.003055      0.003645
      9.24596      2.21942      6.59401        -0.000829     -0.003904     -0.003920
      5.51674     14.42645      4.67892         0.001323      0.009680      0.004428
      5.53586      0.29721      5.67514        -0.001323     -0.009680     -0.004428
      2.90629     13.58558      6.21602        -0.006417      0.002130      0.006370
      6.85058      7.98486      3.52816        -0.000794     -0.011677     -0.008138
      0.66861     15.06162      2.98096         0.004458      0.004415     -0.006032
      2.95003      9.93976      4.42635        -0.003921     -0.001178     -0.000886
      4.17015     13.26275      2.27246         0.000832      0.002361     -0.021376
      6.83997     11.80974      5.27928        -0.001042     -0.010994      0.010746
      6.72554      0.53847      0.27360        -0.004458     -0.004415      0.006032
      4.22824      9.35056      0.50660        -0.001541     -0.011328      0.000987
      3.16592      6.24953      2.74796         0.001541      0.011328     -0.000987
      3.22401      2.33734      0.98210        -0.000832     -0.002361      0.021376
      4.20202      6.73881      6.82591         0.000794      0.011677      0.008138
      4.21263      2.91393      5.07479         0.001042      0.010994     -0.010746
      8.10257      4.78391      5.92771         0.003921      0.001178      0.000886
      6.67466      4.30294      1.87953        -0.006621     -0.001225      0.002053
      0.71950     11.29715      1.37503         0.006621      0.001225     -0.002053
      8.14631      1.13808      4.13805         0.006417     -0.002130     -0.006370
 -----------------------------------------------------------------------------------
    total drift:                                0.000636      0.000080      0.000096
```

Its 22 atoms have −518.4061 eV, or −23.56391 eV each, and its largest force is 0.022 eV/Å. Those leftover forces are taken off the slab's, and the work that they do is added back to its energy, so that only the face moves the atoms.

The slab's point 1:

```
       N       E                     dE             d eps       ncg     rms          rms(c)
DAV:   1    -0.103499813367E+04   -0.10350E+04   -0.10733E+01  1568   0.147E+01    0.708E+00
DAV:   2    -0.103474580960E+04    0.25232E+00   -0.16668E+00  1888   0.608E+00    0.573E+00
DAV:   3    -0.103462708013E+04    0.11873E+00   -0.26962E-01  1888   0.391E+00    0.418E+00
DAV:   4    -0.103461580707E+04    0.11273E-01   -0.20284E-01  1880   0.214E+00    0.165E+00
DAV:   5    -0.103460809894E+04    0.77081E-02   -0.78551E-02  1792   0.158E+00    0.609E-01
DAV:   6    -0.103460894470E+04   -0.84576E-03   -0.22002E-02  1864   0.685E-01    0.663E-01
DAV:   7    -0.103460834237E+04    0.60233E-03   -0.22567E-03  1776   0.333E-01    0.610E-01
DAV:   8    -0.103460743825E+04    0.90412E-03   -0.48882E-03  1768   0.320E-01    0.181E-01
DAV:   9    -0.103460772311E+04   -0.28486E-03   -0.19373E-03  1728   0.157E-01    0.245E-01
DAV:  10    -0.103460758071E+04    0.14240E-03   -0.15229E-04  1384   0.985E-02    0.200E-01
DAV:  11    -0.103460780347E+04   -0.22276E-03   -0.34423E-05   864   0.486E-02    0.168E-01
DAV:  12    -0.103461024431E+04   -0.24408E-02   -0.22144E-03  1488   0.201E-01    0.843E-02
DAV:  13    -0.103461064508E+04   -0.40076E-03   -0.23450E-03  1464   0.100E-01    0.169E-01
DAV:  14    -0.103461067358E+04   -0.28509E-04   -0.12995E-04  1296   0.668E-02    0.164E-01
DAV:  15    -0.103461080605E+04   -0.13247E-03   -0.16340E-05   800   0.328E-02    0.134E-01
DAV:  16    -0.103461272399E+04   -0.19179E-02   -0.92400E-04  1352   0.846E-02    0.473E-02
DAV:  17    -0.103461315409E+04   -0.43009E-03   -0.21823E-04  1488   0.578E-02    0.465E-02
DAV:  18    -0.103461341841E+04   -0.26432E-03   -0.32488E-05   920   0.349E-02    0.270E-02
DAV:  19    -0.103461393234E+04   -0.51393E-03   -0.14089E-04  1136   0.558E-02    0.230E-02
DAV:  20    -0.103461435838E+04   -0.42604E-03   -0.18166E-04  1224   0.547E-02    0.285E-02
DAV:  21    -0.103461439691E+04   -0.38528E-04   -0.10300E-05   808   0.455E-02    0.194E-02
DAV:  22    -0.103461447841E+04   -0.81502E-04   -0.18406E-05   888   0.340E-02    0.746E-03
DAV:  23    -0.103461453448E+04   -0.56063E-04   -0.19744E-05   864   0.399E-02    0.425E-03
DAV:  24    -0.103461455094E+04   -0.16460E-04   -0.14264E-05   776   0.416E-02    0.412E-03
DAV:  25    -0.103461456658E+04   -0.15643E-04   -0.16396E-05   776   0.403E-02    0.471E-03
DAV:  26    -0.103461458051E+04   -0.13935E-04   -0.94648E-06   688   0.357E-02    0.338E-03
DAV:  27    -0.103461459654E+04   -0.16030E-04   -0.74015E-06   680   0.361E-02    0.238E-03
DAV:  28    -0.103461462263E+04   -0.26092E-04   -0.62400E-06   640   0.298E-02    0.358E-03
DAV:  29    -0.103461462904E+04   -0.64093E-05   -0.52210E-06   640   0.298E-02
   1 F= -.10346146E+04 E0= -.10346146E+04  d E =-.331753E-14

  FREE ENERGIE OF THE ION-ELECTRON SYSTEM (eV)
  ---------------------------------------------------
  free  energy   TOTEN  =     -1034.61462904 eV

  energy  without entropy=    -1034.61462904  energy(sigma->0) =    -1034.61462904

 POSITION                                       TOTAL-FORCE (eV/Angst)
 -----------------------------------------------------------------------------------
      5.58915      3.04265      9.88004        -0.007638      0.009029     -0.005568
      5.54758      6.87187     11.61461        -0.009867     -0.013062      0.007348
      1.84754      8.72160     12.46004        -0.011213      0.002313      0.009730
      1.80664     12.50425     14.17152         0.008277      0.017517      0.026857
      1.85284      2.21942     17.00547        -0.008277     -0.017517     -0.026857
      1.81194      6.00207     18.71695         0.011213     -0.002313     -0.009730
      5.50502      7.85180     19.56238         0.009867      0.013062     -0.007348
     -1.92967     11.68102     21.29695         0.007638     -0.009029      0.005568
      1.90161      1.19251      9.04014         0.016349      0.013321     -0.020001
     -1.87638     14.42645     15.09039         0.005044      0.022900      0.003662
      5.53586      0.29721     16.08660        -0.005044     -0.022900     -0.003662
      1.75787     13.53116     22.13685        -0.016349     -0.013321      0.020001
      4.48940      2.07486      7.45085        -0.085917     -0.035799      0.060164
      0.63314      3.72661      8.39093        -0.003632     -0.018111      0.012152
      4.48195      5.65653      9.23355         0.024984     -0.003983      0.017644
      0.53333      7.62866     10.13597         0.008068      0.006850      0.000697
      6.69838      0.56485     10.69692         0.069533      0.001872     -0.046334
      4.21844      9.34380     10.91114        -0.000617     -0.003330      0.007752
      3.17270      2.32378     11.39231         0.014973      0.008493     -0.014047
      0.72185     11.30503     11.78792         0.009502      0.005508     -0.010171
     -0.74533      4.29276     12.28812        -0.014207      0.008117     -0.020757
      4.17015     13.26275     12.68392         0.021241      0.004680     -0.028420
      3.16592      6.24953     13.15942        -0.017268      0.018394     -0.002624
      0.66861     15.06162     13.39242        -0.019974      0.000764     -0.023604
     -0.54254      7.98486     13.93962         0.008602     -0.008180     -0.017521
      0.75318      1.13808     14.54951         0.007049      0.000385      0.028696
      2.95003      9.93976     14.83781        -0.009286     -0.002428     -0.005885
      4.21263      2.91393     15.48625        -0.001915      0.015216     -0.022661
     -0.55315     11.80973     15.69074         0.001915     -0.015216      0.022661
      0.70945      4.78391     16.33918         0.009286      0.002428      0.005885
      2.90629     13.58558     16.62748        -0.007049     -0.000385     -0.028696
      4.20202      6.73881     17.23737        -0.008602      0.008180      0.017521
     -0.66654     16.13856     17.78457         0.019974     -0.000764      0.023604
      0.49356      8.47414     18.01757         0.017268     -0.018394      0.002624
      6.88245      1.46091     18.49307        -0.021241     -0.004680      0.028420
      4.40481     10.43091     18.88887         0.014207     -0.008117      0.020757
      2.93762      3.41864     19.38907        -0.009502     -0.005508      0.010171
      0.48677     12.39989     19.78468        -0.014973     -0.008493      0.014047
     -0.55896      5.37987     20.26585         0.000617      0.003330     -0.007752
     -3.03890     14.15882     20.48007        -0.069533     -0.001872      0.046334
      3.12615      7.09501     21.04102        -0.008068     -0.006850     -0.000697
     -0.82247      9.06714     21.94344        -0.024984      0.003983     -0.017644
      3.02633     10.99706     22.78606         0.003632      0.018111     -0.012152
     -0.82993     12.64880     23.72614         0.085917      0.035799     -0.060164
 -----------------------------------------------------------------------------------
    total drift:                               -0.000388      0.000146     -0.000028
```

The slab's point 2, which is its lowest:

```
       N       E                     dE             d eps       ncg     rms          rms(c)
DAV:   1    -0.103454007173E+04   -0.10345E+04   -0.13280E+01  1448   0.103E+01    0.578E-01
DAV:   2    -0.103461916095E+04   -0.79089E-01   -0.54135E-01  1744   0.306E+00    0.263E-01
DAV:   3    -0.103462148061E+04   -0.23197E-02   -0.23560E-02  1888   0.786E-01    0.208E-01
DAV:   4    -0.103462146097E+04    0.19642E-04   -0.12381E-03  1880   0.276E-01    0.181E-01
DAV:   5    -0.103462143068E+04    0.30284E-04   -0.14161E-03  1568   0.171E-01    0.744E-02
DAV:   6    -0.103462152068E+04   -0.89999E-04   -0.65130E-04  1712   0.891E-02    0.406E-02
DAV:   7    -0.103462151144E+04    0.92447E-05   -0.29481E-05   960   0.533E-02
   1 F= -.10346215E+04 E0= -.10346215E+04  d E =-.117852E-17

  FREE ENERGIE OF THE ION-ELECTRON SYSTEM (eV)
  ---------------------------------------------------
  free  energy   TOTEN  =     -1034.62151144 eV

  energy  without entropy=    -1034.62151144  energy(sigma->0) =    -1034.62151144

 POSITION                                       TOTAL-FORCE (eV/Angst)
 -----------------------------------------------------------------------------------
      5.59196      3.03740      9.88289        -0.000444      0.003943     -0.004693
      5.54834      6.87009     11.61542        -0.002525      0.010754      0.004479
      1.84754      8.72160     12.46004        -0.008432      0.001857      0.005675
      1.80664     12.50425     14.17152         0.009523      0.014989      0.025760
      1.85284      2.21942     17.00547        -0.009523     -0.014989     -0.025760
      1.81194      6.00207     18.71695         0.008432     -0.001857     -0.005675
      5.50426      7.85358     19.56157         0.002525     -0.010754     -0.004479
     -1.93248     11.68627     21.29410         0.000444     -0.003943      0.004693
      1.91250      1.18357      9.02918        -0.005628     -0.012383     -0.001256
     -1.87638     14.42645     15.09039         0.004730      0.024280      0.002045
      5.53586      0.29721     16.08660        -0.004730     -0.024280     -0.002045
      1.74697     13.54010     22.14781         0.005628      0.012383      0.001256
      4.46147      2.06665      7.46254         0.003552     -0.004737      0.001825
      0.62667      3.70878      8.38432         0.003278      0.005901     -0.007884
      4.49663      5.65531      9.23212         0.002752      0.000803      0.000786
      0.53947      7.62404     10.13611        -0.000128      0.009978      0.006888
      6.71705      0.56052     10.68132         0.003634     -0.002336     -0.001491
      4.22383      9.34641     10.91863        -0.002331     -0.011749     -0.000695
      3.17808      2.32655     11.38106        -0.002861     -0.007434      0.018750
      0.72724     11.30661     11.78319         0.005383      0.002227     -0.001563
     -0.74152      4.29185     12.28304        -0.007890     -0.001516      0.000835
      4.17015     13.26275     12.68392         0.022842      0.008232     -0.026691
      3.16592      6.24953     13.15942        -0.011941      0.011198     -0.004376
      0.66861     15.06162     13.39242        -0.017684      0.003730     -0.027932
     -0.54254      7.98486     13.93962         0.013020     -0.008358     -0.017002
      0.75318      1.13808     14.54951         0.007873      0.000057      0.024274
      2.95003      9.93976     14.83781        -0.010582     -0.000314     -0.002874
      4.21263      2.91393     15.48625        -0.002902      0.014693     -0.022096
     -0.55315     11.80973     15.69074         0.002902     -0.014693      0.022096
      0.70945      4.78391     16.33918         0.010582      0.000314      0.002874
      2.90629     13.58558     16.62748        -0.007873     -0.000057     -0.024274
      4.20202      6.73881     17.23737        -0.013020      0.008358      0.017002
     -0.66654     16.13856     17.78457         0.017684     -0.003730      0.027932
      0.49356      8.47414     18.01757         0.011941     -0.011198      0.004376
      6.88245      1.46091     18.49307        -0.022842     -0.008232      0.026691
      4.40100     10.43182     18.89395         0.007890      0.001516     -0.000835
      2.93224      3.41706     19.39380        -0.005383     -0.002227      0.001563
      0.48140     12.39712     19.79593         0.002861      0.007434     -0.018750
     -0.56435      5.37726     20.25836         0.002331      0.011749      0.000695
     -3.05757     14.16315     20.49567        -0.003634      0.002336      0.001491
      3.12000      7.09963     21.04088         0.000128     -0.009978     -0.006888
     -0.83715      9.06836     21.94487        -0.002752     -0.000803     -0.000786
      3.03281     11.01489     22.79267        -0.003278     -0.005901      0.007884
     -0.80199     12.65701     23.71445        -0.003552      0.004737     -0.001825
 -----------------------------------------------------------------------------------
    total drift:                                0.001595     -0.004230     -0.000066
```

For each point the relaxation's driver returned the following. Its force is the largest on a free atom, after the crystal's are taken off.

| Point | Energy (eV) | Work added back (eV) | Largest force (eV/Å) | Surface energy (J/m²) | Expected further fall (J/m²) | Electronic cycles |
| --- | --- | --- | --- | --- | --- | --- |
| 1 | −1034.6146 | −0.0005 | 0.119 | 0.1445 | 0.0005 | 29 |
| 2 | −1034.6215 | −0.0018 | 0.011 | 0.1439 | 0.0000 | 7 |

At the lowest point, γ = (E_slab + W − N e_crystal)/2A = (−1034.6215 + (−0.0018) − 44 × (−23.56391))/(2 × 121.81) = 0.00898 eV/Å², or 0.144 J/m². PET-MAD gave 0.139. The largest force on a held atom is 0.04 eV/Å. The relaxation ends here, since the forces on free atoms are under 0.04 eV/Å.

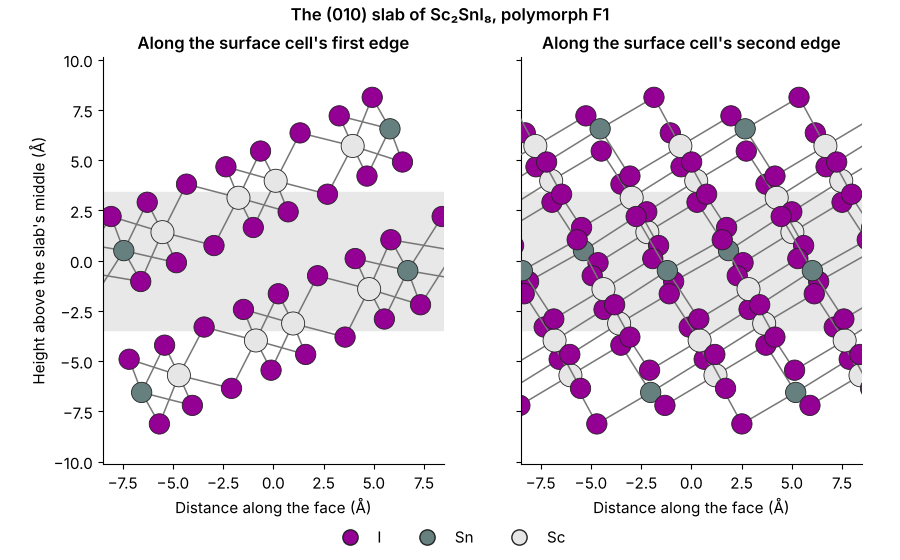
The (010) slab at its lowest point in DFT, seen edge on from two directions, with vacuum above and below. The grey band spans the atoms that were held where the crystal has them.

To test the thickness, the same cut is relaxed in PET-MAD with more repeats and a deeper skin of free atoms, in the cut's own symmetry. It returned:

| Atoms | Thickness (Å) | Energy (eV) | Crystal's energy per atom (eV) | γ (J/m²) |
| --- | --- | --- | --- | --- |
| 44 | 16.28 | −165.4376 | −3.807919 | 0.1388 |
| 66 | 23.38 | −249.2110 | −3.807919 | 0.1389 |
| 88 | 30.48 | −332.9859 | −3.807919 | 0.1388 |

Once relaxed it has I outermost. The atom that moved most is I 14, by 0.11 Å. The atoms are numbered in the order of VASP's output. In the table x and y lie in the face and z is the height above the slab's middle, all in Å. The move is from the atom's place in the crystal, and a positive outward move is away from the middle. Neighbours are counted out to the bonds' cutoffs.

| Atom | x | y | z | Move | Outward | Neighbours in the crystal, as cut and relaxed |
| --- | --- | --- | --- | --- | --- | --- |
| Sc 1 | 5.592 | 3.037 | −5.706 | 0.063 | +0.023 | 6, 6, 6 |
| Sc 2 | 5.548 | 6.870 | −3.973 | 0.009 | +0.002 | 6, 6, 6 |
| Sc 3 | 1.848 | 8.722 | −3.128 | held |  | 6, 6, 6 |
| Sc 4 | 1.807 | 12.504 | −1.417 | held |  | 6, 6, 6 |
| Sc 5 | 1.853 | 2.219 | 1.417 | held |  | 6, 6, 6 |
| Sc 6 | 1.812 | 6.002 | 3.128 | held |  | 6, 6, 6 |
| Sc 7 | 5.504 | 7.854 | 3.973 | 0.009 | +0.002 | 6, 6, 6 |
| Sc 8 | −1.932 | 11.686 | 5.706 | 0.063 | +0.023 | 6, 6, 6 |
| Sn 9 | 1.913 | 1.184 | −6.559 | 0.056 | −0.042 | 6, 4, 4 |
| Sn 10 | −1.876 | 14.426 | −0.498 | held |  | 6, 6, 6 |
| Sn 11 | 5.536 | 0.297 | 0.498 | held |  | 6, 6, 6 |
| Sn 12 | 1.747 | 13.540 | 6.559 | 0.056 | −0.042 | 6, 4, 4 |
| I 13 | 4.461 | 2.067 | −8.126 | 0.060 | −0.013 | 3, 2, 2 |
| I 14 | 0.627 | 3.709 | −7.204 | 0.109 | +0.002 | 2, 2, 2 |
| I 15 | 4.497 | 5.655 | −6.356 | 0.053 | +0.008 | 2, 2, 2 |
| I 16 | 0.539 | 7.624 | −5.452 | 0.010 | +0.002 | 2, 2, 2 |
| I 17 | 6.717 | 0.561 | −4.907 | 0.024 | +0.004 | 3, 2, 2 |
| I 18 | 4.224 | 9.346 | −4.670 | 0.006 | −0.001 | 2, 2, 2 |
| I 19 | 3.178 | 2.327 | −4.207 | 0.049 | +0.012 | 2, 2, 2 |
| I 20 | 0.727 | 11.307 | −3.805 | 0.013 | +0.003 | 2, 2, 2 |
| I 21 | −0.742 | 4.292 | −3.305 | 0.027 | +0.008 | 2, 2, 2 |
| I 22 | 4.170 | 13.263 | −2.905 | held |  | 2, 2, 2 |
| I 23 | 3.166 | 6.250 | −2.429 | held |  | 2, 2, 2 |
| I 24 | 0.669 | 15.062 | −2.196 | held |  | 3, 3, 3 |
| I 25 | −0.543 | 7.985 | −1.649 | held |  | 2, 2, 2 |
| I 26 | 0.753 | 1.138 | −1.039 | held |  | 3, 3, 3 |
| I 27 | 2.950 | 9.940 | −0.751 | held |  | 2, 2, 2 |
| I 28 | 4.213 | 2.914 | −0.102 | held |  | 2, 2, 2 |
| I 29 | −0.553 | 11.810 | 0.102 | held |  | 2, 2, 2 |
| I 30 | 0.709 | 4.784 | 0.751 | held |  | 2, 2, 2 |
| I 31 | 2.906 | 13.586 | 1.039 | held |  | 3, 3, 3 |
| I 32 | 4.202 | 6.739 | 1.649 | held |  | 2, 2, 2 |
| I 33 | −0.667 | 16.139 | 2.196 | held |  | 3, 3, 3 |
| I 34 | 0.494 | 8.474 | 2.429 | held |  | 2, 2, 2 |
| I 35 | 6.882 | 1.461 | 2.905 | held |  | 2, 2, 2 |
| I 36 | 4.401 | 10.432 | 3.305 | 0.027 | +0.008 | 2, 2, 2 |
| I 37 | 2.932 | 3.417 | 3.805 | 0.013 | +0.003 | 2, 2, 2 |
| I 38 | 0.481 | 12.397 | 4.207 | 0.049 | +0.012 | 2, 2, 2 |
| I 39 | −0.564 | 5.377 | 4.670 | 0.006 | −0.001 | 2, 2, 2 |
| I 40 | −3.058 | 14.163 | 4.907 | 0.024 | +0.004 | 3, 2, 2 |
| I 41 | 3.120 | 7.100 | 5.452 | 0.010 | +0.002 | 2, 2, 2 |
| I 42 | −0.837 | 9.068 | 6.356 | 0.053 | +0.008 | 2, 2, 2 |
| I 43 | 3.033 | 11.015 | 7.204 | 0.109 | +0.002 | 2, 2, 2 |
| I 44 | −0.802 | 12.657 | 8.126 | 0.060 | −0.013 | 3, 2, 2 |

These are the cut slab's bonds that have an atom within 2 Å of the outermost ones, with the same pairs of atoms after relaxing.

| Bond | Count | Mean and range as cut (Å) | Relaxed (Å) |
| --- | --- | --- | --- |
| Sc–I | 8 | 2.892 (2.89 to 2.90) | 2.890 (2.84 to 2.93) |
| Sn–I | 8 | 3.064 (2.99 to 3.14) | 3.016 (2.91 to 3.13) |

The surface stress f is the face's pull on the crystal along it. VASP printed these stresses for the slab's lowest point and then for the crystal, where a negative one is tension. x and y are those of the coordinates above, in which the surface cell's edges are (7.393, 0.000) and (−3.657, 16.477) Å.

```
  Direction    XX          YY          ZZ          XY          YZ          ZX
  in kB      -0.84617    -0.77718    -0.57761     0.18469     0.02085    -0.04026

  Direction    XX          YY          ZZ          XY          YZ          ZX
  in kB      -1.33084    -1.42508    -1.32791    -0.02106    -0.14923    -0.03134
```

With the slab's cell of 3797.8 Å³, and the 1729.6 Å³ that its atoms fill in the crystal, f = −0.01 (σ_slab V_slab − σ_crystal V_crystal)/2A in N/m. So f_xx = −0.01 × (−0.846 × 3797.8 − (−1.331) × 1729.6)/(2 × 121.81) = 0.04 N/m, and likewise f_yy = 0.02 and f_xy = −0.03. Its principal values are 0.00 and 0.06 N/m. A positive value means that the face would shrink, and each is the mean of the slab's two sides.

At point 1, one step from the lowest, the slab's stress was:

```
  Direction    XX          YY          ZZ          XY          YZ          ZX
  in kB      -1.07543    -0.74214    -0.73616     0.08592     0.12819     0.11493
```

That step changes a principal value by at most 0.02 N/m.

The error bar of this face's principal stresses, in N/m, is 0.017 for the last step and 0.003 for the mesh, as tested on (001), which combine as √(0.017² + 0.003²) = 0.017. It leaves out the thickness and the held atoms.

By Tersoff and Hamann's rule, an STM's current follows the density of the states between the Fermi level and the bias, at the tip. The tip is set to follow the density that those states have on average 2.5 Å above the outermost atom, or 8 times their largest near 5 Å if that is more. From VASP's partial densities the program returned:

| States | Window on the slab's zero (eV) | Levels in it | Density followed (e/Å³) | Lowest and highest tip (Å) | Corrugation (Å) |
| --- | --- | --- | --- | --- | --- |
| filled | −2.59 to −2.08 | 8 | 9.28e−06 | −1.85 and 3.53 | at least 5.38 |
| empty | −0.06 to 0.45 | 38 | 3.50e−05 | −1.44 and 3.23 | 4.67 |

The tip is kept between −2.0 and 5 Å. An image that rests on few levels depends on the k-mesh. A crystal with a gap would have to be doped, or be a thin film on a conductor, to be imaged.

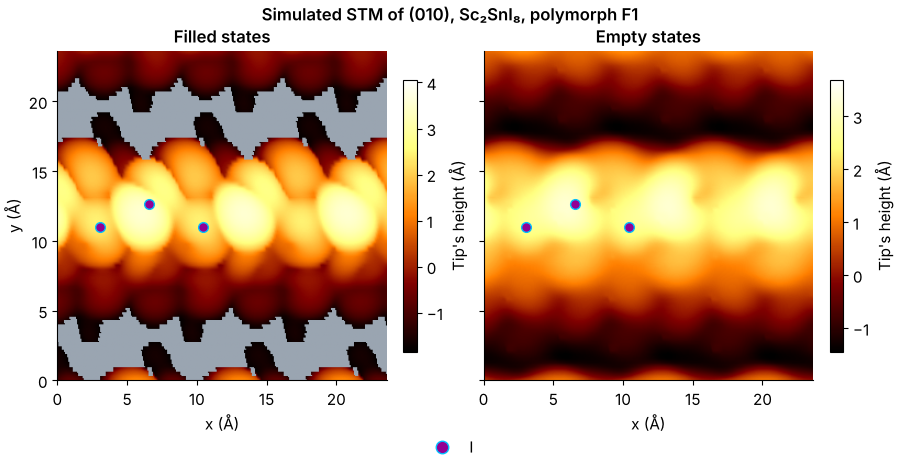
The (010) slab's upper side in a simulated constant-current STM, from its filled and empty states within 0.5 eV of the gap. Heights are from the outermost atom, and the atoms within 1.2 Å of that are marked in the left half. In the grey areas the tip came within 1.5 Å of an atom, or within 0.15 Å of its lowest allowed height, before it reached that current, and gaps of under about 1 Å between such areas are grey too.

#### The (001) face

The slab has 22 atoms in 1 repeat of the crystal, and as cut is 14.7 Å thick between its outermost atoms, with 14.9 Å of vacuum. Its surface cell is 7.393 by 8.035 Å at 62.9°, with an area of 52.89 Å², and its k-mesh is 3×3×1. The cut breaks 4 Sn–I bonds in each surface cell. A symmetry turns one side into the other, so the slab has no dipole. The 8 atoms nearest the middle are held.

The crystal itself is calculated first, in a cell with the same surface vectors and a 3×3×2 mesh, so that errors of the mesh cancel. VASP printed:

```
  FREE ENERGIE OF THE ION-ELECTRON SYSTEM (eV)
  ---------------------------------------------------
  free  energy   TOTEN  =      -518.40509833 eV

  energy  without entropy=     -518.40509833  energy(sigma->0) =     -518.40509833

 POSITION                                       TOTAL-FORCE (eV/Angst)
 -----------------------------------------------------------------------------------
      9.16236      6.90994      7.20996         0.003205      0.001435      0.002780
      5.46301      0.99168      3.24613         0.000764      0.007482     -0.000758
      5.46831      6.29950      9.14242        -0.003205     -0.001435     -0.002780
      5.50921      5.06436     13.10626        -0.000764     -0.007482      0.000758
      1.77999      1.66812      1.22582         0.000635      0.002690     -0.015578
      9.19224      4.38792     15.12656        -0.000635     -0.002690      0.015578
      6.56267      3.29665      1.87204        -0.006012      0.008119     -0.001606
      3.11384      1.31524      7.75988        -0.001253     -0.004911      0.010619
      7.98343      7.05852      0.80347         0.001280     -0.010454     -0.004789
      6.60640      1.96715      5.70967        -0.004829     -0.001231      0.000933
      4.09184      6.57576      2.67559         0.001884     -0.025291      0.001548
      3.10322      2.58455      3.74928        -0.000992      0.007842      0.011414
      6.64724      6.15092     15.54891        -0.001280      0.010454      0.004789
      4.14993      5.30252      6.77466         0.000096      0.012029      0.009871
     10.48073      7.90693      9.57772        -0.000096     -0.012029     -0.009871
     10.53883      6.63368     13.67679        -0.001884      0.025291     -0.001548
      7.85839      4.74081      8.59251         0.001253      0.004911     -0.010619
      7.86900      3.47149     12.60311         0.000992     -0.007842     -0.011414
      4.36582      4.08889     10.64272         0.004829      0.001231     -0.000933
      6.59635      7.28354     11.61605        -0.007593      0.003607      0.002150
      8.03431      5.92591      4.73634         0.007593     -0.003607     -0.002150
      4.40956      2.75939     14.48035         0.006012     -0.008119      0.001606
 -----------------------------------------------------------------------------------
    total drift:                                0.000087      0.000262     -0.000829
```

Its 22 atoms have −518.4051 eV, or −23.56387 eV each, and its largest force is 0.025 eV/Å. Those leftover forces are taken off the slab's, and the work that they do is added back to its energy, so that only the face moves the atoms.

The slab's point 1:

```
       N       E                     dE             d eps       ncg     rms          rms(c)
DAV:   1    -0.517215985713E+03   -0.51722E+03   -0.50611E+00  1656   0.108E+01    0.375E+00
DAV:   2    -0.517258255797E+03   -0.42270E-01   -0.64896E-01  2320   0.510E+00    0.423E+00
DAV:   3    -0.517263538945E+03   -0.52831E-02   -0.23721E-02  2080   0.132E+00    0.453E+00
DAV:   4    -0.517252926345E+03    0.10613E-01   -0.48409E-02  2144   0.137E+00    0.229E+00
DAV:   5    -0.517255860451E+03   -0.29341E-02   -0.45083E-02  2104   0.743E-01    0.102E+00
DAV:   6    -0.517256310617E+03   -0.45017E-03   -0.69474E-03  2152   0.377E-01    0.958E-01
DAV:   7    -0.517256155577E+03    0.15504E-03   -0.42801E-04  1848   0.124E-01    0.902E-01
DAV:   8    -0.517255691621E+03    0.46396E-03   -0.62533E-04  1928   0.987E-02    0.650E-01
DAV:   9    -0.517254825737E+03    0.86588E-03   -0.61502E-03  1960   0.319E-01    0.380E-01
DAV:  10    -0.517254873381E+03   -0.47644E-04   -0.91716E-04  2000   0.151E-01    0.367E-01
DAV:  11    -0.517254864215E+03    0.91666E-05   -0.10093E-04  1816   0.573E-02    0.411E-01
DAV:  12    -0.517254893378E+03   -0.29163E-04   -0.55936E-05  1624   0.546E-02    0.355E-01
DAV:  13    -0.517255339765E+03   -0.44639E-03   -0.54288E-04  2096   0.215E-01    0.444E-01
DAV:  14    -0.517255806529E+03   -0.46676E-03   -0.12837E-03  2264   0.171E-01    0.692E-01
DAV:  15    -0.517255781492E+03    0.25037E-04   -0.20789E-04  1632   0.669E-02    0.734E-01
DAV:  16    -0.517255760601E+03    0.20891E-04   -0.12299E-05   944   0.281E-02    0.732E-01
DAV:  17    -0.517255692336E+03    0.68265E-04   -0.39908E-06   808   0.407E-02    0.692E-01
DAV:  18    -0.517255507366E+03    0.18497E-03   -0.11083E-04  1848   0.688E-02    0.582E-01
DAV:  19    -0.517255427776E+03    0.79589E-04   -0.47729E-05  1296   0.439E-02    0.523E-01
DAV:  20    -0.517255355466E+03    0.72310E-04   -0.63361E-06   856   0.373E-02    0.481E-01
DAV:  21    -0.517255324726E+03    0.30740E-04   -0.62203E-06   736   0.419E-02    0.463E-01
DAV:  22    -0.517255317967E+03    0.67589E-05   -0.66281E-05  1496   0.502E-02    0.413E-01
DAV:  23    -0.517255303963E+03    0.14004E-04   -0.28988E-04  2064   0.767E-02    0.185E-01
DAV:  24    -0.517255434530E+03   -0.13057E-03   -0.14929E-04  1760   0.475E-02    0.158E-01
DAV:  25    -0.517255552886E+03   -0.11836E-03   -0.89536E-05  1720   0.925E-02    0.118E-01
DAV:  26    -0.517255773441E+03   -0.22056E-03   -0.78174E-05  1712   0.667E-02    0.541E-02
DAV:  27    -0.517255874966E+03   -0.10152E-03   -0.11453E-04  1872   0.509E-02    0.615E-02
DAV:  28    -0.517255907089E+03   -0.32123E-04   -0.72062E-06   920   0.276E-02    0.563E-02
DAV:  29    -0.517256052142E+03   -0.14505E-03   -0.42063E-05  1328   0.579E-02    0.616E-02
DAV:  30    -0.517256105903E+03   -0.53761E-04   -0.11200E-05  1128   0.566E-02    0.517E-02
DAV:  31    -0.517256124823E+03   -0.18920E-04   -0.10570E-05   984   0.398E-02    0.388E-02
DAV:  32    -0.517256165784E+03   -0.40960E-04   -0.43428E-05  1376   0.449E-02    0.240E-02
DAV:  33    -0.517256169339E+03   -0.35558E-05   -0.42713E-06   856   0.342E-02
   1 F= -.51725617E+03 E0= -.51725617E+03  d E =-.396215E-21

  FREE ENERGIE OF THE ION-ELECTRON SYSTEM (eV)
  ---------------------------------------------------
  free  energy   TOTEN  =      -517.25616934 eV

  energy  without entropy=     -517.25616934  energy(sigma->0) =     -517.25616934

 POSITION                                       TOTAL-FORCE (eV/Angst)
 -----------------------------------------------------------------------------------
      5.47533      1.00240      9.85399        -0.028453     -0.012207      0.036540
      9.16236      6.90994     13.85649         0.006872      0.030829     -0.020833
      5.46831      6.29950     15.78895        -0.006872     -0.030829      0.020833
      5.49690      5.05364     19.79145         0.028453      0.012207     -0.036540
      1.76254      1.67582      7.93287         0.027567     -0.019513      0.008201
      9.20968      4.38022     21.71256        -0.027567      0.019513     -0.008201
      8.01609      7.04547      7.49426        -0.071562      0.041573      0.001708
      6.55193      3.27908      8.55888         0.072152     -0.021745     -0.024476
      4.16119      6.59621      9.30073         0.010490      0.004416      0.012976
      3.04888      2.58953     10.37093         0.004771     -0.005390     -0.008747
      8.05300      5.93768     11.38742         0.021548      0.010314     -0.017592
      6.60640      1.96715     12.35619        -0.057723     -0.029663     -0.019659
      4.14993      5.30252     13.42119        -0.001227     -0.001126     -0.015523
      3.11384      1.31524     14.40640         0.000004      0.008984     -0.000453
      7.85839      4.74081     15.23903        -0.000004     -0.008984      0.000453
      6.82229      0.75352     16.22425         0.001227      0.001126      0.015523
      4.36582      4.08889     17.28925         0.057723      0.029663      0.019659
      2.91923      0.11836     18.25802        -0.021548     -0.010314      0.017592
      7.92335      3.46651     19.27450        -0.004771      0.005390      0.008747
     10.46948      6.61323     20.34471        -0.010490     -0.004416     -0.012976
      4.42029      2.77696     21.08656        -0.072152      0.021745      0.024476
      6.61458      6.16397     22.15118         0.071562     -0.041573     -0.001708
 -----------------------------------------------------------------------------------
    total drift:                                0.000044      0.000079      0.000615
```

The slab's point 2, which is its lowest:

```
       N       E                     dE             d eps       ncg     rms          rms(c)
DAV:   1    -0.517129166174E+03   -0.51713E+03   -0.28010E+01  1784   0.255E+01    0.714E-01
DAV:   2    -0.517257974041E+03   -0.12881E+00   -0.89870E-01  2184   0.639E+00    0.269E-01
DAV:   3    -0.517261298608E+03   -0.33246E-02   -0.36281E-02  2104   0.149E+00    0.246E-01
DAV:   4    -0.517261392252E+03   -0.93643E-04   -0.26222E-03  2280   0.416E-01    0.214E-01
DAV:   5    -0.517261339028E+03    0.53224E-04   -0.47102E-04  2152   0.177E-01    0.136E-01
DAV:   6    -0.517261532766E+03   -0.19374E-03   -0.11925E-03  2040   0.226E-01    0.676E-02
DAV:   7    -0.517261564946E+03   -0.32180E-04   -0.37669E-04  1824   0.917E-02    0.523E-02
DAV:   8    -0.517261555198E+03    0.97483E-05   -0.26943E-05  1336   0.544E-02    0.547E-02
DAV:   9    -0.517261561150E+03   -0.59518E-05   -0.45445E-05  1288   0.400E-02
   1 F= -.51726156E+03 E0= -.51726156E+03  d E =-.156492E-15

  FREE ENERGIE OF THE ION-ELECTRON SYSTEM (eV)
  ---------------------------------------------------
  free  energy   TOTEN  =      -517.26156115 eV

  energy  without entropy=     -517.26156115  energy(sigma->0) =     -517.26156115

 POSITION                                       TOTAL-FORCE (eV/Angst)
 -----------------------------------------------------------------------------------
      5.48409      1.00301      9.85872        -0.004090      0.010538     -0.008652
      9.16236      6.90994     13.85649         0.008109      0.030720     -0.019689
      5.46831      6.29950     15.78895        -0.008109     -0.030720      0.019689
      5.48814      5.05303     19.78672         0.004090     -0.010538      0.008652
      1.78793      1.66278      7.93170        -0.001779      0.001427     -0.022923
      9.18430      4.39326     21.71374         0.001779     -0.001427      0.022923
      8.01482      7.05478      7.49581         0.004278     -0.009136     -0.004372
      6.59245      3.26638      8.55511        -0.008717      0.003837     -0.002949
      4.17676      6.60209      9.31977        -0.000415     -0.023743     -0.002702
      3.07062      2.59673     10.36280        -0.002984      0.007534      0.007023
      8.06158      5.93830     11.38258         0.009143     -0.004054     -0.002586
      6.60640      1.96715     12.35619        -0.042604     -0.015764      0.006748
      4.14993      5.30252     13.42119         0.001148     -0.000538     -0.011212
      3.11384      1.31524     14.40640         0.000562      0.006457     -0.002196
      7.85839      4.74081     15.23903        -0.000562     -0.006457      0.002196
      6.82229      0.75352     16.22425        -0.001148      0.000538      0.011212
      4.36582      4.08889     17.28925         0.042604      0.015764     -0.006748
      2.91065      0.11774     18.26286        -0.009143      0.004054      0.002586
      7.90160      3.45931     19.28264         0.002984     -0.007534     -0.007023
     10.45391      6.60736     20.32567         0.000415      0.023743      0.002702
      4.37978      2.78966     21.09033         0.008717     -0.003837      0.002949
      6.61585      6.15467     22.14963        -0.004278      0.009136      0.004372
 -----------------------------------------------------------------------------------
    total drift:                                0.000547      0.000152      0.000546
```

For each point the relaxation's driver returned the following. Its force is the largest on a free atom, after the crystal's are taken off.

| Point | Energy (eV) | Work added back (eV) | Largest force (eV/Å) | Surface energy (J/m²) | Expected further fall (J/m²) | Electronic cycles |
| --- | --- | --- | --- | --- | --- | --- |
| 1 | −517.2562 | −0.0030 | 0.090 | 0.1736 | 0.0009 | 33 |
| 2 | −517.2616 | −0.0040 | 0.010 | 0.1726 | 0.0000 | 9 |

At the lowest point, γ = (E_slab + W − N e_crystal)/2A = (−517.2616 + (−0.0040) − 22 × (−23.56387))/(2 × 52.89) = 0.01077 eV/Å², or 0.173 J/m². PET-MAD gave 0.166. The largest force on a held atom is 0.05 eV/Å. The relaxation ends here, since the forces on free atoms are under 0.04 eV/Å.

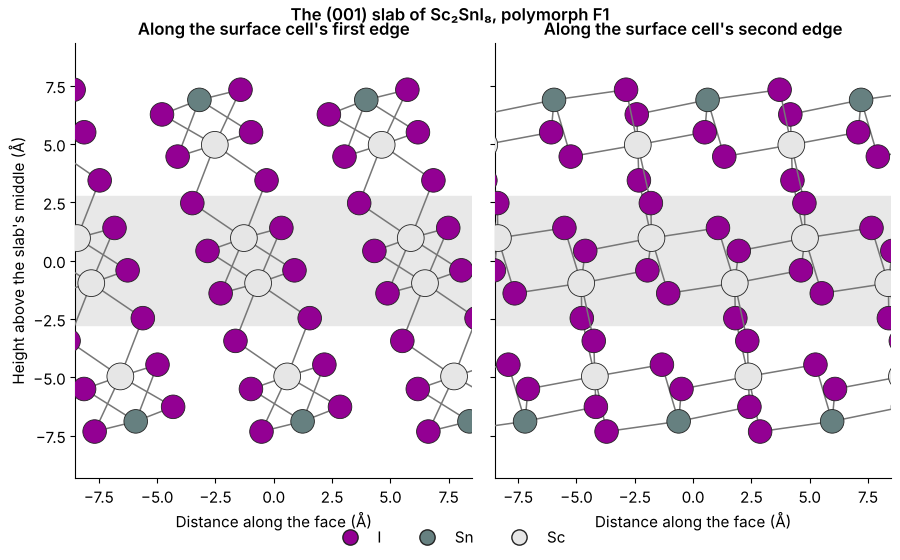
The (001) slab at its lowest point in DFT, seen edge on from two directions, with vacuum above and below. The grey band spans the atoms that were held where the crystal has them.

To test the thickness, the same cut is relaxed in PET-MAD with more repeats and a deeper skin of free atoms, in the cut's own symmetry. It returned:

| Atoms | Thickness (Å) | Energy (eV) | Crystal's energy per atom (eV) | γ (J/m²) |
| --- | --- | --- | --- | --- |
| 22 | 14.75 | −82.6790 | −3.807872 | 0.1657 |
| 44 | 31.10 | −166.4528 | −3.807872 | 0.1657 |
| 66 | 47.45 | −250.2260 | −3.807872 | 0.1656 |

To test the mesh, the first point is run again on 4×4×1, with the crystal on 4×4×2. The crystal's energy and then the slab's:

```
  FREE ENERGIE OF THE ION-ELECTRON SYSTEM (eV)
  ---------------------------------------------------
  free  energy   TOTEN  =      -518.40607877 eV

  energy  without entropy=     -518.40607877  energy(sigma->0) =     -518.40607877

  FREE ENERGIE OF THE ION-ELECTRON SYSTEM (eV)
  ---------------------------------------------------
  free  energy   TOTEN  =      -517.25764061 eV

  energy  without entropy=     -517.25764061  energy(sigma->0) =     -517.25764061
```

With −0.0029 eV of work added back, they give 0.1735 J/m² against 0.1736, a change of −0.0001.

Once relaxed it has I and Sn outermost. The atom that moved most is I 9, by 0.09 Å. The atoms are numbered in the order of VASP's output. In the table x and y lie in the face and z is the height above the slab's middle, all in Å. The move is from the atom's place in the crystal, and a positive outward move is away from the middle. Neighbours are counted out to the bonds' cutoffs.

| Atom | x | y | z | Move | Outward | Neighbours in the crystal, as cut and relaxed |
| --- | --- | --- | --- | --- | --- | --- |
| Sc 1 | 5.484 | 1.003 | −4.964 | 0.042 | +0.034 | 6, 6, 6 |
| Sc 2 | 9.162 | 6.910 | −0.966 | held |  | 6, 6, 6 |
| Sc 3 | 5.468 | 6.300 | 0.966 | held |  | 6, 6, 6 |
| Sc 4 | 5.488 | 5.053 | 4.964 | 0.042 | +0.034 | 6, 6, 6 |
| Sn 5 | 1.788 | 1.663 | −6.891 | 0.060 | −0.059 | 6, 4, 4 |
| Sn 6 | 9.184 | 4.393 | 6.891 | 0.060 | −0.059 | 6, 4, 4 |
| I 7 | 8.015 | 7.055 | −7.327 | 0.056 | −0.046 | 3, 2, 2 |
| I 8 | 6.592 | 3.266 | −6.268 | 0.056 | −0.037 | 3, 2, 2 |
| I 9 | 4.177 | 6.602 | −5.503 | 0.089 | +0.002 | 2, 2, 2 |
| I 10 | 3.071 | 2.597 | −4.460 | 0.048 | +0.033 | 2, 2, 2 |
| I 11 | 8.062 | 5.938 | −3.440 | 0.030 | 0.000 | 2, 2, 2 |
| I 12 | 6.606 | 1.967 | −2.467 | held |  | 2, 2, 2 |
| I 13 | 4.150 | 5.303 | −1.402 | held |  | 2, 2, 2 |
| I 14 | 3.114 | 1.315 | −0.416 | held |  | 2, 2, 2 |
| I 15 | 7.858 | 4.741 | 0.416 | held |  | 2, 2, 2 |
| I 16 | 6.822 | 0.754 | 1.402 | held |  | 2, 2, 2 |
| I 17 | 4.366 | 4.089 | 2.467 | held |  | 2, 2, 2 |
| I 18 | 2.911 | 0.118 | 3.440 | 0.030 | 0.000 | 2, 2, 2 |
| I 19 | 7.902 | 3.459 | 4.460 | 0.048 | +0.033 | 2, 2, 2 |
| I 20 | 10.454 | 6.607 | 5.503 | 0.089 | +0.002 | 2, 2, 2 |
| I 21 | 4.380 | 2.790 | 6.268 | 0.056 | −0.037 | 3, 2, 2 |
| I 22 | 6.616 | 6.155 | 7.327 | 0.056 | −0.046 | 3, 2, 2 |

These are the cut slab's bonds that have an atom within 2 Å of the outermost ones, with the same pairs of atoms after relaxing.

| Bond | Count | Mean and range as cut (Å) | Relaxed (Å) |
| --- | --- | --- | --- |
| Sc–I | 6 | 2.900 (2.89 to 2.91) | 2.870 (2.84 to 2.93) |
| Sn–I | 8 | 3.064 (2.99 to 3.14) | 3.015 (2.90 to 3.14) |

The surface stress f is the face's pull on the crystal along it. VASP printed these stresses for the slab's lowest point and then for the crystal, where a negative one is tension. x and y are those of the coordinates above, in which the surface cell's edges are (7.393, 0.000) and (3.658, 7.153) Å.

```
  Direction    XX          YY          ZZ          XY          YZ          ZX
  in kB      -1.55317    -0.65157    -0.36255     0.01289     0.18302     0.03586

  Direction    XX          YY          ZZ          XY          YZ          ZX
  in kB      -1.32189    -1.28646    -1.49663    -0.03662     0.13865     0.00231
```

With the slab's cell of 1567.8 Å³, and the 864.8 Å³ that its atoms fill in the crystal, f = −0.01 (σ_slab V_slab − σ_crystal V_crystal)/2A in N/m. So f_xx = −0.01 × (−1.553 × 1567.8 − (−1.322) × 864.8)/(2 × 52.89) = 0.12 N/m, and likewise f_yy = −0.01 and f_xy = 0.00. Its principal values are −0.01 and 0.12 N/m. A positive value means that the face would shrink, and each is the mean of the slab's two sides.

At point 1, one step from the lowest, the slab's stress was:

```
  Direction    XX          YY          ZZ          XY          YZ          ZX
  in kB      -2.15822    -1.10874    -0.62216     0.43445     0.03161     0.00966
```

That step changes a principal value by at most 0.11 N/m.

At the starting geometry the slab's stress and the crystal's on the finer mesh were:

```
  Direction    XX          YY          ZZ          XY          YZ          ZX
  in kB      -2.14976    -1.10782    -0.59773     0.43057     0.03273     0.00913

  Direction    XX          YY          ZZ          XY          YZ          ZX
  in kB      -1.33448    -1.30846    -1.51088    -0.03641     0.14879     0.00465
```

There f_xx, f_yy and f_xy are 0.21, 0.06 and −0.07 N/m on the usual mesh, and 0.21, 0.06 and −0.07 on the finer. The largest change of a principal value is 0.00 N/m.

The error bar of this face's principal stresses, in N/m, is 0.115 for the last step and 0.003 for the mesh, which combine as √(0.115² + 0.003²) = 0.115. It leaves out the thickness and the held atoms.

By Tersoff and Hamann's rule, an STM's current follows the density of the states between the Fermi level and the bias, at the tip. The tip is set to follow the density that those states have on average 2.5 Å above the outermost atom, or 8 times their largest near 5 Å if that is more. From VASP's partial densities the program returned:

| States | Window on the slab's zero (eV) | Levels in it | Density followed (e/Å³) | Lowest and highest tip (Å) | Corrugation (Å) |
| --- | --- | --- | --- | --- | --- |
| filled | −1.90 to −1.39 | 22 | 5.60e−05 | 0.44 and 3.09 | 2.65 |
| empty | 0.90 to 1.41 | 48 | 1.18e−04 | 1.30 and 3.02 | 1.72 |

The tip is kept between −2.0 and 5 Å. An image that rests on few levels depends on the k-mesh. A crystal with a gap would have to be doped, or be a thin film on a conductor, to be imaged.

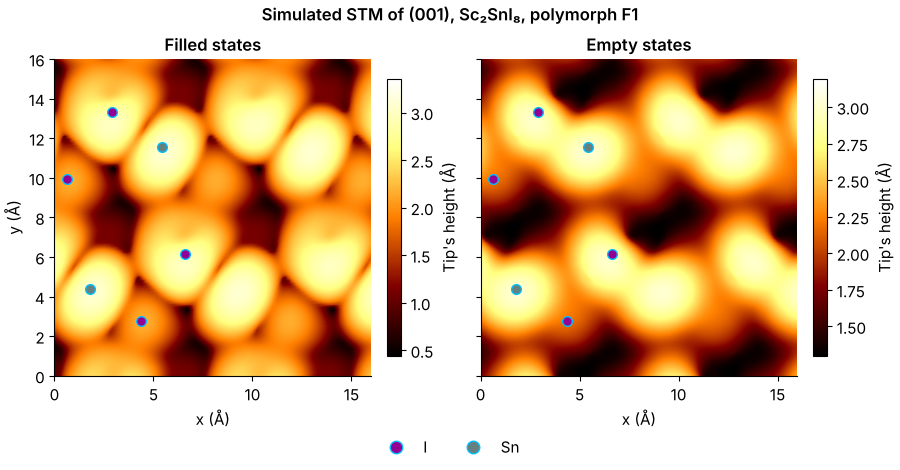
The (001) slab's upper side in a simulated constant-current STM, from its filled and empty states within 0.5 eV of the gap. Heights are from the outermost atom, and the atoms within 1.2 Å of that are marked in the left half.

### What the slabs give

| Face | DFT (J/m²) | PET-MAD (J/m²) | Ratio | 2γ in DFT (meV/Å²) |
| --- | --- | --- | --- | --- |
| (011) | 0.096 | 0.093 | 1.03 | 12.0 |
| (010) | 0.144 | 0.139 | 1.04 | 18.0 |
| (001) | 0.173 | 0.166 | 1.04 | 21.5 |

The errors of (011) in J/m² are 0.000 for further relaxation, 0.000 for the thickness and 0.000 for the mesh, which combine as √(0.000² + 0.000² + 0.000²) = 0.000 (rounded up to 0.01). The errors of (010) in J/m² are 0.000 for further relaxation, 0.000 for the thickness and 0.000 for the mesh, which combine as √(0.000² + 0.000² + 0.000²) = 0.000 (rounded up to 0.01). The errors of (001) in J/m² are 0.000 for further relaxation, 0.000 for the thickness and 0.000 for the mesh, which combine as √(0.000² + 0.000² + 0.000²) = 0.000 (rounded up to 0.01). The mesh's was found on (001), and is taken for every face. The error bars cover further relaxation, the thickness and the mesh. They don't cover the functional's own error.

The least work that parts the crystal along (011) is that of making two faces, 2γ = 0.192 J/m². A real crack takes more. Since that cut breaks no bond of the first shells, it is also the energy of peeling thick flakes apart there.

### Result

Of the 3 faces calculated in r²SCAN+rVV10, the lowest is (011) at 0.10 ± 0.01 J/m², with I outermost. Its cut breaks no bond of the crystal's first shells. Making two such faces takes 2γ = 0.19 J/m², or 12 meV/Å². Next come (010) at 0.14 ± 0.01 and (001) at 0.17 ± 0.01 J/m². PET-MAD gives 0.09, 0.14 and 0.17 for these. The error bars cover further relaxation, the thickness and the mesh. They don't cover the functional's own error. In PET-MAD the 13 faces run from 0.09 to 0.39 J/m².

By PET-MAD's energies the equilibrium crystal has the most area on (011) (42% of its area), (001) (23%) and (010) (9%), with a mean of 0.15 J/m².

### Limits

The faces are clean, in vacuum and at 0 K, and have the crystal's own composition. A rearrangement that one shake missed, a reconstruction in a larger cell, another termination or adsorbed molecules could lower them. In PET-MAD an atom moves over 2 Å on (0 1 −1) and (315), which may be a reaction. DFT didn't check that, and the ranking depends on it.

## Band edges against the vacuum of Sc₂SnI₈, polymorph F1

### Set-up

The slabs are cut from polymorph F1, in its state F1-1, as DFT relaxed it. The slabs are those of the surface energies, with the same indices.

A crystal's levels have no zero of their own, so a slab ties them to the vacuum. A thin slab's own levels are moved by its faces and by confinement, so the crystal's edges are carried into it instead, by the potential at the cores of the atoms in its middle. The ionisation energy runs from the valence top to the vacuum, and the electron affinity from the conduction bottom. Both depend on the face, through its dipole.

### The crystal

In r²SCAN+rVV10 on a 4×3×2 mesh, VASP printed the potential at each atom's core, and the levels at the k-points of the two edges:

```
 average (electrostatic) potential at core
       1-105.9454       2-105.8799       3-105.9454       4-105.8799       5 -83.2707
       6 -83.2707       7 -97.6389       8 -97.4455       9 -97.6533      10 -97.4461
      11 -97.4352      12 -97.4245      13 -97.6533      14 -97.4464      15 -97.4464
      16 -97.4352      17 -97.4455      18 -97.4245      19 -97.4461      20 -97.4493
      21 -97.4493      22 -97.6389

 k-point     8 :       0.0000    0.0000    0.5000
  band No.  band energies     occupation 
     90       2.0539      2.00000
     91       2.3063      2.00000
     92       2.5873      2.00000
     93       4.5240      0.00000
     94       4.5821      0.00000
     95       4.6529      0.00000

 k-point     6 :       0.5000    0.3333    0.0000
  band No.  band energies     occupation 
     90       1.8227      2.00000
     91       2.2059      2.00000
     92       2.2628      2.00000
     93       4.5020      0.00000
     94       4.5521      0.00000
     95       4.6812      0.00000
```

The highest filled level is 2.587 eV and the lowest empty one 4.502, on the crystal's own zero. The band structure of this state, which has more k-points and is given with its DFT results, found its top 0.000 eV above the mesh's, so at 2.587 eV, and a gap of 1.914.

### The (011) face

The slab has 44 atoms in 2 repeats of the crystal, and as cut is 10.4 Å thick. No thicker one was run in DFT.

This is VASP's electrostatic energy of an electron, averaged over planes, on the slab's own zero. Each pair is a height above the slab's middle in Å and the energy in eV.

```
−12.14 4.621; −11.64 4.621; −11.14 4.621; −10.64 4.621; −10.14 4.621; −9.64 4.621; −9.14 4.621; −8.64 4.620; −8.14 4.616; −7.64 4.598; −7.14 4.510; −6.64 4.100; −6.14 2.293; −5.64 −5.682; −5.14 −11.674; −4.64 −8.183; −4.14 −2.325; −3.64 −4.837; −3.14 −4.585; −2.64 −2.465; −2.14 −8.800; −1.64 −11.548; −1.14 −4.859; −0.64 2.592; −0.14 4.017; 0.36 3.680; 0.86 0.378; 1.36 −8.670; 1.86 −11.516; 2.36 −5.603; 2.86 −2.717; 3.36 −5.463; 3.86 −3.453; 4.36 −4.018; 4.86 −10.739; 5.36 −10.155; 5.86 −1.531; 6.36 3.387; 6.86 4.352; 7.36 4.564; 7.86 4.609; 8.36 4.619; 8.86 4.621; 9.36 4.621; 9.86 4.621; 10.36 4.621; 10.86 4.621; 11.36 4.621; 11.86 4.621; 12.36 4.621
```

The vacuum level, read 1.5 Å from the cell's edge, is 4.621 eV. It changes by 0.000 eV over the next 0.7 Å inward.

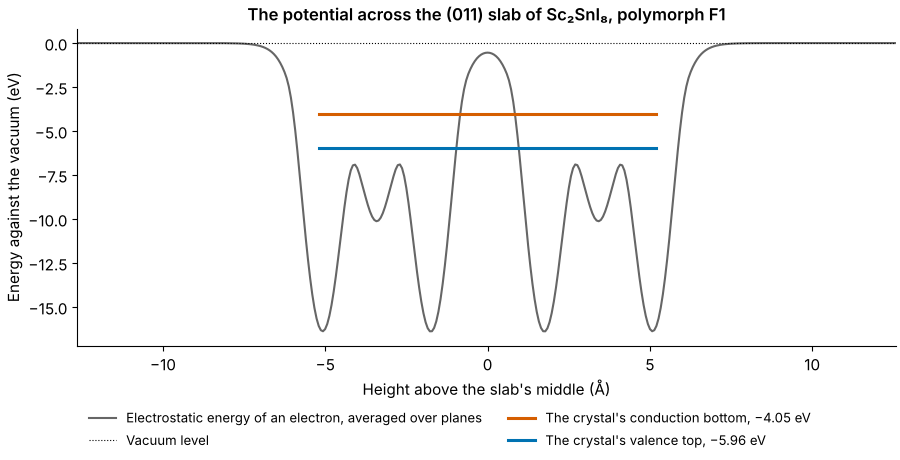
The potential across the (011) slab in r²SCAN+rVV10, with the crystal's band edges placed on it.

VASP printed the potential at each atom's core, and the levels at the k-points of the slab's highest filled one and its lowest empty one:

```
 average (electrostatic) potential at core
       1-109.8183       2-109.8772       3-109.8922       4-109.8409       5-109.8409
       6-109.8922       7-109.8772       8-109.8183       9 -87.2107      10 -87.2104
      11 -87.2104      12 -87.2107      13-101.5372      14-101.5484      15-101.3534
      16-101.3419      17-101.3426      18-101.3585      19-101.3556      20-101.3609
      21-101.3747      22-101.3699      23-101.3714      24-101.3526      25-101.3683
      26-101.3758      27-101.5888      28-101.5715      29-101.5715      30-101.5888
      31-101.3758      32-101.3683      33-101.3526      34-101.3714      35-101.3699
      36-101.3747      37-101.3609      38-101.3556      39-101.3585      40-101.3426
      41-101.3419      42-101.3534      43-101.5484      44-101.5372

 k-point     1 :       0.0000    0.0000    0.0000
  band No.  band energies     occupation 
    182      -1.7063      2.00000
    183      -1.5103      2.00000
    184      -1.4798      2.00000
    185       0.6286      0.00000
    186       0.6589      0.00000
    187       0.6891      0.00000

 k-point     2 :       0.3333    0.0000    0.0000
  band No.  band energies     occupation 
    182      -1.6930      2.00000
    183      -1.6019      2.00000
    184      -1.5362      2.00000
    185       0.6006      0.00000
    186       0.6052      0.00000
    187       0.6281      0.00000
```

The potential at each atom's core, in eV, is compared with that at the same site of the crystal. The atoms marked as inner give the shift between the two zeros, and the others show how far the face's influence reaches.

| Atom | Height (Å) | In the slab | In the crystal | Shift | Inner |
| --- | --- | --- | --- | --- | --- |
| I 13 | −5.21 | −101.537 | −97.639 | −3.898 |  |
| I 14 | −5.20 | −101.548 | −97.653 | −3.895 |  |
| I 15 | −5.09 | −101.353 | −97.449 | −3.904 |  |
| I 16 | −5.08 | −101.342 | −97.435 | −3.907 |  |
| I 18 | −5.08 | −101.359 | −97.446 | −3.912 |  |
| I 17 | −5.08 | −101.343 | −97.424 | −3.918 |  |
| I 19 | −5.07 | −101.356 | −97.446 | −3.909 |  |
| I 20 | −5.07 | −101.361 | −97.445 | −3.915 |  |
| Sn 9 | −3.45 | −87.211 | −83.271 | −3.940 |  |
| Sc 1 | −3.42 | −109.818 | −105.880 | −3.938 |  |
| Sc 3 | −3.42 | −109.892 | −105.945 | −3.947 |  |
| Sc 2 | −3.41 | −109.877 | −105.945 | −3.932 |  |
| Sc 4 | −3.41 | −109.841 | −105.880 | −3.961 |  |
| Sn 10 | −3.38 | −87.210 | −83.271 | −3.940 |  |
| I 21 | −1.76 | −101.375 | −97.445 | −3.929 | yes |
| I 22 | −1.75 | −101.370 | −97.446 | −3.924 | yes |
| I 23 | −1.75 | −101.371 | −97.446 | −3.925 | yes |
| I 24 | −1.75 | −101.353 | −97.424 | −3.928 | yes |
| I 25 | −1.74 | −101.368 | −97.435 | −3.933 | yes |
| I 26 | −1.73 | −101.376 | −97.449 | −3.927 | yes |
| I 27 | −1.64 | −101.589 | −97.653 | −3.936 | yes |
| I 28 | −1.63 | −101.572 | −97.639 | −3.933 | yes |
| I 29 | 1.63 | −101.572 | −97.639 | −3.933 | yes |
| I 30 | 1.64 | −101.589 | −97.653 | −3.936 | yes |
| I 31 | 1.73 | −101.376 | −97.449 | −3.927 | yes |
| I 32 | 1.74 | −101.368 | −97.435 | −3.933 | yes |
| I 33 | 1.75 | −101.353 | −97.424 | −3.928 | yes |
| I 34 | 1.75 | −101.371 | −97.446 | −3.925 | yes |
| I 35 | 1.75 | −101.370 | −97.446 | −3.924 | yes |
| I 36 | 1.76 | −101.375 | −97.445 | −3.929 | yes |
| Sn 11 | 3.38 | −87.210 | −83.271 | −3.940 |  |
| Sc 5 | 3.41 | −109.841 | −105.880 | −3.961 |  |
| Sc 7 | 3.41 | −109.877 | −105.945 | −3.932 |  |
| Sc 6 | 3.42 | −109.892 | −105.945 | −3.947 |  |
| Sc 8 | 3.42 | −109.818 | −105.880 | −3.938 |  |
| Sn 12 | 3.45 | −87.211 | −83.271 | −3.940 |  |
| I 37 | 5.07 | −101.361 | −97.445 | −3.915 |  |
| I 38 | 5.07 | −101.356 | −97.446 | −3.909 |  |
| I 40 | 5.08 | −101.343 | −97.424 | −3.918 |  |
| I 39 | 5.08 | −101.359 | −97.446 | −3.912 |  |
| I 41 | 5.08 | −101.342 | −97.435 | −3.907 |  |
| I 42 | 5.09 | −101.353 | −97.449 | −3.904 |  |
| I 43 | 5.20 | −101.548 | −97.653 | −3.895 |  |
| I 44 | 5.21 | −101.537 | −97.639 | −3.898 |  |

The 16 inner atoms' mean shift is −3.929 eV, with a scatter of 0.004.

So the crystal's valence top lies at 2.587 + (−3.929) = −1.342 eV on the slab's zero. The ionisation energy is 4.621 − (−1.342) = 5.963 eV. The electron affinity is that less the gap, 5.963 − 1.914 = 4.049 eV.

For both energies the error in eV is 0.004 for the inner cores' scatter and 0.002 for the mesh, which combine as √(0.004² + 0.002²) = 0.004 (rounded up to 0.01), with the mesh's taken from (001). The slab's highest filled level lies 0.14 eV below the crystal's valence top. Within the atoms' spheres it is 72% I p, 20% Sn s and 5% Sc d, with 62% on the 64% of the atoms that lie within 2.5 Å of the outermost. The slab's lowest empty level lies 0.03 eV above the crystal's conduction bottom. Within the atoms' spheres it is 90% Sc d, 6% I p and 3% I d, with 95% on the 64% of the atoms that lie within 2.5 Å of the outermost.

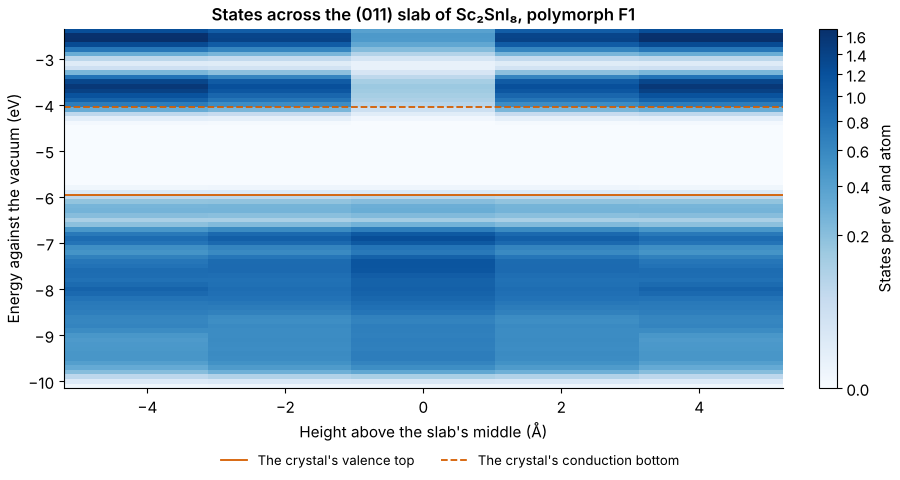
The density of states in slices across the (011) slab in r²SCAN+rVV10, counting only what lies within the atoms' spheres, with each atom shared between its two nearest slices. It comes from a 3×1×1 mesh with each level broadened by a Gaussian of 0.1 eV, so edges are blurred and a wide band can show false dips. The colour scale is stretched at its low end, so that faint states show.

These are the states per eV and atom near the edges, by slices of height in Å, for the upper half of the slab. Energies are in eV from the crystal's valence top.

| Energy | −1.0 to 1.0 | 1.0 to 3.1 | 3.1 to 5.2 |
| --- | --- | --- | --- |
| −2.34 | 0.866 | 0.753 | 0.742 |
| −2.14 | 0.975 | 0.835 | 0.899 |
| −1.94 | 0.983 | 0.829 | 0.878 |
| −1.74 | 1.049 | 0.844 | 0.855 |
| −1.54 | 1.146 | 0.886 | 0.801 |
| −1.34 | 0.988 | 0.762 | 0.667 |
| −1.14 | 0.783 | 0.637 | 0.541 |
| −0.94 | 1.242 | 1.020 | 0.873 |
| −0.74 | 0.705 | 0.579 | 0.474 |
| −0.54 | 0.130 | 0.113 | 0.111 |
| −0.34 | 0.304 | 0.269 | 0.269 |
| −0.14 | 0.205 | 0.180 | 0.176 |
| 0.06 | 0.012 | 0.011 | 0.010 |
| 0.26 | 0.000 | 0.000 | 0.000 |
| 0.46 | 0.000 | 0.000 | 0.000 |
| 0.66 | 0.000 | 0.000 | 0.000 |
| 0.86 | 0.000 | 0.000 | 0.000 |
| 1.06 | 0.000 | 0.000 | 0.000 |
| 1.26 | 0.000 | 0.000 | 0.000 |
| 1.46 | 0.000 | 0.000 | 0.000 |
| 1.66 | 0.000 | 0.004 | 0.005 |
| 1.86 | 0.034 | 0.248 | 0.313 |
| 2.06 | 0.106 | 0.778 | 0.983 |
| 2.26 | 0.141 | 1.123 | 1.428 |
| 2.46 | 0.122 | 1.066 | 1.355 |
| 2.66 | 0.020 | 0.195 | 0.247 |
| 2.86 | 0.003 | 0.008 | 0.010 |
| 3.06 | 0.088 | 0.250 | 0.304 |
| 3.26 | 0.345 | 1.061 | 1.284 |
| 3.46 | 0.453 | 1.373 | 1.652 |

### The (010) face

The slab has 44 atoms in 2 repeats of the crystal, and as cut is 16.3 Å thick. No thicker one was run in DFT.

This is VASP's electrostatic energy of an electron, averaged over planes, on the slab's own zero. Each pair is a height above the slab's middle in Å and the energy in eV.

```
−15.09 3.849; −14.59 3.849; −14.09 3.849; −13.59 3.849; −13.09 3.849; −12.59 3.849; −12.09 3.849; −11.59 3.849; −11.09 3.848; −10.59 3.845; −10.09 3.830; −9.59 3.759; −9.09 3.443; −8.59 2.203; −8.09 1.106; −7.59 0.259; −7.09 −0.564; −6.59 −1.562; −6.09 −2.043; −5.59 −2.607; −5.09 −3.519; −4.59 −4.361; −4.09 −4.961; −3.59 −5.009; −3.09 −4.943; −2.59 −4.524; −2.09 −3.936; −1.59 −4.082; −1.09 −4.572; −0.59 −4.980; −0.09 −4.966; 0.41 −5.115; 0.91 −4.646; 1.41 −4.286; 1.91 −3.877; 2.41 −4.256; 2.91 −4.912; 3.41 −4.980; 3.91 −4.946; 4.41 −4.671; 4.91 −3.830; 5.41 −2.898; 5.91 −2.270; 6.41 −1.629; 6.91 −1.076; 7.41 0.097; 7.91 0.744; 8.41 1.757; 8.91 3.090; 9.41 3.696; 9.91 3.816; 10.41 3.842; 10.91 3.847; 11.41 3.849; 11.91 3.849; 12.41 3.849; 12.91 3.849; 13.41 3.849; 13.91 3.849; 14.41 3.849; 14.91 3.849
```

The vacuum level, read 1.5 Å from the cell's edge, is 3.849 eV. It changes by 0.000 eV over the next 0.7 Å inward.

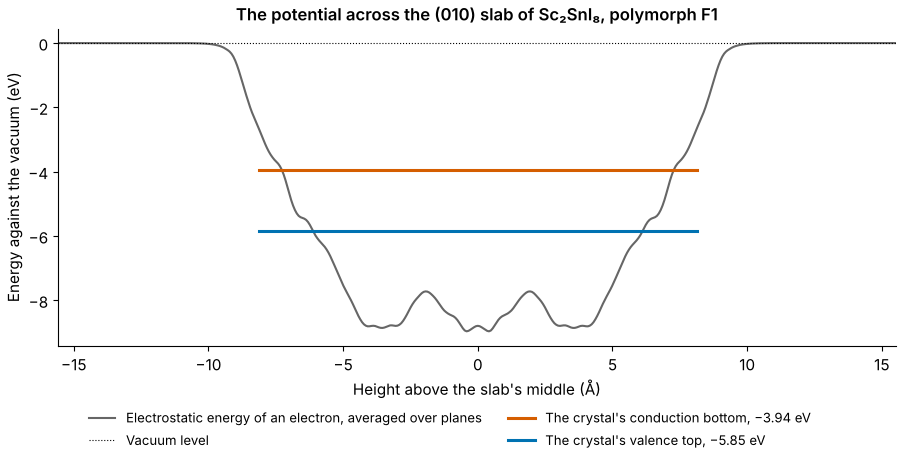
The potential across the (010) slab in r²SCAN+rVV10, with the crystal's band edges placed on it.

VASP printed the potential at each atom's core, and the levels at the k-points of the slab's highest filled one and its lowest empty one:

```
 average (electrostatic) potential at core
       1-110.4622       2-110.5185       3-110.5554       4-110.4776       5-110.4778
       6-110.5555       7-110.5184       8-110.4621       9 -88.0110      10 -87.8632
      11 -87.8633      12 -88.0110      13-101.8535      14-102.2170      15-101.9768
      16-102.0161      17-101.8644      18-102.0020      19-102.2481      20-102.0203
      21-102.0036      22-102.0148      23-102.0413      24-102.2321      25-102.0206
      26-102.2137      27-102.0342      28-102.0223      29-102.0221      30-102.0343
      31-102.2135      32-102.0207      33-102.2322      34-102.0411      35-102.0150
      36-102.0035      37-102.0204      38-102.2480      39-102.0021      40-101.8645
      41-102.0161      42-101.9766      43-102.2170      44-101.8536

 k-point     1 :       0.0000    0.0000    0.0000
  band No.  band energies     occupation 
    182      -2.4832      2.00000
    183      -2.3110      2.00000
    184      -2.0863      2.00000
    185      -0.0285      0.00000
    186      -0.0135      0.00000
    187       0.0319      0.00000

 k-point     2 :       0.3333    0.0000    0.0000
  band No.  band energies     occupation 
    182      -2.5026      2.00000
    183      -2.3567      2.00000
    184      -2.2175      2.00000
    185      -0.0481      0.00000
    186      -0.0276      0.00000
    187      -0.0116      0.00000
```

The potential at each atom's core, in eV, is compared with that at the same site of the crystal. The atoms marked as inner give the shift between the two zeros, and the others show how far the face's influence reaches.

| Atom | Height (Å) | In the slab | In the crystal | Shift | Inner |
| --- | --- | --- | --- | --- | --- |
| I 13 | −8.13 | −101.853 | −97.639 | −4.215 |  |
| I 14 | −7.20 | −102.217 | −97.424 | −4.793 |  |
| Sn 9 | −6.56 | −88.011 | −83.271 | −4.740 |  |
| I 15 | −6.36 | −101.977 | −97.446 | −4.531 |  |
| Sc 1 | −5.71 | −110.462 | −105.880 | −4.582 |  |
| I 16 | −5.45 | −102.016 | −97.445 | −4.571 |  |
| I 17 | −4.91 | −101.864 | −97.653 | −4.211 |  |
| I 18 | −4.67 | −102.002 | −97.446 | −4.556 |  |
| I 19 | −4.21 | −102.248 | −97.435 | −4.813 |  |
| Sc 2 | −3.97 | −110.519 | −105.945 | −4.573 |  |
| I 20 | −3.81 | −102.020 | −97.449 | −4.571 |  |
| I 21 | −3.31 | −102.004 | −97.449 | −4.554 |  |
| Sc 3 | −3.13 | −110.555 | −105.945 | −4.610 | yes |
| I 22 | −2.90 | −102.015 | −97.435 | −4.580 | yes |
| I 23 | −2.43 | −102.041 | −97.446 | −4.595 | yes |
| I 24 | −2.20 | −102.232 | −97.653 | −4.579 | yes |
| I 25 | −1.65 | −102.021 | −97.445 | −4.575 | yes |
| Sc 4 | −1.42 | −110.478 | −105.880 | −4.598 | yes |
| I 26 | −1.04 | −102.214 | −97.639 | −4.575 | yes |
| I 27 | −0.75 | −102.034 | −97.446 | −4.588 | yes |
| Sn 10 | −0.50 | −87.863 | −83.271 | −4.593 | yes |
| I 28 | −0.10 | −102.022 | −97.424 | −4.598 | yes |
| I 29 | 0.10 | −102.022 | −97.424 | −4.598 | yes |
| Sn 11 | 0.50 | −87.863 | −83.271 | −4.593 | yes |
| I 30 | 0.75 | −102.034 | −97.446 | −4.588 | yes |
| I 31 | 1.04 | −102.213 | −97.639 | −4.575 | yes |
| Sc 5 | 1.42 | −110.478 | −105.880 | −4.598 | yes |
| I 32 | 1.65 | −102.021 | −97.445 | −4.575 | yes |
| I 33 | 2.20 | −102.232 | −97.653 | −4.579 | yes |
| I 34 | 2.43 | −102.041 | −97.446 | −4.595 | yes |
| I 35 | 2.90 | −102.015 | −97.435 | −4.580 | yes |
| Sc 6 | 3.13 | −110.555 | −105.945 | −4.610 | yes |
| I 36 | 3.31 | −102.004 | −97.449 | −4.554 |  |
| I 37 | 3.81 | −102.020 | −97.449 | −4.571 |  |
| Sc 7 | 3.97 | −110.518 | −105.945 | −4.573 |  |
| I 38 | 4.21 | −102.248 | −97.435 | −4.813 |  |
| I 39 | 4.67 | −102.002 | −97.446 | −4.556 |  |
| I 40 | 4.91 | −101.865 | −97.653 | −4.211 |  |
| I 41 | 5.45 | −102.016 | −97.445 | −4.571 |  |
| Sc 8 | 5.71 | −110.462 | −105.880 | −4.582 |  |
| I 42 | 6.36 | −101.977 | −97.446 | −4.531 |  |
| Sn 12 | 6.56 | −88.011 | −83.271 | −4.740 |  |
| I 43 | 7.20 | −102.217 | −97.424 | −4.793 |  |
| I 44 | 8.13 | −101.854 | −97.639 | −4.215 |  |

The 20 inner atoms' mean shift is −4.589 eV, with a scatter of 0.011.

So the crystal's valence top lies at 2.587 + (−4.589) = −2.002 eV on the slab's zero. The ionisation energy is 3.849 − (−2.002) = 5.851 eV. The electron affinity is that less the gap, 5.851 − 1.914 = 3.937 eV.

At each point of the relaxation the driver returned the mean vacuum level and the held cores' mean potential, in eV.

| Point | Vacuum | Cores | Difference |
| --- | --- | --- | --- |
| 1 | 3.851 | −102.349 | 106.200 |
| 2 | 3.849 | −102.348 | 106.197 |

For both energies the error in eV is 0.011 for the inner cores' scatter, 0.003 for the last step of the relaxation and 0.002 for the mesh, which combine as √(0.011² + 0.003² + 0.002²) = 0.012, with the mesh's taken from (001). The slab's highest filled level lies 0.08 eV below the crystal's valence top. Within the atoms' spheres it is 75% I p, 18% Sn s and 4% Sc d, with 4% on the 23% of the atoms that lie within 2.5 Å of the outermost. The slab's lowest empty level lies 0.04 eV above the crystal's conduction bottom. Within the atoms' spheres it is 89% Sc d, 6% I p and 3% I d, with 2% on the 23% of the atoms that lie within 2.5 Å of the outermost.

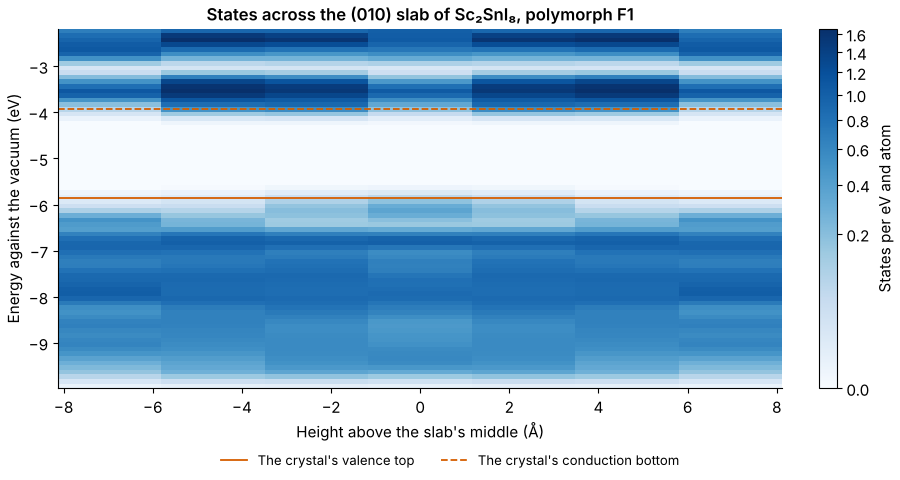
The density of states in slices across the (010) slab in r²SCAN+rVV10, counting only what lies within the atoms' spheres, with each atom shared between its two nearest slices. It comes from a 3×1×1 mesh with each level broadened by a Gaussian of 0.1 eV, so edges are blurred and a wide band can show false dips. The colour scale is stretched at its low end, so that faint states show.

These are the states per eV and atom near the edges, by slices of height in Å, for the upper half of the slab. Energies are in eV from the crystal's valence top.

| Energy | −1.2 to 1.2 | 1.2 to 3.5 | 3.5 to 5.8 | 5.8 to 8.1 |
| --- | --- | --- | --- | --- |
| −2.48 | 0.635 | 0.725 | 0.656 | 0.513 |
| −2.28 | 0.766 | 0.851 | 0.822 | 0.722 |
| −2.08 | 0.882 | 0.849 | 0.870 | 1.016 |
| −1.88 | 0.818 | 0.853 | 0.882 | 0.943 |
| −1.68 | 0.765 | 0.885 | 0.894 | 0.887 |
| −1.48 | 0.660 | 0.811 | 0.748 | 0.687 |
| −1.28 | 0.590 | 0.711 | 0.736 | 0.733 |
| −1.08 | 0.757 | 0.827 | 0.920 | 0.922 |
| −0.88 | 0.954 | 0.897 | 0.955 | 0.828 |
| −0.68 | 0.313 | 0.339 | 0.415 | 0.403 |
| −0.48 | 0.193 | 0.137 | 0.248 | 0.504 |
| −0.28 | 0.363 | 0.205 | 0.083 | 0.104 |
| −0.08 | 0.183 | 0.099 | 0.024 | 0.013 |
| 0.12 | 0.013 | 0.007 | 0.002 | 0.001 |
| 0.32 | 0.000 | 0.000 | 0.000 | 0.000 |
| 0.52 | 0.000 | 0.000 | 0.000 | 0.000 |
| 0.72 | 0.000 | 0.000 | 0.000 | 0.000 |
| 0.92 | 0.000 | 0.000 | 0.000 | 0.000 |
| 1.12 | 0.000 | 0.000 | 0.000 | 0.000 |
| 1.32 | 0.000 | 0.000 | 0.000 | 0.000 |
| 1.52 | 0.000 | 0.000 | 0.000 | 0.000 |
| 1.72 | 0.006 | 0.019 | 0.017 | 0.002 |
| 1.92 | 0.183 | 0.557 | 0.500 | 0.078 |
| 2.12 | 0.547 | 1.057 | 1.113 | 0.489 |
| 2.32 | 1.059 | 1.533 | 1.651 | 1.095 |
| 2.52 | 0.453 | 1.136 | 1.329 | 0.504 |
| 2.72 | 0.036 | 0.126 | 0.153 | 0.043 |
| 2.92 | 0.101 | 0.085 | 0.071 | 0.137 |
| 3.12 | 0.541 | 0.480 | 0.539 | 0.946 |
| 3.32 | 0.936 | 1.232 | 1.305 | 1.045 |
| 3.52 | 1.025 | 1.407 | 1.503 | 0.847 |

### The (001) face

The slab has 22 atoms in 1 repeat of the crystal, and as cut is 14.7 Å thick. No thicker one was run in DFT.

This is VASP's electrostatic energy of an electron, averaged over planes, on the slab's own zero. Each pair is a height above the slab's middle in Å and the energy in eV.

```
−14.32 4.483; −13.82 4.483; −13.32 4.483; −12.82 4.483; −12.32 4.484; −11.82 4.484; −11.32 4.484; −10.82 4.484; −10.32 4.482; −9.82 4.473; −9.32 4.432; −8.82 4.246; −8.32 3.449; −7.82 0.165; −7.32 −3.480; −6.82 −5.315; −6.32 −4.883; −5.82 −5.276; −5.32 −5.212; −4.82 −5.462; −4.32 −3.302; −3.82 −2.407; −3.32 −1.781; −2.82 −2.056; −2.32 −1.654; −1.82 −2.668; −1.32 −4.483; −0.82 −5.918; −0.32 −4.694; 0.18 −4.790; 0.68 −5.482; 1.18 −5.279; 1.68 −2.979; 2.18 −1.923; 2.68 −1.855; 3.18 −1.977; 3.68 −2.065; 4.18 −3.012; 4.68 −4.839; 5.18 −5.563; 5.68 −5.180; 6.18 −5.055; 6.68 −5.276; 7.18 −4.222; 7.68 −1.026; 8.18 2.783; 8.68 4.116; 9.18 4.403; 9.68 4.467; 10.18 4.480; 10.68 4.483; 11.18 4.484; 11.68 4.484; 12.18 4.484; 12.68 4.483; 13.18 4.483; 13.68 4.483; 14.18 4.483
```

The vacuum level, read 1.5 Å from the cell's edge, is 4.483 eV. It changes by 0.000 eV over the next 0.7 Å inward.

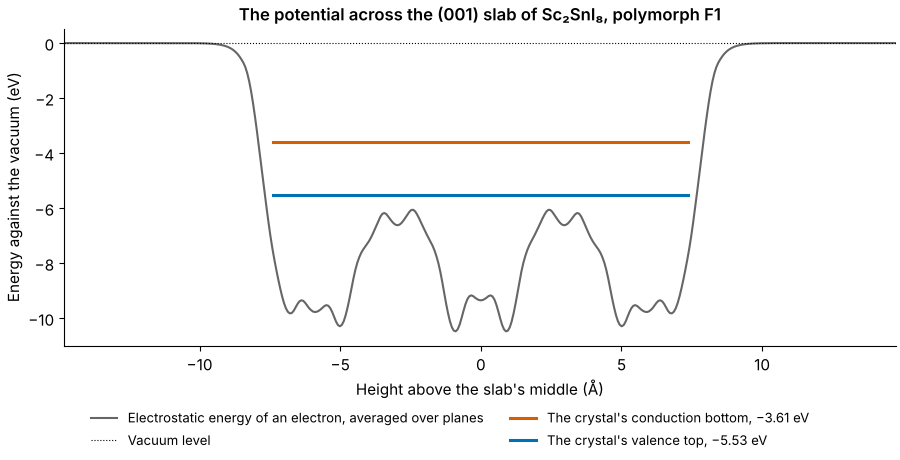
The potential across the (001) slab in r²SCAN+rVV10, with the crystal's band edges placed on it.

VASP printed the potential at each atom's core, and the levels at the k-points of the slab's highest filled one and its lowest empty one:

```
 average (electrostatic) potential at core
       1-109.5136       2-109.5712       3-109.5712       4-109.5135       5 -87.0967
       6 -87.0967       7-100.9296       8-100.9476       9-101.3107      10-101.3256
      11-101.0675      12-101.0547      13-101.0943      14-101.0872      15-101.0872
      16-101.0943      17-101.0547      18-101.0675      19-101.3256      20-101.3107
      21-100.9476      22-100.9296

 k-point     1 :       0.0000    0.0000    0.0000
  band No.  band energies     occupation 
     90      -1.5927      2.00000
     91      -1.5589      2.00000
     92      -1.3979      2.00000
     93       0.9409      0.00000
     94       0.9488      0.00000
     95       1.1109      0.00000

 k-point     4 :       0.3333    0.3333    0.0000
  band No.  band energies     occupation 
     90      -1.7795      2.00000
     91      -1.5396      2.00000
     92      -1.5344      2.00000
     93       0.9090      0.00000
     94       0.9558      0.00000
     95       1.1031      0.00000
```

The potential at each atom's core, in eV, is compared with that at the same site of the crystal. The atoms marked as inner give the shift between the two zeros, and the others show how far the face's influence reaches.

| Atom | Height (Å) | In the slab | In the crystal | Shift | Inner |
| --- | --- | --- | --- | --- | --- |
| I 7 | −7.33 | −100.930 | −97.653 | −3.276 |  |
| Sn 5 | −6.89 | −87.097 | −83.271 | −3.826 |  |
| I 8 | −6.27 | −100.948 | −97.639 | −3.309 |  |
| I 9 | −5.50 | −101.311 | −97.435 | −3.876 |  |
| Sc 1 | −4.96 | −109.514 | −105.880 | −3.634 |  |
| I 10 | −4.46 | −101.326 | −97.424 | −3.901 |  |
| I 11 | −3.44 | −101.067 | −97.449 | −3.618 |  |
| I 12 | −2.47 | −101.055 | −97.446 | −3.609 | yes |
| I 13 | −1.40 | −101.094 | −97.446 | −3.648 | yes |
| Sc 2 | −0.97 | −109.571 | −105.945 | −3.626 | yes |
| I 14 | −0.42 | −101.087 | −97.445 | −3.642 | yes |
| I 15 | 0.42 | −101.087 | −97.445 | −3.642 | yes |
| Sc 3 | 0.97 | −109.571 | −105.945 | −3.626 | yes |
| I 16 | 1.40 | −101.094 | −97.446 | −3.648 | yes |
| I 17 | 2.47 | −101.055 | −97.446 | −3.609 | yes |
| I 18 | 3.44 | −101.067 | −97.449 | −3.618 |  |
| I 19 | 4.46 | −101.326 | −97.424 | −3.901 |  |
| Sc 4 | 4.96 | −109.513 | −105.880 | −3.634 |  |
| I 20 | 5.50 | −101.311 | −97.435 | −3.876 |  |
| I 21 | 6.27 | −100.948 | −97.639 | −3.309 |  |
| Sn 6 | 6.89 | −87.097 | −83.271 | −3.826 |  |
| I 22 | 7.33 | −100.930 | −97.653 | −3.276 |  |

The 8 inner atoms' mean shift is −3.631 eV, with a scatter of 0.015.

So the crystal's valence top lies at 2.587 + (−3.631) = −1.044 eV on the slab's zero. The ionisation energy is 4.483 − (−1.044) = 5.527 eV. The electron affinity is that less the gap, 5.527 − 1.914 = 3.613 eV.

To test the mesh, the slab's starting geometry is run on 3×3×1 and on 4×4×1. The cores' potentials and the planar averages, on each in turn:

```
 average (electrostatic) potential at core
       1-109.5199       2-109.5600       3-109.5600       4-109.5199       5 -87.1224
       6 -87.1224       7-100.9042       8-100.9671       9-101.3225      10-101.3211
      11-101.0538      12-101.0428      13-101.0825      14-101.0739      15-101.0739
      16-101.0825      17-101.0428      18-101.0538      19-101.3211      20-101.3225
      21-100.9671      22-100.9042

−13.32 4.478; −11.82 4.480; −10.32 4.480; −8.82 4.246; −7.32 −3.477; −5.82 −5.384; −4.32 −3.257; −2.82 −2.078; −1.32 −4.473; 0.18 −4.780; 1.68 −2.969; 3.18 −1.991; 4.68 −4.707; 6.18 −5.185; 7.68 −1.030; 9.18 4.403; 10.68 4.481; 12.18 4.480; 13.68 4.478

 average (electrostatic) potential at core
       1-109.5207       2-109.5584       3-109.5584       4-109.5207       5 -87.1233
       6 -87.1233       7-100.9059       8-100.9688       9-101.3235      10-101.3223
      11-101.0544      12-101.0432      13-101.0826      14-101.0740      15-101.0740
      16-101.0826      17-101.0432      18-101.0544      19-101.3223      20-101.3235
      21-100.9688      22-100.9059

−13.32 4.480; −11.82 4.482; −10.32 4.481; −8.82 4.245; −7.32 −3.478; −5.82 −5.385; −4.32 −3.258; −2.82 −2.078; −1.32 −4.473; 0.18 −4.780; 1.68 −2.969; 3.18 −1.992; 4.68 −4.708; 6.18 −5.186; 7.68 −1.032; 9.18 4.402; 10.68 4.482; 12.18 4.481; 13.68 4.480
```

The vacuum level less the inner cores' mean is 4.478 − (−103.190) = 107.668 eV on the first, and 4.480 − (−103.190) = 107.670 on the second.

At each point of the relaxation the driver returned the mean vacuum level and the held cores' mean potential, in eV.

| Point | Vacuum | Cores | Difference |
| --- | --- | --- | --- |
| 1 | 4.478 | −103.190 | 107.668 |
| 2 | 4.483 | −103.202 | 107.685 |

For both energies the error in eV is 0.015 for the inner cores' scatter, 0.017 for the last step of the relaxation and 0.002 for the mesh, which combine as √(0.015² + 0.017² + 0.002²) = 0.023. The slab's highest filled level lies 0.35 eV below the crystal's valence top. Within the atoms' spheres it is 85% I p, 9% Sn s and 3% Sn p, with 60% on the 45% of the atoms that lie within 2.5 Å of the outermost. The slab's lowest empty level lies 0.04 eV above the crystal's conduction bottom. Within the atoms' spheres it is 89% Sc d, 7% I p and 3% I d, with 19% on the 45% of the atoms that lie within 2.5 Å of the outermost.

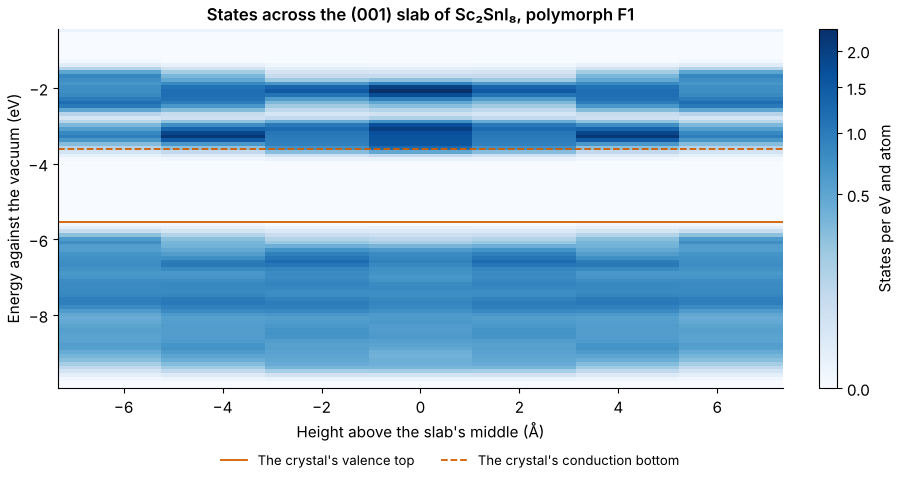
The density of states in slices across the (001) slab in r²SCAN+rVV10, counting only what lies within the atoms' spheres, with each atom shared between its two nearest slices. It comes from a 3×3×1 mesh with each level broadened by a Gaussian of 0.1 eV, so edges are blurred and a wide band can show false dips. The colour scale is stretched at its low end, so that faint states show.

These are the states per eV and atom near the edges, by slices of height in Å, for the upper half of the slab. Energies are in eV from the crystal's valence top.

| Energy | −1.0 to 1.0 | 1.0 to 3.1 | 3.1 to 5.2 | 5.2 to 7.3 |
| --- | --- | --- | --- | --- |
| −2.35 | 0.725 | 0.836 | 0.795 | 0.615 |
| −2.15 | 0.871 | 0.972 | 1.039 | 0.946 |
| −1.95 | 0.753 | 0.793 | 0.879 | 0.859 |
| −1.75 | 0.829 | 0.851 | 0.826 | 0.799 |
| −1.55 | 0.710 | 0.854 | 0.767 | 0.772 |
| −1.35 | 0.707 | 0.803 | 0.657 | 0.654 |
| −1.15 | 0.835 | 1.079 | 1.038 | 0.778 |
| −0.95 | 0.862 | 1.083 | 0.744 | 0.725 |
| −0.75 | 0.636 | 0.711 | 0.471 | 0.583 |
| −0.55 | 0.173 | 0.213 | 0.359 | 0.752 |
| −0.35 | 0.050 | 0.061 | 0.128 | 0.266 |
| −0.15 | 0.003 | 0.003 | 0.005 | 0.008 |
| 0.05 | 0.000 | 0.000 | 0.000 | 0.000 |
| 0.25 | 0.000 | 0.000 | 0.000 | 0.000 |
| 0.45 | 0.000 | 0.000 | 0.000 | 0.000 |
| 0.65 | 0.000 | 0.000 | 0.000 | 0.000 |
| 0.85 | 0.000 | 0.000 | 0.000 | 0.000 |
| 1.05 | 0.000 | 0.000 | 0.000 | 0.000 |
| 1.25 | 0.000 | 0.000 | 0.000 | 0.000 |
| 1.45 | 0.000 | 0.000 | 0.000 | 0.000 |
| 1.65 | 0.005 | 0.003 | 0.001 | 0.000 |
| 1.85 | 0.478 | 0.284 | 0.083 | 0.037 |
| 2.05 | 1.570 | 0.943 | 0.653 | 0.291 |
| 2.25 | 1.594 | 1.003 | 2.167 | 0.960 |
| 2.45 | 2.037 | 1.231 | 1.327 | 0.575 |
| 2.65 | 0.737 | 0.436 | 0.257 | 0.110 |
| 2.85 | 0.040 | 0.026 | 0.067 | 0.116 |
| 3.05 | 0.280 | 0.188 | 0.666 | 1.018 |
| 3.25 | 0.959 | 0.609 | 1.141 | 0.998 |
| 3.45 | 2.344 | 1.511 | 1.175 | 0.763 |
| 3.65 | 0.943 | 0.663 | 0.810 | 0.676 |
| 3.85 | 0.074 | 0.072 | 0.339 | 0.859 |
| 4.05 | 0.007 | 0.007 | 0.042 | 0.119 |
| 4.25 | 0.000 | 0.000 | 0.000 | 0.000 |

### The hybrid's correction

A semilocal functional usually puts a crystal's filled levels too high and its gap too narrow. The effect of the hybrid HSE06 is found on a thin slab of 22 atoms cut on (011) and relaxed in PET-MAD, and on the crystal. Each is run in both functionals at one geometry, cutoff (500 eV) and mesh, so that those errors cancel. The slab gives the move of the valence top against the vacuum, and the crystal the change of the gap.

The thin slab in r²SCAN+rVV10, with its cycles, its levels at the two edges and its planar average:

```
       N       E                     dE             d eps       ncg     rms          rms(c)
DAV:   1    -0.517007455698E+03   -0.51701E+03   -0.50565E+00   705   0.119E+01    0.472E+00
DAV:   2    -0.516905326905E+03    0.10213E+00   -0.52363E-01   960   0.452E+00    0.393E+00
DAV:   3    -0.516876384990E+03    0.28942E-01   -0.14435E-01   780   0.272E+00    0.235E+00
DAV:   4    -0.516881548497E+03   -0.51635E-02   -0.56116E-02   855   0.965E-01    0.103E+00
DAV:   5    -0.516879389738E+03    0.21588E-02   -0.10801E-02   780   0.480E-01    0.351E-01
DAV:   6    -0.516879436051E+03   -0.46313E-04   -0.26784E-03   900   0.267E-01    0.245E-01
DAV:   7    -0.516879308473E+03    0.12758E-03   -0.61930E-04   735   0.103E-01    0.126E-01
DAV:   8    -0.516879499491E+03   -0.19102E-03   -0.43305E-04   840   0.139E-01    0.509E-02
DAV:   9    -0.516880080088E+03   -0.58060E-03   -0.48364E-04   690   0.124E-01    0.519E-02
DAV:  10    -0.516880242152E+03   -0.16206E-03   -0.21291E-04   705   0.561E-02    0.401E-02
DAV:  11    -0.516880285383E+03   -0.43232E-04   -0.16978E-05   510   0.286E-02    0.396E-02
DAV:  12    -0.516881101848E+03   -0.81646E-03   -0.40745E-04   600   0.835E-02    0.322E-02
DAV:  13    -0.516881311742E+03   -0.20989E-03   -0.16538E-04   675   0.549E-02    0.300E-02
DAV:  14    -0.516881450174E+03   -0.13843E-03   -0.75247E-05   675   0.376E-02    0.153E-02
DAV:  15    -0.516881605289E+03   -0.15512E-03   -0.39308E-05   555   0.300E-02    0.267E-02
DAV:  16    -0.516881634736E+03   -0.29447E-04   -0.44923E-05   570   0.312E-02    0.300E-02
DAV:  17    -0.516881696222E+03   -0.61486E-04   -0.52439E-06   420   0.216E-02    0.112E-02
DAV:  18    -0.516881743846E+03   -0.47624E-04   -0.24892E-05   495   0.256E-02    0.168E-02
DAV:  19    -0.516881764544E+03   -0.20698E-04   -0.36054E-06   390   0.240E-02    0.141E-02
DAV:  20    -0.516881798269E+03   -0.33725E-04   -0.23834E-06   285   0.185E-02    0.768E-03
DAV:  21    -0.516881848125E+03   -0.49856E-04   -0.57130E-06   450   0.234E-02    0.187E-03
DAV:  22    -0.516881861863E+03   -0.13738E-04   -0.32354E-06   330   0.239E-02    0.191E-03
DAV:  23    -0.516881873326E+03   -0.11463E-04   -0.30006E-06   375   0.219E-02    0.242E-03
DAV:  24    -0.516881884642E+03   -0.11316E-04   -0.28198E-06   330   0.223E-02    0.892E-04
DAV:  25    -0.516881886737E+03   -0.20948E-05   -0.23949E-06   345   0.200E-02
   1 F= -.51688189E+03 E0= -.51688189E+03  d E =-.216393E-34

 k-point     1 :       0.0000    0.0000    0.0000
  band No.  band energies     occupation 
     90      -3.5144      2.00000
     91      -3.1916      2.00000
     92      -2.9672      2.00000
     93      -0.7950      0.00000
     94      -0.7787      0.00000
     95      -0.6797      0.00000

 k-point     2 :       0.3333    0.0000    0.0000
  band No.  band energies     occupation 
     90      -3.5885      2.00000
     91      -3.1846      2.00000
     92      -3.0277      2.00000
     93      -0.8354      0.00000
     94      -0.8303      0.00000
     95      -0.6970      0.00000

−8.73 3.165; −8.23 3.165; −7.73 3.165; −7.23 3.165; −6.73 3.165; −6.23 3.165; −5.73 3.165; −5.23 3.164; −4.73 3.160; −4.23 3.142; −3.73 3.053; −3.23 2.637; −2.73 0.815; −2.23 −7.213; −1.73 −13.116; −1.23 −9.560; −0.73 −3.740; −0.23 −6.272; 0.27 −6.049; 0.77 −3.860; 1.27 −10.113; 1.77 −12.998; 2.27 −6.454; 2.77 1.084; 3.27 2.698; 3.77 3.066; 4.27 3.144; 4.77 3.161; 5.27 3.164; 5.77 3.165; 6.27 3.165; 6.77 3.165; 7.27 3.165; 7.77 3.165; 8.27 3.165; 8.77 3.165
```

The crystal in r²SCAN+rVV10:

```
       N       E                     dE             d eps       ncg     rms          rms(c)
DAV:   1    -0.518553129444E+03   -0.51855E+03   -0.53644E+00  1785   0.138E+01    0.482E+00
DAV:   2    -0.518316640539E+03    0.23649E+00   -0.83962E-01  2235   0.731E+00    0.313E+00
DAV:   3    -0.518331752442E+03   -0.15112E-01   -0.10236E-01  1755   0.138E+00    0.163E+00
DAV:   4    -0.518333782842E+03   -0.20304E-02   -0.22681E-02  2235   0.635E-01    0.370E-01
DAV:   5    -0.518333754230E+03    0.28613E-04   -0.19242E-03  1920   0.225E-01    0.149E-01
DAV:   6    -0.518333652534E+03    0.10170E-03   -0.47731E-04  2265   0.130E-01    0.907E-02
DAV:   7    -0.518333440445E+03    0.21209E-03   -0.19416E-04  1575   0.532E-02    0.198E-02
DAV:   8    -0.518333453038E+03   -0.12593E-04   -0.18598E-05  1200   0.323E-02    0.824E-03
DAV:   9    -0.518333423636E+03    0.29402E-04   -0.34389E-06  1035   0.240E-02    0.244E-03
DAV:  10    -0.518333411494E+03    0.12141E-04   -0.15170E-06   825   0.169E-02    0.130E-03
DAV:  11    -0.518333412206E+03   -0.71177E-06   -0.10008E-06   810   0.167E-02
   1 F= -.51833341E+03 E0= -.51833341E+03  d E =-.192989E-16

 k-point     3 :       0.0000    0.3333    0.0000
  band No.  band energies     occupation 
     90       1.8136      2.00000
     91       2.1597      2.00000
     92       2.5349      2.00000
     93       4.5544      0.00000
     94       4.6272      0.00000
     95       4.7291      0.00000

 k-point     2 :       0.3333    0.0000    0.0000
  band No.  band energies     occupation 
     90       1.8801      2.00000
     91       2.1658      2.00000
     92       2.4108      2.00000
     93       4.5243      0.00000
     94       4.5388      0.00000
     95       4.6638      0.00000
```

The thin slab in HSE06, with its cycles, its levels at the two edges and its planar average:

```
       N       E                     dE             d eps       ncg     rms          rms(c)
DAV:   1    -0.108291220288E+03   -0.10829E+03   -0.69367E+00   880   0.207E+01    0.147E+01
DAV:   2    -0.108079957709E+03    0.21126E+00   -0.83130E-01   800   0.319E+00    0.113E+01
DAV:   3    -0.108346279197E+03   -0.26632E+00   -0.26111E+00   800   0.113E+01    0.367E+00
DAV:   4    -0.108336116499E+03    0.10163E-01   -0.47448E-01   660   0.257E+00    0.337E+00
DAV:   5    -0.108131747318E+03    0.20437E+00   -0.60443E-02   840   0.190E+00    0.266E+00
DAV:   6    -0.107849977824E+03    0.28177E+00   -0.75816E-01   800   0.588E+00    0.831E-01
DAV:   7    -0.107940678149E+03   -0.90700E-01   -0.23627E-01   840   0.187E+00    0.603E-01
DAV:   8    -0.107951611775E+03   -0.10934E-01   -0.19176E-02   880   0.627E-01    0.750E-01
DAV:   9    -0.107939698696E+03    0.11913E-01   -0.31692E-03   840   0.365E-01    0.531E-01
DAV:  10    -0.107928617036E+03    0.11082E-01   -0.42450E-02   800   0.117E+00    0.256E-01
DAV:  11    -0.107934642692E+03   -0.60257E-02   -0.16542E-02   820   0.445E-01    0.503E-01
DAV:  12    -0.107931668228E+03    0.29745E-02   -0.22177E-03   840   0.293E-01    0.299E-01
DAV:  13    -0.107931507985E+03    0.16024E-03   -0.13385E-03   840   0.156E-01    0.200E-01
DAV:  14    -0.107933288736E+03   -0.17808E-02   -0.17539E-03   820   0.279E-01    0.343E-01
DAV:  15    -0.107931779064E+03    0.15097E-02   -0.67034E-04   840   0.222E-01    0.153E-01
DAV:  16    -0.107931582760E+03    0.19630E-03   -0.11839E-03   800   0.173E-01    0.408E-02
DAV:  17    -0.107931704434E+03   -0.12167E-03   -0.17988E-04   720   0.564E-02    0.456E-02
DAV:  18    -0.107931723678E+03   -0.19244E-04   -0.11190E-04   760   0.593E-02    0.330E-02
DAV:  19    -0.107931805927E+03   -0.82249E-04   -0.88721E-05   700   0.329E-02    0.404E-02
DAV:  20    -0.107931774741E+03    0.31186E-04   -0.85165E-05   840   0.687E-02    0.696E-03
DAV:  21    -0.107931814288E+03   -0.39547E-04   -0.16139E-05   600   0.342E-02    0.237E-02
DAV:  22    -0.107931866245E+03   -0.51957E-04   -0.32937E-05   820   0.314E-02    0.423E-02
DAV:  23    -0.107931846000E+03    0.20245E-04   -0.45131E-06   460   0.208E-02    0.312E-02
DAV:  24    -0.107931836174E+03    0.98259E-05   -0.48680E-05   780   0.357E-02    0.105E-02
DAV:  25    -0.107931848048E+03   -0.11874E-04   -0.61190E-06   600   0.115E-02    0.108E-02
DAV:  26    -0.107931848117E+03   -0.69556E-07   -0.23773E-06   400   0.161E-02
   1 F= -.10793185E+03 E0= -.10793185E+03  d E =-.706166E-25

 k-point     1 :       0.0000    0.0000    0.0000
  band No.  band energies     occupation 
     90      -3.8694      2.00000
     91      -3.4857      2.00000
     92      -3.2360      2.00000
     93      -0.3971      0.00000
     94      -0.3454      0.00000
     95      -0.2398      0.00000

 k-point     2 :       0.3333    0.0000    0.0000
  band No.  band energies     occupation 
     90      -3.9585      2.00000
     91      -3.4795      2.00000
     92      -3.3018      2.00000
     93      -0.4287      0.00000
     94      -0.4175      0.00000
     95      -0.2817      0.00000

−8.73 3.163; −8.23 3.163; −7.73 3.163; −7.23 3.163; −6.73 3.163; −6.23 3.163; −5.73 3.163; −5.23 3.162; −4.73 3.158; −4.23 3.139; −3.73 3.050; −3.23 2.637; −2.73 0.829; −2.23 −7.185; −1.73 −13.083; −1.23 −9.543; −0.73 −3.758; −0.23 −6.319; 0.27 −6.095; 0.77 −3.875; 1.27 −10.095; 1.77 −12.966; 2.27 −6.426; 2.77 1.096; 3.27 2.697; 3.77 3.063; 4.27 3.142; 4.77 3.159; 5.27 3.162; 5.77 3.163; 6.27 3.163; 6.77 3.163; 7.27 3.163; 7.77 3.163; 8.27 3.163; 8.77 3.163
```

The crystal in HSE06:

```
       N       E                     dE             d eps       ncg     rms          rms(c)
DAV:   1    -0.108060751996E+03   -0.10806E+03   -0.59790E+00  2100   0.199E+01    0.145E+01
DAV:   2    -0.107910260216E+03    0.15049E+00   -0.78321E-01  2025   0.343E+00    0.113E+01
DAV:   3    -0.108133576371E+03   -0.22332E+00   -0.16657E+00  1980   0.104E+01    0.319E+00
DAV:   4    -0.108039762159E+03    0.93814E-01   -0.37963E-01  1995   0.306E+00    0.262E+00
DAV:   5    -0.107793035656E+03    0.24673E+00   -0.14350E-01  2010   0.327E+00    0.119E+00
DAV:   6    -0.107775916423E+03    0.17119E-01   -0.21207E-01  2190   0.274E+00    0.391E-01
DAV:   7    -0.107796090659E+03   -0.20174E-01   -0.47735E-02  1800   0.608E-01    0.280E-01
DAV:   8    -0.107798135489E+03   -0.20448E-02   -0.40713E-03  2310   0.386E-01    0.299E-01
DAV:   9    -0.107795468791E+03    0.26667E-02   -0.24164E-03  2040   0.381E-01    0.124E-01
DAV:  10    -0.107801396262E+03   -0.59275E-02   -0.16731E-02  2145   0.802E-01    0.497E-01
DAV:  11    -0.107796947495E+03    0.44488E-02   -0.32886E-03  2190   0.387E-01    0.320E-01
DAV:  12    -0.107796880294E+03    0.67201E-04   -0.37679E-04  1920   0.854E-02    0.299E-01
DAV:  13    -0.107797164228E+03   -0.28393E-03   -0.29766E-05  2010   0.418E-02    0.292E-01
DAV:  14    -0.107797201937E+03   -0.37710E-04   -0.19880E-05  1395   0.132E-02    0.267E-01
DAV:  15    -0.107796627709E+03    0.57423E-03   -0.31628E-04  2085   0.104E-01    0.160E-01
DAV:  16    -0.107796556410E+03    0.71300E-04   -0.78620E-05  2130   0.367E-02    0.137E-01
DAV:  17    -0.107796405868E+03    0.15054E-03   -0.33816E-05  1875   0.256E-02    0.121E-01
DAV:  18    -0.107795924446E+03    0.48142E-03   -0.25932E-04  2040   0.101E-01    0.830E-02
DAV:  19    -0.107795833658E+03    0.90788E-04   -0.25067E-04  2160   0.683E-02    0.717E-02
DAV:  20    -0.107795829890E+03    0.37682E-05   -0.64898E-05  2010   0.296E-02    0.678E-02
DAV:  21    -0.107795826079E+03    0.38113E-05   -0.42124E-06  1260   0.149E-02    0.612E-02
DAV:  22    -0.107795808309E+03    0.17769E-04   -0.17789E-05  1785   0.229E-02    0.396E-02
DAV:  23    -0.107795804748E+03    0.35617E-05   -0.28157E-05  1770   0.290E-02    0.140E-02
DAV:  24    -0.107795809528E+03   -0.47801E-05   -0.11564E-05  1440   0.175E-02    0.109E-02
DAV:  25    -0.107795812232E+03   -0.27044E-05   -0.42756E-06  1005   0.188E-02    0.116E-02
DAV:  26    -0.107795810788E+03    0.14443E-05   -0.10753E-06   825   0.153E-02
   1 F= -.10779581E+03 E0= -.10779581E+03  d E =-.301731E-31

 k-point     3 :       0.0000    0.3333    0.0000
  band No.  band energies     occupation 
     90       1.4751      2.00000
     91       1.8910      2.00000
     92       2.2883      2.00000
     93       4.9764      0.00000
     94       5.0763      0.00000
     95       5.1665      0.00000

 k-point     2 :       0.3333    0.0000    0.0000
  band No.  band energies     occupation 
     90       1.5289      2.00000
     91       1.8908      2.00000
     92       2.1580      2.00000
     93       4.9516      0.00000
     94       4.9636      0.00000
     95       5.1031      0.00000
```

| eV | r²SCAN+rVV10 | HSE06 |
| --- | --- | --- |
| Slab (3×1×1): vacuum level | 3.165 | 3.163 |
| Slab: highest filled level | −2.967 | −3.236 |
| Slab: their difference | 6.132 | 6.399 |
| Crystal (3×3×1): highest filled level | 2.535 | 2.288 |
| Crystal: lowest empty level | 4.524 | 4.952 |
| Crystal: gap on that mesh | 1.989 | 2.664 |

HSE06 changes the ionisation energy by 6.399 − 6.132 = +0.267 eV, and the gap by +0.675 eV, to 2.59. The electron affinity therefore changes by −0.408 eV. These changes are applied to every face, which assumes that the thin slab's levels respond as the crystal's do. As a test, the thin slab's own gap goes from 2.132 to 2.807 eV, a change that differs from the crystal's by 0.000 eV. That is taken as the error of the shift, though it tests the gap and not the valence top alone.

### The alignment

| Face | Ionisation energy, r²SCAN+rVV10 (eV) | Electron affinity (eV) | Ionisation energy, shifted by HSE06 (eV) | Electron affinity (eV) |
| --- | --- | --- | --- | --- |
| (011) | 5.96 | 4.05 | 6.23 | 3.64 |
| (010) | 5.85 | 3.94 | 6.12 | 3.53 |
| (001) | 5.53 | 3.61 | 5.79 | 3.20 |

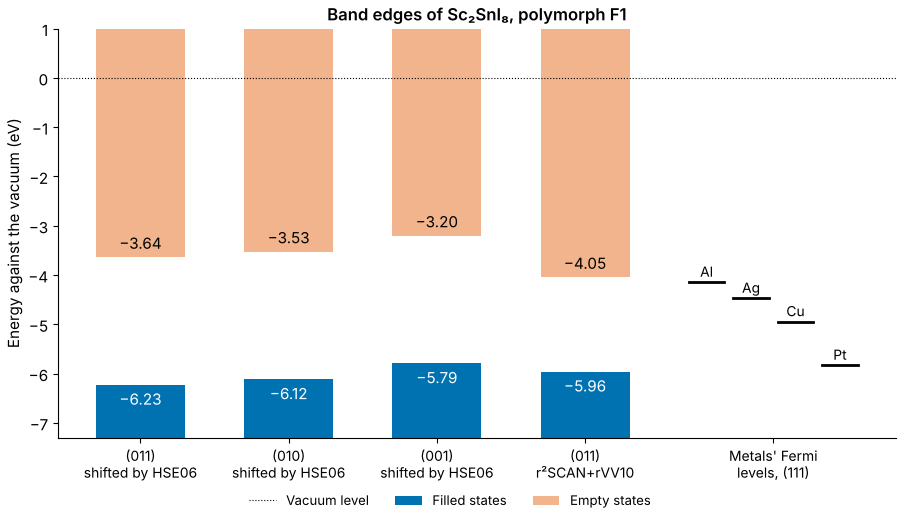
The band edges against the vacuum, face by face, beside the Fermi levels of metals as calculated in r²SCAN+rVV10.

In r²SCAN+rVV10 the (011) slab has no state as much as 0.15 eV inside the crystal's gap, on its k-mesh.

By the Schottky–Mott rule a metal of work function Φ has a barrier of Φ less the affinity for electrons, and of the ionisation energy less Φ for holes. A negative barrier means that carriers spill in. Real interfaces have states of their own, which draw the barriers toward a common value. The metals' work functions come from (111) slabs, calculated in r²SCAN+rVV10 by the same method. For each, the Fermi level and the planar average were:

```
Al, 9 layers, 20×20×1 mesh

 E-fermi :   4.0038     XC(G=0):  -7.6679     alpha+bet : -9.9940

−14.64 8.146; −13.14 8.146; −11.64 8.032; −10.14 3.371; −8.64 −3.695; −7.14 −11.490; −5.64 3.044; −4.14 −6.661; −2.64 −9.401; −1.14 3.188; 0.36 −9.142; 1.86 −6.858; 3.36 3.047; 4.86 −11.383; 6.36 −4.547; 7.86 2.814; 9.36 −13.411; 10.86 7.278; 12.36 8.130; 13.86 8.147; 15.36 8.145
```

So Al has 8.146 − (4.004) = 4.14 eV.

```
Ag, 9 layers, 20×20×1 mesh

 E-fermi :   3.0705     XC(G=0):  -8.9833     alpha+bet : -6.3007

−15.12 7.538; −13.62 7.537; −12.12 7.489; −10.62 5.384; −9.12 −10.134; −7.62 −4.396; −6.12 2.654; −4.62 −13.264; −3.12 0.235; −1.62 −0.237; −0.12 −13.071; 1.38 2.918; 2.88 −5.026; 4.38 −9.917; 5.88 3.656; 7.38 −9.875; 8.88 −4.741; 10.38 3.585; 11.88 7.450; 13.38 7.536; 14.88 7.538
```

So Ag has 7.538 − (3.070) = 4.47 eV.

```
Cu, 10 layers, 22×22×1 mesh

 E-fermi :   1.7365     XC(G=0):  -9.4817     alpha+bet : -7.3724

−14.81 6.679; −13.31 6.674; −11.81 6.627; −10.31 4.255; −8.81 −5.879; −7.31 −8.695; −5.81 −1.137; −4.31 0.255; −2.81 −7.567; −1.31 −7.301; 0.19 0.661; 1.69 −1.623; 3.19 −9.003; 4.69 −5.147; 6.19 1.355; 7.69 −3.765; 9.19 −9.046; 10.69 5.743; 12.19 6.656; 13.69 6.675; 15.19 6.680
```

So Cu has 6.679 − (1.736) = 4.94 eV.

```
Pt, 9 layers, 20×20×1 mesh

 E-fermi :   4.3449     XC(G=0): -10.1580     alpha+bet : -9.2344

−14.69 10.172; −13.19 10.170; −11.69 10.127; −10.19 6.765; −8.69 −10.223; −7.19 −10.721; −5.69 3.965; −4.19 −12.144; −2.69 −10.215; −1.19 3.995; 0.31 −12.902; 1.81 −9.117; 3.31 3.831; 4.81 −13.684; 6.31 −8.427; 7.81 4.113; 9.31 −14.334; 10.81 9.616; 12.31 10.164; 13.81 10.171; 15.31 10.172
```

So Pt has 10.172 − (4.345) = 5.83 eV.

The barriers are those on (011) in the HSE06-shifted levels, whose ionisation energy is 6.23 eV and affinity 3.64 eV. Another face's differ as its edges do.

| Metal | Φ on (111) (eV) | Barrier for electrons (eV) | Barrier for holes (eV) |
| --- | --- | --- | --- |
| Al | 4.14 | 0.50 | 2.09 |
| Ag | 4.47 | 0.83 | 1.76 |
| Cu | 4.94 | 1.30 | 1.29 |
| Pt | 5.83 | 2.19 | 0.40 |



### Result

On (011), the lowest of the faces that give band edges in DFT, the ionisation energy is 6.23 ± 0.01 eV and the electron affinity 3.64 ± 0.01 eV in the HSE06-shifted levels, with a gap of 2.59 eV. The error in eV is 0.004 for the inner cores' scatter, 0.002 for the mesh and 0.000 for the hybrid's shift, which combine as √(0.004² + 0.002² + 0.000²) = 0.004 (rounded up to 0.01), and leaves out the functional's own. In r²SCAN+rVV10 they are 5.96 and 4.05 eV, which shows how much the functional matters. In the HSE06-shifted levels they are 6.12 and 3.53 eV on (010) and 5.79 and 3.20 eV on (001).

By the Schottky–Mott rule, which ignores the interface's own states, the barrier for electrons from Al is 0.50 eV, and that for holes from Pt is 0.40 eV. Water's redox levels weren't simulated, so nothing is claimed about splitting it.

### Limits

The faces are clean and in vacuum. Water, adsorbates or another termination add dipoles, which would move these levels. Spin–orbit coupling is left out, and would move an edge that lies on a heavy element.

## Adsorption of small molecules on Sc₂SnI₈, polymorph F1

### Set-up

The slabs are cut from polymorph F1, in its state F1-1, as DFT relaxed it. Its indices are those of the surface energies.

The adsorption energy is E = E_both − E_slab − E_molecule, which is negative where the molecule binds. It bears on how the crystal takes to air, and on its use as a sensor or a catalyst.

The face is (011), on its best cut. It is in a slab of 44 atoms whose surface cell is 7.39 by 17.14 Å at 90.0°, with one molecule in it. The sites are searched in PET-MAD, an open machine-learned potential trained on r²SCAN, with the D3 dispersion correction added. In each try the molecule is turned at random, lowered at a random place until it touches, and relaxed together with 22 of the slab's atoms. Those over 4 Å under the top are held. Water is also started split, as OH and H. A molecule counts as split if its own bonds have changed. After each try the molecule is taken away and the face relaxed again. If that lies over 0.05 eV under the clean face, the molecule has also set off a change of the face, and E_slab is the changed face's energy. A try doesn't count if it gains over 6 eV, if it only swaps an H with the slab, or if the molecule or a piece of it ends over 4.5 Å from the slab.

### The search

PET-MAD returned −166.0618 eV for the clean slab, and the following for the molecules alone.

| Molecule | Energy (eV) | Bonds (Å) |
| --- | --- | --- |
| H₂O | −15.3019 | O–H 0.96, O–H 0.96 |
| CO₂ | −24.7570 | C–O 1.16, C–O 1.16 |
| CO | −16.0395 | O–C 1.13 |
| NH₃ | −20.7768 | N–H 1.01, N–H 1.01, N–H 1.01 |

#### H₂O

The contacts are the shortest distance from each of the molecule's elements to the slab, and name the molecule's atom first. The height is its mean above the face's outermost atom.

| Started | Ended | Energy (eV) | E_slab (eV) | Adsorption energy (eV) | Its bonds (Å) | Closest contacts (Å) | Height (Å) | Face's largest move (Å) | Counts |
| --- | --- | --- | --- | --- | --- | --- | --- | --- | --- |
| whole | whole | −181.5189 | −166.0618 | −0.155 | O–H 0.96, O–H 0.96 | H–I 2.77, O–I 3.73 | 2.52 | 0.13 | yes |
| whole | whole | −181.5160 | −166.0618 | −0.152 | O–H 0.96, O–H 0.96 | H–I 2.95, O–I 3.59 | 2.47 | 0.12 | yes |
| split | whole | −181.5072 | −166.0618 | −0.143 | O–H 0.96, O–H 0.96 | O–Sn 3.01, H–I 3.15 | 1.74 | 0.50 | yes |
| whole | whole | −181.5072 | −166.0618 | −0.143 | O–H 0.96, O–H 0.96 | H–I 3.19, O–I 3.54 | 2.54 | 0.08 | yes |
| whole | whole | −181.5070 | −166.0618 | −0.143 | O–H 0.96, O–H 0.96 | H–I 2.91, O–I 3.58 | 2.47 | 0.16 | yes |
| whole | whole | −181.4970 | −166.0618 | −0.133 | O–H 0.96, O–H 0.96 | H–I 3.01, O–I 3.53 | 2.40 | 0.11 | yes |
| whole | whole | −181.4788 | −166.0618 | −0.115 | O–H 0.96, O–H 0.96 | H–I 3.00, O–I 3.86 | 2.95 | 0.10 | yes |
| whole | whole | −181.4786 | −166.0618 | −0.115 | O–H 0.96, O–H 0.96 | H–I 3.29, O–I 3.66 | 2.56 | 0.11 | yes |
| whole | whole | −181.4783 | −166.0618 | −0.115 | O–H 0.96, O–H 0.96 | H–I 3.24, O–I 3.65 | 2.57 | 0.08 | yes |
| whole | whole | −181.4778 | −166.0618 | −0.114 | O–H 0.96, O–H 0.96 | H–I 3.27, O–I 3.67 | 2.58 | 0.12 | yes |
| split | whole | −181.4746 | −166.0618 | −0.111 | O–H 0.96, O–H 0.96 | H–I 3.28, O–I 3.77 | 2.93 | 0.08 | yes |
| whole | whole | −181.4714 | −166.0618 | −0.108 | O–H 0.96, O–H 0.96 | H–I 3.09, O–I 3.86 | 2.89 | 0.10 | yes |
| split | whole | −181.4707 | −166.0618 | −0.107 | O–H 0.96, O–H 0.96 | H–I 2.94, O–I 3.60 | 2.66 | 0.11 | yes |
| whole | whole | −181.4633 | −166.0618 | −0.100 | O–H 0.96, O–H 0.96 | H–I 3.16, O–I 3.88 | 2.86 | 0.11 | yes |
| whole | whole | −181.4623 | −166.0618 | −0.099 | O–H 0.96, O–H 0.96 | H–I 2.90, O–I 3.66 | 2.71 | 0.09 | yes |
| split | whole | −181.4609 | −166.0618 | −0.097 | O–H 0.96, O–H 0.96 | H–I 3.03, O–I 3.69 | 2.65 | 0.10 | yes |
| whole | whole | −181.4592 | −166.0618 | −0.096 | O–H 0.96, O–H 0.96 | H–I 3.21, O–I 3.64 | 2.53 | 0.06 | yes |
| split | whole | −181.4522 | −166.0618 | −0.089 | O–H 0.97, O–H 1.01 | O–Sc 2.16, H–I 2.27 | −1.77 | 2.20 | yes |
| whole | whole | −181.4195 | −166.0618 | −0.056 | O–H 0.96, O–H 0.96 | H–I 2.94, O–I 3.81 | 3.29 | 0.09 | yes |
| split | split | −181.2397 | −166.0618 | 0.124 | O–H 0.97 | H–I 1.65, O–Sc 2.00 | −1.98 | 2.52 | yes, though still falling |
| split | split | −179.7260 | −166.0618 | 1.638 | O–H 0.97 | H–I 1.77, O–Sn 2.15 | −2.46 | 1.72 | yes |
| split | split | −179.7165 | −166.0618 | 1.647 | O–H 0.96 | H–Sn 1.70, O–Sn 1.96 | 0.34 | 1.64 | yes |
| split | split | −178.4086 | −166.0618 | 2.955 | O–H 0.97 | H–I 2.03, O–I 2.06 | 0.60 | 0.77 | yes |
| split | split | −178.3740 | −166.0618 | 2.990 | O–H 0.96 | H–I 1.85, O–I 2.15 | 0.87 | 0.31 | yes |
| split | split | −178.3410 | −166.0618 | 3.023 | O–H 0.97 | H–I 1.93, O–I 2.11 | 0.80 | 0.55 | yes |
| split | split | −178.1648 | −166.0618 | 3.199 | O–H 0.97 | H–Sn 1.71, O–I 2.12 | −0.05 | 0.47 | yes |
| split | split | −177.7670 | −166.0618 | 3.597 | O–H 0.98 | O–I 2.01, H–Sn 2.06 | −0.56 | 1.36 | yes |
| split | split | −177.5763 | −166.0618 | 3.787 | O–H 0.96 | H–I 1.69, O–I 2.30 | 0.10 | 0.40 | yes |

#### CO₂

| Started | Ended | Energy (eV) | E_slab (eV) | Adsorption energy (eV) | Its bonds (Å) | Closest contacts (Å) | Height (Å) | Face's largest move (Å) | Counts |
| --- | --- | --- | --- | --- | --- | --- | --- | --- | --- |
| whole | whole | −191.1157 | −166.0618 | −0.297 | C–O 1.16, C–O 1.16 | O–I 3.90, C–I 3.91 | 3.09 | 0.05 | yes |
| whole | whole | −191.1019 | −166.0618 | −0.283 | C–O 1.16, C–O 1.16 | O–I 3.89, C–I 3.93 | 3.18 | 0.11 | yes |
| whole | whole | −191.0992 | −166.0618 | −0.280 | C–O 1.16, C–O 1.16 | C–I 3.80, O–I 3.91 | 3.31 | 0.08 | yes |
| whole | whole | −191.0991 | −166.0618 | −0.280 | C–O 1.16, C–O 1.16 | C–I 3.79, O–I 3.80 | 3.27 | 0.09 | yes |
| whole | whole | −191.0979 | −166.0618 | −0.279 | C–O 1.16, C–O 1.16 | O–I 3.74, C–I 3.91 | 3.14 | 0.06 | yes |
| whole | whole | −191.0974 | −166.0618 | −0.279 | C–O 1.16, C–O 1.16 | O–I 4.00, C–I 4.30 | 3.84 | 0.11 | yes |
| whole | whole | −191.0958 | −166.0618 | −0.277 | C–O 1.16, C–O 1.16 | C–I 3.81, O–I 3.88 | 3.17 | 0.08 | yes |
| whole | whole | −191.0925 | −166.0618 | −0.274 | C–O 1.16, C–O 1.16 | O–I 3.73, C–I 4.07 | 3.80 | 0.07 | yes |
| whole | whole | −191.0893 | −166.0618 | −0.270 | C–O 1.16, C–O 1.16 | C–I 3.67, O–I 3.84 | 3.24 | 0.11 | yes |
| whole | whole | −191.0887 | −166.0618 | −0.270 | C–O 1.16, C–O 1.16 | O–I 3.79, C–I 4.22 | 3.51 | 0.07 | yes |
| whole | whole | −191.0881 | −166.0618 | −0.269 | C–O 1.16, C–O 1.16 | O–I 3.71, C–I 3.86 | 3.37 | 0.09 | yes |
| whole | whole | −191.0881 | −166.0618 | −0.269 | C–O 1.16, C–O 1.16 | C–I 3.65, O–I 3.80 | 3.17 | 0.12 | yes |
| whole | whole | −191.0726 | −166.0618 | −0.254 | C–O 1.16, C–O 1.16 | O–I 3.88, C–I 3.96 | 3.29 | 0.06 | yes |
| whole | whole | −191.0506 | −166.0618 | −0.232 | C–O 1.16, C–O 1.16 | O–I 3.81, C–I 3.88 | 3.57 | 0.10 | yes |

#### CO

| Started | Ended | Energy (eV) | E_slab (eV) | Adsorption energy (eV) | Its bonds (Å) | Closest contacts (Å) | Height (Å) | Face's largest move (Å) | Counts |
| --- | --- | --- | --- | --- | --- | --- | --- | --- | --- |
| whole | whole | −182.2116 | −166.0618 | −0.110 | O–C 1.13 | C–I 3.77, O–I 3.85 | 3.26 | 0.11 | yes |
| whole | whole | −182.2094 | −166.0618 | −0.108 | O–C 1.13 | C–I 3.93, O–I 4.04 | 3.08 | 0.05 | yes |
| whole | whole | −182.2019 | −166.0618 | −0.101 | O–C 1.13 | C–I 3.76, O–I 3.95 | 3.32 | 0.10 | yes |
| whole | whole | −182.1985 | −166.0618 | −0.097 | O–C 1.13 | C–I 3.76, O–I 4.01 | 3.31 | 0.08 | yes |
| whole | whole | −182.1981 | −166.0618 | −0.097 | O–C 1.13 | C–I 3.83, O–I 3.90 | 3.07 | 0.06 | yes |
| whole | whole | −182.1954 | −166.0618 | −0.094 | O–C 1.13 | C–I 3.85, O–I 3.88 | 3.02 | 0.10 | yes |
| whole | whole | −182.1884 | −166.0618 | −0.087 | O–C 1.13 | O–I 3.86, C–I 3.92 | 3.17 | 0.08 | yes |
| whole | whole | −182.1880 | −166.0618 | −0.087 | O–C 1.13 | O–I 3.84, C–I 4.01 | 3.20 | 0.09 | yes |
| whole | whole | −182.1870 | −166.0618 | −0.086 | O–C 1.13 | C–I 3.96, O–I 3.97 | 3.10 | 0.07 | yes |
| whole | whole | −182.1810 | −166.0618 | −0.080 | O–C 1.13 | O–I 3.76, C–I 3.77 | 3.19 | 0.06 | yes |
| whole | whole | −182.1810 | −166.0618 | −0.080 | O–C 1.13 | O–I 3.78, C–I 3.79 | 3.32 | 0.11 | yes |
| whole | whole | −182.1738 | −166.0618 | −0.073 | O–C 1.13 | C–I 3.76, O–I 3.86 | 3.25 | 0.13 | yes |
| whole | whole | −182.1730 | −166.0618 | −0.072 | O–C 1.13 | C–I 3.69, O–I 3.80 | 3.26 | 0.08 | yes |
| whole | whole | −182.1620 | −166.0618 | −0.061 | O–C 1.13 | O–I 3.82, C–I 3.84 | 3.54 | 0.06 | yes |

#### NH₃

| Started | Ended | Energy (eV) | E_slab (eV) | Adsorption energy (eV) | Its bonds (Å) | Closest contacts (Å) | Height (Å) | Face's largest move (Å) | Counts |
| --- | --- | --- | --- | --- | --- | --- | --- | --- | --- |
| whole | whole | −186.9953 | −166.0618 | −0.157 | N–H 1.01, N–H 1.01, N–H 1.01 | H–I 3.30, N–I 3.56 | 2.84 | 0.12 | yes |
| whole | whole | −186.9912 | −166.0618 | −0.153 | N–H 1.01, N–H 1.01, N–H 1.01 | H–I 3.07, N–I 3.54 | 2.80 | 0.12 | yes |
| whole | whole | −186.9880 | −166.0618 | −0.149 | N–H 1.01, N–H 1.01, N–H 1.01 | H–I 3.22, N–I 3.65 | 2.84 | 0.09 | yes |
| whole | whole | −186.9814 | −166.0618 | −0.143 | N–H 1.01, N–H 1.01, N–H 1.01 | H–I 2.99, N–I 3.67 | 2.78 | 0.14 | yes |
| whole | whole | −186.9658 | −166.0618 | −0.127 | N–H 1.01, N–H 1.01, N–H 1.01 | H–I 3.20, N–I 3.75 | 2.93 | 0.13 | yes |
| whole | whole | −186.9635 | −166.0618 | −0.125 | N–H 1.01, N–H 1.01, N–H 1.01 | H–I 3.46, N–I 3.65 | 2.95 | 0.09 | yes |
| whole | whole | −186.9588 | −166.0618 | −0.120 | N–H 1.01, N–H 1.01, N–H 1.01 | H–I 3.35, N–I 3.86 | 3.35 | 0.10 | yes |
| whole | whole | −186.9438 | −166.0618 | −0.105 | N–H 1.01, N–H 1.01, N–H 1.01 | H–I 3.33, N–I 3.94 | 3.20 | 0.13 | yes |
| whole | whole | −186.9390 | −166.0618 | −0.100 | N–H 1.01, N–H 1.01, N–H 1.01 | H–I 3.36, N–I 3.76 | 3.33 | 0.09 | yes |
| whole | whole | −186.9374 | −166.0618 | −0.099 | N–H 1.01, N–H 1.01, N–H 1.01 | H–I 3.34, N–I 3.78 | 3.33 | 0.09 | yes |
| whole | whole | −186.9370 | −166.0618 | −0.098 | N–H 1.01, N–H 1.01, N–H 1.01 | H–I 3.25, N–I 3.56 | 3.35 | 0.08 | yes |
| whole | whole | −186.9344 | −166.0618 | −0.096 | N–H 1.01, N–H 1.01, N–H 1.01 | H–I 3.15, N–I 3.89 | 2.88 | 0.11 | yes |
| whole | whole | −186.9313 | −166.0618 | −0.093 | N–H 1.01, N–H 1.01, N–H 1.01 | H–I 3.48, N–I 3.53 | 3.26 | 0.10 | yes |
| whole | whole | −186.9238 | −166.0618 | −0.085 | N–H 1.01, N–H 1.01, N–H 1.01 | H–I 3.57, N–I 4.00 | 3.25 | 0.12 | yes |

For the most strongly bound try, CO₂, E = −191.1157 − (−166.0618) − (−24.7570) = −0.297 eV.

### The check in DFT

These lowest tries are run as they are in r²SCAN+rVV10, with a dipole correction, a 600 eV cutoff and a 2×1×1 mesh. Forces remain, since DFT relaxes nothing here and the held atoms never moved. For the clean slab VASP printed:

```
       N       E                     dE             d eps       ncg     rms          rms(c)
DAV:   1    -0.103566048633E+04   -0.10357E+04   -0.11922E+01  1416   0.148E+01    0.744E+00
DAV:   2    -0.103526856240E+04    0.39192E+00   -0.19170E+00  1784   0.848E+00    0.417E+00
DAV:   3    -0.103532311669E+04   -0.54554E-01   -0.61495E-01  1792   0.362E+00    0.169E+00
DAV:   4    -0.103531466725E+04    0.84494E-02   -0.11332E-01  1760   0.247E+00    0.818E-01
DAV:   5    -0.103531546624E+04   -0.79899E-03   -0.22826E-02  1720   0.941E-01    0.179E-01
DAV:   6    -0.103531561013E+04   -0.14388E-03   -0.24669E-03  1656   0.366E-01    0.152E-01
DAV:   7    -0.103531632568E+04   -0.71555E-03   -0.94092E-04  1344   0.184E-01    0.397E-02
DAV:   8    -0.103531667038E+04   -0.34470E-03   -0.16419E-04   832   0.106E-01    0.164E-02
DAV:   9    -0.103531716035E+04   -0.48997E-03   -0.10437E-04   760   0.116E-01    0.108E-02
DAV:  10    -0.103531762202E+04   -0.46167E-03   -0.25687E-04   928   0.104E-01    0.792E-03
DAV:  11    -0.103531772886E+04   -0.10684E-03   -0.43584E-05   688   0.920E-02    0.639E-03
DAV:  12    -0.103531806777E+04   -0.33891E-03   -0.13884E-04   792   0.894E-02    0.530E-03
DAV:  13    -0.103531822687E+04   -0.15911E-03   -0.43455E-05   688   0.931E-02    0.431E-03
DAV:  14    -0.103531827973E+04   -0.52861E-04   -0.40552E-05   688   0.672E-02    0.264E-03
DAV:  15    -0.103531830634E+04   -0.26605E-04   -0.34441E-05   680   0.868E-02
   1 F= -.10353183E+04 E0= -.10353183E+04  d E =-.140896E-11

  FREE ENERGIE OF THE ION-ELECTRON SYSTEM (eV)
  ---------------------------------------------------
  free  energy   TOTEN  =     -1035.31830634 eV

  energy  without entropy=    -1035.31830634  energy(sigma->0) =    -1035.31830634

 dipolmoment           0.000000      0.000000     -0.000071 electrons x Angstroem
```

With CO₂:

```
       N       E                     dE             d eps       ncg     rms          rms(c)
DAV:   1    -0.106104403917E+04   -0.10610E+04   -0.12037E+01  1472   0.153E+01    0.724E+00
DAV:   2    -0.106059762586E+04    0.44641E+00   -0.21658E+00  1864   0.951E+00    0.425E+00
DAV:   3    -0.106064895050E+04   -0.51325E-01   -0.64064E-01  1880   0.382E+00    0.182E+00
DAV:   4    -0.106064716861E+04    0.17819E-02   -0.10879E-01  1836   0.240E+00    0.782E-01
DAV:   5    -0.106064677641E+04    0.39220E-03   -0.22896E-02  1832   0.858E-01    0.223E-01
DAV:   6    -0.106064662061E+04    0.15581E-03   -0.36661E-03  1784   0.399E-01    0.172E-01
DAV:   7    -0.106064712054E+04   -0.49993E-03   -0.10635E-03  1552   0.156E-01    0.811E-02
DAV:   8    -0.106064767592E+04   -0.55538E-03   -0.36452E-04  1028   0.113E-01    0.275E-02
DAV:   9    -0.106064795503E+04   -0.27911E-03   -0.78074E-05   760   0.119E-01    0.132E-02
DAV:  10    -0.106064835522E+04   -0.40019E-03   -0.25581E-04   976   0.953E-02    0.975E-03
DAV:  11    -0.106064850748E+04   -0.15227E-03   -0.47659E-05   736   0.940E-02    0.747E-03
DAV:  12    -0.106064884313E+04   -0.33565E-03   -0.21072E-04   844   0.782E-02    0.504E-03
DAV:  13    -0.106064897725E+04   -0.13411E-03   -0.41046E-05   736   0.941E-02    0.317E-03
DAV:  14    -0.106064908801E+04   -0.11076E-03   -0.94310E-05   736   0.627E-02    0.309E-03
DAV:  15    -0.106064910467E+04   -0.16664E-04   -0.30771E-05   736   0.875E-02
   1 F= -.10606491E+04 E0= -.10606491E+04  d E =-.123778E-16

  FREE ENERGIE OF THE ION-ELECTRON SYSTEM (eV)
  ---------------------------------------------------
  free  energy   TOTEN  =     -1060.64910467 eV

  energy  without entropy=    -1060.64910467  energy(sigma->0) =    -1060.64910467

 dipolmoment           0.000000      0.000000     -0.011672 electrons x Angstroem

 POSITION                                       TOTAL-FORCE (eV/Angst)
 -----------------------------------------------------------------------------------
      1.33332      8.95368     21.18162        -0.031441     -0.035372     -0.040031
      2.02960      9.87884     21.23470         0.139446      0.187502      0.001950
      0.63554      8.02852     21.12935        -0.103340     -0.153996      0.000827
      5.46909     15.87782      9.47054        -0.008862     -0.003005      0.039474
      1.81151      9.70260      9.47960        -0.013174     -0.013082      0.026514
      5.50507     11.72650      9.47849        -0.000706      0.019015      0.035836
      1.85185      5.54716      9.48553        -0.010914      0.002909      0.014514
      1.74214      0.87308     16.28675         0.020169      0.037399     -0.025424
      5.49111     11.82236     16.26374         0.009059      0.012537     -0.057229
      1.79760     13.85845     16.26786         0.005674      0.019490     -0.050634
      5.49371      7.66742     16.28679         0.019033     -0.035229     -0.034307
      5.53501      3.41585      9.44634         0.013256     -0.007201      0.007336
      1.78258      0.86691      9.51442         0.013117      0.017039     -0.011358
      1.77842      5.57781     16.28208        -0.005123     -0.073783     -0.014547
      5.45113      2.97539     16.34355        -0.021223      0.047330     -0.020166
      0.74917      3.55039      7.68476         0.025667     -0.043187      0.027415
      4.33011      0.73296      7.69485        -0.012248      0.045266      0.039334
      4.38030     13.79678      7.80354         0.023568     -0.025087     -0.005801
      0.43881     15.94799      7.80995         0.021991     -0.014856     -0.050745
      4.21097      5.54865      7.81763         0.012899      0.000443      0.019817
      0.48769     11.65766      7.81678        -0.006811     -0.024874     -0.006383
      0.71098      7.60856      7.82255         0.000139      0.003886      0.011171
      4.19163      9.75983      7.82641         0.004652      0.009791      0.008645
      3.11590     11.66842     11.13494         0.024661      0.015816     -0.009863
      6.60847     13.81977     11.14271        -0.006521      0.027324     -0.028177
      6.82436      9.76579     11.14362        -0.016666      0.016952     -0.032264
      3.10529     15.87509     11.14445         0.019348      0.004637     -0.062457
      6.88245      5.47355     11.15687        -0.042357     -0.016525     -0.009207
      2.93998      7.63433     11.15951        -0.034701      0.035599     -0.013439
      2.99086      3.54279     11.25713        -0.032361      0.016883     -0.024510
      6.56370      0.73983     11.26146        -0.023333     -0.009300     -0.025722
      4.39163      5.64947     14.51975         0.011745      0.002937      0.042529
      0.60243      2.89116     14.52804         0.029021     -0.016200      0.014310
      0.67910     15.93730     14.59339        -0.031759      0.002204     -0.012597
      4.09621      0.95089     14.59833         0.016382      0.014820      0.053162
      0.45472      7.66563     14.59889         0.027764     -0.032251      0.065190
      4.17743     13.78268     14.60126        -0.006476     -0.002934      0.022683
      4.38371      9.72307     14.60523         0.007126      0.027715      0.005062
      0.48483     11.89749     14.60645         0.027044     -0.041701     -0.030688
      6.81307     13.77616     17.91934        -0.050725      0.019547      0.020151
      2.89229     15.95039     17.92790        -0.018325     -0.014843      0.029963
      3.12430     11.91368     17.92049         0.002972     -0.069540      0.067258
      6.78460      0.84476     17.96738        -0.040153     -0.007923     -0.016390
      3.12389      7.65496     17.95615         0.013508      0.025614      0.015474
      6.59883      9.74639     17.93815         0.031643     -0.016659      0.072627
      6.62002      5.67988     18.08195        -0.014358      0.033423     -0.028284
      2.83980      2.87233     18.08899         0.011697      0.011471     -0.031020
 -----------------------------------------------------------------------------------
    total drift:                               -0.055024     -0.125419     -0.294131
```

For CO₂ alone:

```
  FREE ENERGIE OF THE ION-ELECTRON SYSTEM (eV)
  ---------------------------------------------------
  free  energy   TOTEN  =       -25.19075556 eV

  energy  without entropy=      -25.19075556  energy(sigma->0) =      -25.19075556
```

So E = −1060.6491 − (−1035.3183) − (−25.1908) = −0.140 eV, against PET-MAD's −0.297. The largest force on the molecule's atoms is 0.23 eV/Å.

With NH₃:

```
       N       E                     dE             d eps       ncg     rms          rms(c)
DAV:   1    -0.105602532922E+04   -0.10560E+04   -0.11855E+01  1496   0.148E+01    0.727E+00
DAV:   2    -0.105559318289E+04    0.43215E+00   -0.19065E+00  1832   0.860E+00    0.425E+00
DAV:   3    -0.105564548366E+04   -0.52301E-01   -0.53498E-01  1856   0.335E+00    0.173E+00
DAV:   4    -0.105564261291E+04    0.28708E-02   -0.87355E-02  1856   0.224E+00    0.750E-01
DAV:   5    -0.105564259045E+04    0.22460E-04   -0.18138E-02  1752   0.783E-01    0.201E-01
DAV:   6    -0.105564262086E+04   -0.30417E-04   -0.22085E-03  1752   0.388E-01    0.146E-01
DAV:   7    -0.105564340197E+04   -0.78110E-03   -0.10823E-03  1448   0.155E-01    0.311E-02
DAV:   8    -0.105564372060E+04   -0.31863E-03   -0.13280E-04   864   0.105E-01    0.163E-02
DAV:   9    -0.105564424305E+04   -0.52246E-03   -0.12646E-04   864   0.106E-01    0.886E-03
DAV:  10    -0.105564456761E+04   -0.32456E-03   -0.73601E-05   752   0.107E-01    0.632E-03
DAV:  11    -0.105564484753E+04   -0.27992E-03   -0.16274E-04   848   0.112E-01    0.509E-03
DAV:  12    -0.105564510375E+04   -0.25622E-03   -0.14985E-04   864   0.957E-02    0.396E-03
DAV:  13    -0.105564523600E+04   -0.13225E-03   -0.79248E-05   784   0.953E-02    0.273E-03
DAV:  14    -0.105564532719E+04   -0.91188E-04   -0.58464E-05   768   0.820E-02    0.182E-03
DAV:  15    -0.105564536520E+04   -0.38011E-04   -0.39235E-05   752   0.818E-02
   1 F= -.10556454E+04 E0= -.10556454E+04  d E =-.114357E-20

  FREE ENERGIE OF THE ION-ELECTRON SYSTEM (eV)
  ---------------------------------------------------
  free  energy   TOTEN  =     -1055.64536520 eV

  energy  without entropy=    -1055.64536520  energy(sigma->0) =    -1055.64536520

 dipolmoment           0.000000      0.000000     -0.231861 electrons x Angstroem

 POSITION                                       TOTAL-FORCE (eV/Angst)
 -----------------------------------------------------------------------------------
      0.00366      4.17468     21.34408        -0.095224      0.023178      0.091758
      0.42981      2.94981     20.36058        -0.027665     -0.061703     -0.007459
      1.54852      3.67509     21.29114         0.099047     -0.042278      0.082368
      0.73054      3.84672     20.72304         0.017272      0.069548     -0.121115
      5.46909     15.87782      9.47054        -0.007080     -0.004558      0.032499
      1.81151      9.70260      9.47960        -0.011130     -0.018778      0.021190
      5.50507     11.72650      9.47849         0.001199      0.013640      0.029007
      1.85185      5.54716      9.48553        -0.007484     -0.000796      0.012307
      1.77542      0.94215     16.26015         0.005986      0.055081     -0.022683
      5.47242     11.88446     16.25886         0.013060     -0.020001     -0.028396
      1.78377     13.92210     16.25459        -0.000147      0.023243     -0.039462
      5.44713      7.74084     16.31000         0.036557     -0.074818     -0.023335
      5.53501      3.41585      9.44634         0.011302     -0.015444      0.002992
      1.78258      0.86691      9.51442         0.014143      0.025218     -0.016962
      1.74853      5.65188     16.34193        -0.013370     -0.064916      0.009829
      5.45654      3.06906     16.27582        -0.005127      0.019759      0.017562
      0.74917      3.55039      7.68476         0.028480     -0.045398      0.021622
      4.33011      0.73296      7.69485        -0.010297      0.042415      0.034828
      4.38030     13.79678      7.80354         0.025355     -0.026553     -0.010360
      0.43881     15.94799      7.80995         0.023425     -0.017536     -0.055064
      4.21097      5.54865      7.81763         0.014857     -0.000967      0.014805
      0.48769     11.65766      7.81678        -0.005932     -0.026356     -0.011054
      0.71098      7.60856      7.82255         0.001615      0.003250      0.005762
      4.19163      9.75983      7.82641         0.006640      0.008380      0.004742
      3.11590     11.66842     11.13494         0.023923      0.021356     -0.019635
      6.60847     13.81977     11.14271        -0.005388      0.030882     -0.033913
      6.82436      9.76579     11.14362        -0.017262      0.018889     -0.030647
      3.10529     15.87509     11.14445         0.018683      0.005260     -0.073009
      6.88245      5.47355     11.15687        -0.046414     -0.011787     -0.006258
      2.93998      7.63433     11.15951        -0.040479      0.042057     -0.019294
      2.99086      3.54279     11.25713        -0.018202      0.023665     -0.041364
      6.56370      0.73983     11.26146        -0.017052     -0.002811     -0.039399
      4.32816      5.72474     14.53548        -0.018843      0.043264      0.031026
      0.64709      2.97019     14.50930         0.025615     -0.029489      0.016019
      0.67211     16.00689     14.58687         0.014437     -0.012641      0.030224
      4.11929      0.99239     14.56635         0.028373      0.030662      0.072882
      0.41561      7.70672     14.62528         0.022960      0.021945      0.047879
      4.16054     13.84209     14.59255         0.026360      0.015115      0.052524
      4.35132      9.79310     14.60961        -0.042359      0.034666      0.003669
      0.46969     11.94916     14.60966         0.017686     -0.041068      0.006591
      6.79934     13.84533     17.90735        -0.035772      0.020454      0.037758
      2.90515     16.01107     17.90771         0.030557     -0.076526      0.015037
      3.10166     11.98387     17.92405        -0.016529     -0.041011      0.039563
      6.80526      0.94652     17.94792        -0.009757      0.037609     -0.051757
      3.09515      7.74709     17.99669        -0.042208      0.016984     -0.026509
      6.56547      9.81762     17.95839         0.016041      0.004466      0.017214
      6.55507      5.73491     18.08673        -0.055116      0.045697     -0.037130
      2.90113      2.92801     18.05715         0.025263     -0.061248     -0.036850
 -----------------------------------------------------------------------------------
    total drift:                               -0.136434     -0.024782     -0.050118
```

For NH₃ alone:

```
  FREE ENERGIE OF THE ION-ELECTRON SYSTEM (eV)
  ---------------------------------------------------
  free  energy   TOTEN  =       -20.19720939 eV

  energy  without entropy=      -20.19720939  energy(sigma->0) =      -20.19720939
```

So E = −1055.6454 − (−1035.3183) − (−20.1972) = −0.130 eV, against PET-MAD's −0.157. The largest force on the molecule's atoms is 0.14 eV/Å.

With H₂O:

```
       N       E                     dE             d eps       ncg     rms          rms(c)
DAV:   1    -0.105089964084E+04   -0.10509E+04   -0.11668E+01  1496   0.147E+01    0.717E+00
DAV:   2    -0.105049382630E+04    0.40581E+00   -0.18885E+00  1840   0.872E+00    0.425E+00
DAV:   3    -0.105054088061E+04   -0.47054E-01   -0.49962E-01  1856   0.339E+00    0.177E+00
DAV:   4    -0.105053970116E+04    0.11795E-02   -0.90091E-02  1840   0.217E+00    0.749E-01
DAV:   5    -0.105053972432E+04   -0.23162E-04   -0.19081E-02  1752   0.783E-01    0.222E-01
DAV:   6    -0.105053967429E+04    0.50030E-04   -0.27293E-03  1752   0.422E-01    0.160E-01
DAV:   7    -0.105054027436E+04   -0.60007E-03   -0.98850E-04  1376   0.162E-01    0.523E-02
DAV:   8    -0.105054062846E+04   -0.35409E-03   -0.16613E-04   896   0.117E-01    0.223E-02
DAV:   9    -0.105054106739E+04   -0.43893E-03   -0.19831E-04   920   0.117E-01    0.110E-02
DAV:  10    -0.105054132190E+04   -0.25451E-03   -0.89173E-05   784   0.107E-01    0.683E-03
DAV:  11    -0.105054165420E+04   -0.33230E-03   -0.15047E-04   824   0.997E-02    0.454E-03
DAV:  12    -0.105054182308E+04   -0.16888E-03   -0.82835E-05   784   0.997E-02    0.328E-03
DAV:  13    -0.105054204345E+04   -0.22037E-03   -0.16420E-04   880   0.868E-02    0.313E-03
DAV:  14    -0.105054207274E+04   -0.29291E-04   -0.36890E-05   752   0.885E-02
   1 F= -.10505421E+04 E0= -.10505421E+04  d E =-.300974E-25

  FREE ENERGIE OF THE ION-ELECTRON SYSTEM (eV)
  ---------------------------------------------------
  free  energy   TOTEN  =     -1050.54207274 eV

  energy  without entropy=    -1050.54207274  energy(sigma->0) =    -1050.54207274

 dipolmoment           0.000000      0.000000      0.078176 electrons x Angstroem

 POSITION                                       TOTAL-FORCE (eV/Angst)
 -----------------------------------------------------------------------------------
      3.63856      6.03473     20.05747        -0.007345      0.028172     -0.011441
      4.58261      5.65801     21.18154         0.060757      0.005293      0.049583
      3.77588      5.37483     20.74631        -0.046346     -0.056444     -0.040993
      5.46909     15.87782      9.47054        -0.009472     -0.006042      0.032771
      1.81151      9.70260      9.47960        -0.013868     -0.014956      0.019434
      5.50507     11.72650      9.47849        -0.001349      0.017761      0.029796
      1.85185      5.54716      9.48553        -0.011209     -0.000801      0.008597
      1.74466      0.90372     16.32383         0.010413      0.017307     -0.051162
      5.49642     11.84277     16.27588         0.002296     -0.008809     -0.028476
      1.79531     13.88711     16.28077         0.026056     -0.011035     -0.030719
      5.49330      7.69088     16.29940         0.004933     -0.022157     -0.021051
      5.53501      3.41585      9.44634         0.011566     -0.018172      0.000635
      1.78258      0.86691      9.51442         0.012109      0.028911     -0.018570
      1.76891      5.56541     16.34159        -0.026625     -0.049629     -0.010635
      5.42651      2.97949     16.38703        -0.014603      0.056487     -0.019683
      0.74917      3.55039      7.68476         0.024797     -0.044369      0.020148
      4.33011      0.73296      7.69485        -0.012911      0.043048      0.032417
      4.38030     13.79678      7.80354         0.022559     -0.026493     -0.013054
      0.43881     15.94799      7.80995         0.020786     -0.016696     -0.058186
      4.21097      5.54865      7.81763         0.011558     -0.000869      0.012376
      0.48769     11.65766      7.81678        -0.007635     -0.026746     -0.013870
      0.71098      7.60856      7.82255        -0.000620      0.002834      0.003951
      4.19163      9.75983      7.82641         0.003755      0.008054      0.001510
      3.11590     11.66842     11.13494         0.024522      0.017877     -0.012641
      6.60847     13.81977     11.14271        -0.006928      0.025539     -0.029158
      6.82436      9.76579     11.14362        -0.014047      0.015016     -0.030929
      3.10529     15.87509     11.14445         0.016621      0.004882     -0.061327
      6.88245      5.47355     11.15687        -0.050540     -0.018795     -0.008238
      2.93998      7.63433     11.15951        -0.035551      0.034543     -0.013318
      2.99086      3.54279     11.25713        -0.035032      0.018453     -0.024732
      6.56370      0.73983     11.26146        -0.021323     -0.005537     -0.020341
      4.34772      5.65914     14.56102         0.030495      0.014821      0.036778
      0.59895      2.92707     14.56300        -0.004708     -0.023792      0.046640
      0.67537     15.95898     14.61878        -0.026385      0.007234     -0.011865
      4.08479      0.98264     14.60784         0.031132     -0.030376      0.065612
      0.44740      7.63650     14.61797         0.014133      0.034486      0.062376
      4.18188     13.80539     14.62093         0.016916      0.008327      0.053258
      4.39383      9.74643     14.61073         0.004423      0.002541     -0.033460
      0.49224     11.91162     14.62765         0.013868     -0.021905      0.030479
      6.81935     13.78399     17.93985        -0.020647      0.043337      0.041431
      2.89129     15.96459     17.95409         0.005112      0.002970      0.033555
      3.12824     11.93501     17.94031        -0.022379     -0.018972      0.036870
      6.77682      0.84905     17.98591        -0.025298     -0.052630     -0.046620
      3.09262      7.74691     17.95108         0.009351     -0.000879     -0.011705
      6.59929      9.76583     17.95956         0.012784      0.018395      0.052128
      6.57672      5.70851     18.12390         0.007398      0.041595     -0.015044
      2.83720      2.87624     18.14271         0.016479     -0.021779     -0.033127
 -----------------------------------------------------------------------------------
    total drift:                               -0.013717     -0.045124      0.025761
```

For H₂O alone:

```
  FREE ENERGIE OF THE ION-ELECTRON SYSTEM (eV)
  ---------------------------------------------------
  free  energy   TOTEN  =       -15.06444121 eV

  energy  without entropy=      -15.06444121  energy(sigma->0) =      -15.06444121
```

So E = −1050.5421 − (−1035.3183) − (−15.0644) = −0.159 eV, against PET-MAD's −0.155. The largest force on the molecule's atoms is 0.08 eV/Å.

With H₂O, split:

```
       N       E                     dE             d eps       ncg     rms          rms(c)
DAV:   1    -0.105067256240E+04   -0.10507E+04   -0.12111E+01  1504   0.156E+01    0.726E+00
DAV:   2    -0.105020759984E+04    0.46496E+00   -0.20047E+00  1856   0.875E+00    0.426E+00
DAV:   3    -0.105025371027E+04   -0.46110E-01   -0.58768E-01  1856   0.397E+00    0.179E+00
DAV:   4    -0.105025048679E+04    0.32235E-02   -0.11681E-01  1824   0.261E+00    0.766E-01
DAV:   5    -0.105025035230E+04    0.13449E-03   -0.21163E-02  1824   0.920E-01    0.206E-01
DAV:   6    -0.105025051807E+04   -0.16577E-03   -0.32314E-03  1800   0.434E-01    0.167E-01
DAV:   7    -0.105025104058E+04   -0.52251E-03   -0.91768E-04  1408   0.185E-01    0.800E-02
DAV:   8    -0.105025170969E+04   -0.66911E-03   -0.44073E-04  1224   0.133E-01    0.226E-02
DAV:   9    -0.105025205228E+04   -0.34260E-03   -0.11620E-04   864   0.110E-01    0.134E-02
DAV:  10    -0.105025244840E+04   -0.39611E-03   -0.79907E-05   792   0.897E-02    0.653E-03
DAV:  11    -0.105025284192E+04   -0.39352E-03   -0.15749E-04   856   0.106E-01    0.482E-03
DAV:  12    -0.105025304828E+04   -0.20636E-03   -0.10748E-04   800   0.896E-02    0.421E-03
DAV:  13    -0.105025321171E+04   -0.16343E-03   -0.72706E-05   768   0.962E-02    0.264E-03
DAV:  14    -0.105025330994E+04   -0.98230E-04   -0.64341E-05   784   0.834E-02    0.190E-03
DAV:  15    -0.105025333143E+04   -0.21492E-04   -0.39926E-05   752   0.832E-02
   1 F= -.10502533E+04 E0= -.10502533E+04  d E =-.511543E-12

  FREE ENERGIE OF THE ION-ELECTRON SYSTEM (eV)
  ---------------------------------------------------
  free  energy   TOTEN  =     -1050.25333143 eV

  energy  without entropy=    -1050.25333143  energy(sigma->0) =    -1050.25333143

 dipolmoment           0.000000      0.000000     -0.125299 electrons x Angstroem

 POSITION                                       TOTAL-FORCE (eV/Angst)
 -----------------------------------------------------------------------------------
      6.74881      5.95747     18.16130         0.005166     -0.072581      0.082294
      4.72359      5.84172     19.62366         0.025694     -0.047672      0.020091
      6.89029      6.24337     17.24482         0.010180      0.067147     -0.128611
      5.46909     15.87782      9.47054        -0.002050     -0.017469      0.021645
      1.81151      9.70260      9.47960        -0.007040     -0.024184      0.026305
      5.50507     11.72650      9.47849        -0.005184      0.007069      0.030717
      1.85185      5.54716      9.48553        -0.013564      0.007531      0.016180
      1.71145      0.86895     16.41454         0.080266      0.032312     -0.091980
      5.59624     11.78083     16.28199        -0.013135     -0.050208     -0.070519
      1.89376     13.83993     16.29931         0.013754     -0.001133     -0.083878
      5.75166      7.56732     16.27194        -0.044580     -0.034148      0.042845
      5.53501      3.41585      9.44634         0.016018      0.000380      0.004778
      1.78258      0.86691      9.51442         0.015981      0.026794     -0.025568
      1.58297      5.66074     16.39803         0.018577     -0.009708      0.000166
      5.44327      3.01539     16.57357        -0.028501      0.125716      0.009365
      0.74917      3.55039      7.68476         0.025038     -0.053042      0.016576
      4.33011      0.73296      7.69485        -0.013275      0.036696      0.033036
      4.38030     13.79678      7.80354         0.023932     -0.024276     -0.011406
      0.43881     15.94799      7.80995         0.020965     -0.020251     -0.056958
      4.21097      5.54865      7.81763         0.016133     -0.008358      0.011447
      0.48769     11.65766      7.81678        -0.007475     -0.028369     -0.016728
      0.71098      7.60856      7.82255        -0.000050     -0.002005      0.001973
      4.19163      9.75983      7.82641         0.008119      0.007133     -0.001089
      3.11590     11.66842     11.13494         0.038537      0.008774     -0.004157
      6.60847     13.81977     11.14271        -0.000582      0.026598     -0.033238
      6.82436      9.76579     11.14362        -0.012991      0.019710     -0.044788
      3.10529     15.87509     11.14445         0.033806      0.008978     -0.033405
      6.88245      5.47355     11.15687        -0.051276     -0.035278     -0.011166
      2.93998      7.63433     11.15951         0.003636      0.020211     -0.052888
      2.99086      3.54279     11.25713        -0.045761      0.009849      0.002875
      6.56370      0.73983     11.26146        -0.021554     -0.007889      0.010421
      4.40149      5.56645     14.64518        -0.015162      0.024930      0.001571
      0.54820      2.90843     14.66954         0.016320      0.007430      0.031210
      0.79504     15.95870     14.62124        -0.049555      0.026900      0.034463
      4.14827      1.14268     14.75123        -0.046658     -0.008907      0.062992
      0.63043      7.67623     14.48093         0.011002     -0.028482      0.009870
      4.27000     13.77431     14.64208         0.026456      0.030655      0.048431
      4.49031      9.69572     14.64675        -0.017204     -0.026521      0.046003
      0.57437     11.91995     14.60130         0.001652     -0.042209      0.026290
      6.91708     13.73220     17.94830        -0.016045      0.063138      0.053956
      2.96265     15.93778     17.97009         0.047125      0.000385      0.067027
      3.21682     11.87564     17.94222         0.029143     -0.024572      0.016548
      6.76246      0.72121     18.03961        -0.030224      0.012459      0.017008
      3.43146      7.47485     18.12925        -0.011900      0.007134     -0.031794
      6.76015      9.72492     17.94694         0.029154     -0.039346      0.000083
      5.83650      4.84025     20.32695        -0.072031      0.031815     -0.035848
      2.75078      2.83208     18.24281         0.009141     -0.003139     -0.012150
 -----------------------------------------------------------------------------------
    total drift:                               -0.075692      0.116184      0.029853
```

So E = −1050.2533 − (−1035.3183) − (−15.0644) = 0.129 eV, against PET-MAD's 0.124. The largest force on the molecule's atoms is 0.15 eV/Å.

### Result

| Molecule | PET-MAD (eV) | DFT at that geometry, where checked (eV) | Closest contacts (Å) |
| --- | --- | --- | --- |
| CO₂ | −0.30 | −0.14 | O–I 3.90, C–I 3.91 |
| NH₃ | −0.16 | −0.13 | H–I 3.30, N–I 3.56 |
| H₂O | −0.16 | −0.16 | H–I 2.77, O–I 3.73 |
| CO | −0.11 |  | C–I 3.77, O–I 3.85 |
| H₂O, split | 0.12 or lower | 0.13 | H–I 1.65, O–Sc 2.00 |

DFT differs from PET-MAD by +0.16, +0.03, 0.00 and +0.01 eV. The largest in size, 0.16 eV, is taken as PET-MAD's error bar for the molecules that were checked.

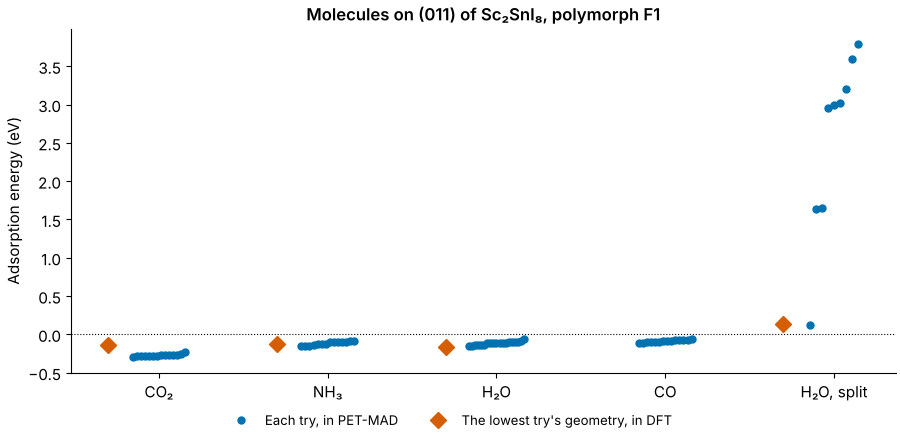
The adsorption energy at the end of each try that counts. Below zero the molecule is bound.

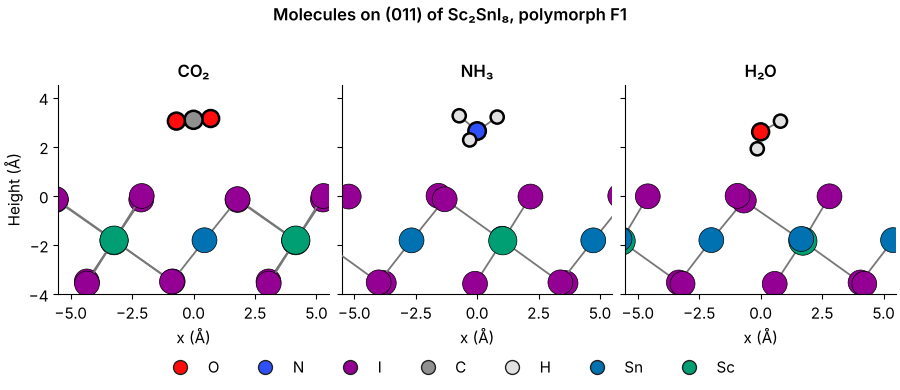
The geometries of the most strongly bound molecules in PET-MAD, seen along y, with a slice of the slab 7.2 Å deep. The molecule's atoms have heavy outlines and are drawn in front, and heights are from the face's outermost atom, which can lie outside the slice.

### Limits

These are static energies at 0 K for one molecule in each cell, with no zero-point energy or entropy. No barrier to splitting was calculated, and a search from random starts can miss the lowest site. Molecules with a spin, such as O₂, were left out, as PET-MAD has none. CO₂ was only started straight, and its lowest try stayed nearly so. Bent and bonded to the face, it might bind far more strongly. The lowest try of H₂O, split hadn't finished relaxing, so its energy is an upper bound in PET-MAD. Under H₂O, split, an atom of the face moves 2.5 Å.

## Native point defects in polymorph F1 of Sc₂SnI₈

### The set-up

The host is state F1-1, which belongs to polymorph F1. Its space group is P-1, with 22 atoms in its smallest cell.

Each defect is put in a supercell of 66 atoms, whose edges are 13.16, 13.23 and 16.88 Å and whose angles are 83.2°, 75.7° and 65.6°. A defect lies 13.16 Å from its nearest image. The supercell's vectors are the rows (−1, −1, 0), (−2, 1, 0) and (0, 0, −1) in the small cell's. The cell is held at the perfect crystal's size and shape, as suits a dilute defect, and all the atoms move, with no symmetry imposed.

The energies are from VASP in r²SCAN+rVV10, with plane waves to 330 eV and lighter PAW datasets than the crystal's own relaxation had, as is usual for supercells. The supercell has one k-point, (0.188, −0.188, −0.417), chosen so that the waves of the shortest lattice vectors are small there, which is meant to average a defect level's dispersion. A second point, (0.272, 0.270, −0.417), is used to measure the error of that choice. VASP's output for the small cell, with these settings, ended as follows.

```
       N       E                     dE             d eps       ncg     rms          rms(c)
DAV:   1    -0.508697431968E+03   -0.50870E+03   -0.46591E+00  4470   0.849E+00    0.510E+00
DAV:   2    -0.508552105219E+03    0.14533E+00   -0.61585E-01  4950   0.442E+00    0.313E+00
DAV:   3    -0.508557844102E+03   -0.57389E-02   -0.68903E-02  5020   0.128E+00    0.144E+00
DAV:   4    -0.508556837893E+03    0.10062E-02   -0.10247E-02  4720   0.449E-01    0.244E-01
DAV:   5    -0.508556944491E+03   -0.10660E-03   -0.15539E-03  4830   0.151E-01    0.218E-01
DAV:   6    -0.508556948273E+03   -0.37822E-05   -0.97448E-05  3940   0.362E-02
   1 F= -.50855695E+03 E0= -.50855695E+03  d E =-.918473E-78

  free  energy   TOTEN  =      -508.55694827 eV
  energy  without entropy=     -508.55694827  energy(sigma->0) =     -508.55694827
```

VASP's last iterations for it, and its energy in eV, were these.

```
       N       E                     dE             d eps       ncg     rms          rms(c)
...
DAV:  11    -0.152568436691E+04    0.19205E-02   -0.17611E-03   632   0.139E-01    0.427E-01
DAV:  12    -0.152568371587E+04    0.65104E-03   -0.51243E-03   640   0.113E-01    0.194E-01
DAV:  13    -0.152568464590E+04   -0.93003E-03   -0.22114E-03   568   0.121E-01    0.302E-01
DAV:  14    -0.152568376008E+04    0.88583E-03   -0.75695E-04   448   0.118E-01    0.102E-01
DAV:  15    -0.152568366967E+04    0.90408E-04   -0.18574E-03   592   0.664E-02    0.624E-02
DAV:  16    -0.152568372965E+04   -0.59979E-04   -0.62465E-04   520   0.405E-02
   1 F= -.15256837E+04 E0= -.15256837E+04  d E =-.805114E-57

  free  energy   TOTEN  =     -1525.68372965 eV
  energy  without entropy=    -1525.68372965  energy(sigma->0) =    -1525.68372965
```

With the second sampling of k, which measures the error of the first, it gave this.

```
   1 F= -.15256804E+04 E0= -.15256804E+04  d E =-.587595E-59
```

Its levels round the gap, in eV, were these.

```
 k-point     1 :       0.1880   -0.1880   -0.4170
  band No.  band energies     occupation
    271       2.0630      2.00000
    272       2.1379      2.00000
    273       2.1680      2.00000
    274       2.2379      2.00000
    275       2.2849      2.00000
    276       2.4622      2.00000
    277       4.4305      0.00000
    278       4.4605      0.00000
    279       4.4611      0.00000
    280       4.4775      0.00000
    281       4.5011      0.00000
    282       4.5079      0.00000
```

It printed this electrostatic potential at each atom, as an electron's energy in eV. Its atoms are Sc 1 to 12, Sn 13 to 18 and I 19 to 66.

```
       1 -53.4002       2 -53.3574       3 -53.4002       4 -53.3572       5 -53.4002
       6 -53.3573       7 -53.4000       8 -53.3572       9 -53.4001      10 -53.3573
      11 -53.4003      12 -53.3572      13-109.5501      14-109.5502      15-109.5501
      16-109.5502      17-109.5502      18-109.5501      19 -97.7461      20 -97.5472
      21 -97.7494      22 -97.5541      23 -97.5313      24 -97.5201      25 -97.7492
      26 -97.5454      27 -97.5457      28 -97.5312      29 -97.5472      30 -97.5202
      31 -97.5538      32 -97.5469      33 -97.5473      34 -97.7458      35 -97.7459
      36 -97.5473      37 -97.7498      38 -97.5543      39 -97.5315      40 -97.5198
      41 -97.7495      42 -97.5457      43 -97.5457      44 -97.5314      45 -97.5474
      46 -97.5201      47 -97.5541      48 -97.5470      49 -97.5470      50 -97.7457
      51 -97.7456      52 -97.5473      53 -97.7493      54 -97.5540      55 -97.5314
      56 -97.5205      57 -97.7495      58 -97.5458      59 -97.5458      60 -97.5314
      61 -97.5474      62 -97.5201      63 -97.5538      64 -97.5469      65 -97.5469
      66 -97.7460
```

With these settings the largest force in the small cell was 0.034 eV/Å, so its atoms were relaxed again, which left 0.013 eV/Å on a 4×3×2 mesh. The perfect supercell's energy is −1525.6837 eV, or −23.1164 eV per atom, against −508.5569/22 = −23.1162 from the small cell on that mesh. Defects are compared with the perfect supercell, and the second sampling shows how much of that difference cancels.

A defect's formation energy is

E_f = E_defect − E_perfect + E_corr − Σ n_i μ_i + q (E_v + E_F),

where n_i atoms of element i are added from a reservoir at the chemical potential μ_i, q is the defect's charge, E_v is the top of the valence band, E_F is the Fermi level above it, and E_corr removes what the charge owes to the cell's finite size. The sections that follow find each term.

### The band edges and the screening

These are the small cell's levels, in eV, at the k-points that hold the valence band's top and the conduction band's bottom.

```
 k-point     8 :       0.0000    0.0000    0.5000
  band No.  band energies     occupation
     89       1.8033      2.00000
     90       1.9466      2.00000
     91       2.2059      2.00000
     92       2.4854      2.00000
     93       4.4319      0.00000
     94       4.4913      0.00000
     95       4.5594      0.00000

 k-point     6 :       0.5000    0.3333    0.0000
  band No.  band energies     occupation
     90       1.7154      2.00000
     91       2.1067      2.00000
     92       2.1642      2.00000
     93       4.4083      0.00000
     94       4.4592      0.00000
     95       4.5888      0.00000
     96       4.6331      0.00000
```

In the small cell the valence band's top is at 2.485 eV and the conduction band's bottom at 4.408 eV, from the cell's mean electrostatic potential. That is a gap of 1.92 eV, against 1.91 eV with the fuller PAW datasets and cutoff of the crystal's own relaxation.

A semilocal gap is too narrow, and it's mostly the edges that are wrong, while a localised level stays nearly put against the mean potential. So the edges were also calculated in HSE06, at the same geometry, and both functionals were given the same 3×2×1 mesh.

r²SCAN+rVV10 gave these levels at the two edges.

```
 k-point     3 :       0.0000    0.5000    0.0000
  band No.  band energies     occupation
     89       1.6228      2.00000
     90       1.6774      2.00000
     91       2.0482      2.00000
     92       2.4312      2.00000
     93       4.4930      0.00000
     94       4.5135      0.00000
     95       4.6684      0.00000

 k-point     2 :       0.3333    0.0000    0.0000
  band No.  band energies     occupation
     90       1.7713      2.00000
     91       2.0637      2.00000
     92       2.3093      2.00000
     93       4.4298      0.00000
     94       4.4444      0.00000
     95       4.5702      0.00000
     96       4.6043      0.00000
```

HSE06 gave these levels at the two edges.

```
 k-point     3 :       0.0000    0.5000    0.0000
  band No.  band energies     occupation
     89       1.2678      2.00000
     90       1.3349      2.00000
     91       1.7833      2.00000
     92       2.1888      2.00000
     93       4.8965      0.00000
     94       4.9457      0.00000
     95       5.0880      0.00000

 k-point     2 :       0.3333    0.0000    0.0000
  band No.  band energies     occupation
     90       1.4219      2.00000
     91       1.7924      2.00000
     92       2.0596      2.00000
     93       4.8396      0.00000
     94       4.8525      0.00000
     95       4.9921      0.00000
     96       5.0255      0.00000
```

| Edge on that mesh | r²SCAN+rVV10 (eV) | HSE06 (eV) | Shift (eV) |
|---|---|---|---|
| Valence top | 2.431 | 2.189 | −0.242 |
| Conduction bottom | 4.430 | 4.840 | +0.410 |

With those shifts E_v = 2.485 + (−0.242) = 2.243 eV, and the gap is 4.408 + (0.410) − (2.243) = 2.58 eV. All Fermi levels and transition levels below are measured from this E_v. The defects' own energies stay those of r²SCAN+rVV10. Spin–orbit coupling is left out.

A charged defect is screened by both the electrons and the relaxed ions, so its correction needs the static permittivity.

The tensor is the one that DFT gave for this polymorph's dielectric response, and its principal values are 5.1, 11.8 and 13.5.

| Static permittivity | x | y | z |
|---|---|---|---|
| x | 13.45 | −0.21 | 0.02 |
| y | −0.21 | 5.71 | −1.88 |
| z | 0.02 | −1.88 | 11.17 |

### The chemical potentials

The potentials must add up to the crystal's energy, and mustn't be so high that another phase would grow instead. From the competing phases that the structure search had relaxed in its learned potential, those that bound this region were picked, with the pure elements, and calculated with the supercells' settings. Each takes the form that that potential puts lowest at 0 K, or a nearly equal one, so molecular elements are solids or lone molecules with no thermal energy. A phase whose cell had already been relaxed in DFT, for the crystal's stability, keeps that cell, and only its atoms move. A large or difficult phase's cell was relaxed in the machine-learned potential that the table names, and only its atoms in DFT.

VASP's last line for each phase is this, with the cell that it's for.

```
Sn8I32          1 F= -.98966789E+03 E0= -.98966789E+03  d E =-.226578E-25
Sc2             1 F= -.22179520E+02 E0= -.22170399E+02  d E =-.182421E-01
Sc2I6           1 F= -.17975524E+03 E0= -.17975524E+03  d E =-.109450E-29
Sn10I20         1 F= -.74584632E+03 E0= -.74584632E+03  d E =-.883146E-19
I4              1 F= -.97364301E+02 E0= -.97364301E+02  d E =-.122608E-12
Sn2             1 F= -.48671378E+02 E0= -.48671125E+02  d E =-.505416E-03
```

A phase's energy is its E0 over its atoms, and its formation energy is that less the pure elements' in the same proportions. For the crystal that is −23.1162 − (0.1818 × (−11.0852) + 0.0909 × (−24.3356) + 0.7273 × (−24.3411)) = −1.186 eV per atom.

| Phase | Space group | Energy (eV/atom) | Formation energy (eV/atom) | In the learned potential | Source |
|---|---|---|---|---|---|
| SnI₄ | Pa-3 | −24.7417 | −0.402 | −0.435 | DFT, in PET-MAD's cell |
| Sc | P6_3/mmc | −11.0852 | 0.000 | 0.000 | DFT |
| ScI₃ | R-3 | −22.4694 | −1.442 | −1.441 | DFT |
| SnI₂ | P3m1 | −24.8615 | −0.522 | −0.531 | DFT |
| I | Cmce | −24.3411 | 0.000 | 0.000 | DFT |
| Sn | Fd-3m | −24.3356 | 0.000 | 0.000 | DFT |
| Sc₂SnI₈ | P-1 | −23.1162 | −1.186 |  | DFT |

With these settings the crystal lies 6 meV per atom above a mixture of ScI₃ and SnI₂, so no chemical potentials make it stable. A choice has to be made, and the one made here is to raise every other phase by those 6 meV per atom. The crystal then just touches that mixture, and the potentials can move only as far as the mixture's own can. This describes a metastable crystal that is kept from splitting, and a potential can exceed its pure element's by that much.

Writing Δμ for a potential less the pure element's, the crystal requires 0.1818 Δμ(Sc) + 0.0909 Δμ(Sn) + 0.7273 Δμ(I) = −1.186 eV. The region's corners are these, in eV.

| Δμ(Sc) | Δμ(Sn) | Δμ(I) | Phases that it touches |
|---|---|---|---|
| −5.10 | −1.12 | −0.22 | SnI₄, ScI₃, SnI₂ |
| −3.41 | 0.01 | −0.78 | ScI₃, SnI₂, Sn |

Two conditions are followed in full, each the mean of the corners at one extreme. I-rich, where the crystal touches SnI₄, ScI₃ and SnI₂, has Δμ = −5.10 eV for Sc, −1.12 eV for Sn and −0.22 eV for I. I-poor, where the crystal touches ScI₃, SnI₂ and Sn, has Δμ = −3.41 eV for Sc, 0.01 eV for Sn and −0.78 eV for I.

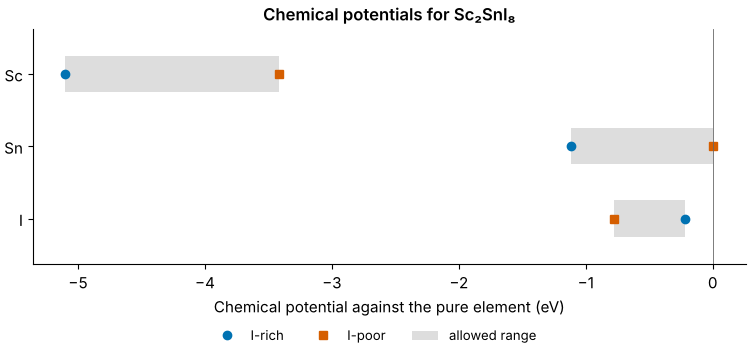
The range over which each element's chemical potential can vary, and its values under the two conditions that are used. The ranges aren't independent, since the potentials must add up to the crystal's own energy.

### Choosing each defect's site

The small cell has 11 distinct sites, and the widest corners of the atoms' Voronoi cells give 8 distinct voids. Its vectors are (7.393, −0.005, −0.006), (3.663, 7.151, 0.004) and (3.671, 1.999, 16.352) Å.

| Site | Fractional coordinates | In the small cell | Nearest atom (Å) |
|---|---|---|---|
| Sc1 | 0.250 0.559 0.441 | 2 |  |
| Sc2 | 0.245 0.800 0.199 | 2 |  |
| Sn1 | 0.744 0.930 0.075 | 2 |  |
| I1 | 0.264 0.146 0.114 | 2 |  |
| I2 | 0.807 0.768 0.475 | 2 |  |
| I3 | 0.219 0.691 0.049 | 2 |  |
| I4 | 0.278 0.894 0.349 | 2 |  |
| I5 | 0.685 0.591 0.164 | 2 |  |
| I6 | 0.804 0.014 0.229 | 2 |  |
| I7 | 0.692 0.342 0.414 | 2 |  |
| I8 | 0.781 0.536 0.710 | 2 |  |
| void 1 | 0.032 0.475 0.996 | 2 | 3.01 |
| void 2 | 0.537 0.327 0.118 | 2 | 2.99 |
| void 3 | 0.265 0.318 0.682 | 2 | 2.99 |
| void 4 | 0.495 0.907 0.619 | 2 | 2.97 |
| void 5 | 0.022 0.718 0.738 | 2 | 2.93 |
| void 6 | 0.989 0.005 0.497 | 1 | 2.91 |
| void 7 | 0.134 0.742 0.897 | 2 | 2.69 |
| void 8 | 0.390 0.357 0.991 | 2 | 2.69 |

Every vacancy, interstitial and antisite was first relaxed, shaken and neutral, in the potential PET-MAD, with the far atoms held, and the lowest site of each kind went on to DFT. Cations and anions were put on one another's sites only where their electronegativities are close. Such a potential knows no charge states, so a charged defect may prefer another site. The table gives the energy that it returned for each, in eV, with a star where the relaxation hadn't ended. The perfect supercell's was −241.940.

| Defect | Sites | Chosen |
|---|---|---|
| Sc vacancy | Sc1 −229.873; Sc2 −230.578 | Sc2 |
| Sc interstitial | void 1 −247.291; void 2 −247.609; void 3 −248.048; void 4 −247.538; void 5 −247.688; void 6 −247.575; void 7 −246.931; void 8 −247.035 | void 3 |
| Sc-on-Sn antisite | Sn1 −245.713 | Sn1 |
| Sn vacancy | Sn1 −236.190 | Sn1 |
| Sn interstitial | void 1 −244.666; void 2 −244.758; void 3 −245.119; void 4 −244.766; void 5 −244.863; void 6 −244.483; void 7 −244.693; void 8 −243.973 | void 3 |
| Sn-on-Sc antisite | Sc1 −237.216; Sc2 −237.295 | Sc2 |
| I vacancy | I1 −238.518; I2 −238.324; I3 −238.494; I4 −238.309; I5 −238.587; I6 −238.601; I7 −238.302; I8 −238.310 | I6 |
| I interstitial | void 1 −241.620; void 2 −241.326; void 3 −241.401; void 4 −241.099; void 5 −241.018; void 6 −240.837; void 7 −241.226; void 8 −241.488 | void 1 |

Together these 38 relaxations took 2 min of wall time on 60 CPU cores.

### How a charged supercell is read

A charged supercell has a neutralising background, and its charge meets its own images. The correction is that of Kumagai and Oba: the energy of a point charge's lattice in the permittivity above is taken away, and so is q times the constant by which the potential at the far atoms differs from that point charge's. The scatter about that constant, to which strain, shifted layers and any carrier held far from the defect also add, goes into the error bar. One thing is added to their method. A host atom whose potential misses the far atoms' median by over 1.5 V, and five times their median miss, has usually changed its charge or its bonds. So it and its nearest neighbours aren't counted among the far atoms.

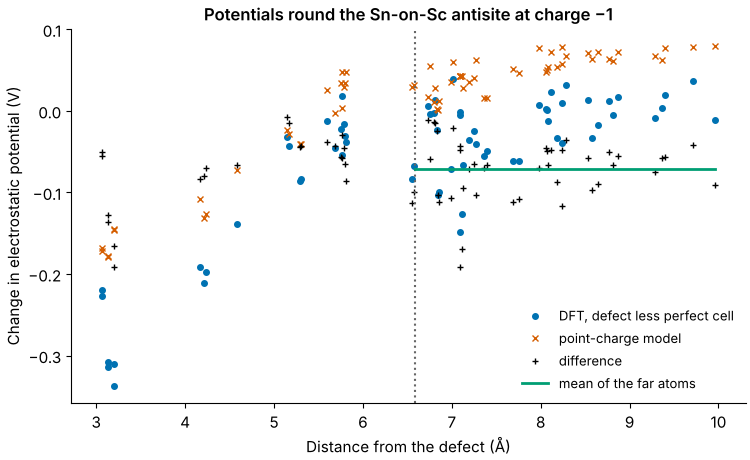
The change in potential at each atom round the Sn-on-Sc antisite at charge −1, against that of a screened point charge. Beyond the dotted line, at 6.58 Å, the difference averages −0.071 V and scatters by 0.038 V.

Each defect's orbitals are measured from the perfect supercell's highest filled level, 2.462 eV, after aligning the two cells' mean potentials. Those well inside its gap, which ends at 1.97 eV on this scale, are listed, with the last filled and first empty ones. That highest level isn't E_v, since the supercell's one k-point misses the true band edges. In the same functional those lie at 0.02 and 1.95 eV on this scale. Atoms are numbered as in each supercell.

An orbital spans 1/Σw² atoms, where w are its shares in the atoms' spheres. The perfect supercell's highest filled and lowest empty orbitals span 41.5 and 10.7. A carrier counts as gone to a band if its orbital spans over 40% as many atoms as that band's, and lies no more than 0.35 eV into the gap from it. If the orbital closely resembles the band's own, twice that depth is allowed. An orbital that spans at most 12 atoms, and is centred within 3.2 Å of the defect, always counts as the defect's own. So does one that is mostly on a single ion, or whose band's edge is itself a level of single ions.

### The defects, one by one

Each energy's error bar adds these in quadrature, in this order: its change with the second sampling of k, the charge times the scatter of the far atoms' potentials, and the energy that the optimiser still expected to gain, or that of the last three steps where a large force was left. The sum goes up to the next 0.01 eV, unless it's within 0.003 eV of the one below, and is never under 0.01 eV. In VASP's lines F is the free energy and E0 the energy without smearing, which is the one used, and the count of steps starts again whenever the program did. Each defect's first charges were guessed from its ions' nominal charges or valence electrons, and go up to three steps towards neutral or just past it. The cheaper defects at least got a further charge where the last had a half-filled level or lost a carrier to a band, and some a second start where two charges had relaxed to different structures. Where a cation can lose or gain a lone pair, a charge two away from the nominal one was also started that way, though its carriers may have ended elsewhere, as its orbitals show. A transition level's error bar is found in the same way, from the difference of its two states' changes with k and from their other parts, over the change of charge.

The nominal charges, +3 for Sc, +2 for Sn and −1 for I, balance the formula and choose the charges and dopants that are tried. They needn't be the ions' real ones.

#### The Sc vacancy, on site Sc2

##### Charge +1

VASP printed this energy after each step of the relaxation, in eV, and then these last iterations.

```
   1 F= -.15078636E+04 E0= -.15078631E+04  d E =-.102170E-02  mag=     1.9566
   1 F= -.15091012E+04 E0= -.15091012E+04  d E =-.150910E+04  mag=     0.0001
   2 F= -.15096687E+04 E0= -.15096687E+04  d E =-.150967E+04  mag=     0.0000
   3 F= -.15098149E+04 E0= -.15098149E+04  d E =-.150981E+04  mag=     0.0004
   4 F= -.15099424E+04 E0= -.15099424E+04  d E =-.150994E+04  mag=     0.0000
   5 F= -.15100296E+04 E0= -.15100296E+04  d E =-.151003E+04  mag=    -0.0001
   6 F= -.15100770E+04 E0= -.15100770E+04  d E =-.151008E+04  mag=    -0.0001
   7 F= -.15100927E+04 E0= -.15100927E+04  d E =-.151009E+04  mag=    -0.0003
   8 F= -.15100984E+04 E0= -.15100984E+04  d E =-.151010E+04  mag=    -0.0001
   9 F= -.15101006E+04 E0= -.15101006E+04  d E =-.151010E+04  mag=     0.0001
  10 F= -.15101031E+04 E0= -.15101031E+04  d E =-.151010E+04  mag=     0.0001
  11 F= -.15101047E+04 E0= -.15101047E+04  d E =-.151010E+04  mag=    -0.0001
   1 F= -.15101065E+04 E0= -.15101065E+04  d E =-.452304E-07  mag=     0.0000

       N       E                     dE             d eps       ncg     rms          rms(c)
...
DAV:   2    -0.151015755957E+04    0.22032E+00   -0.11816E+00  1368   0.291E+00    0.167E+00
DAV:   3    -0.151011233169E+04    0.45228E-01   -0.20202E-01  1320   0.127E+00    0.880E-01
DAV:   4    -0.151010560990E+04    0.67218E-02   -0.80888E-02  1544   0.567E-01    0.447E-01
DAV:   5    -0.151010661408E+04   -0.10042E-02   -0.21605E-02  1672   0.271E-01    0.378E-01
DAV:   6    -0.151010663000E+04   -0.15927E-04   -0.28794E-03  1312   0.130E-01    0.234E-01
DAV:   7    -0.151010650069E+04    0.12931E-03   -0.40559E-04   752   0.676E-02
   1 F= -.15101065E+04 E0= -.15101065E+04  d E =-.452304E-07  mag=     0.0000

  free  energy   TOTEN  =     -1510.10650069 eV
  energy  without entropy=    -1510.10650064  energy(sigma->0) =    -1510.10650067
```

It started from the perfect crystal's positions, with the bonds round one or two ions bent to hold the extra charge, slightly shaken. In 13 steps F fell by 2.24 eV, E0 ended at −1510.1065 eV, and the largest force ended at 0.036 eV/Å. The cell's moment is 0.00 μB.

Its atoms are Sc 1 to 11, Sn 12 to 17 and I 18 to 65. These are the relaxed atoms nearest to the defect, and any others that moved far or hold much spin, with the moments that VASP found in their spheres.

| Atom | From the defect (Å) | Offset x, y, z (Å) | Moved (Å) | Moment (μB) |
|---|---|---|---|---|
| I64 | 2.55 | −0.85 −1.91 1.46 | 0.40 | −0.31 |
| I53 | 2.64 | 0.94 0.77 2.34 | 0.31 | −0.32 |
| I23 | 3.02 | −2.40 1.80 0.34 | 0.28 | 0.04 |
| I34 | 3.07 | 1.32 2.30 −1.53 | 0.28 | 0.07 |
| I54 | 3.17 | 2.52 −1.75 −0.80 | 0.32 | 0.07 |
| I52 | 3.19 | −1.35 −1.07 −2.68 | 0.32 | 0.04 |
| Sn14 | 4.03 | −3.48 0.67 −1.91 | 0.24 | 0.10 |
| Sn16 | 4.08 | 3.56 0.55 −1.91 | 0.21 | 0.17 |
| Sc9 | 4.28 | 0.03 −1.28 4.08 | 0.12 | 0.02 |
| Sn15 | 4.54 | 0.05 1.36 −4.33 | 0.12 | −0.02 |
| I38 | 5.18 | −4.91 −1.51 −0.65 | 0.17 | 0.02 |
| I35 | 5.20 | −2.39 0.28 4.61 | 0.10 | 0.00 |
| I57 | 5.20 | 2.42 −2.89 3.59 | 0.07 | 0.00 |
| I39 | 5.24 | 4.97 1.61 0.40 | 0.12 | 0.04 |

These pairs are much closer than any of their kind in the perfect crystal: I–I at 3.34 Å.

VASP's levels round the last filled one were these, in eV.

```
 spin component 1
 k-point     1 :       0.1880   -0.1880   -0.4170
  band No.  band energies     occupation
    265       1.8615      1.00000
    266       2.0127      1.00000
    267       2.1207      1.00000
    268       2.1844      1.00000
    269       2.2457      1.00000
    270       2.3805      1.00000
    271       2.5215      0.00000
    272       2.8111      0.00000
    273       4.3033      0.00000
    274       4.3503      0.00000
    275       4.3627      0.00000
    276       4.3851      0.00000
 spin component 2
 k-point     1 :       0.1880   -0.1880   -0.4170
  band No.  band energies     occupation
    265       1.8268      1.00000
    266       1.8478      1.00000
    267       2.0109      1.00000
    268       2.1326      1.00000
    269       2.1935      1.00000
    270       2.2764      1.00000
    271       2.6260      0.00000
    272       2.7293      0.00000
    273       4.3080      0.00000
    274       4.3519      0.00000
    275       4.3675      0.00000
    276       4.3923      0.00000
```

The mean potential at the atoms differs from the perfect cell's so that +0.157 eV is added to each, and the perfect cell's highest filled level, 2.462 eV, is taken away. The shares are from VASP's projections on the atoms.

| Spin | Band | Level (eV) | Filling | Atoms spanned | Largest shares |
|---|---|---|---|---|---|
| up | 270 | 0.07 | 1.00 | 15.1 | Sn16 17%, Sn14 11%, I34 7% |
| up | 271 | 0.22 | 0.00 | 19.2 | Sn14 15%, I52 7%, Sn16 6% |
| up | 272 | 0.51 | 0.00 | 2.5 | I53 46%, I64 44% |
| down | 270 | −0.03 | 1.00 | 29.7 | Sn15 8%, Sn17 6%, Sn13 5% |
| down | 271 | 0.32 | 0.00 | 9.3 | Sn14 26%, I52 10%, I23 10% |
| down | 272 | 0.42 | 0.00 | 9.6 | Sn16 25%, I34 11%, I54 10% |

The orbital that holds the hole, or part of it, spans 19.2 atoms and lies near the valence band's edge, so the hole has gone to the band. From this start the defect doesn't localise that carrier, so this isn't counted as a charge state of its own. The carrier is taken as free, which leaves out any weaker binding.

##### Charge 0

VASP printed this energy after each step of the relaxation, in eV, and then these last iterations.

```
   1 F= -.15054370E+04 E0= -.15054370E+04  d E =-.712712E-04  mag=     1.0010
   1 F= -.15073564E+04 E0= -.15073564E+04  d E =-.150736E+04  mag=     1.0005
   2 F= -.15076561E+04 E0= -.15076561E+04  d E =-.150766E+04  mag=     0.9995
   3 F= -.15077025E+04 E0= -.15077025E+04  d E =-.150770E+04  mag=     1.0002
   4 F= -.15077164E+04 E0= -.15077164E+04  d E =-.150772E+04  mag=     1.0000
   5 F= -.15077228E+04 E0= -.15077228E+04  d E =-.150772E+04  mag=     1.0000
   6 F= -.15077276E+04 E0= -.15077276E+04  d E =-.150773E+04  mag=     1.0001
   7 F= -.15077322E+04 E0= -.15077322E+04  d E =-.150773E+04  mag=     1.0000
   8 F= -.15077374E+04 E0= -.15077374E+04  d E =-.150774E+04  mag=     1.0000
   9 F= -.15077434E+04 E0= -.15077434E+04  d E =-.150774E+04  mag=     0.9999
  10 F= -.15077476E+04 E0= -.15077476E+04  d E =-.150775E+04  mag=     1.0000
  11 F= -.15077518E+04 E0= -.15077518E+04  d E =-.150775E+04  mag=     1.0000
  12 F= -.15077555E+04 E0= -.15077555E+04  d E =-.150776E+04  mag=     1.0000
  13 F= -.15077579E+04 E0= -.15077579E+04  d E =-.150776E+04  mag=     0.9999
  14 F= -.15077572E+04 E0= -.15077572E+04  d E =-.150776E+04  mag=     1.0000
  15 F= -.15077599E+04 E0= -.15077599E+04  d E =-.150776E+04  mag=     1.0000
   1 F= -.15077608E+04 E0= -.15077608E+04  d E =-.913647E-11  mag=     1.0000

       N       E                     dE             d eps       ncg     rms          rms(c)
...
DAV:   6    -0.150776139813E+04    0.61495E-04   -0.36296E-03  1344   0.146E-01    0.440E-01
DAV:   7    -0.150776119681E+04    0.20132E-03   -0.27001E-04   672   0.506E-02    0.375E-01
DAV:   8    -0.150776088320E+04    0.31361E-03   -0.38233E-03  1184   0.112E-01    0.210E-01
DAV:   9    -0.150776097173E+04   -0.88528E-04   -0.15519E-03  1176   0.852E-02    0.272E-01
DAV:  10    -0.150776082576E+04    0.14597E-03   -0.14719E-04   640   0.413E-02    0.191E-01
DAV:  11    -0.150776080527E+04    0.20495E-04   -0.11232E-04   640   0.404E-02
   1 F= -.15077608E+04 E0= -.15077608E+04  d E =-.913647E-11  mag=     1.0000

  free  energy   TOTEN  =     -1507.76080527 eV
  energy  without entropy=    -1507.76080527  energy(sigma->0) =    -1507.76080527
```

It has 3 holes more than the nominal charges would give. It started from PET-MAD's structure, with the bonds round one or two ions bent to hold the extra charge, slightly shaken. In 17 steps F fell by 2.32 eV, E0 ended at −1507.7608 eV, and the largest force ended at 0.018 eV/Å. The cell's moment is 1.00 μB.

Its atoms are Sc 1 to 11, Sn 12 to 17 and I 18 to 65. These are the relaxed atoms nearest to the defect, and any others that moved far or hold much spin, with the moments that VASP found in their spheres.

| Atom | From the defect (Å) | Offset x, y, z (Å) | Moved (Å) | Moment (μB) |
|---|---|---|---|---|
| I23 | 2.42 | −1.85 1.48 0.48 | 0.55 | 0.01 |
| I53 | 2.77 | 0.83 1.07 2.42 | 0.31 | 0.01 |
| I64 | 3.05 | −1.10 −2.41 1.52 | 0.20 | 0.01 |
| I54 | 3.08 | 2.43 −1.74 −0.74 | 0.24 | 0.10 |
| I34 | 3.19 | 1.42 2.38 −1.58 | 0.40 | 0.10 |
| I52 | 3.35 | −1.45 −1.13 −2.80 | 0.47 | 0.00 |
| Sn14 | 3.80 | −3.34 0.66 −1.69 | 0.49 | 0.00 |
| Sc9 | 3.99 | −0.07 −1.28 3.78 | 0.22 | 0.00 |
| Sn16 | 4.07 | 3.58 0.49 −1.89 | 0.26 | 0.21 |
| Sn15 | 4.54 | 0.05 1.38 −4.33 | 0.13 | 0.00 |
| I57 | 5.06 | 2.43 −2.79 3.45 | 0.09 | 0.00 |
| I38 | 5.14 | −4.87 −1.54 −0.61 | 0.19 | 0.00 |
| I35 | 5.17 | −2.44 0.30 4.55 | 0.09 | 0.00 |
| I39 | 5.27 | 5.02 1.55 0.44 | 0.09 | 0.06 |
| I18 | 6.51 | −5.95 2.24 −1.41 | 0.37 | 0.00 |

These pairs are much closer than any of their kind in the perfect crystal: I–I at 3.33 Å.

VASP's levels round the last filled one were these, in eV.

```
 spin component 1
 k-point     1 :       0.1880   -0.1880   -0.4170
  band No.  band energies     occupation
    266       1.9780      1.00000
    267       2.0653      1.00000
    268       2.0870      1.00000
    269       2.1675      1.00000
    270       2.2241      1.00000
    271       2.3890      1.00000
    272       2.6467      0.00000
    273       4.2916      0.00000
    274       4.3414      0.00000
    275       4.3577      0.00000
    276       4.3800      0.00000
    277       4.3963      0.00000
 spin component 2
 k-point     1 :       0.1880   -0.1880   -0.4170
  band No.  band energies     occupation
    265       1.9539      1.00000
    266       1.9896      1.00000
    267       2.0906      1.00000
    268       2.1057      1.00000
    269       2.1923      1.00000
    270       2.2720      1.00000
    271       2.6496      0.00000
    272       2.7517      0.00000
    273       4.2927      0.00000
    274       4.3426      0.00000
    275       4.3597      0.00000
    276       4.3821      0.00000
```

The mean potential at the atoms differs from the perfect cell's so that +0.134 eV is added to each, and the perfect cell's highest filled level, 2.462 eV, is taken away. The shares are from VASP's projections on the atoms.

| Spin | Band | Level (eV) | Filling | Atoms spanned | Largest shares |
|---|---|---|---|---|---|
| up | 271 | 0.06 | 1.00 | 16.7 | Sn16 17%, I34 8%, I54 8% |
| up | 272 | 0.32 | 0.00 | 8.5 | Sn14 24%, I23 14%, I53 13% |
| down | 270 | −0.06 | 1.00 | 31.4 | Sn15 7%, Sn17 6%, Sn13 5% |
| down | 271 | 0.32 | 0.00 | 8.8 | Sn14 23%, I23 14%, I53 14% |
| down | 272 | 0.42 | 0.00 | 7.5 | Sn16 29%, I54 13%, I34 12% |

E_defect − E_perfect = −1507.7608 − (−1525.6837) = 17.923 eV.

With the second sampling of k the same atoms gave this.

```
   1 F= -.15077767E+04 E0= -.15077767E+04  d E =-.234023E-14  mag=     0.9999
```

There the difference is −1507.7767 − (−1525.6805) = 17.904 eV. The error bar is √(0.019² + 0.001²), which is rounded to 0.02 eV.

Against the pure elements, with E_F = 0, E_f = 17.923 + (−11.085) = 6.84 ± 0.02 eV. It becomes 6.84 + (−5.10) = 1.74 eV when I-rich and 6.84 + (−3.41) = 3.42 eV when I-poor.

##### Charge −1

VASP printed this energy after each step of the relaxation, in eV, and then these last iterations.

```
   1 F= -.15040344E+04 E0= -.15040344E+04  d E =-.515647E-05  mag=     1.9996
   1 F= -.15046847E+04 E0= -.15046801E+04  d E =-.150468E+04  mag=     0.5608
   2 F= -.15048897E+04 E0= -.15048852E+04  d E =-.150489E+04  mag=     1.4888
   3 F= -.15050895E+04 E0= -.15050894E+04  d E =-.150509E+04  mag=     1.5578
   4 F= -.15051956E+04 E0= -.15051956E+04  d E =-.150520E+04  mag=     1.9707
   5 F= -.15052552E+04 E0= -.15052552E+04  d E =-.150526E+04  mag=     1.9656
   6 F= -.15052682E+04 E0= -.15052682E+04  d E =-.150527E+04  mag=     1.9850
   7 F= -.15052727E+04 E0= -.15052727E+04  d E =-.150527E+04  mag=     2.0146
   8 F= -.15052752E+04 E0= -.15052752E+04  d E =-.150528E+04  mag=     2.0002
   9 F= -.15052759E+04 E0= -.15052759E+04  d E =-.150528E+04  mag=     2.0012
   1 F= -.15052763E+04 E0= -.15052763E+04  d E =-.182421E-16  mag=     2.0000

       N       E                     dE             d eps       ncg     rms          rms(c)
...
DAV:   5    -0.150527680385E+04   -0.19601E-02   -0.27692E-02  1392   0.285E-01    0.511E-01
DAV:   6    -0.150527666553E+04    0.13832E-03   -0.32525E-03  1448   0.149E-01    0.376E-01
DAV:   7    -0.150527649760E+04    0.16793E-03   -0.27134E-04   680   0.564E-02    0.330E-01
DAV:   8    -0.150527625421E+04    0.24339E-03   -0.27493E-03  1224   0.949E-02    0.166E-01
DAV:   9    -0.150527635306E+04   -0.98853E-04   -0.13392E-03  1072   0.748E-02    0.205E-01
DAV:  10    -0.150527626154E+04    0.91524E-04   -0.10803E-04   640   0.392E-02
   1 F= -.15052763E+04 E0= -.15052763E+04  d E =-.182421E-16  mag=     2.0000

  free  energy   TOTEN  =     -1505.27626154 eV
  energy  without entropy=    -1505.27626154  energy(sigma->0) =    -1505.27626154
```

It has 2 holes more than the nominal charges would give. It started from the perfect crystal's positions, with the bonds round one or two ions bent to hold the extra charge, slightly shaken. In 11 steps F fell by 1.24 eV, E0 ended at −1505.2763 eV, and the largest force ended at 0.025 eV/Å. The cell's moment is 2.00 μB.

Its atoms are Sc 1 to 11, Sn 12 to 17 and I 18 to 65. These are the relaxed atoms nearest to the defect, and any others that moved far or hold much spin, with the moments that VASP found in their spheres.

| Atom | From the defect (Å) | Offset x, y, z (Å) | Moved (Å) | Moment (μB) |
|---|---|---|---|---|
| I23 | 2.83 | −2.23 1.68 0.45 | 0.17 | 0.11 |
| I53 | 2.90 | 1.07 1.03 2.49 | 0.09 | 0.06 |
| I64 | 2.96 | −1.06 −2.33 1.49 | 0.11 | 0.03 |
| I54 | 3.00 | 2.37 −1.72 −0.67 | 0.16 | 0.10 |
| I34 | 3.09 | 1.29 2.35 −1.53 | 0.26 | 0.10 |
| I52 | 3.20 | −1.29 −1.11 −2.70 | 0.30 | 0.10 |
| Sn14 | 3.92 | −3.42 0.62 −1.81 | 0.34 | 0.19 |
| Sc9 | 3.92 | 0.02 −1.19 3.74 | 0.24 | 0.00 |
| Sn16 | 3.98 | 3.49 0.50 −1.85 | 0.32 | 0.20 |
| Sn15 | 4.53 | 0.04 1.35 −4.32 | 0.14 | 0.01 |
| I35 | 5.13 | −2.40 0.32 4.52 | 0.05 | 0.00 |
| I57 | 5.14 | 2.45 −2.85 3.50 | 0.05 | 0.00 |
| I38 | 5.22 | −4.94 −1.56 −0.58 | 0.10 | 0.05 |
| I39 | 5.25 | 4.98 1.58 0.44 | 0.07 | 0.06 |

VASP's levels round the last filled one were these, in eV.

```
 spin component 1
 k-point     1 :       0.1880   -0.1880   -0.4170
  band No.  band energies     occupation
    267       2.0568      1.00000
    268       2.1330      1.00000
    269       2.1650      1.00000
    270       2.2096      1.00000
    271       2.3248      1.00000
    272       2.4243      1.00000
    273       4.2784      0.00000
    274       4.3161      0.00000
    275       4.3390      0.00000
    276       4.3602      0.00000
    277       4.3784      0.00000
    278       4.4114      0.00000
 spin component 2
 k-point     1 :       0.1880   -0.1880   -0.4170
  band No.  band energies     occupation
    265       2.0127      1.00000
    266       2.0579      1.00000
    267       2.1065      1.00000
    268       2.1799      1.00000
    269       2.2714      1.00000
    270       2.3092      1.00000
    271       2.6651      0.00000
    272       2.7327      0.00000
    273       4.2839      0.00000
    274       4.3206      0.00000
    275       4.3429      0.00000
    276       4.3693      0.00000
```

The mean potential at the atoms differs from the perfect cell's so that +0.111 eV is added to each, and the perfect cell's highest filled level, 2.462 eV, is taken away. The shares are from VASP's projections on the atoms.

| Spin | Band | Level (eV) | Filling | Atoms spanned | Largest shares |
|---|---|---|---|---|---|
| up | 272 | 0.07 | 1.00 | 29 | Sn14 9%, I52 6%, Sn15 6% |
| up | 273 | 1.93 | 0.00 | 5.9 | Sc3 30%, Sc4 18%, Sc5 16% |
| down | 270 | −0.04 | 1.00 | 8.2 | I53 27%, I64 20%, Sn15 4% |
| down | 271 | 0.31 | 0.00 | 12.5 | Sn16 18%, Sn14 12%, I54 9% |
| down | 272 | 0.38 | 0.00 | 14.5 | Sn14 16%, Sn16 11%, I23 8% |

VASP's potentials at the atoms were these, in eV.

```
       1 -53.5377       2 -53.5712       3 -53.5928       4 -53.5461       5 -53.5601
       6 -53.5547       7 -53.4574       8 -53.5187       9 -52.9123      10 -53.4356
      11 -53.5042      12-109.8044      13-109.7342      14-109.9850      15-109.6568
      16-110.0322      17-109.7118      18 -97.9793      19 -97.7324      20 -97.9955
      21 -97.7438      22 -97.8056      23 -97.3983      24 -98.0402      25 -97.7069
      26 -97.7263      27 -97.7299      28 -97.6455      29 -97.6962      30 -97.7454
      31 -97.7502      32 -97.7269      33 -97.9369      34 -97.7166      35 -97.4980
      36 -97.9740      37 -97.7302      38 -97.9036      39 -97.9139      40 -97.8790
      41 -97.6813      42 -97.6533      43 -97.5589      44 -97.7035      45 -97.6719
      46 -97.6757      47 -97.6987      48 -97.7533      49 -97.9018      50 -97.9522
      51 -97.6640      52 -97.6743      53 -96.7417      54 -97.4175      55 -97.7586
      56 -97.9399      57 -97.4910      58 -97.3943      59 -97.6725      60 -97.4046
      61 -97.5700      62 -97.6831      63 -97.6683      64 -96.6632      65 -98.0508
```

The point-charge model gives +0.159 eV for the images. Beyond 6.58 Å the 41 far atoms' potentials differ from the model's by +0.109 V, with a scatter of 0.058 V. So E_corr = 0.159 − (−1)(0.109) = +0.268 eV.

E_defect − E_perfect = −1505.2763 − (−1525.6837) = 20.407 eV.

With the second sampling of k the same atoms gave this.

```
   1 F= -.15052880E+04 E0= -.15052880E+04  d E =-.269351E-16  mag=     1.9996
```

There the difference is −1505.2880 − (−1525.6805) = 20.392 eV. The error bar is √(0.015² + 0.058² + 0.001²), which is rounded to 0.06 eV.

Against the pure elements, with E_F = 0, E_f = 20.407 + (0.268) + (−11.085) + (−1)(2.243) = 7.35 ± 0.06 eV. It becomes 7.35 + (−5.10) = 2.25 eV when I-rich and 7.35 + (−3.41) = 3.93 eV when I-poor.

##### Charge −1, another start, started with one Sn oxidised by two

VASP printed this energy after each step of the relaxation, in eV, and then these last iterations.

```
   1 F= -.15035138E+04 E0= -.15035138E+04  d E =-.631158E-33
   1 F= -.15047902E+04 E0= -.15047902E+04  d E =-.150479E+04
   2 F= -.15049961E+04 E0= -.15049961E+04  d E =-.150500E+04
   3 F= -.15050908E+04 E0= -.15050908E+04  d E =-.150509E+04
   4 F= -.15051332E+04 E0= -.15051332E+04  d E =-.150513E+04
   5 F= -.15051689E+04 E0= -.15051689E+04  d E =-.150517E+04
   6 F= -.15051843E+04 E0= -.15051843E+04  d E =-.150518E+04
   7 F= -.15051963E+04 E0= -.15051962E+04  d E =-.150520E+04
   8 F= -.15052055E+04 E0= -.15052055E+04  d E =-.150521E+04
   9 F= -.15052069E+04 E0= -.15052069E+04  d E =-.150521E+04
  10 F= -.15052107E+04 E0= -.15052107E+04  d E =-.150521E+04
  11 F= -.15052116E+04 E0= -.15052116E+04  d E =-.150521E+04
   1 F= -.15052107E+04 E0= -.15052107E+04  d E =-.673829E-06

       N       E                     dE             d eps       ncg     rms          rms(c)
...
DAV:   5    -0.150521346750E+04    0.12710E-01   -0.46141E-01   736   0.125E+00    0.106E+00
DAV:   6    -0.150521063870E+04    0.28288E-02   -0.12043E-01   768   0.605E-01    0.571E-01
DAV:   7    -0.150521148032E+04   -0.84161E-03   -0.19709E-02   696   0.268E-01    0.597E-01
DAV:   8    -0.150521091107E+04    0.56925E-03   -0.48727E-03   664   0.126E-01    0.334E-01
DAV:   9    -0.150521065802E+04    0.25305E-03   -0.21775E-03   688   0.105E-01    0.125E-01
DAV:  10    -0.150521069570E+04   -0.37686E-04   -0.58959E-04   432   0.535E-02
   1 F= -.15052107E+04 E0= -.15052107E+04  d E =-.673829E-06

  free  energy   TOTEN  =     -1505.21069570 eV
  energy  without entropy=    -1505.21069503  energy(sigma->0) =    -1505.21069536
```

It started from the atoms of charge −3, with that cation's neighbours drawn in. In 13 steps F fell by 1.70 eV, E0 ended at −1505.2107 eV, and the largest force ended at 0.051 eV/Å. Its electrons are even in number, and this run had no unpaired spins.

Its atoms are Sc 1 to 11, Sn 12 to 17 and I 18 to 65. These are the relaxed atoms nearest to the defect, and any others that moved far.

| Atom | From the defect (Å) | Offset x, y, z (Å) | Moved (Å) |
|---|---|---|---|
| I23 | 2.93 | −2.35 1.65 0.57 | 0.07 |
| I34 | 2.94 | 1.16 2.27 −1.46 | 0.14 |
| I53 | 2.94 | 1.11 1.04 2.51 | 0.07 |
| I64 | 2.97 | −1.06 −2.33 1.51 | 0.11 |
| I52 | 3.11 | −1.21 −1.08 −2.66 | 0.25 |
| I54 | 3.12 | 2.49 −1.79 −0.59 | 0.24 |
| Sn14 | 3.90 | −3.40 0.67 −1.78 | 0.35 |
| Sc9 | 3.92 | 0.04 −1.18 3.74 | 0.26 |
| Sn16 | 4.00 | 3.51 0.47 −1.86 | 0.32 |
| Sn15 | 4.44 | 0.08 1.36 −4.22 | 0.21 |
| I35 | 5.13 | −2.38 0.33 4.54 | 0.04 |
| I57 | 5.17 | 2.47 −2.86 3.52 | 0.05 |
| I38 | 5.18 | −4.90 −1.57 −0.60 | 0.13 |
| I39 | 5.27 | 5.01 1.57 0.47 | 0.06 |

VASP's levels round the last filled one were these, in eV.

```
 k-point     1 :       0.1880   -0.1880   -0.4170
  band No.  band energies     occupation
    266       2.0468      2.00000
    267       2.1135      2.00000
    268       2.1819      2.00000
    269       2.2431      2.00000
    270       2.3039      2.00000
    271       2.4367      2.00000
    272       2.5658      0.00000
    273       4.2599      0.00000
    274       4.3077      0.00000
    275       4.3310      0.00000
    276       4.3461      0.00000
    277       4.3833      0.00000
```

The mean potential at the atoms differs from the perfect cell's so that +0.114 eV is added to each, and the perfect cell's highest filled level, 2.462 eV, is taken away. The shares are from VASP's projections on the atoms.

| Band | Level (eV) | Filling | Atoms spanned | Largest shares |
|---|---|---|---|---|
| 271 | 0.09 | 1.00 | 14.3 | Sn16 14%, I53 10%, I64 10% |
| 272 | 0.22 | 0.00 | 20.2 | Sn14 13%, I52 8%, Sn16 7% |

The orbital that holds the hole, or part of it, spans 20.2 atoms and lies near the valence band's edge, so the hole has gone to the band. Another start for this charge left no carrier in a band, and that one counts as the defect's own state. Its cell's energy is 0.07 eV lower than this.

##### Charge −2

VASP printed this energy after each step of the relaxation, in eV, and then these last iterations.

```
   1 F= -.15015226E+04 E0= -.15015205E+04  d E =-.413944E-02  mag=     0.9989
   1 F= -.15024315E+04 E0= -.15024267E+04  d E =-.150243E+04  mag=     0.3549
   2 F= -.15025977E+04 E0= -.15025976E+04  d E =-.150260E+04  mag=     1.0340
   3 F= -.15026545E+04 E0= -.15026544E+04  d E =-.150265E+04  mag=     1.0437
   4 F= -.15026756E+04 E0= -.15026756E+04  d E =-.150268E+04  mag=     0.9347
   5 F= -.15026799E+04 E0= -.15026799E+04  d E =-.150268E+04  mag=     0.9718
   1 F= -.15026813E+04 E0= -.15026813E+04  d E =-.754050E-06  mag=     1.0000

       N       E                     dE             d eps       ncg     rms          rms(c)
...
DAV:   6    -0.150268211126E+04    0.57342E-04   -0.52506E-03  1360   0.174E-01    0.372E-01
DAV:   7    -0.150268183545E+04    0.27581E-03   -0.54402E-04   880   0.699E-02    0.309E-01
DAV:   8    -0.150268141205E+04    0.42341E-03   -0.43336E-03  1192   0.128E-01    0.287E-01
DAV:   9    -0.150268141056E+04    0.14872E-05   -0.16930E-03  1264   0.895E-02    0.305E-01
DAV:  10    -0.150268125725E+04    0.15331E-03   -0.31836E-04   656   0.461E-02    0.214E-01
DAV:  11    -0.150268125832E+04   -0.10735E-05   -0.12239E-04   640   0.511E-02
   1 F= -.15026813E+04 E0= -.15026813E+04  d E =-.754050E-06  mag=     1.0000

  free  energy   TOTEN  =     -1502.68125832 eV
  energy  without entropy=    -1502.68125757  energy(sigma->0) =    -1502.68125795
```

It started from the perfect crystal's positions, with the bonds round one or two ions bent to hold the extra charge, slightly shaken. In 7 steps F fell by 1.16 eV, E0 ended at −1502.6813 eV, and the largest force ended at 0.023 eV/Å. The cell's moment is 1.00 μB.

Its atoms are Sc 1 to 11, Sn 12 to 17 and I 18 to 65. These are the relaxed atoms nearest to the defect, and any others that moved far or hold much spin, with the moments that VASP found in their spheres.

| Atom | From the defect (Å) | Offset x, y, z (Å) | Moved (Å) | Moment (μB) |
|---|---|---|---|---|
| I53 | 2.96 | 1.16 1.02 2.52 | 0.07 | 0.01 |
| I64 | 2.98 | −1.09 −2.32 1.51 | 0.10 | 0.01 |
| I23 | 3.00 | −2.41 1.70 0.54 | 0.12 | 0.05 |
| I34 | 3.00 | 1.13 2.34 −1.51 | 0.14 | 0.05 |
| I54 | 3.05 | 2.43 −1.73 −0.61 | 0.17 | 0.05 |
| I52 | 3.11 | −1.19 −1.09 −2.66 | 0.22 | 0.06 |
| Sc9 | 3.89 | 0.04 −1.17 3.71 | 0.26 | 0.00 |
| Sn14 | 3.96 | −3.44 0.67 −1.83 | 0.31 | 0.09 |
| Sn16 | 3.99 | 3.48 0.52 −1.89 | 0.31 | 0.06 |
| Sn15 | 4.44 | 0.05 1.32 −4.24 | 0.23 | 0.03 |
| I35 | 5.11 | −2.40 0.33 4.50 | 0.05 | 0.01 |
| I57 | 5.15 | 2.45 −2.86 3.50 | 0.05 | 0.00 |
| I38 | 5.26 | −4.98 −1.58 −0.59 | 0.05 | 0.03 |
| I39 | 5.27 | 5.00 1.58 0.48 | 0.03 | 0.03 |

VASP's levels round the last filled one were these, in eV.

```
 spin component 1
 k-point     1 :       0.1880   -0.1880   -0.4170
  band No.  band energies     occupation
    267       2.1103      1.00000
    268       2.1708      1.00000
    269       2.2365      1.00000
    270       2.2838      1.00000
    271       2.3995      1.00000
    272       2.5018      1.00000
    273       4.2477      0.00000
    274       4.2859      0.00000
    275       4.3068      0.00000
    276       4.3352      0.00000
    277       4.3707      0.00000
    278       4.3922      0.00000
 spin component 2
 k-point     1 :       0.1880   -0.1880   -0.4170
  band No.  band energies     occupation
    266       2.0760      1.00000
    267       2.1434      1.00000
    268       2.1925      1.00000
    269       2.2866      1.00000
    270       2.3443      1.00000
    271       2.5196      0.99999
    272       2.6437      0.00001
    273       4.2494      0.00000
    274       4.2879      0.00000
    275       4.3085      0.00000
    276       4.3389      0.00000
    277       4.3744      0.00000
```

The mean potential at the atoms differs from the perfect cell's so that +0.087 eV is added to each, and the perfect cell's highest filled level, 2.462 eV, is taken away. The shares are from VASP's projections on the atoms.

| Spin | Band | Level (eV) | Filling | Atoms spanned | Largest shares |
|---|---|---|---|---|---|
| up | 272 | 0.13 | 1.00 | 23 | Sn16 10%, I34 8%, I54 7% |
| up | 273 | 1.87 | 0.00 | 5.6 | Sc3 32%, Sc5 21%, Sc1 11% |
| down | 271 | 0.14 | 1.00 | 14 | Sn16 15%, Sn14 11%, I54 9% |
| down | 272 | 0.27 | 0.00 | 18 | Sn14 13%, Sn16 9%, I52 8% |

The orbital that holds the hole, or part of it, spans 18 atoms and lies near the valence band's edge, so the hole has gone to the band. From this start the defect doesn't localise that carrier, so this isn't counted as a charge state of its own. The carrier is taken as free, which leaves out any weaker binding.

##### Charge −3

VASP printed this energy after each step of the relaxation, in eV, and then these last iterations.

```
   1 F= -.14989095E+04 E0= -.14989095E+04  d E =-.465555E-16
   1 F= -.14999199E+04 E0= -.14999199E+04  d E =-.149992E+04
   2 F= -.15000269E+04 E0= -.15000269E+04  d E =-.150003E+04
   3 F= -.15000503E+04 E0= -.15000503E+04  d E =-.150005E+04
   4 F= -.15000559E+04 E0= -.15000559E+04  d E =-.150006E+04
   5 F= -.15000577E+04 E0= -.15000577E+04  d E =-.150006E+04
   6 F= -.15000583E+04 E0= -.15000583E+04  d E =-.150006E+04
   1 F= -.15000579E+04 E0= -.15000579E+04  d E =-.402654E-19

       N       E                     dE             d eps       ncg     rms          rms(c)
...
DAV:   7    -0.150005877168E+04    0.45488E-03   -0.56782E-04   456   0.742E-02    0.702E-01
DAV:   8    -0.150005742320E+04    0.13485E-02   -0.86612E-03   728   0.225E-01    0.227E-01
DAV:   9    -0.150005846247E+04   -0.10393E-02   -0.10252E-02   664   0.173E-01    0.367E-01
DAV:  10    -0.150005786565E+04    0.59682E-03   -0.63908E-04   448   0.935E-02    0.255E-01
DAV:  11    -0.150005781555E+04    0.50104E-04   -0.14852E-03   616   0.592E-02    0.141E-01
DAV:  12    -0.150005791868E+04   -0.10313E-03   -0.14853E-04   320   0.406E-02
   1 F= -.15000579E+04 E0= -.15000579E+04  d E =-.402654E-19

  free  energy   TOTEN  =     -1500.05791868 eV
  energy  without entropy=    -1500.05791868  energy(sigma->0) =    -1500.05791868
```

At this charge every ion could keep its nominal one. It started from the perfect crystal's positions, slightly shaken. In 8 steps F fell by 1.15 eV, E0 ended at −1500.0579 eV, and the largest force ended at 0.034 eV/Å. Its electrons are even in number, and this run had no unpaired spins.

Its atoms are Sc 1 to 11, Sn 12 to 17 and I 18 to 65. These are the relaxed atoms nearest to the defect, and any others that moved far.

| Atom | From the defect (Å) | Offset x, y, z (Å) | Moved (Å) |
|---|---|---|---|
| I53 | 2.95 | 1.18 1.01 2.51 | 0.06 |
| I64 | 2.98 | −1.12 −2.31 1.52 | 0.10 |
| I34 | 3.03 | 1.12 2.38 −1.52 | 0.16 |
| I23 | 3.04 | −2.45 1.71 0.55 | 0.15 |
| I54 | 3.05 | 2.43 −1.72 −0.65 | 0.17 |
| I52 | 3.11 | −1.16 −1.10 −2.66 | 0.22 |
| Sc9 | 3.88 | 0.04 −1.16 3.70 | 0.27 |
| Sn14 | 4.00 | −3.48 0.67 −1.85 | 0.27 |
| Sn16 | 4.03 | 3.51 0.54 −1.91 | 0.27 |
| Sn15 | 4.37 | 0.05 1.28 −4.17 | 0.30 |
| I35 | 5.11 | −2.39 0.34 4.51 | 0.04 |
| I57 | 5.15 | 2.46 −2.86 3.50 | 0.05 |
| I39 | 5.31 | 5.04 1.58 0.53 | 0.04 |
| I38 | 5.31 | −5.04 −1.61 −0.54 | 0.05 |

VASP's levels round the last filled one were these, in eV.

```
 k-point     1 :       0.1880   -0.1880   -0.4170
  band No.  band energies     occupation
    267       2.1549      2.00000
    268       2.2273      2.00000
    269       2.2739      2.00000
    270       2.3732      2.00000
    271       2.4907      2.00000
    272       2.6042      2.00000
    273       4.2166      0.00000
    274       4.2507      0.00000
    275       4.2686      0.00000
    276       4.3042      0.00000
    277       4.3470      0.00000
    278       4.3636      0.00000
```

The mean potential at the atoms differs from the perfect cell's so that +0.060 eV is added to each, and the perfect cell's highest filled level, 2.462 eV, is taken away. The shares are from VASP's projections on the atoms.

| Band | Level (eV) | Filling | Atoms spanned | Largest shares |
|---|---|---|---|---|
| 272 | 0.20 | 1.00 | 19.4 | Sn14 11%, Sn16 9%, I52 8% |
| 273 | 1.82 | 0.00 | 5.3 | Sc3 33%, Sc5 20%, Sc1 18% |
| 274 | 1.85 | 0.00 | 5.6 | Sc3 31%, Sc5 23%, Sc1 15% |
| 275 | 1.87 | 0.00 | 6.9 | Sc3 23%, Sc1 23%, Sc5 15% |

VASP's potentials at the atoms were these, in eV.

```
       1 -53.6258       2 -53.4827       3 -53.6624       4 -53.4385       5 -53.6396
       6 -53.4752       7 -53.5089       8 -53.4329       9 -52.9015      10 -53.5400
      11 -53.5394      12-109.8186      13-109.7830      14-109.2524      15-109.4737
      16-109.2553      17-109.7838      18 -97.7786      19 -97.8742      20 -97.7786
      21 -97.7952      22 -97.7451      23 -96.7481      24 -97.8639      25 -97.8285
      26 -97.8715      27 -97.7464      28 -97.7970      29 -97.7303      30 -97.8171
      31 -97.8317      32 -97.7805      33 -97.9758      34 -97.2439      35 -97.6006
      36 -98.0008      37 -97.8134      38 -97.5956      39 -97.5676      40 -97.8570
      41 -97.8020      42 -97.7833      43 -97.4093      44 -97.8432      45 -97.7281
      46 -97.7499      47 -97.7450      48 -97.7692      49 -97.8315      50 -97.9915
      51 -97.8121      52 -97.2372      53 -96.6300      54 -96.7624      55 -97.7264
      56 -97.9439      57 -97.6142      58 -97.5108      59 -97.7269      60 -97.5108
      61 -97.4118      62 -97.8283      63 -97.7855      64 -96.6225      65 -97.8344
```

The point-charge model gives +1.432 eV for the images. Beyond 6.58 Å the 41 far atoms' potentials differ from the model's by +0.043 V, with a scatter of 0.095 V. So E_corr = 1.432 − (−3)(0.043) = +1.560 eV.

E_defect − E_perfect = −1500.0579 − (−1525.6837) = 25.626 eV.

With the second sampling of k the same atoms gave this.

```
   1 F= -.15000529E+04 E0= -.15000529E+04  d E =-.416524E-30
```

There the difference is −1500.0529 − (−1525.6805) = 25.628 eV. The error bar is √(0.002² + 0.286² + 0.001²), which is rounded to 0.29 eV.

Against the pure elements, with E_F = 0, E_f = 25.626 + (1.560) + (−11.085) + (−3)(2.243) = 9.37 ± 0.29 eV. It becomes 9.37 + (−5.10) = 4.27 eV when I-rich and 9.37 + (−3.41) = 5.96 eV when I-poor.

##### Its transition levels

Its lowest states cross where E_F = (7.35 − (6.84))/1 = 0.51 eV, from 0 to −1 and E_F = (9.37 − (7.35))/2 = 1.01 eV, from −1 to −3.

#### The Sc interstitial, from void 3

##### Charge +3

VASP printed this energy after each step of the relaxation, in eV, and then these last iterations.

```
   1 F= -.15494954E+04 E0= -.15494954E+04  d E =-.172653E-49
   1 F= -.15496534E+04 E0= -.15496534E+04  d E =-.154965E+04
   2 F= -.15496766E+04 E0= -.15496766E+04  d E =-.154968E+04
   3 F= -.15496816E+04 E0= -.15496816E+04  d E =-.154968E+04
   1 F= -.15496822E+04 E0= -.15496822E+04  d E =-.160103E-13

       N       E                     dE             d eps       ncg     rms          rms(c)
...
DAV:   4    -0.154967966467E+04    0.63877E-02   -0.10337E-01   712   0.644E-01    0.393E-01
DAV:   5    -0.154968280432E+04   -0.31396E-02   -0.37897E-02   784   0.336E-01    0.651E-01
DAV:   6    -0.154968257117E+04    0.23315E-03   -0.25975E-03   776   0.144E-01    0.539E-01
DAV:   7    -0.154968225517E+04    0.31600E-03   -0.74067E-04   520   0.669E-02    0.419E-01
DAV:   8    -0.154968223388E+04    0.21288E-04   -0.39964E-03   616   0.104E-01    0.246E-01
DAV:   9    -0.154968221542E+04    0.18459E-04   -0.12918E-03   568   0.102E-01
   1 F= -.15496822E+04 E0= -.15496822E+04  d E =-.160103E-13

  free  energy   TOTEN  =     -1549.68221542 eV
  energy  without entropy=    -1549.68221542  energy(sigma->0) =    -1549.68221542
```

At this charge every ion could keep its nominal one. It started from PET-MAD's structure, slightly shaken. In 5 steps F fell by 0.19 eV, E0 ended at −1549.6822 eV, and the largest force ended at 0.040 eV/Å. Its electrons are even in number, and this run had no unpaired spins.

Its atoms are Sc 1 to 13, Sn 14 to 19 and I 20 to 67. These are the relaxed atoms nearest to the defect, and any others that moved far.

| Atom | From the defect (Å) | Offset x, y, z (Å) | Moved (Å) |
|---|---|---|---|
| Sc13 (the defect's) | 0.00 | 0.00 0.00 0.00 |  |
| I31 | 2.86 | −1.23 −2.19 1.36 | 0.11 |
| I61 | 2.87 | 1.25 0.98 2.39 | 0.18 |
| I49 | 2.94 | −2.42 1.60 0.44 | 0.17 |
| I64 | 2.94 | 2.42 −1.58 −0.55 | 0.17 |
| I60 | 2.95 | 1.22 2.20 −1.53 | 0.10 |
| I62 | 2.95 | −1.24 −0.95 −2.51 | 0.11 |
| Sc8 | 4.32 | −3.77 −0.62 2.02 | 0.12 |
| Sc9 | 4.33 | −0.02 1.29 −4.14 | 0.18 |
| Sc12 | 4.34 | 3.81 −0.66 1.99 | 0.10 |
| Sc11 | 4.42 | 3.82 0.65 −2.12 | 0.17 |
| Sc7 | 4.44 | −3.85 0.65 −2.12 | 0.17 |
| Sn19 | 4.51 | 0.00 −1.38 4.30 | 0.35 |
| I59 | 5.01 | 2.37 −0.34 −4.40 | 0.03 |

VASP's levels round the last filled one were these, in eV.

```
 k-point     1 :       0.1880   -0.1880   -0.4170
  band No.  band energies     occupation
    275       2.0989      2.00000
    276       2.2239      2.00000
    277       2.2752      2.00000
    278       2.3944      2.00000
    279       2.4258      2.00000
    280       2.5968      2.00000
    281       4.0446      0.00000
    282       4.0506      0.00000
    283       4.1075      0.00000
    284       4.4553      0.00000
    285       4.4849      0.00000
    286       4.4948      0.00000
```

The mean potential at the atoms differs from the perfect cell's so that −0.059 eV is added to each, and the perfect cell's highest filled level, 2.462 eV, is taken away. The shares are from VASP's projections on the atoms.

| Band | Level (eV) | Filling | Atoms spanned | Largest shares |
|---|---|---|---|---|
| 280 | 0.08 | 1.00 | 30.8 | Sn16 9%, Sn14 5%, I20 5% |
| 281 | 1.52 | 0.00 | 1.8 | Sc13 74%, Sc11 5%, Sc8 3% |
| 282 | 1.53 | 0.00 | 1.6 | Sc13 79%, Sc7 4%, Sc12 3% |
| 283 | 1.59 | 0.00 | 1.8 | Sc13 74%, Sc9 9% |

VASP's potentials at the atoms were these, in eV.

```
       1 -53.3014       2 -53.2529       3 -53.1976       4 -53.1652       5 -53.2672
       6 -53.1297       7 -53.4819       8 -53.3750       9 -53.4622      10 -53.2287
      11 -53.4676      12 -53.3711      13 -54.0180      14-109.2865      15-109.4111
      16-109.2400      17-109.4028      18-109.3261      19-109.7109      20 -97.5413
      21 -97.3453      22 -97.8294      23 -97.4187      24 -97.2944      25 -97.2584
      26 -97.5480      27 -97.3312      28 -97.3278      29 -97.3075      30 -97.5510
      31 -98.1211      32 -97.3004      33 -97.3133      34 -97.3539      35 -97.5996
      36 -97.5959      37 -97.4956      38 -97.5362      39 -97.2871      40 -97.2285
      41 -97.2833      42 -97.6302      43 -97.5290      44 -97.5615      45 -97.4639
      46 -97.3216      47 -97.4403      48 -97.4985      49 -98.2563      50 -97.3063
      51 -97.5316      52 -97.8070      53 -97.5221      54 -97.5897      55 -97.5218
      56 -97.3002      57 -97.2473      58 -97.6327      59 -97.4859      60 -98.2101
      61 -98.1048      62 -98.2264      63 -97.3088      64 -98.2638      65 -97.4821
      66 -97.5424      67 -97.6339
```

The point-charge model gives +1.432 eV for the images. Beyond 6.58 Å the 37 far atoms' potentials differ from the model's by −0.003 V, with a scatter of 0.071 V. So E_corr = 1.432 − (+3)(−0.003) = +1.442 eV.

E_defect − E_perfect = −1549.6822 − (−1525.6837) = −23.998 eV.

With the second sampling of k the same atoms gave this.

```
   1 F= -.15496852E+04 E0= -.15496852E+04  d E =-.474260E-21
```

There the difference is −1549.6852 − (−1525.6805) = −24.005 eV. The error bar is √(0.006² + 0.213² + 0.001²), which is rounded to 0.21 eV.

Against the pure elements, with E_F = 0, E_f = −23.998 + (1.442) − (−11.085) + (+3)(2.243) = −4.74 ± 0.21 eV. It becomes −4.74 − (−5.10) = 0.36 eV when I-rich and −4.74 − (−3.41) = −1.33 eV when I-poor.

##### Charge +2

VASP printed this energy after each step of the relaxation, in eV, and then these last iterations.

```
   1 F= -.15454269E+04 E0= -.15454269E+04  d E =-.205190E-15  mag=     1.0000
   1 F= -.15456100E+04 E0= -.15456100E+04  d E =-.154561E+04  mag=    -1.0023
   2 F= -.15456373E+04 E0= -.15456373E+04  d E =-.154564E+04  mag=    -1.0014
   3 F= -.15456417E+04 E0= -.15456417E+04  d E =-.154564E+04  mag=    -1.0002
   4 F= -.15456439E+04 E0= -.15456439E+04  d E =-.154564E+04  mag=    -0.9985
   5 F= -.15456446E+04 E0= -.15456446E+04  d E =-.154564E+04  mag=    -0.9989
   1 F= -.15456454E+04 E0= -.15456454E+04  d E =-.461173E-19  mag=    -1.0000

       N       E                     dE             d eps       ncg     rms          rms(c)
...
DAV:   2    -0.154568145552E+04    0.10806E+00   -0.46514E-01  1336   0.261E+00    0.114E+00
DAV:   3    -0.154564874078E+04    0.32715E-01   -0.10340E-01  1616   0.125E+00    0.626E-01
DAV:   4    -0.154564579865E+04    0.29421E-02   -0.32397E-02  1576   0.381E-01    0.373E-01
DAV:   5    -0.154564567106E+04    0.12759E-03   -0.17079E-02  1688   0.255E-01    0.291E-01
DAV:   6    -0.154564545007E+04    0.22100E-03   -0.37692E-03  1528   0.145E-01    0.230E-01
DAV:   7    -0.154564536638E+04    0.83690E-04   -0.32727E-04   728   0.571E-02
   1 F= -.15456454E+04 E0= -.15456454E+04  d E =-.461173E-19  mag=    -1.0000

  free  energy   TOTEN  =     -1545.64536638 eV
  energy  without entropy=    -1545.64536638  energy(sigma->0) =    -1545.64536638
```

It has 1 electron more than the nominal charges would give. It started from PET-MAD's structure, with the bonds round one or two ions bent to hold the extra charge, slightly shaken. In 7 steps F fell by 0.22 eV, E0 ended at −1545.6454 eV, and the largest force ended at 0.030 eV/Å. The cell's moment is −1.00 μB.

Its atoms are Sc 1 to 13, Sn 14 to 19 and I 20 to 67. These are the relaxed atoms nearest to the defect, and any others that moved far or hold much spin, with the moments that VASP found in their spheres.

| Atom | From the defect (Å) | Offset x, y, z (Å) | Moved (Å) | Moment (μB) |
|---|---|---|---|---|
| Sc13 (the defect's) | 0.00 | 0.00 0.00 0.00 |  | −0.51 |
| I61 | 2.93 | 1.24 0.97 2.47 | 0.12 | 0.01 |
| I31 | 2.95 | −1.29 −2.23 1.43 | 0.07 | 0.00 |
| I60 | 2.97 | 1.18 2.25 −1.53 | 0.09 | 0.00 |
| I64 | 2.97 | 2.43 −1.64 −0.49 | 0.11 | 0.00 |
| I62 | 2.98 | −1.29 −0.98 −2.51 | 0.09 | 0.01 |
| I49 | 3.01 | −2.50 1.61 0.46 | 0.13 | 0.00 |
| Sc11 | 4.23 | 3.66 0.62 −2.03 | 0.04 | −0.14 |
| Sc9 | 4.27 | −0.05 1.27 −4.08 | 0.15 | −0.01 |
| Sc8 | 4.28 | −3.73 −0.63 2.00 | 0.03 | −0.06 |
| Sc12 | 4.31 | 3.76 −0.66 2.01 | 0.09 | −0.01 |
| Sc7 | 4.42 | −3.86 0.63 −2.06 | 0.13 | −0.01 |
| Sn19 | 4.48 | −0.04 −1.39 4.26 | 0.28 | 0.00 |
| I59 | 4.96 | 2.30 −0.37 −4.37 | 0.02 | 0.00 |

VASP's levels round the last filled one were these, in eV.

```
 spin component 1
 k-point     1 :       0.1880   -0.1880   -0.4170
  band No.  band energies     occupation
    275       2.1096      1.00000
    276       2.2165      1.00000
    277       2.2573      1.00000
    278       2.3660      1.00000
    279       2.3966      1.00000
    280       2.5738      1.00000
    281       4.3998      0.00000
    282       4.4263      0.00000
    283       4.5479      0.00000
    284       4.5615      0.00000
    285       4.6141      0.00000
    286       4.6262      0.00000
 spin component 2
 k-point     1 :       0.1880   -0.1880   -0.4170
  band No.  band energies     occupation
    276       2.2141      1.00000
    277       2.2543      1.00000
    278       2.3650      1.00000
    279       2.3949      1.00000
    280       2.5726      1.00000
    281       4.0643      1.00000
    282       4.3594      0.00000
    283       4.3858      0.00000
    284       4.5277      0.00000
    285       4.5507      0.00000
    286       4.5822      0.00000
    287       4.5930      0.00000
```

The mean potential at the atoms differs from the perfect cell's so that −0.074 eV is added to each, and the perfect cell's highest filled level, 2.462 eV, is taken away. The shares are from VASP's projections on the atoms.

| Spin | Band | Level (eV) | Filling | Atoms spanned | Largest shares |
|---|---|---|---|---|---|
| up | 280 | 0.04 | 1.00 | 35.3 | Sn16 7%, Sn14 5%, I20 4% |
| up | 281 | 1.86 | 0.00 | 4.1 | Sc9 43%, Sc10 17%, Sc7 15% |
| down | 281 | 1.53 | 1.00 | 2.5 | Sc13 61%, Sc11 16%, Sc8 7% |
| down | 282 | 1.82 | 0.00 | 5 | Sc9 38%, Sc7 14%, Sc10 13% |
| down | 283 | 1.85 | 0.00 | 6.4 | Sc7 31%, Sc13 15%, Sc9 13% |

VASP's potentials at the atoms were these, in eV.

```
       1 -53.2238       2 -53.2482       3 -53.2115       4 -53.1929       5 -53.2845
       6 -53.1774       7 -53.4467       8 -53.2498       9 -53.4222      10 -53.2523
      11 -53.1234      12 -53.3522      13 -52.5327      14-109.3438      15-109.4545
      16-109.3113      17-109.3997      18-109.3747      19-109.6884      20 -97.5866
      21 -97.3717      22 -97.8042      23 -97.3772      24 -97.3361      25 -97.3129
      26 -97.5578      27 -97.2953      28 -97.3272      29 -97.3498      30 -97.3861
      31 -97.9112      32 -97.3423      33 -97.3330      34 -97.3519      35 -97.6228
      36 -97.6344      37 -97.4753      38 -97.6032      39 -97.3392      40 -97.2944
      41 -97.3249      42 -97.6612      43 -97.5020      44 -97.5373      45 -97.4173
      46 -97.3374      47 -97.4721      48 -97.4733      49 -98.0718      50 -97.3591
      51 -97.5986      52 -97.7749      53 -97.3721      54 -97.6112      55 -97.5293
      56 -97.3616      57 -97.3092      58 -97.6716      59 -97.4579      60 -98.0676
      61 -97.9939      62 -98.1261      63 -97.3497      64 -98.0935      65 -97.4438
      66 -97.5291      67 -97.5898
```

The point-charge model gives +0.636 eV for the images. Beyond 6.58 Å the 38 far atoms' potentials differ from the model's by −0.046 V, with a scatter of 0.061 V. So E_corr = 0.636 − (+2)(−0.046) = +0.729 eV.

E_defect − E_perfect = −1545.6454 − (−1525.6837) = −19.962 eV.

With the second sampling of k the same atoms gave this.

```
   1 F= -.15456449E+04 E0= -.15456449E+04  d E =-.158924E-24  mag=    -0.9998
```

There the difference is −1545.6449 − (−1525.6805) = −19.964 eV. The error bar is √(0.003² + 0.122² + 0.002²), which is rounded to 0.12 eV.

Against the pure elements, with E_F = 0, E_f = −19.962 + (0.729) − (−11.085) + (+2)(2.243) = −3.66 ± 0.12 eV. It becomes −3.66 − (−5.10) = 1.44 eV when I-rich and −3.66 − (−3.41) = −0.25 eV when I-poor.

##### Charge +1

VASP printed this energy after each step of the relaxation, in eV, and then these last iterations.

```
   1 F= -.15408940E+04 E0= -.15408939E+04  d E =-.932392E-04  mag=     2.0001
   1 F= -.15412431E+04 E0= -.15412431E+04  d E =-.154124E+04  mag=     1.9974
   2 F= -.15413080E+04 E0= -.15413080E+04  d E =-.154131E+04  mag=     2.0028
   3 F= -.15413225E+04 E0= -.15413225E+04  d E =-.154132E+04  mag=     2.0026
   4 F= -.15413240E+04 E0= -.15413240E+04  d E =-.154132E+04  mag=     1.9980
   5 F= -.15413269E+04 E0= -.15413269E+04  d E =-.154133E+04  mag=     1.9981
   1 F= -.15413361E+04 E0= -.15413361E+04  d E =-.785426E-07  mag=     2.0000
   1 F= -.15412969E+04 E0= -.15412969E+04  d E =-.353040E-06  mag=     2.0006
   1 F= -.15413382E+04 E0= -.15413382E+04  d E =-.493521E-07  mag=     2.0000
   1 F= -.15413379E+04 E0= -.15413379E+04  d E =-.658045E-07  mag=     2.0000
   1 F= -.15413403E+04 E0= -.15413403E+04  d E =-.406065E-07  mag=     2.0000
   1 F= -.15413402E+04 E0= -.15413402E+04  d E =-.109389E-07  mag=     2.0000

       N       E                     dE             d eps       ncg     rms          rms(c)
...
DAV:   7    -0.154135135635E+04    0.51255E-02   -0.63515E-02  1672   0.454E-01    0.832E-01
DAV:   8    -0.154134623004E+04    0.51263E-02   -0.16071E-02  1704   0.276E-01    0.434E-01
DAV:   9    -0.154133895114E+04    0.72789E-02   -0.29353E-02  1520   0.457E-01    0.454E-01
DAV:  10    -0.154133984085E+04   -0.88971E-03   -0.26760E-02  1520   0.260E-01    0.395E-01
DAV:  11    -0.154134014025E+04   -0.29939E-03   -0.45126E-03  1320   0.120E-01    0.312E-01
DAV:  12    -0.154134017474E+04   -0.34493E-04   -0.44082E-04   736   0.495E-02
   1 F= -.15413402E+04 E0= -.15413402E+04  d E =-.109389E-07  mag=     2.0000

  free  energy   TOTEN  =     -1541.34017474 eV
  energy  without entropy=    -1541.34017473  energy(sigma->0) =    -1541.34017473
```

It started from PET-MAD's structure, with the bonds round one or two ions bent to hold the extra charge, slightly shaken. In 12 steps F fell by 0.45 eV, E0 ended at −1541.3402 eV, and the largest force ended at 0.050 eV/Å. The cell's moment is 2.00 μB.

Its atoms are Sc 1 to 13, Sn 14 to 19 and I 20 to 67. These are the relaxed atoms nearest to the defect, and any others that moved far or hold much spin, with the moments that VASP found in their spheres.

| Atom | From the defect (Å) | Offset x, y, z (Å) | Moved (Å) | Moment (μB) |
|---|---|---|---|---|
| Sc13 (the defect's) | 0.00 | 0.00 0.00 0.00 |  | 0.57 |
| I60 | 2.94 | 1.22 2.26 −1.42 | 0.09 | −0.01 |
| I62 | 2.95 | −1.32 −1.01 −2.44 | 0.06 | −0.01 |
| I64 | 2.98 | 2.43 −1.67 −0.40 | 0.13 | −0.01 |
| I61 | 2.98 | 1.22 0.93 2.55 | 0.16 | 0.00 |
| I31 | 2.99 | −1.27 −2.24 1.52 | 0.10 | 0.00 |
| I49 | 3.02 | −2.49 1.60 0.58 | 0.14 | 0.00 |
| Sc9 | 4.11 | −0.04 1.23 −3.92 | 0.11 | 0.24 |
| Sc11 | 4.18 | 3.66 0.59 −1.92 | 0.05 | 0.26 |
| Sc7 | 4.31 | −3.80 0.60 −1.93 | 0.08 | 0.17 |
| Sc8 | 4.31 | −3.71 −0.64 2.10 | 0.01 | 0.07 |
| Sc12 | 4.32 | 3.72 −0.66 2.08 | 0.04 | 0.05 |
| Sn19 | 4.56 | −0.04 −1.41 4.34 | 0.24 | 0.00 |
| I59 | 4.89 | 2.33 −0.41 −4.28 | 0.03 | −0.01 |

VASP's levels round the last filled one were these, in eV.

```
 spin component 1
 k-point     1 :       0.1880   -0.1880   -0.4170
  band No.  band energies     occupation
    277       2.2380      1.00000
    278       2.3443      1.00000
    279       2.3778      1.00000
    280       2.5604      1.00000
    281       4.1815      1.00000
    282       4.2385      1.00000
    283       4.3873      0.00000
    284       4.5675      0.00000
    285       4.6043      0.00000
    286       4.6180      0.00000
    287       4.6356      0.00000
    288       4.6570      0.00000
 spin component 2
 k-point     1 :       0.1880   -0.1880   -0.4170
  band No.  band energies     occupation
    275       2.1018      1.00000
    276       2.2020      1.00000
    277       2.2439      1.00000
    278       2.3461      1.00000
    279       2.3810      1.00000
    280       2.5634      1.00000
    281       4.5830      0.00000
    282       4.6227      0.00000
    283       4.6607      0.00000
    284       4.6796      0.00000
    285       4.7049      0.00000
    286       4.7113      0.00000
```

The mean potential at the atoms differs from the perfect cell's so that −0.106 eV is added to each, and the perfect cell's highest filled level, 2.462 eV, is taken away. The shares are from VASP's projections on the atoms.

| Spin | Band | Level (eV) | Filling | Atoms spanned | Largest shares |
|---|---|---|---|---|---|
| up | 281 | 1.61 | 1.00 | 4 | Sc13 42%, Sc11 25%, Sc8 8% |
| up | 282 | 1.67 | 1.00 | 5.4 | Sc13 28%, Sc9 28%, Sc7 14% |
| up | 283 | 1.82 | 0.00 | 7.5 | Sc7 25%, Sc9 19%, Sc13 12% |
| down | 280 | −0.01 | 1.00 | 36.4 | Sn16 7%, Sn18 5%, Sn14 4% |
| down | 281 | 2.01 | 0.00 | 9.1 | Sc12 21%, Sc7 15%, Sc5 14% |

The orbital that holds the electron, or part of it, spans 5.4 atoms and lies near the conduction band's edge, so the electron has gone to the band. From this start the defect doesn't localise that carrier, so this isn't counted as a charge state of its own. The carrier is taken as free, which leaves out any weaker binding.

##### Its transition levels

Its lowest states cross where E_F = (−3.66 − (−4.74))/1 = 1.08 eV, from +3 to +2.

#### The Sc-on-Sn antisite, on site Sn1

##### Charge +1

VASP printed this energy after each step of the relaxation, in eV, and then these last iterations.

```
   1 F= -.15178969E+04 E0= -.15178969E+04  d E =-.410700E-29
   1 F= -.15187204E+04 E0= -.15187204E+04  d E =-.151872E+04
   2 F= -.15188218E+04 E0= -.15188218E+04  d E =-.151882E+04
   3 F= -.15188489E+04 E0= -.15188489E+04  d E =-.151885E+04
   4 F= -.15188545E+04 E0= -.15188545E+04  d E =-.151885E+04
   5 F= -.15188562E+04 E0= -.15188562E+04  d E =-.151886E+04
   6 F= -.15188571E+04 E0= -.15188571E+04  d E =-.151886E+04
   7 F= -.15188567E+04 E0= -.15188567E+04  d E =-.151886E+04
   8 F= -.15188582E+04 E0= -.15188582E+04  d E =-.151886E+04
   1 F= -.15188584E+04 E0= -.15188584E+04  d E =-.243629E-49

       N       E                     dE             d eps       ncg     rms          rms(c)
...
DAV:   5    -0.151885895587E+04   -0.24302E-02   -0.27163E-02   688   0.256E-01    0.520E-01
DAV:   6    -0.151885867412E+04    0.28175E-03   -0.19308E-03   688   0.128E-01    0.439E-01
DAV:   7    -0.151885850640E+04    0.16772E-03   -0.26417E-04   344   0.547E-02    0.359E-01
DAV:   8    -0.151885840057E+04    0.10583E-03   -0.32386E-03   624   0.109E-01    0.120E-01
DAV:   9    -0.151885849864E+04   -0.98065E-04   -0.15758E-03   544   0.852E-02    0.209E-01
DAV:  10    -0.151885843135E+04    0.67283E-04   -0.87846E-05   336   0.326E-02
   1 F= -.15188584E+04 E0= -.15188584E+04  d E =-.243629E-49

  free  energy   TOTEN  =     -1518.85843135 eV
  energy  without entropy=    -1518.85843135  energy(sigma->0) =    -1518.85843135
```

At this charge every ion could keep its nominal one. It started from the perfect crystal's positions, slightly shaken. In 10 steps F fell by 0.96 eV, E0 ended at −1518.8584 eV, and the largest force ended at 0.024 eV/Å. Its electrons are even in number, and this run had no unpaired spins.

Its atoms are Sc 1 to 13, Sn 14 to 18 and I 19 to 66. These are the relaxed atoms nearest to the defect, and any others that moved far.

| Atom | From the defect (Å) | Offset x, y, z (Å) | Moved (Å) |
|---|---|---|---|
| Sc13 (the defect's) | 0.00 | 0.00 0.00 0.00 | 0.07 |
| I40 | 2.84 | 1.22 0.97 2.38 | 0.23 |
| I55 | 2.85 | −1.26 −2.18 1.34 | 0.21 |
| I21 | 2.89 | 2.34 −1.65 −0.42 | 0.22 |
| I35 | 2.90 | −2.37 1.56 0.60 | 0.29 |
| I66 | 3.00 | −1.01 −0.90 −2.68 | 0.34 |
| I41 | 3.01 | 1.09 2.27 −1.65 | 0.38 |
| Sc2 | 4.26 | 3.66 −0.64 2.07 | 0.03 |
| Sc10 | 4.29 | −3.69 −0.68 2.07 | 0.05 |
| Sn17 | 4.52 | −3.77 0.75 −2.37 | 0.11 |
| Sc8 | 4.55 | 0.04 1.38 −4.33 | 0.06 |
| Sn18 | 4.56 | 3.83 0.72 −2.37 | 0.09 |
| I51 | 5.12 | 4.79 1.65 0.72 | 0.03 |
| I53 | 5.16 | −4.84 −1.76 −0.36 | 0.03 |

VASP's levels round the last filled one were these, in eV.

```
 k-point     1 :       0.1880   -0.1880   -0.4170
  band No.  band energies     occupation
    269       1.7823      2.00000
    270       2.0068      2.00000
    271       2.0924      2.00000
    272       2.1455      2.00000
    273       2.2076      2.00000
    274       2.3775      2.00000
    275       4.2455      0.00000
    276       4.2697      0.00000
    277       4.3098      0.00000
    278       4.3683      0.00000
    279       4.4105      0.00000
    280       4.4317      0.00000
```

The mean potential at the atoms differs from the perfect cell's so that +0.065 eV is added to each, and the perfect cell's highest filled level, 2.462 eV, is taken away. The shares are from VASP's projections on the atoms.

| Band | Level (eV) | Filling | Atoms spanned | Largest shares |
|---|---|---|---|---|
| 274 | −0.02 | 1.00 | 30.8 | Sn15 8%, Sn16 6%, Sn14 5% |
| 275 | 1.85 | 0.00 | 3 | Sc13 54%, Sc8 17%, Sc2 7% |

VASP's potentials at the atoms were these, in eV.

```
       1 -53.4276       2 -53.5024       3 -53.4015       4 -53.4075       5 -53.4131
       6 -53.3816       7 -53.5171       8 -53.6076       9 -53.4550      10 -53.5075
      11 -53.4157      12 -53.3995      13 -53.7812      14-109.5906      15-109.5438
      16-109.5838      17-109.6554      18-109.6475      19 -97.7507      20 -97.5229
      21 -98.0461      22 -97.6305      23 -97.6389      24 -97.6164      25 -97.8532
      26 -97.5252      27 -97.5331      28 -97.5492      29 -97.5398      30 -97.6223
      31 -97.5507      32 -97.5355      33 -97.5758      34 -97.8547      35 -98.0584
      36 -97.5720      37 -97.7735      38 -97.5326      39 -97.5636      40 -97.7144
      41 -98.1137      42 -97.5607      43 -97.5413      44 -97.6329      45 -97.5186
      46 -97.5246      47 -97.6611      48 -97.6630      49 -97.5396      50 -97.7687
      51 -97.8045      52 -97.5323      53 -97.8004      54 -97.5818      55 -97.6946
      56 -97.5454      57 -97.7777      58 -97.5364      59 -97.5553      60 -97.6007
      61 -97.5669      62 -97.5954      63 -97.5478      64 -97.5615      65 -97.6407
      66 -98.1109
```

The point-charge model gives +0.159 eV for the images. Beyond 6.58 Å the 39 far atoms' potentials differ from the model's by +0.080 V, with a scatter of 0.033 V. So E_corr = 0.159 − (+1)(0.080) = +0.079 eV.

E_defect − E_perfect = −1518.8584 − (−1525.6837) = 6.825 eV.

With the second sampling of k the same atoms gave this.

```
   1 F= -.15188586E+04 E0= -.15188586E+04  d E =-.164574E-11
```

There the difference is −1518.8586 − (−1525.6805) = 6.822 eV. The error bar is √(0.003² + 0.033² + 0.000²), which is rounded to 0.04 eV.

Against the pure elements, with E_F = 0, E_f = 6.825 + (0.079) − (−11.085) + (−24.336) + (+1)(2.243) = −4.10 ± 0.04 eV. It becomes −4.10 − (−5.10) + (−1.12) = −0.12 eV when I-rich and −4.10 − (−3.41) + (0.01) = −0.68 eV when I-poor.

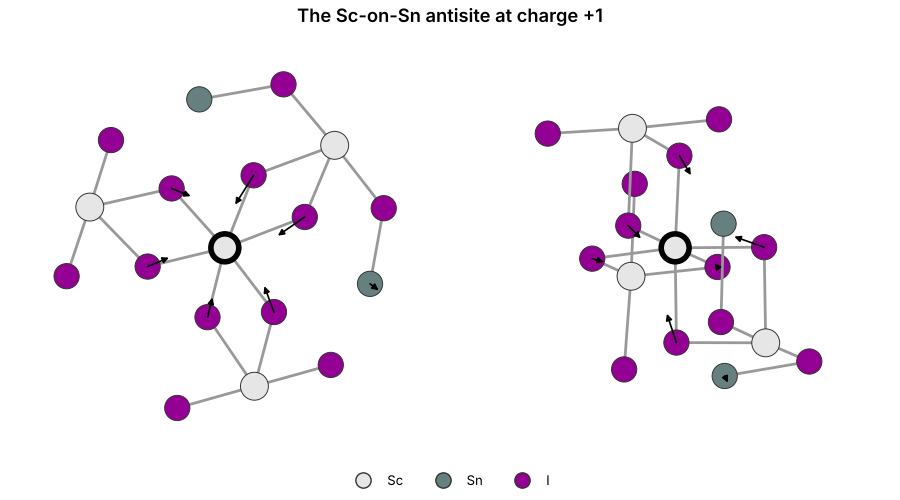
The relaxed atoms within 5.4 Å of the Sc-on-Sn antisite at charge +1, in two views. The defect's own atom has a thick black ring. An arrow starts at an atom's new place and shows the move that brought it there, 3 times enlarged, where that is over 0.1 Å.

##### Charge 0

VASP printed this energy after each step of the relaxation, in eV, and then these last iterations.

```
   1 F= -.15144381E+04 E0= -.15144381E+04  d E =-.106547E-04  mag=     1.0000
   1 F= -.15145936E+04 E0= -.15145936E+04  d E =-.151459E+04  mag=     1.0101
   2 F= -.15146219E+04 E0= -.15146219E+04  d E =-.151462E+04  mag=     1.0135
   3 F= -.15146291E+04 E0= -.15146291E+04  d E =-.151463E+04  mag=     0.9874
   4 F= -.15146319E+04 E0= -.15146319E+04  d E =-.151463E+04  mag=     0.9986
   5 F= -.15146337E+04 E0= -.15146337E+04  d E =-.151463E+04  mag=     1.0001
   1 F= -.15146340E+04 E0= -.15146340E+04  d E =-.487401E-07  mag=     1.0001

       N       E                     dE             d eps       ncg     rms          rms(c)
...
DAV:   7    -0.151463702814E+04    0.29499E-02   -0.66717E-02  1744   0.456E-01    0.641E-01
DAV:   8    -0.151463638657E+04    0.64158E-03   -0.17292E-02  1528   0.193E-01    0.545E-01
DAV:   9    -0.151463413083E+04    0.22557E-02   -0.23152E-02  1664   0.375E-01    0.386E-01
DAV:  10    -0.151463392340E+04    0.20743E-03   -0.13484E-02  1552   0.192E-01    0.346E-01
DAV:  11    -0.151463391856E+04    0.48432E-05   -0.28336E-03  1320   0.951E-02    0.192E-01
DAV:  12    -0.151463396398E+04   -0.45422E-04   -0.28333E-04   680   0.431E-02
   1 F= -.15146340E+04 E0= -.15146340E+04  d E =-.487401E-07  mag=     1.0001

  free  energy   TOTEN  =     -1514.63396398 eV
  energy  without entropy=    -1514.63396393  energy(sigma->0) =    -1514.63396395
```

It has 1 electron more than the nominal charges would give. It started from PET-MAD's structure, with the bonds round one or two ions bent to hold the extra charge, slightly shaken. In 7 steps F fell by 0.20 eV, E0 ended at −1514.6340 eV, and the largest force ended at 0.033 eV/Å. The cell's moment is 1.00 μB.

Its atoms are Sc 1 to 13, Sn 14 to 18 and I 19 to 66. These are the relaxed atoms nearest to the defect, and any others that moved far or hold much spin, with the moments that VASP found in their spheres.

| Atom | From the defect (Å) | Offset x, y, z (Å) | Moved (Å) | Moment (μB) |
|---|---|---|---|---|
| Sc13 (the defect's) | 0.00 | 0.00 0.00 0.00 | 0.11 | 0.35 |
| I40 | 2.90 | 1.22 0.97 2.44 | 0.21 | 0.00 |
| I55 | 2.91 | −1.28 −2.20 1.41 | 0.18 | 0.00 |
| I21 | 2.93 | 2.36 −1.68 −0.41 | 0.20 | 0.00 |
| I35 | 2.94 | −2.41 1.57 0.62 | 0.27 | 0.00 |
| I66 | 3.01 | −1.02 −0.94 −2.67 | 0.31 | −0.01 |
| I41 | 3.01 | 1.10 2.30 −1.61 | 0.35 | 0.00 |
| Sc2 | 4.18 | 3.57 −0.64 2.07 | 0.11 | 0.08 |
| Sc10 | 4.26 | −3.65 −0.69 2.09 | 0.10 | 0.04 |
| Sn17 | 4.47 | −3.74 0.73 −2.33 | 0.07 | 0.00 |
| Sc8 | 4.48 | 0.02 1.36 −4.26 | 0.09 | 0.21 |
| Sn18 | 4.50 | 3.78 0.71 −2.34 | 0.06 | 0.00 |
| I51 | 5.11 | 4.78 1.64 0.73 | 0.04 | 0.00 |
| I53 | 5.18 | −4.86 −1.77 −0.33 | 0.03 | 0.00 |

VASP's levels round the last filled one were these, in eV.

```
 spin component 1
 k-point     1 :       0.1880   -0.1880   -0.4170
  band No.  band energies     occupation
    270       2.0160      1.00000
    271       2.0862      1.00000
    272       2.1400      1.00000
    273       2.2086      1.00000
    274       2.3688      1.00000
    275       4.2155      1.00000
    276       4.3561      0.00000
    277       4.4011      0.00000
    278       4.4209      0.00000
    279       4.4387      0.00000
    280       4.4589      0.00000
    281       4.4784      0.00000
 spin component 2
 k-point     1 :       0.1880   -0.1880   -0.4170
  band No.  band energies     occupation
    269       1.7763      1.00000
    270       2.0175      1.00000
    271       2.0878      1.00000
    272       2.1418      1.00000
    273       2.2107      1.00000
    274       2.3711      1.00000
    275       4.4063      0.00000
    276       4.4290      0.00000
    277       4.4524      0.00000
    278       4.4680      0.00000
    279       4.4871      0.00000
    280       4.5162      0.00000
```

The mean potential at the atoms differs from the perfect cell's so that +0.041 eV is added to each, and the perfect cell's highest filled level, 2.462 eV, is taken away. The shares are from VASP's projections on the atoms.

| Spin | Band | Level (eV) | Filling | Atoms spanned | Largest shares |
|---|---|---|---|---|---|
| up | 275 | 1.80 | 1.00 | 4.1 | Sc13 41%, Sc8 24%, Sc2 9% |
| up | 276 | 1.94 | 0.00 | 7.3 | Sc8 22%, Sc7 20%, Sc13 17% |
| down | 274 | −0.05 | 1.00 | 33.1 | Sn15 6%, Sn14 6%, Sn16 5% |
| down | 275 | 1.99 | 0.00 | 7.5 | Sc11 21%, Sc1 21%, Sc3 15% |

E_defect − E_perfect = −1514.6340 − (−1525.6837) = 11.050 eV.

With the second sampling of k the same atoms gave this.

```
   1 F= -.15146442E+04 E0= -.15146442E+04  d E =-.527952E-08  mag=     1.0000
```

There the difference is −1514.6442 − (−1525.6805) = 11.036 eV. The error bar is √(0.013² + 0.001²), which is rounded to 0.02 eV.

Against the pure elements, with E_F = 0, E_f = 11.050 − (−11.085) + (−24.336) = −2.20 ± 0.02 eV. It becomes −2.20 − (−5.10) + (−1.12) = 1.78 eV when I-rich and −2.20 − (−3.41) + (0.01) = 1.22 eV when I-poor.

##### Charge −1

VASP printed this energy after each step of the relaxation, in eV, and then these last iterations.

```
   1 F= -.15090979E+04 E0= -.15090946E+04  d E =-.650956E-02  mag=     2.0000
   1 F= -.15100049E+04 E0= -.15100002E+04  d E =-.151000E+04  mag=     2.0000
   2 F= -.15099472E+04 E0= -.15099424E+04  d E =-.150995E+04  mag=     2.0000
   3 F= -.15102186E+04 E0= -.15102156E+04  d E =-.151022E+04  mag=     2.0000
   4 F= -.15102046E+04 E0= -.15102045E+04  d E =-.151020E+04  mag=     1.9999
   5 F= -.15103267E+04 E0= -.15103264E+04  d E =-.151033E+04  mag=     2.0000
   6 F= -.15102985E+04 E0= -.15102985E+04  d E =-.151030E+04  mag=     2.0000
   7 F= -.15103460E+04 E0= -.15103460E+04  d E =-.151035E+04  mag=     2.0000
   8 F= -.15103292E+04 E0= -.15103292E+04  d E =-.151033E+04  mag=     2.0000
   9 F= -.15103357E+04 E0= -.15103357E+04  d E =-.151034E+04  mag=     2.0000
  10 F= -.15103374E+04 E0= -.15103374E+04  d E =-.151034E+04  mag=     2.0000
  11 F= -.15103679E+04 E0= -.15103679E+04  d E =-.151037E+04  mag=     2.0000
  12 F= -.15103562E+04 E0= -.15103562E+04  d E =-.151036E+04  mag=     2.0000
  13 F= -.15103720E+04 E0= -.15103720E+04  d E =-.151037E+04  mag=     2.0000
  14 F= -.15103619E+04 E0= -.15103619E+04  d E =-.151036E+04  mag=     2.0000
  15 F= -.15103737E+04 E0= -.15103737E+04  d E =-.151037E+04  mag=     2.0000
  16 F= -.15103601E+04 E0= -.15103601E+04  d E =-.151036E+04  mag=     2.0000
  17 F= -.15103732E+04 E0= -.15103732E+04  d E =-.151037E+04  mag=     2.0000
  18 F= -.15103300E+04 E0= -.15103300E+04  d E =-.151033E+04  mag=     2.0000
   1 F= -.15103740E+04 E0= -.15103740E+04  d E =-.101480E-11  mag=     2.0000
   1 F= -.15103408E+04 E0= -.15103408E+04  d E =-.144553E-10  mag=     2.0000
   1 F= -.15103749E+04 E0= -.15103749E+04  d E =-.270194E-12  mag=     2.0000

       N       E                     dE             d eps       ncg     rms          rms(c)
DAV:   1    -0.151037487731E+04   -0.15104E+04   -0.87748E-04   672   0.609E-02    0.620E-02
DAV:   2    -0.151037487751E+04   -0.19294E-06   -0.11520E-04   672   0.414E-02    0.578E-02
DAV:   3    -0.151037487980E+04   -0.22913E-05   -0.39631E-05   624   0.281E-02
   1 F= -.15103749E+04 E0= -.15103749E+04  d E =-.270194E-12  mag=     2.0000

  free  energy   TOTEN  =     -1510.37487980 eV
  energy  without entropy=    -1510.37487980  energy(sigma->0) =    -1510.37487980
```

It has 2 electrons more than the nominal charges would give. It started from the perfect crystal's positions, with the bonds round one or two ions bent to hold the extra charge, slightly shaken. In 22 steps F fell by 1.28 eV, E0 ended at −1510.3749 eV, and the largest force ended at 0.059 eV/Å. The cell's moment is 2.00 μB.

Its atoms are Sc 1 to 13, Sn 14 to 18 and I 19 to 66. These are the relaxed atoms nearest to the defect, and any others that moved far or hold much spin, with the moments that VASP found in their spheres.

| Atom | From the defect (Å) | Offset x, y, z (Å) | Moved (Å) | Moment (μB) |
|---|---|---|---|---|
| Sc13 (the defect's) | 0.00 | 0.00 0.00 0.00 | 0.17 | 0.44 |
| I40 | 2.86 | 1.05 1.07 2.44 | 0.22 | −0.01 |
| I21 | 2.90 | 2.26 −1.73 −0.56 | 0.21 | −0.01 |
| I55 | 2.92 | −1.37 −2.19 1.36 | 0.20 | −0.01 |
| I35 | 3.01 | −2.51 1.56 0.57 | 0.30 | 0.00 |
| I41 | 3.03 | 0.98 2.29 −1.71 | 0.33 | −0.01 |
| I66 | 3.09 | −1.15 −0.85 −2.73 | 0.32 | 0.00 |
| Sc2 | 3.88 | 3.31 −0.61 1.94 | 0.25 | 0.30 |
| Sc10 | 4.32 | −3.76 −0.67 2.02 | 0.12 | 0.02 |
| Sn18 | 4.42 | 3.61 0.72 −2.44 | 0.06 | 0.00 |
| Sn17 | 4.55 | −3.80 0.76 −2.39 | 0.03 | 0.00 |
| Sc8 | 4.72 | −0.11 1.42 −4.49 | 0.08 | 0.39 |
| I51 | 4.93 | 4.60 1.67 0.62 | 0.08 | 0.00 |
| I33 | 5.10 | 2.35 −2.87 3.50 | 0.11 | 0.00 |
| Sc7 | 8.54 | −0.14 2.55 −8.15 | 0.24 | 0.33 |

VASP's levels round the last filled one were these, in eV.

```
 spin component 1
 k-point     1 :       0.1880   -0.1880   -0.4170
  band No.  band energies     occupation
    271       2.0647      1.00000
    272       2.1326      1.00000
    273       2.2004      1.00000
    274       2.3554      1.00000
    275       4.1234      1.00000
    276       4.2133      1.00000
    277       4.4111      0.00000
    278       4.4238      0.00000
    279       4.4477      0.00000
    280       4.4692      0.00000
    281       4.4994      0.00000
    282       4.5158      0.00000
 spin component 2
 k-point     1 :       0.1880   -0.1880   -0.4170
  band No.  band energies     occupation
    269       1.7877      1.00000
    270       2.0006      1.00000
    271       2.0667      1.00000
    272       2.1348      1.00000
    273       2.2050      1.00000
    274       2.3591      1.00000
    275       4.4197      0.00000
    276       4.4343      0.00000
    277       4.4746      0.00000
    278       4.4904      0.00000
    279       4.5158      0.00000
    280       4.5317      0.00000
```

The mean potential at the atoms differs from the perfect cell's so that +0.005 eV is added to each, and the perfect cell's highest filled level, 2.462 eV, is taken away. The shares are from VASP's projections on the atoms.

| Spin | Band | Level (eV) | Filling | Atoms spanned | Largest shares |
|---|---|---|---|---|---|
| up | 275 | 1.67 | 1.00 | 2.7 | Sc13 50%, Sc2 35% |
| up | 276 | 1.76 | 1.00 | 2.8 | Sc8 45%, Sc7 39% |
| up | 277 | 1.95 | 0.00 | 6.4 | Sc11 25%, Sc12 21%, Sc1 15% |
| down | 274 | −0.10 | 1.00 | 34.6 | Sn14 6%, Sn18 5%, Sn15 4% |
| down | 275 | 1.96 | 0.00 | 6.7 | Sc11 23%, Sc12 20%, Sc1 15% |

VASP's potentials at the atoms were these, in eV.

```
       1 -53.4109       2 -52.7478       3 -53.4429       4 -53.4333       5 -53.3492
       6 -53.4265       7 -52.5535       8 -52.4420       9 -53.3737      10 -53.4598
      11 -53.4430      12 -53.4427      13 -52.5237      14-109.6082      15-109.6742
      16-109.6792      17-109.6228      18-109.6397      19 -97.8699      20 -97.5510
      21 -97.9347      22 -97.4521      23 -97.4793      24 -97.6508      25 -97.8459
      26 -97.5997      27 -97.5882      28 -97.6379      29 -97.5828      30 -97.5102
      31 -97.6228      32 -97.6193      33 -97.5587      34 -97.8699      35 -97.8833
      36 -97.3687      37 -97.8251      38 -97.5998      39 -97.6368      40 -97.4719
      41 -97.8882      42 -97.3598      43 -97.4747      44 -97.5478      45 -97.5841
      46 -97.6316      47 -97.4214      48 -97.4236      49 -97.5745      50 -97.8800
      51 -97.7724      52 -97.5972      53 -97.8594      54 -97.5915      55 -97.5690
      56 -97.6007      57 -97.8378      58 -97.5600      59 -97.5903      60 -97.6519
      61 -97.4615      62 -97.6064      63 -97.6460      64 -97.6424      65 -97.6159
      66 -97.7929
```

The point-charge model gives +0.159 eV for the images. Beyond 6.58 Å the 40 far atoms' potentials differ from the model's by −0.038 V, with a scatter of 0.166 V. So E_corr = 0.159 − (−1)(−0.038) = +0.121 eV.

E_defect − E_perfect = −1510.3749 − (−1525.6837) = 15.309 eV.

With the second sampling of k the same atoms gave this.

```
   1 F= -.15103742E+04 E0= -.15103742E+04  d E =-.504792E-11  mag=     2.0000
```

There the difference is −1510.3742 − (−1525.6805) = 15.306 eV. The error bar is √(0.003² + 0.166² + 0.002²), which is rounded to 0.17 eV.

Against the pure elements, with E_F = 0, E_f = 15.309 + (0.121) − (−11.085) + (−24.336) + (−1)(2.243) = −0.06 ± 0.17 eV. It becomes −0.06 − (−5.10) + (−1.12) = 3.92 eV when I-rich and −0.06 − (−3.41) + (0.01) = 3.36 eV when I-poor.

##### Its transition levels

Its lowest states cross where E_F = (−2.20 − (−4.10))/1 = 1.90 eV, from +1 to 0 and E_F = (−0.06 − (−2.20))/1 = 2.14 eV, from 0 to −1.

#### The Sn vacancy, on site Sn1

##### Charge 0

VASP printed this energy after each step of the relaxation, in eV, and then these last iterations.

```
   1 F= -.14974467E+04 E0= -.14974467E+04  d E =-.989861E-05  mag=    -0.0009
   1 F= -.14988401E+04 E0= -.14988401E+04  d E =-.149884E+04  mag=    -0.0001
   2 F= -.14989757E+04 E0= -.14989757E+04  d E =-.149898E+04  mag=    -0.0000
   3 F= -.14990107E+04 E0= -.14990107E+04  d E =-.149901E+04  mag=    -0.0000
   4 F= -.14990292E+04 E0= -.14990292E+04  d E =-.149903E+04  mag=     0.0000
   5 F= -.14990369E+04 E0= -.14990369E+04  d E =-.149904E+04  mag=     0.0000
   6 F= -.14990401E+04 E0= -.14990401E+04  d E =-.149904E+04  mag=     0.0000
   1 F= -.14990418E+04 E0= -.14990418E+04  d E =-.131997E-10  mag=    -0.0000

       N       E                     dE             d eps       ncg     rms          rms(c)
...
DAV:   2    -0.149908617277E+04    0.81508E-01   -0.40845E-01  1376   0.213E+00    0.105E+00
DAV:   3    -0.149904933830E+04    0.36834E-01   -0.87861E-02  1384   0.958E-01    0.724E-01
DAV:   4    -0.149904021732E+04    0.91210E-02   -0.57472E-02  1328   0.533E-01    0.332E-01
DAV:   5    -0.149904205947E+04   -0.18422E-02   -0.33287E-02  1376   0.284E-01    0.555E-01
DAV:   6    -0.149904187563E+04    0.18385E-03   -0.33780E-03  1408   0.143E-01    0.421E-01
DAV:   7    -0.149904175631E+04    0.11932E-03   -0.35285E-04   704   0.599E-02
   1 F= -.14990418E+04 E0= -.14990418E+04  d E =-.131997E-10  mag=    -0.0000

  free  energy   TOTEN  =     -1499.04175631 eV
  energy  without entropy=    -1499.04175631  energy(sigma->0) =    -1499.04175631
```

It has 2 holes more than the nominal charges would give. It started from PET-MAD's structure, with the bonds round one or two ions bent to hold the extra charge, slightly shaken. In 8 steps F fell by 1.60 eV, E0 ended at −1499.0418 eV, and the largest force ended at 0.022 eV/Å. The cell's moment is 0.00 μB.

Its atoms are Sc 1 to 12, Sn 13 to 17 and I 18 to 65. These are the relaxed atoms nearest to the defect, and any others that moved far or hold much spin, with the moments that VASP found in their spheres.

| Atom | From the defect (Å) | Offset x, y, z (Å) | Moved (Å) | Moment (μB) |
|---|---|---|---|---|
| I39 | 2.92 | 1.29 0.98 2.43 | 0.13 | −0.01 |
| I34 | 2.95 | −2.47 1.56 0.40 | 0.31 | −0.09 |
| I54 | 2.95 | −1.30 −2.27 1.37 | 0.10 | 0.01 |
| I20 | 2.98 | 2.48 −1.55 −0.60 | 0.29 | 0.08 |
| I65 | 3.26 | −1.14 −0.85 −2.93 | 0.19 | −0.06 |
| I40 | 3.30 | 1.24 2.39 −1.91 | 0.13 | 0.06 |
| Sc10 | 4.05 | −3.48 −0.76 1.93 | 0.27 | −0.01 |
| Sc2 | 4.05 | 3.49 −0.55 1.99 | 0.23 | 0.01 |
| Sn16 | 4.28 | −3.56 0.73 −2.25 | 0.18 | −0.17 |
| Sn17 | 4.34 | 3.64 0.68 −2.27 | 0.19 | 0.17 |
| Sc8 | 4.59 | 0.05 1.38 −4.38 | 0.07 | 0.00 |
| I50 | 5.09 | 4.78 1.70 0.51 | 0.17 | 0.05 |
| I52 | 5.11 | −4.78 −1.69 −0.59 | 0.21 | −0.04 |
| I53 | 5.12 | −2.52 0.32 4.44 | 0.08 | −0.01 |

VASP's levels round the last filled one were these, in eV.

```
 spin component 1
 k-point     1 :       0.1880   -0.1880   -0.4170
  band No.  band energies     occupation
    264       1.9048      1.00000
    265       1.9560      1.00000
    266       2.0078      1.00000
    267       2.0991      1.00000
    268       2.1591      1.00000
    269       2.2574      1.00000
    270       2.4793      0.00000
    271       4.2542      0.00000
    272       4.2871      0.00000
    273       4.2948      0.00000
    274       4.3050      0.00000
    275       4.3312      0.00000
 spin component 2
 k-point     1 :       0.1880   -0.1880   -0.4170
  band No.  band energies     occupation
    264       1.9024      1.00000
    265       1.9595      1.00000
    266       2.0039      1.00000
    267       2.1141      1.00000
    268       2.1694      1.00000
    269       2.2629      1.00000
    270       2.4445      0.00000
    271       4.2540      0.00000
    272       4.2868      0.00000
    273       4.2947      0.00000
    274       4.3037      0.00000
    275       4.3313      0.00000
```

The mean potential at the atoms differs from the perfect cell's so that +0.180 eV is added to each, and the perfect cell's highest filled level, 2.462 eV, is taken away. The shares are from VASP's projections on the atoms.

| Spin | Band | Level (eV) | Filling | Atoms spanned | Largest shares |
|---|---|---|---|---|---|
| up | 269 | −0.03 | 1.00 | 26.4 | Sn17 10%, Sn13 7%, I50 5% |
| up | 270 | 0.20 | 0.00 | 8.8 | Sn16 26%, I34 11%, I61 10% |
| down | 269 | −0.02 | 1.00 | 21.5 | Sn16 13%, Sn15 6%, I52 6% |
| down | 270 | 0.16 | 0.00 | 9.7 | Sn17 25%, I20 10%, I59 9% |

E_defect − E_perfect = −1499.0418 − (−1525.6837) = 26.642 eV.

With the second sampling of k the same atoms gave this.

```
   1 F= -.14990593E+04 E0= -.14990593E+04  d E =-.808143E-10  mag=     0.0000
```

There the difference is −1499.0593 − (−1525.6805) = 26.621 eV. The error bar is √(0.021² + 0.001²), which is rounded to 0.02 eV.

Against the pure elements, with E_F = 0, E_f = 26.642 + (−24.336) = 2.31 ± 0.02 eV. It becomes 2.31 + (−1.12) = 1.19 eV when I-rich and 2.31 + (0.01) = 2.31 eV when I-poor.

##### Charge 0, another start, started with one Sn oxidised by two

VASP printed this energy after each step of the relaxation, in eV, and then these last iterations.

```
   1 F= -.14987634E+04 E0= -.14987632E+04  d E =-.429836E-03
   1 F= -.14989704E+04 E0= -.14989704E+04  d E =-.149897E+04
   2 F= -.14989988E+04 E0= -.14989987E+04  d E =-.149900E+04
   3 F= -.14990067E+04 E0= -.14990067E+04  d E =-.149901E+04
   4 F= -.14990108E+04 E0= -.14990108E+04  d E =-.149901E+04
   1 F= -.14990127E+04 E0= -.14990127E+04  d E =-.151779E-04
   1 F= -.14990021E+04 E0= -.14990021E+04  d E =-.204501E-07
   1 F= -.14990149E+04 E0= -.14990149E+04  d E =-.519126E-05

       N       E                     dE             d eps       ncg     rms          rms(c)
...
DAV:  10    -0.149901701239E+04    0.29536E-02   -0.31979E-03   696   0.177E-01    0.133E+00
DAV:  11    -0.149901450694E+04    0.25055E-02   -0.96236E-03   584   0.164E-01    0.715E-01
DAV:  12    -0.149901509766E+04   -0.59072E-03   -0.29425E-03   584   0.110E-01    0.473E-01
DAV:  13    -0.149901453604E+04    0.56163E-03   -0.21502E-03   632   0.111E-01    0.104E-01
DAV:  14    -0.149901489603E+04   -0.36000E-03   -0.38407E-03   688   0.879E-02    0.276E-01
DAV:  15    -0.149901486495E+04    0.31079E-04   -0.26481E-04   392   0.404E-02
   1 F= -.14990149E+04 E0= -.14990149E+04  d E =-.519126E-05

  free  energy   TOTEN  =     -1499.01486495 eV
  energy  without entropy=    -1499.01485976  energy(sigma->0) =    -1499.01486236
```

It has 2 holes more than the nominal charges would give. It started from the atoms of charge −2, with that cation's neighbours drawn in. In 8 steps F fell by 0.25 eV, E0 ended at −1499.0149 eV, and the largest force ended at 0.029 eV/Å. Its electrons are even in number, and this run had no unpaired spins.

Its atoms are Sc 1 to 12, Sn 13 to 17 and I 18 to 65. These are the relaxed atoms nearest to the defect, and any others that moved far.

| Atom | From the defect (Å) | Offset x, y, z (Å) | Moved (Å) |
|---|---|---|---|
| I39 | 2.90 | 1.30 0.96 2.41 | 0.14 |
| I54 | 2.94 | −1.30 −2.26 1.36 | 0.10 |
| I34 | 2.95 | −2.48 1.57 0.32 | 0.38 |
| I20 | 3.05 | 2.50 −1.67 −0.51 | 0.14 |
| I65 | 3.26 | −1.22 −0.82 −2.91 | 0.26 |
| I40 | 3.29 | 1.14 2.41 −1.94 | 0.12 |
| Sc10 | 4.06 | −3.48 −0.78 1.94 | 0.27 |
| Sc2 | 4.06 | 3.51 −0.58 1.96 | 0.22 |
| Sn16 | 4.30 | −3.57 0.75 −2.27 | 0.16 |
| Sn17 | 4.32 | 3.62 0.68 −2.25 | 0.22 |
| Sc8 | 4.61 | 0.09 1.40 −4.39 | 0.06 |
| I52 | 5.06 | −4.74 −1.64 −0.67 | 0.31 |
| I53 | 5.09 | −2.51 0.33 4.41 | 0.11 |
| I50 | 5.14 | 4.82 1.69 0.59 | 0.09 |

VASP's levels round the last filled one were these, in eV.

```
 k-point     1 :       0.1880   -0.1880   -0.4170
  band No.  band energies     occupation
    264       1.9179      2.00000
    265       1.9547      2.00000
    266       2.0140      2.00000
    267       2.1223      2.00000
    268       2.1701      2.00000
    269       2.2963      1.99996
    270       2.4121      0.00004
    271       4.2296      0.00000
    272       4.2619      0.00000
    273       4.2794      0.00000
    274       4.3036      0.00000
    275       4.3193      0.00000
```

The mean potential at the atoms differs from the perfect cell's so that +0.180 eV is added to each, and the perfect cell's highest filled level, 2.462 eV, is taken away. The shares are from VASP's projections on the atoms.

| Band | Level (eV) | Filling | Atoms spanned | Largest shares |
|---|---|---|---|---|
| 269 | 0.01 | 1.00 | 22.8 | Sn17 12%, Sn13 7%, I50 6% |
| 270 | 0.13 | 0.00 | 10.9 | Sn16 24%, I34 9%, I61 8% |

E_defect − E_perfect = −1499.0149 − (−1525.6837) = 26.669 eV.

With the second sampling of k the same atoms gave this.

```
   1 F= -.14990207E+04 E0= -.14990206E+04  d E =-.118517E-03
```

There the difference is −1499.0206 − (−1525.6805) = 26.660 eV. The error bar is √(0.009² + 0.001²), which is rounded to 0.01 eV.

Against the pure elements, with E_F = 0, E_f = 26.669 + (−24.336) = 2.33 ± 0.01 eV. It becomes 2.33 + (−1.12) = 1.21 eV when I-rich and 2.33 + (0.01) = 2.34 eV when I-poor. The first start shown for this charge has a formation energy lower by 0.027 eV, and that one counts.

##### Charge −1

VASP printed this energy after each step of the relaxation, in eV, and then these last iterations.

```
   1 F= -.14957874E+04 E0= -.14957856E+04  d E =-.360427E-02  mag=     0.9997
   1 F= -.14964685E+04 E0= -.14964680E+04  d E =-.149647E+04  mag=     1.0000
   2 F= -.14965995E+04 E0= -.14965992E+04  d E =-.149660E+04  mag=     0.9954
   3 F= -.14966391E+04 E0= -.14966390E+04  d E =-.149664E+04  mag=     0.9937
   4 F= -.14966533E+04 E0= -.14966532E+04  d E =-.149665E+04  mag=     0.9944
   5 F= -.14966579E+04 E0= -.14966577E+04  d E =-.149666E+04  mag=     0.9950
   6 F= -.14966604E+04 E0= -.14966603E+04  d E =-.149666E+04  mag=     0.9968
   1 F= -.14966616E+04 E0= -.14966615E+04  d E =-.222284E-03  mag=     0.9971

       N       E                     dE             d eps       ncg     rms          rms(c)
...
DAV:   6    -0.149666450480E+04    0.11836E-02   -0.12148E-02  1512   0.293E-01    0.795E-01
DAV:   7    -0.149666373778E+04    0.76703E-03   -0.18281E-03  1336   0.112E-01    0.649E-01
DAV:   8    -0.149666190831E+04    0.18295E-02   -0.53729E-03  1192   0.154E-01    0.241E-01
DAV:   9    -0.149666189678E+04    0.11526E-04   -0.55146E-03  1440   0.169E-01    0.444E-01
DAV:  10    -0.149666156742E+04    0.32937E-03   -0.19147E-03  1296   0.901E-02    0.322E-01
DAV:  11    -0.149666164557E+04   -0.78151E-04   -0.23549E-04   688   0.407E-02
   1 F= -.14966616E+04 E0= -.14966615E+04  d E =-.222284E-03  mag=     0.9971

  free  energy   TOTEN  =     -1496.66164557 eV
  energy  without entropy=    -1496.66142328  energy(sigma->0) =    -1496.66153443
```

It started from the perfect crystal's positions, with the bonds round one or two ions bent to hold the extra charge, slightly shaken. In 8 steps F fell by 0.87 eV, E0 ended at −1496.6615 eV, and the largest force ended at 0.021 eV/Å. The cell's moment is 1.00 μB.

Its atoms are Sc 1 to 12, Sn 13 to 17 and I 18 to 65. These are the relaxed atoms nearest to the defect, and any others that moved far or hold much spin, with the moments that VASP found in their spheres.

| Atom | From the defect (Å) | Offset x, y, z (Å) | Moved (Å) | Moment (μB) |
|---|---|---|---|---|
| I34 | 2.95 | −2.46 1.56 0.50 | 0.23 | 0.03 |
| I39 | 2.96 | 1.30 0.97 2.47 | 0.08 | 0.01 |
| I20 | 2.97 | 2.44 −1.60 −0.54 | 0.23 | 0.04 |
| I54 | 2.99 | −1.31 −2.29 1.39 | 0.08 | 0.00 |
| I65 | 3.27 | −1.06 −0.87 −2.96 | 0.12 | 0.03 |
| I40 | 3.31 | 1.20 2.41 −1.93 | 0.10 | 0.03 |
| Sc2 | 4.03 | 3.48 −0.56 1.97 | 0.24 | 0.00 |
| Sc10 | 4.04 | −3.47 −0.74 1.92 | 0.28 | 0.00 |
| Sn16 | 4.25 | −3.53 0.71 −2.26 | 0.20 | 0.05 |
| Sn17 | 4.32 | 3.62 0.67 −2.28 | 0.21 | 0.07 |
| Sc8 | 4.58 | 0.05 1.37 −4.37 | 0.08 | 0.00 |
| I50 | 5.11 | 4.79 1.68 0.57 | 0.10 | 0.03 |
| I53 | 5.14 | −2.53 0.31 4.46 | 0.06 | 0.01 |
| I52 | 5.16 | −4.82 −1.75 −0.50 | 0.09 | 0.02 |

VASP's levels round the last filled one were these, in eV.

```
 spin component 1
 k-point     1 :       0.1880   -0.1880   -0.4170
  band No.  band energies     occupation
    265       1.9599      1.00000
    266       1.9948      1.00000
    267       2.0892      1.00000
    268       2.1281      1.00000
    269       2.2189      1.00000
    270       2.3007      0.99850
    271       4.2156      0.00000
    272       4.2573      0.00000
    273       4.2671      0.00000
    274       4.2815      0.00000
    275       4.3081      0.00000
    276       4.3173      0.00000
 spin component 2
 k-point     1 :       0.1880   -0.1880   -0.4170
  band No.  band energies     occupation
    264       1.9471      1.00000
    265       1.9817      1.00000
    266       2.0107      1.00000
    267       2.1277      1.00000
    268       2.1786      1.00000
    269       2.2988      0.99905
    270       2.3825      0.00245
    271       4.2165      0.00000
    272       4.2581      0.00000
    273       4.2681      0.00000
    274       4.2834      0.00000
    275       4.3101      0.00000
```

The mean potential at the atoms differs from the perfect cell's so that +0.152 eV is added to each, and the perfect cell's highest filled level, 2.462 eV, is taken away. The shares are from VASP's projections on the atoms.

| Spin | Band | Level (eV) | Filling | Atoms spanned | Largest shares |
|---|---|---|---|---|---|
| up | 270 | −0.01 | 1.00 | 32.8 | Sn16 8%, Sn17 6%, Sn15 4% |
| up | 271 | 1.91 | 0.00 | 5.9 | Sc5 30%, Sc3 21%, Sc6 15% |
| down | 269 | −0.01 | 1.00 | 19.8 | Sn16 12%, Sn17 10%, I34 6% |
| down | 270 | 0.07 | 0.00 | 26.4 | Sn17 10%, Sn16 8%, I20 5% |

The orbital that holds the hole, or part of it, spans 26.4 atoms and lies near the valence band's edge, so the hole has gone to the band. From this start the defect doesn't localise that carrier, so this isn't counted as a charge state of its own. The carrier is taken as free, which leaves out any weaker binding.

##### Charge −2

VASP printed this energy after each step of the relaxation, in eV, and then these last iterations.

```
   1 F= -.14937324E+04 E0= -.14937324E+04  d E =-.484552E-18
   1 F= -.14942179E+04 E0= -.14942179E+04  d E =-.149422E+04
   2 F= -.14942817E+04 E0= -.14942817E+04  d E =-.149428E+04
   3 F= -.14942987E+04 E0= -.14942987E+04  d E =-.149430E+04
   4 F= -.14943056E+04 E0= -.14943056E+04  d E =-.149431E+04
   1 F= -.14943081E+04 E0= -.14943081E+04  d E =-.683088E-51

       N       E                     dE             d eps       ncg     rms          rms(c)
...
DAV:   6    -0.149430895854E+04    0.74757E-03   -0.10466E-02   728   0.271E-01    0.811E-01
DAV:   7    -0.149430855139E+04    0.40714E-03   -0.10267E-03   544   0.886E-02    0.726E-01
DAV:   8    -0.149430791650E+04    0.63490E-03   -0.21605E-03   656   0.922E-02    0.413E-01
DAV:   9    -0.149430790986E+04    0.66393E-05   -0.36031E-03   728   0.149E-01    0.204E-01
DAV:  10    -0.149430816488E+04   -0.25502E-03   -0.33675E-03   576   0.102E-01    0.450E-01
DAV:  11    -0.149430811194E+04    0.52936E-04   -0.15688E-04   344   0.440E-02
   1 F= -.14943081E+04 E0= -.14943081E+04  d E =-.683088E-51

  free  energy   TOTEN  =     -1494.30811194 eV
  energy  without entropy=    -1494.30811194  energy(sigma->0) =    -1494.30811194
```

At this charge every ion could keep its nominal one. It started from the perfect crystal's positions, slightly shaken. In 6 steps F fell by 0.58 eV, E0 ended at −1494.3081 eV, and the largest force ended at 0.023 eV/Å. Its electrons are even in number, and this run had no unpaired spins.

Its atoms are Sc 1 to 12, Sn 13 to 17 and I 18 to 65. These are the relaxed atoms nearest to the defect, and any others that moved far.

| Atom | From the defect (Å) | Offset x, y, z (Å) | Moved (Å) |
|---|---|---|---|
| I39 | 2.96 | 1.28 0.95 2.49 | 0.06 |
| I20 | 2.97 | 2.43 −1.64 −0.50 | 0.19 |
| I54 | 2.98 | −1.33 −2.27 1.39 | 0.06 |
| I34 | 2.99 | −2.48 1.58 0.54 | 0.18 |
| I65 | 3.30 | −1.02 −0.90 −3.01 | 0.08 |
| I40 | 3.34 | 1.19 2.44 −1.95 | 0.07 |
| Sc2 | 4.01 | 3.46 −0.58 1.95 | 0.25 |
| Sc10 | 4.04 | −3.49 −0.71 1.91 | 0.25 |
| Sn16 | 4.25 | −3.52 0.70 −2.28 | 0.19 |
| Sn17 | 4.34 | 3.62 0.66 −2.29 | 0.20 |
| Sc8 | 4.57 | 0.06 1.36 −4.36 | 0.10 |
| I50 | 5.11 | 4.79 1.67 0.64 | 0.04 |
| I53 | 5.16 | −2.54 0.32 4.48 | 0.03 |
| I52 | 5.18 | −4.85 −1.77 −0.47 | 0.05 |

VASP's levels round the last filled one were these, in eV.

```
 k-point     1 :       0.1880   -0.1880   -0.4170
  band No.  band energies     occupation
    265       1.9961      2.00000
    266       2.0245      2.00000
    267       2.1187      2.00000
    268       2.1527      2.00000
    269       2.2507      2.00000
    270       2.3296      2.00000
    271       4.1907      0.00000
    272       4.2300      0.00000
    273       4.2434      0.00000
    274       4.2559      0.00000
    275       4.2823      0.00000
    276       4.2950      0.00000
```

The mean potential at the atoms differs from the perfect cell's so that +0.123 eV is added to each, and the perfect cell's highest filled level, 2.462 eV, is taken away. The shares are from VASP's projections on the atoms.

| Band | Level (eV) | Filling | Atoms spanned | Largest shares |
|---|---|---|---|---|
| 270 | −0.01 | 1.00 | 32 | Sn16 7%, Sn17 7%, I20 4% |
| 271 | 1.85 | 0.00 | 5.5 | Sc5 31%, Sc3 24%, Sc7 11% |

VASP's potentials at the atoms were these, in eV.

```
       1 -53.6206       2 -53.1688       3 -53.6848       4 -53.4943       5 -53.6897
       6 -53.5533       7 -53.6515       8 -53.4363       9 -53.6166      10 -53.1770
      11 -53.6507      12 -53.5002      13-109.6991      14-109.7818      15-109.6988
      16-109.6127      17-109.6236      18 -97.9364      19 -97.8817      20 -97.3494
      21 -97.6541      22 -97.5256      23 -97.5333      24 -97.8180      25 -97.8401
      26 -97.8422      27 -97.7238      28 -97.8268      29 -97.6559      30 -97.8149
      31 -97.8176      32 -97.7112      33 -97.8358      34 -97.3639      35 -97.8233
      36 -97.9452      37 -97.8596      38 -97.6971      39 -96.7755      40 -97.6382
      41 -97.8357      42 -97.8649      43 -97.6640      44 -97.8807      45 -97.7228
      46 -97.7746      47 -97.7484      48 -97.8148      49 -97.9050      50 -97.8973
      51 -97.8302      52 -97.8949      53 -97.7166      54 -96.7674      55 -97.6904
      56 -97.9019      57 -97.8222      58 -97.8123      59 -97.4942      60 -97.8294
      61 -97.4996      62 -97.8266      63 -97.7825      64 -97.6304      65 -97.6148
```

The point-charge model gives +0.636 eV for the images. Beyond 6.58 Å the 39 far atoms' potentials differ from the model's by +0.114 V, with a scatter of 0.065 V. So E_corr = 0.636 − (−2)(0.114) = +0.864 eV.

E_defect − E_perfect = −1494.3081 − (−1525.6837) = 31.376 eV.

With the second sampling of k the same atoms gave this.

```
   1 F= -.14943138E+04 E0= -.14943138E+04  d E =-.114654E-57
```

There the difference is −1494.3138 − (−1525.6805) = 31.367 eV. The error bar is √(0.009² + 0.130² + 0.002²), which is rounded to 0.13 eV.

Against the pure elements, with E_F = 0, E_f = 31.376 + (0.864) + (−24.336) + (−2)(2.243) = 3.42 ± 0.13 eV. It becomes 3.42 + (−1.12) = 2.30 eV when I-rich and 3.42 + (0.01) = 3.42 eV when I-poor.

##### Its transition levels

Its lowest states cross where E_F = (3.42 − (2.31))/2 = 0.56 eV, from 0 to −2.

#### The Sn interstitial, from void 3

##### Charge +2

VASP printed this energy after each step of the relaxation, in eV, and then these last iterations.

```
   1 F= -.15565841E+04 E0= -.15565841E+04  d E =-.575405E-50
   1 F= -.15566814E+04 E0= -.15566814E+04  d E =-.155668E+04
   2 F= -.15566940E+04 E0= -.15566940E+04  d E =-.155669E+04
   3 F= -.15566976E+04 E0= -.15566976E+04  d E =-.155670E+04
   4 F= -.15566967E+04 E0= -.15566967E+04  d E =-.155670E+04
   5 F= -.15566983E+04 E0= -.15566983E+04  d E =-.155670E+04
   1 F= -.15566986E+04 E0= -.15566986E+04  d E =-.241308E-24

       N       E                     dE             d eps       ncg     rms          rms(c)
...
DAV:   5    -0.155669951369E+04   -0.42237E-02   -0.46283E-02   720   0.324E-01    0.645E-01
DAV:   6    -0.155669904791E+04    0.46578E-03   -0.28484E-03   752   0.159E-01    0.501E-01
DAV:   7    -0.155669889300E+04    0.15491E-03   -0.29527E-04   352   0.461E-02    0.444E-01
DAV:   8    -0.155669850114E+04    0.39186E-03   -0.13360E-03   552   0.879E-02    0.247E-01
DAV:   9    -0.155669867216E+04   -0.17102E-03   -0.32017E-03   696   0.108E-01    0.134E-01
DAV:  10    -0.155669857836E+04    0.93794E-04   -0.92187E-04   544   0.684E-02
   1 F= -.15566986E+04 E0= -.15566986E+04  d E =-.241308E-24

  free  energy   TOTEN  =     -1556.69857836 eV
  energy  without entropy=    -1556.69857836  energy(sigma->0) =    -1556.69857836
```

At this charge every ion could keep its nominal one. It started from PET-MAD's structure, slightly shaken. In 7 steps F fell by 0.11 eV, E0 ended at −1556.6986 eV, and the largest force ended at 0.014 eV/Å. Its electrons are even in number, and this run had no unpaired spins.

Its atoms are Sc 1 to 12, Sn 13 to 19 and I 20 to 67. These are the relaxed atoms nearest to the defect, and any others that moved far.

| Atom | From the defect (Å) | Offset x, y, z (Å) | Moved (Å) |
|---|---|---|---|
| Sn19 (the defect's) | 0.00 | 0.00 0.00 0.00 |  |
| I31 | 3.09 | −1.39 −2.34 1.47 | 0.17 |
| I61 | 3.12 | 1.42 1.00 2.59 | 0.14 |
| I64 | 3.15 | 2.63 −1.63 −0.58 | 0.06 |
| I49 | 3.15 | −2.66 1.62 0.42 | 0.08 |
| I62 | 3.17 | −1.35 −0.97 −2.70 | 0.08 |
| I60 | 3.18 | 1.35 2.31 −1.72 | 0.13 |
| Sc8 | 4.33 | −3.81 −0.66 1.96 | 0.15 |
| Sc9 | 4.34 | −0.02 1.27 −4.15 | 0.14 |
| Sc12 | 4.36 | 3.83 −0.64 1.97 | 0.14 |
| Sn18 | 4.40 | 0.00 −1.37 4.18 | 0.28 |
| Sc11 | 4.42 | 3.81 0.64 −2.15 | 0.15 |
| Sc7 | 4.44 | −3.84 0.62 −2.15 | 0.14 |
| I37 | 5.03 | −2.40 2.77 −3.45 | 0.03 |

VASP's levels round the last filled one were these, in eV.

```
 k-point     1 :       0.1880   -0.1880   -0.4170
  band No.  band energies     occupation
    277       2.2020      2.00000
    278       2.2952      2.00000
    279       2.3800      2.00000
    280       2.4359      2.00000
    281       2.4765      2.00000
    282       2.6570      2.00000
    283       4.4968      0.00000
    284       4.5422      0.00000
    285       4.5726      0.00000
    286       4.5887      0.00000
    287       4.6048      0.00000
    288       4.6536      0.00000
```

The mean potential at the atoms differs from the perfect cell's so that −0.124 eV is added to each, and the perfect cell's highest filled level, 2.462 eV, is taken away. The shares are from VASP's projections on the atoms.

| Band | Level (eV) | Filling | Atoms spanned | Largest shares |
|---|---|---|---|---|
| 282 | 0.07 | 1.00 | 34.7 | Sn15 7%, Sn14 5%, I20 5% |
| 283 | 1.91 | 0.00 | 4.5 | Sc9 40%, Sc7 16%, Sc10 14% |

VASP's potentials at the atoms were these, in eV.

```
       1 -53.2272       2 -53.1989       3 -53.1728       4 -53.1192       5 -53.2113
       6 -53.1163       7 -53.3801       8 -53.2946       9 -53.3842      10 -53.1653
      11 -53.3693      12 -53.2987      13-109.2862      14-109.3397      15-109.2554
      16-109.3225      17-109.3084      18-109.5841      19-109.7183      20 -97.5262
      21 -97.3163      22 -97.7301      23 -97.3730      24 -97.2822      25 -97.2472
      26 -97.5140      27 -97.3026      28 -97.3103      29 -97.2897      30 -97.4455
      31 -97.8765      32 -97.2887      33 -97.2871      34 -97.3227      35 -97.5707
      36 -97.5766      37 -97.4183      38 -97.5522      39 -97.2847      40 -97.2430
      41 -97.2721      42 -97.5990      43 -97.4321      44 -97.4552      45 -97.3975
      46 -97.3016      47 -97.3895      48 -97.4244      49 -97.9970      50 -97.2954
      51 -97.5121      52 -97.7155      53 -97.4302      54 -97.5702      55 -97.4470
      56 -97.3035      57 -97.2603      58 -97.6177      59 -97.4213      60 -97.9383
      61 -97.8743      62 -97.9522      63 -97.2623      64 -97.9978      65 -97.4145
      66 -97.4539      67 -97.6004
```

The point-charge model gives +0.636 eV for the images. Beyond 6.58 Å the 40 far atoms' potentials differ from the model's by −0.091 V, with a scatter of 0.051 V. So E_corr = 0.636 − (+2)(−0.091) = +0.819 eV.

E_defect − E_perfect = −1556.6986 − (−1525.6837) = −31.015 eV.

With the second sampling of k the same atoms gave this.

```
   1 F= -.15566949E+04 E0= -.15566949E+04  d E =-.278319E-14
```

There the difference is −1556.6949 − (−1525.6805) = −31.014 eV. The error bar is √(0.000² + 0.101² + 0.000²), which is rounded to 0.10 eV.

Against the pure elements, with E_F = 0, E_f = −31.015 + (0.819) − (−24.336) + (+2)(2.243) = −1.37 ± 0.10 eV. It becomes −1.37 − (−1.12) = −0.25 eV when I-rich and −1.37 − (0.01) = −1.38 eV when I-poor.

##### Charge +1

VASP printed this energy after each step of the relaxation, in eV, and then these last iterations.

```
   1 F= -.15518723E+04 E0= -.15518684E+04  d E =-.787493E-02  mag=    -0.9978
   1 F= -.15520871E+04 E0= -.15520841E+04  d E =-.606657E-02  mag=    -1.0000
   1 F= -.15522095E+04 E0= -.15522072E+04  d E =-.470858E-02  mag=    -1.0000
   1 F= -.15522243E+04 E0= -.15522232E+04  d E =-.217881E-02  mag=    -1.0000
   1 F= -.15522378E+04 E0= -.15522377E+04  d E =-.194447E-03  mag=    -1.0000
   1 F= -.15521707E+04 E0= -.15521707E+04  d E =-.189015E-11  mag=    -1.0000
   1 F= -.15522477E+04 E0= -.15522477E+04  d E =-.403322E-05  mag=    -1.0000
   1 F= -.15522462E+04 E0= -.15522462E+04  d E =-.821574E-15  mag=    -1.0000
   1 F= -.15522575E+04 E0= -.15522575E+04  d E =-.281707E-10  mag=    -1.0004

       N       E                     dE             d eps       ncg     rms          rms(c)
...
DAV:   9    -0.155225839818E+04   -0.17551E-02   -0.31851E-02  1576   0.331E-01    0.588E-01
DAV:  10    -0.155225823585E+04    0.16233E-03   -0.29951E-03  1552   0.125E-01    0.493E-01
DAV:  11    -0.155225795079E+04    0.28506E-03   -0.39846E-04   712   0.644E-02    0.399E-01
DAV:  12    -0.155225735073E+04    0.60006E-03   -0.36888E-03  1352   0.152E-01    0.197E-01
DAV:  13    -0.155225750637E+04   -0.15564E-03   -0.28927E-03  1400   0.887E-02    0.115E-01
DAV:  14    -0.155225751620E+04   -0.98294E-05   -0.23799E-04   688   0.459E-02
   1 F= -.15522575E+04 E0= -.15522575E+04  d E =-.281707E-10  mag=    -1.0004

  free  energy   TOTEN  =     -1552.25751620 eV
  energy  without entropy=    -1552.25751620  energy(sigma->0) =    -1552.25751620
```

It has 1 electron more than the nominal charges would give. It started from PET-MAD's structure, with the bonds round one or two ions bent to hold the extra charge, slightly shaken. In 9 steps F fell by 0.39 eV, E0 ended at −1552.2575 eV, and the largest force ended at 0.037 eV/Å. The cell's moment is −1.00 μB.

Its atoms are Sc 1 to 12, Sn 13 to 19 and I 20 to 67. These are the relaxed atoms nearest to the defect, and any others that moved far or hold much spin, with the moments that VASP found in their spheres.

| Atom | From the defect (Å) | Offset x, y, z (Å) | Moved (Å) | Moment (μB) |
|---|---|---|---|---|
| Sn19 (the defect's) | 0.00 | 0.00 0.00 0.00 |  | 0.00 |
| I62 | 3.12 | −1.35 −0.97 −2.64 | 0.10 | 0.00 |
| I60 | 3.13 | 1.36 2.27 −1.67 | 0.15 | 0.00 |
| I31 | 3.13 | −1.41 −2.35 1.52 | 0.15 | 0.00 |
| I49 | 3.14 | −2.66 1.61 0.48 | 0.08 | 0.00 |
| I64 | 3.15 | 2.63 −1.65 −0.52 | 0.06 | 0.00 |
| I61 | 3.16 | 1.43 0.97 2.65 | 0.13 | 0.00 |
| Sc11 | 4.37 | 3.78 0.62 −2.11 | 0.15 | −0.02 |
| Sc8 | 4.37 | −3.82 −0.68 2.02 | 0.15 | −0.01 |
| Sc12 | 4.39 | 3.83 −0.66 2.03 | 0.13 | 0.00 |
| Sc7 | 4.39 | −3.80 0.60 −2.11 | 0.14 | −0.03 |
| Sc9 | 4.43 | −0.02 1.29 −4.23 | 0.31 | −0.40 |
| Sn18 | 4.45 | −0.02 −1.40 4.23 | 0.25 | 0.00 |
| I37 | 5.03 | −2.44 2.76 −3.42 | 0.04 | 0.01 |
| Sc10 | 8.10 | −0.07 2.38 −7.74 | 0.17 | −0.30 |

VASP's levels round the last filled one were these, in eV.

```
 spin component 1
 k-point     1 :       0.1880   -0.1880   -0.4170
  band No.  band energies     occupation
    277       2.1991      1.00000
    278       2.3046      1.00000
    279       2.3797      1.00000
    280       2.4379      1.00000
    281       2.4798      1.00000
    282       2.6734      1.00000
    283       4.5557      0.00000
    284       4.5838      0.00000
    285       4.6109      0.00000
    286       4.6530      0.00000
    287       4.6701      0.00000
    288       4.6954      0.00000
 spin component 2
 k-point     1 :       0.1880   -0.1880   -0.4170
  band No.  band energies     occupation
    278       2.3032      1.00000
    279       2.3760      1.00000
    280       2.4338      1.00000
    281       2.4783      1.00000
    282       2.6701      1.00000
    283       4.3524      1.00000
    284       4.5305      0.00000
    285       4.5563      0.00000
    286       4.5932      0.00000
    287       4.6306      0.00000
    288       4.6606      0.00000
    289       4.6863      0.00000
```

The mean potential at the atoms differs from the perfect cell's so that −0.162 eV is added to each, and the perfect cell's highest filled level, 2.462 eV, is taken away. The shares are from VASP's projections on the atoms.

| Spin | Band | Level (eV) | Filling | Atoms spanned | Largest shares |
|---|---|---|---|---|---|
| up | 282 | 0.05 | 1.00 | 30.8 | Sn15 7%, Sn16 7%, I54 6% |
| up | 283 | 1.93 | 0.00 | 5 | Sc11 33%, Sc1 26%, Sc2 11% |
| down | 283 | 1.73 | 1.00 | 2.9 | Sc9 47%, Sc10 35%, Sc7 3% |
| down | 284 | 1.91 | 0.00 | 5.2 | Sc11 36%, Sc1 20%, Sc7 10% |

VASP's potentials at the atoms were these, in eV.

```
       1 -53.2440       2 -53.2122       3 -53.2134       4 -53.1433       5 -53.2164
       6 -53.1376       7 -53.2933       8 -53.2731       9 -52.2179      10 -52.3233
      11 -53.3141      12 -53.3284      13-109.3554      14-109.3987      15-109.2426
      16-109.2985      17-109.2860      18-109.6106      19-109.6969      20 -97.5269
      21 -97.3686      22 -97.7049      23 -97.4144      24 -97.3330      25 -97.1720
      26 -97.5387      27 -97.3571      28 -97.3651      29 -97.3292      30 -97.4581
      31 -97.8423      32 -97.3407      33 -97.3384      34 -97.3802      35 -97.6103
      36 -97.4160      37 -97.2907      38 -97.6062      39 -97.3496      40 -97.2775
      41 -97.3032      42 -97.6132      43 -97.4531      44 -97.4535      45 -97.3434
      46 -97.3559      47 -97.4131      48 -97.4075      49 -98.0053      50 -97.3422
      51 -97.5403      52 -97.7570      53 -97.4660      54 -97.4114      55 -97.1682
      56 -97.2201      57 -97.3070      58 -97.6505      59 -97.2979      60 -97.8212
      61 -97.8492      62 -97.8385      63 -97.2344      64 -98.0196      65 -97.4137
      66 -97.1809      67 -97.6013
```

The point-charge model gives +0.159 eV for the images. Beyond 6.58 Å the 42 far atoms' potentials differ from the model's by −0.166 V, with a scatter of 0.149 V. So E_corr = 0.159 − (+1)(−0.166) = +0.325 eV.

E_defect − E_perfect = −1552.2575 − (−1525.6837) = −26.574 eV.

With the second sampling of k the same atoms gave this.

```
   1 F= -.15522514E+04 E0= -.15522514E+04  d E =-.815668E-08  mag=    -1.0000
```

There the difference is −1552.2514 − (−1525.6805) = −26.571 eV. The error bar is √(0.003² + 0.149² + 0.002²), which is rounded to 0.15 eV.

Against the pure elements, with E_F = 0, E_f = −26.574 + (0.325) − (−24.336) + (+1)(2.243) = 0.33 ± 0.15 eV. It becomes 0.33 − (−1.12) = 1.45 eV when I-rich and 0.33 − (0.01) = 0.32 eV when I-poor.

##### Charge 0

VASP printed this energy after each step of the relaxation, in eV, and then these last iterations.

```
   1 F= -.15471545E+04 E0= -.15471518E+04  d E =-.524144E-02  mag=     1.9978
   1 F= -.15476026E+04 E0= -.15475976E+04  d E =-.100338E-01  mag=    -0.3835
   1 F= -.15476905E+04 E0= -.15476847E+04  d E =-.115071E-01  mag=    -0.1420
   1 F= -.15477293E+04 E0= -.15477241E+04  d E =-.104077E-01  mag=    -0.0000
   1 F= -.15477389E+04 E0= -.15477336E+04  d E =-.106291E-01  mag=     0.0000

       N       E                     dE             d eps       ncg     rms          rms(c)
...
DAV:  17    -0.154773852017E+04    0.67064E-03   -0.75739E-03  1000   0.797E-02    0.205E-01
DAV:  18    -0.154773908936E+04   -0.56919E-03   -0.50826E-03   976   0.759E-02    0.395E-01
DAV:  19    -0.154773871214E+04    0.37722E-03   -0.45126E-03   960   0.561E-02    0.189E-01
DAV:  20    -0.154773897520E+04   -0.26306E-03   -0.26476E-03   952   0.546E-02    0.248E-01
DAV:  21    -0.154773885164E+04    0.12356E-03   -0.20511E-03   848   0.429E-02    0.150E-01
DAV:  22    -0.154773892202E+04   -0.70380E-04   -0.11168E-03   816   0.404E-02
   1 F= -.15477389E+04 E0= -.15477336E+04  d E =-.106291E-01  mag=     0.0000

  free  energy   TOTEN  =     -1547.73892202 eV
  energy  without entropy=    -1547.72829292  energy(sigma->0) =    -1547.73360747
```

It started from PET-MAD's structure, with the bonds round one or two ions bent to hold the extra charge, slightly shaken. In 5 steps F fell by 0.58 eV, E0 ended at −1547.7336 eV, and the largest force ended at 0.042 eV/Å. The cell's moment is 0.00 μB.

Its atoms are Sc 1 to 12, Sn 13 to 19 and I 20 to 67. These are the relaxed atoms nearest to the defect, and any others that moved far or hold much spin, with the moments that VASP found in their spheres.

| Atom | From the defect (Å) | Offset x, y, z (Å) | Moved (Å) | Moment (μB) |
|---|---|---|---|---|
| Sn19 (the defect's) | 0.00 | 0.00 0.00 0.00 |  | 0.00 |
| I60 | 3.09 | 1.34 2.25 −1.64 | 0.14 | 0.00 |
| I62 | 3.09 | −1.35 −0.98 −2.61 | 0.09 | 0.00 |
| I64 | 3.14 | 2.62 −1.66 −0.48 | 0.05 | 0.00 |
| I49 | 3.15 | −2.67 1.59 0.51 | 0.08 | 0.00 |
| I31 | 3.19 | −1.42 −2.38 1.57 | 0.18 | 0.00 |
| I61 | 3.21 | 1.43 0.96 2.71 | 0.15 | 0.00 |
| Sc8 | 4.37 | −3.80 −0.69 2.04 | 0.14 | −0.01 |
| Sc12 | 4.38 | 3.82 −0.66 2.04 | 0.11 | −0.03 |
| Sc11 | 4.40 | 3.82 0.60 −2.10 | 0.20 | −0.22 |
| Sc7 | 4.42 | −3.85 0.62 −2.09 | 0.19 | −0.20 |
| Sc9 | 4.43 | −0.02 1.29 −4.23 | 0.34 | 0.40 |
| Sn18 | 4.48 | −0.01 −1.42 4.25 | 0.24 | 0.00 |
| I37 | 5.02 | −2.45 2.76 −3.41 | 0.06 | 0.00 |
| Sc1 | 8.04 | −3.71 −5.97 −3.90 | 0.03 | −0.15 |
| Sc5 | 8.05 | 3.73 −5.97 −3.91 | 0.02 | −0.12 |
| Sc10 | 8.06 | −0.07 2.37 −7.70 | 0.18 | 0.35 |

VASP's levels round the last filled one were these, in eV.

```
 spin component 1
 k-point     1 :       0.1880   -0.1880   -0.4170
  band No.  band energies     occupation
    278       2.2818      1.00000
    279       2.3483      1.00000
    280       2.4108      1.00000
    281       2.4587      1.00000
    282       2.6461      1.00000
    283       4.3069      1.00000
    284       4.7224      0.00000
    285       4.7306      0.00000
    286       4.7406      0.00000
    287       4.7604      0.00000
    288       4.7686      0.00000
    289       4.7887      0.00000
 spin component 2
 k-point     1 :       0.1880   -0.1880   -0.4170
  band No.  band energies     occupation
    278       2.2822      1.00000
    279       2.3499      1.00000
    280       2.4149      1.00000
    281       2.4585      1.00000
    282       2.6478      1.00000
    283       4.4910      0.63523
    284       4.5008      0.36477
    285       4.6845      0.00000
    286       4.7048      0.00000
    287       4.7206      0.00000
    288       4.7356      0.00000
    289       4.7426      0.00000
```

The mean potential at the atoms differs from the perfect cell's so that −0.199 eV is added to each, and the perfect cell's highest filled level, 2.462 eV, is taken away. The shares are from VASP's projections on the atoms.

| Spin | Band | Level (eV) | Filling | Atoms spanned | Largest shares |
|---|---|---|---|---|---|
| up | 283 | 1.65 | 1.00 | 2.6 | Sc9 47%, Sc10 40%, I55 3% |
| up | 284 | 2.06 | 0.00 | 5.1 | Sc8 31%, Sc12 29%, Sc2 8% |
| down | 283 | 1.83 | 0.64 | 5.7 | Sc11 30%, Sc7 19%, Sc1 19% |
| down | 284 | 1.84 | 0.36 | 5.3 | Sc7 31%, Sc5 20%, Sc11 18% |

The orbital that holds the electron, or part of it, spans 5.3 atoms and lies near the conduction band's edge, so the electron has gone to the band. From this start the defect doesn't localise that carrier, so this isn't counted as a charge state of its own. The carrier is taken as free, which leaves out any weaker binding.

##### Its transition levels

Its lowest states cross where E_F = (0.33 − (−1.37))/1 = 1.70 eV, from +2 to +1.

#### The Sn-on-Sc antisite, on site Sc2

##### Charge +1

VASP printed this energy after each step of the relaxation, in eV, and then these last iterations.

```
   1 F= -.15359185E+04 E0= -.15359185E+04  d E =-.182549E-34  mag=     0.0004
   1 F= -.15373184E+04 E0= -.15373184E+04  d E =-.153732E+04  mag=     0.0000
   2 F= -.15374573E+04 E0= -.15374573E+04  d E =-.153746E+04  mag=     0.0000
   3 F= -.15374848E+04 E0= -.15374848E+04  d E =-.153748E+04  mag=     0.0000
   4 F= -.15374903E+04 E0= -.15374903E+04  d E =-.153749E+04  mag=     0.0000
   5 F= -.15374913E+04 E0= -.15374913E+04  d E =-.153749E+04  mag=     0.0000
   6 F= -.15374917E+04 E0= -.15374917E+04  d E =-.153749E+04  mag=     0.0000
   1 F= -.15374922E+04 E0= -.15374922E+04  d E =-.709520E-11  mag=    -0.0000

       N       E                     dE             d eps       ncg     rms          rms(c)
...
DAV:   2    -0.153751375280E+04    0.44429E-01   -0.23127E-01  1392   0.163E+00    0.850E-01
DAV:   3    -0.153749567157E+04    0.18081E-01   -0.47327E-02  1472   0.741E-01    0.608E-01
DAV:   4    -0.153749111337E+04    0.45582E-02   -0.32630E-02  1424   0.407E-01    0.233E-01
DAV:   5    -0.153749240547E+04   -0.12921E-02   -0.18368E-02  1328   0.207E-01    0.406E-01
DAV:   6    -0.153749228577E+04    0.11970E-03   -0.17179E-03  1280   0.109E-01    0.330E-01
DAV:   7    -0.153749221209E+04    0.73675E-04   -0.15302E-04   704   0.435E-02
   1 F= -.15374922E+04 E0= -.15374922E+04  d E =-.709520E-11  mag=    -0.0000

  free  energy   TOTEN  =     -1537.49221209 eV
  energy  without entropy=    -1537.49221209  energy(sigma->0) =    -1537.49221209
```

It has 2 holes more than the nominal charges would give. It started from the perfect crystal's positions, with the bonds round one or two ions bent to hold the extra charge, slightly shaken. In 8 steps F fell by 1.57 eV, E0 ended at −1537.4922 eV, and the largest force ended at 0.017 eV/Å. The cell's moment is 0.00 μB.

Its atoms are Sc 1 to 11, Sn 12 to 18 and I 19 to 66. These are the relaxed atoms nearest to the defect, and any others that moved far or hold much spin, with the moments that VASP found in their spheres.

| Atom | From the defect (Å) | Offset x, y, z (Å) | Moved (Å) | Moment (μB) |
|---|---|---|---|---|
| Sn16 (the defect's) | 0.00 | 0.00 0.00 0.00 | 0.03 | 0.00 |
| I54 | 2.90 | 1.14 0.96 2.49 | 0.00 | 0.00 |
| I65 | 2.90 | −1.08 −2.22 1.52 | 0.02 | 0.00 |
| I24 | 2.90 | −2.36 1.60 0.57 | 0.05 | 0.00 |
| I55 | 2.91 | 2.35 −1.63 −0.55 | 0.03 | 0.00 |
| I35 | 2.93 | 1.08 2.38 −1.31 | 0.11 | 0.00 |
| I53 | 2.94 | −1.14 −1.17 −2.44 | 0.06 | 0.00 |
| Sc9 | 4.28 | 0.04 −1.28 4.08 | 0.09 | 0.00 |
| Sn14 | 4.31 | −3.73 0.67 −2.05 | 0.07 | 0.00 |
| Sn17 | 4.32 | 3.74 0.68 −2.06 | 0.07 | 0.00 |
| Sn15 | 4.68 | 0.08 1.40 −4.47 | 0.05 | 0.00 |
| I36 | 5.14 | −2.34 0.30 4.56 | 0.02 | 0.00 |
| I58 | 5.17 | 2.41 −2.86 3.56 | 0.02 | 0.00 |
| I40 | 5.27 | 5.01 1.56 0.50 | 0.03 | 0.00 |

VASP's levels round the last filled one were these, in eV. The second spin's were the same.

```
 spin component 1
 k-point     1 :       0.1880   -0.1880   -0.4170
  band No.  band energies     occupation
    272       2.0919      1.00000
    273       2.1621      1.00000
    274       2.2101      1.00000
    275       2.2826      1.00000
    276       2.3294      1.00000
    277       2.5017      1.00000
    278       2.9415      0.00000
    279       4.4979      0.00000
    280       4.5343      0.00000
    281       4.5446      0.00000
    282       4.5607      0.00000
    283       4.5790      0.00000
```

The mean potential at the atoms differs from the perfect cell's so that −0.032 eV is added to each, and the perfect cell's highest filled level, 2.462 eV, is taken away. The shares are from VASP's projections on the atoms.

| Band | Level (eV) | Filling | Atoms spanned | Largest shares |
|---|---|---|---|---|
| 277 | 0.01 | 1.00 | 36.3 | Sn12 6%, Sn13 5%, Sn18 5% |
| 278 | 0.45 | 0.00 | 7 | Sn16 31%, I24 10%, I55 10% |

VASP's potentials at the atoms were these, in eV.

```
       1 -53.3156       2 -53.2881       3 -53.3035       4 -53.2960       5 -53.3001
       6 -53.2917       7 -53.3385       8 -53.2960       9 -53.4009      10 -53.3308
      11 -53.2791      12-109.4395      13-109.4637      14-109.5816      15-109.4920
      16-110.6343      17-109.5736      18-109.4641      19 -97.7676      20 -97.4277
      21 -97.7721      22 -97.4691      23 -97.4503      24 -97.8520      25 -97.6864
      26 -97.4365      27 -97.4241      28 -97.4383      29 -97.4508      30 -97.4239
      31 -97.4457      32 -97.4412      33 -97.4766      34 -97.6532      35 -97.9881
      36 -97.4836      37 -97.6733      38 -97.4451      39 -97.4777      40 -97.4646
      41 -97.7503      42 -97.4395      43 -97.4529      44 -97.4973      45 -97.4522
      46 -97.4325      47 -97.4696      48 -97.4742      49 -97.4546      50 -97.7467
      51 -97.6467      52 -97.4551      53 -98.0093      54 -97.9166      55 -97.8562
      56 -97.4256      57 -97.6748      58 -97.4897      59 -97.5763      60 -97.4811
      61 -97.5839      62 -97.4893      63 -97.4550      64 -97.4438      65 -97.9151
      66 -97.6695
```

The point-charge model gives +0.159 eV for the images. Beyond 6.58 Å the 41 far atoms' potentials differ from the model's by −0.027 V, with a scatter of 0.029 V. So E_corr = 0.159 − (+1)(−0.027) = +0.186 eV.

E_defect − E_perfect = −1537.4922 − (−1525.6837) = −11.808 eV.

With the second sampling of k the same atoms gave this.

```
   1 F= -.15374846E+04 E0= -.15374846E+04  d E =-.863024E-21  mag=     0.0000
```

There the difference is −1537.4846 − (−1525.6805) = −11.804 eV. The error bar is √(0.004² + 0.029² + 0.001²), which is rounded to 0.03 eV.

Against the pure elements, with E_F = 0, E_f = −11.808 + (0.186) + (−11.085) − (−24.336) + (+1)(2.243) = 3.87 ± 0.03 eV. It becomes 3.87 + (−5.10) − (−1.12) = −0.11 eV when I-rich and 3.87 + (−3.41) − (0.01) = 0.45 eV when I-poor.

Another start, started with one Sn oxidised by two, ended at nearly the same energy.

```
1 F= -.15374915E+04 E0= -.15374915E+04  d E =-.885890E-11
```

##### Charge 0

VASP printed this energy after each step of the relaxation, in eV, and then these last iterations.

```
   1 F= -.15338414E+04 E0= -.15338413E+04  d E =-.255836E-04  mag=     0.9990
   1 F= -.15345344E+04 E0= -.15345344E+04  d E =-.153453E+04  mag=     0.9995
   2 F= -.15346577E+04 E0= -.15346577E+04  d E =-.153466E+04  mag=     0.9998
   3 F= -.15346808E+04 E0= -.15346808E+04  d E =-.153468E+04  mag=     0.9995
   4 F= -.15346817E+04 E0= -.15346817E+04  d E =-.153468E+04  mag=     1.0000
   5 F= -.15346844E+04 E0= -.15346844E+04  d E =-.153468E+04  mag=     0.9999
   6 F= -.15346857E+04 E0= -.15346857E+04  d E =-.153469E+04  mag=     1.0000
   1 F= -.15346863E+04 E0= -.15346863E+04  d E =-.153114E-17  mag=     1.0000

       N       E                     dE             d eps       ncg     rms          rms(c)
DAV:   1    -0.153479482716E+04   -0.15348E+04   -0.31243E+00  1216   0.619E+00    0.306E+00
DAV:   2    -0.153471650222E+04    0.78325E-01   -0.38898E-01  1248   0.240E+00    0.115E+00
DAV:   3    -0.153468729010E+04    0.29212E-01   -0.99115E-02  1440   0.119E+00    0.633E-01
DAV:   4    -0.153468545001E+04    0.18401E-02   -0.36900E-02  1424   0.430E-01    0.254E-01
DAV:   5    -0.153468634357E+04   -0.89355E-03   -0.11316E-02  1480   0.189E-01    0.348E-01
DAV:   6    -0.153468626739E+04    0.76174E-04   -0.98385E-04  1112   0.892E-02
   1 F= -.15346863E+04 E0= -.15346863E+04  d E =-.153114E-17  mag=     1.0000

  free  energy   TOTEN  =     -1534.68626739 eV
  energy  without entropy=    -1534.68626739  energy(sigma->0) =    -1534.68626739
```

It has 1 hole more than the nominal charges would give. It started from PET-MAD's structure, with the bonds round one or two ions bent to hold the extra charge, slightly shaken. In 8 steps F fell by 0.84 eV, E0 ended at −1534.6863 eV, and the largest force ended at 0.038 eV/Å. The cell's moment is 1.00 μB.

Its atoms are Sc 1 to 11, Sn 12 to 18 and I 19 to 66. These are the relaxed atoms nearest to the defect, and any others that moved far or hold much spin, with the moments that VASP found in their spheres.

| Atom | From the defect (Å) | Offset x, y, z (Å) | Moved (Å) | Moment (μB) |
|---|---|---|---|---|
| Sn16 (the defect's) | 0.00 | 0.00 0.00 0.00 | 0.04 | 0.20 |
| I54 | 2.98 | 1.15 0.99 2.56 | 0.05 | 0.06 |
| I65 | 2.98 | −1.11 −2.27 1.58 | 0.08 | 0.06 |
| I24 | 3.01 | −2.44 1.68 0.54 | 0.11 | 0.08 |
| I55 | 3.02 | 2.43 −1.69 −0.61 | 0.15 | 0.08 |
| I35 | 3.07 | 1.17 2.46 −1.41 | 0.18 | 0.07 |
| I53 | 3.08 | −1.22 −1.16 −2.58 | 0.21 | 0.07 |
| Sc9 | 4.22 | 0.04 −1.25 4.03 | 0.03 | 0.01 |
| Sn14 | 4.25 | −3.69 0.66 −2.00 | 0.03 | 0.01 |
| Sn17 | 4.26 | 3.71 0.66 −2.00 | 0.02 | 0.00 |
| Sn15 | 4.60 | 0.06 1.40 −4.38 | 0.02 | 0.00 |
| I36 | 5.16 | −2.35 0.32 4.58 | 0.01 | 0.00 |
| I58 | 5.17 | 2.42 −2.84 3.58 | 0.01 | 0.00 |
| I40 | 5.29 | 5.02 1.57 0.54 | 0.02 | 0.00 |

VASP's levels round the last filled one were these, in eV.

```
 spin component 1
 k-point     1 :       0.1880   -0.1880   -0.4170
  band No.  band energies     occupation
    273       2.1732      1.00000
    274       2.2217      1.00000
    275       2.2947      1.00000
    276       2.3413      1.00000
    277       2.4958      1.00000
    278       2.6973      1.00000
    279       4.4848      0.00000
    280       4.5135      0.00000
    281       4.5238      0.00000
    282       4.5391      0.00000
    283       4.5620      0.00000
    284       4.5785      0.00000
 spin component 2
 k-point     1 :       0.1880   -0.1880   -0.4170
  band No.  band energies     occupation
    272       2.1287      1.00000
    273       2.1912      1.00000
    274       2.2361      1.00000
    275       2.3084      1.00000
    276       2.3595      1.00000
    277       2.5227      1.00000
    278       2.9480      0.00000
    279       4.4867      0.00000
    280       4.5151      0.00000
    281       4.5254      0.00000
    282       4.5419      0.00000
    283       4.5636      0.00000
```

The mean potential at the atoms differs from the perfect cell's so that −0.045 eV is added to each, and the perfect cell's highest filled level, 2.462 eV, is taken away. The shares are from VASP's projections on the atoms.

| Spin | Band | Level (eV) | Filling | Atoms spanned | Largest shares |
|---|---|---|---|---|---|
| up | 278 | 0.19 | 1.00 | 11.3 | Sn16 22%, I24 8%, I55 8% |
| up | 279 | 1.98 | 0.00 | 9.8 | Sc3 17%, Sc1 15%, Sc5 14% |
| down | 277 | 0.02 | 1.00 | 39.3 | Sn13 4%, Sn14 4%, Sn15 4% |
| down | 278 | 0.44 | 0.00 | 7.7 | Sn16 29%, I24 10%, I55 10% |

E_defect − E_perfect = −1534.6863 − (−1525.6837) = −9.003 eV.

With the second sampling of k the same atoms gave this.

```
   1 F= -.15346726E+04 E0= -.15346726E+04  d E =-.964211E-15  mag=     1.0000
```

There the difference is −1534.6726 − (−1525.6805) = −8.992 eV. The error bar is √(0.010² + 0.002²), which is rounded to 0.01 eV.

Against the pure elements, with E_F = 0, E_f = −9.003 + (−11.085) − (−24.336) = 4.25 ± 0.01 eV. It becomes 4.25 + (−5.10) − (−1.12) = 0.27 eV when I-rich and 4.25 + (−3.41) − (0.01) = 0.83 eV when I-poor.

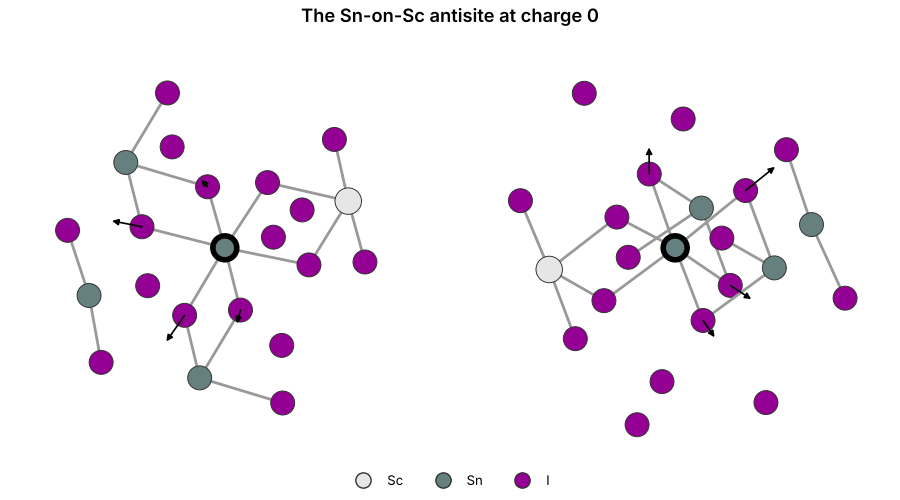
The relaxed atoms within 5.8 Å of the Sn-on-Sc antisite at charge 0, in two views. The defect's own atom has a thick black ring. An arrow starts at an atom's new place and shows the move that brought it there, 6 times enlarged, where that is over 0.1 Å.

##### Charge −1

VASP printed this energy after each step of the relaxation, in eV, and then these last iterations.

```
   1 F= -.15309368E+04 E0= -.15309368E+04  d E =-.148828E-76
   1 F= -.15318073E+04 E0= -.15318073E+04  d E =-.153181E+04
   2 F= -.15318307E+04 E0= -.15318307E+04  d E =-.153183E+04
   3 F= -.15318513E+04 E0= -.15318513E+04  d E =-.153185E+04
   4 F= -.15318572E+04 E0= -.15318572E+04  d E =-.153186E+04
   5 F= -.15318566E+04 E0= -.15318566E+04  d E =-.153186E+04
   1 F= -.15318577E+04 E0= -.15318577E+04  d E =-.326576E-59

       N       E                     dE             d eps       ncg     rms          rms(c)
...
DAV:   2    -0.153189130699E+04    0.69784E-01   -0.35937E-01   700   0.195E+00    0.106E+00
DAV:   3    -0.153185995793E+04    0.31349E-01   -0.81045E-02   720   0.896E-01    0.794E-01
DAV:   4    -0.153185505925E+04    0.48987E-02   -0.69952E-02   704   0.530E-01    0.304E-01
DAV:   5    -0.153185780637E+04   -0.27471E-02   -0.31137E-02   584   0.283E-01    0.494E-01
DAV:   6    -0.153185772461E+04    0.81762E-04   -0.34644E-03   776   0.147E-01    0.424E-01
DAV:   7    -0.153185768536E+04    0.39249E-04   -0.16197E-04   352   0.412E-02
   1 F= -.15318577E+04 E0= -.15318577E+04  d E =-.326576E-59

  free  energy   TOTEN  =     -1531.85768536 eV
  energy  without entropy=    -1531.85768536  energy(sigma->0) =    -1531.85768536
```

At this charge every ion could keep its nominal one. It started from the perfect crystal's positions, slightly shaken. In 7 steps F fell by 0.92 eV, E0 ended at −1531.8577 eV, and the largest force ended at 0.034 eV/Å. Its electrons are even in number, and this run had no unpaired spins.

Its atoms are Sc 1 to 11, Sn 12 to 18 and I 19 to 66. These are the relaxed atoms nearest to the defect, and any others that moved far.

| Atom | From the defect (Å) | Offset x, y, z (Å) | Moved (Å) |
|---|---|---|---|
| Sn16 (the defect's) | 0.00 | 0.00 0.00 0.00 | 0.04 |
| I65 | 3.06 | −1.11 −2.33 1.65 | 0.20 |
| I54 | 3.06 | 1.17 1.01 2.64 | 0.16 |
| I24 | 3.13 | −2.53 1.76 0.51 | 0.23 |
| I55 | 3.13 | 2.53 −1.72 −0.68 | 0.25 |
| I35 | 3.20 | 1.24 2.51 −1.54 | 0.29 |
| I53 | 3.20 | −1.25 −1.12 −2.73 | 0.33 |
| Sc9 | 4.17 | 0.05 −1.22 3.99 | 0.01 |
| Sn14 | 4.21 | −3.64 0.70 −1.99 | 0.04 |
| Sn17 | 4.24 | 3.67 0.64 −2.01 | 0.07 |
| Sn15 | 4.58 | 0.07 1.40 −4.37 | 0.07 |
| I36 | 5.14 | −2.35 0.34 4.56 | 0.03 |
| I58 | 5.17 | 2.44 −2.83 3.56 | 0.03 |
| I39 | 5.29 | −5.02 −1.57 −0.55 | 0.02 |

VASP's levels round the last filled one were these, in eV.

```
 k-point     1 :       0.1880   -0.1880   -0.4170
  band No.  band energies     occupation
    273       2.2024      2.00000
    274       2.2698      2.00000
    275       2.3504      2.00000
    276       2.4142      2.00000
    277       2.5459      2.00000
    278       2.7492      2.00000
    279       4.4433      0.00000
    280       4.4740      0.00000
    281       4.4935      0.00000
    282       4.5107      0.00000
    283       4.5304      0.00000
    284       4.5621      0.00000
```

The mean potential at the atoms differs from the perfect cell's so that −0.061 eV is added to each, and the perfect cell's highest filled level, 2.462 eV, is taken away. The shares are from VASP's projections on the atoms.

| Band | Level (eV) | Filling | Atoms spanned | Largest shares |
|---|---|---|---|---|
| 278 | 0.23 | 1.00 | 12.2 | Sn16 21%, I24 9%, I55 8% |
| 279 | 1.92 | 0.00 | 7.4 | Sc3 25%, Sc1 17%, Sc5 16% |

VASP's potentials at the atoms were these, in eV.

```
       1 -53.4011       2 -53.3077       3 -53.4078       4 -53.2963       5 -53.4022
       6 -53.3026       7 -53.3647       8 -53.2952       9 -53.2084      10 -53.3751
      11 -53.3182      12-109.5464      13-109.5166      14-109.3393      15-109.4113
      16-109.1450      17-109.3532      18-109.5372      19 -97.6435      20 -97.5791
      21 -97.6495      22 -97.5495      23 -97.5006      24 -97.2125      25 -97.7039
      26 -97.5632      27 -97.5824      28 -97.4974      29 -97.5571      30 -97.5121
      31 -97.5773      32 -97.5665      33 -97.5244      34 -97.7288      35 -97.4362
      36 -97.5155      37 -97.7489      38 -97.5512      39 -97.4457      40 -97.4367
      41 -97.6833      42 -97.5520      43 -97.5584      44 -97.3832      45 -97.5869
      46 -97.5090      47 -97.5579      48 -97.5426      49 -97.5307      50 -97.6743
      51 -97.7331      52 -97.5602      53 -97.4119      54 -97.3346      55 -97.2169
      56 -97.4978      57 -97.7120      58 -97.5023      59 -97.4777      60 -97.4907
      61 -97.4637      62 -97.3942      63 -97.5710      64 -97.5601      65 -97.3203
      66 -97.6918
```

The point-charge model gives +0.159 eV for the images. Beyond 6.58 Å the 41 far atoms' potentials differ from the model's by −0.071 V, with a scatter of 0.038 V. So E_corr = 0.159 − (−1)(−0.071) = +0.088 eV.

E_defect − E_perfect = −1531.8577 − (−1525.6837) = −6.174 eV.

With the second sampling of k the same atoms gave this.

```
   1 F= -.15318349E+04 E0= -.15318349E+04  d E =-.290234E-11
```

There the difference is −1531.8349 − (−1525.6805) = −6.154 eV. The error bar is √(0.020² + 0.038² + 0.001²), which is rounded to 0.04 eV.

Against the pure elements, with E_F = 0, E_f = −6.174 + (0.088) + (−11.085) − (−24.336) + (−1)(2.243) = 4.92 ± 0.04 eV. It becomes 4.92 + (−5.10) − (−1.12) = 0.94 eV when I-rich and 4.92 + (−3.41) − (0.01) = 1.50 eV when I-poor.

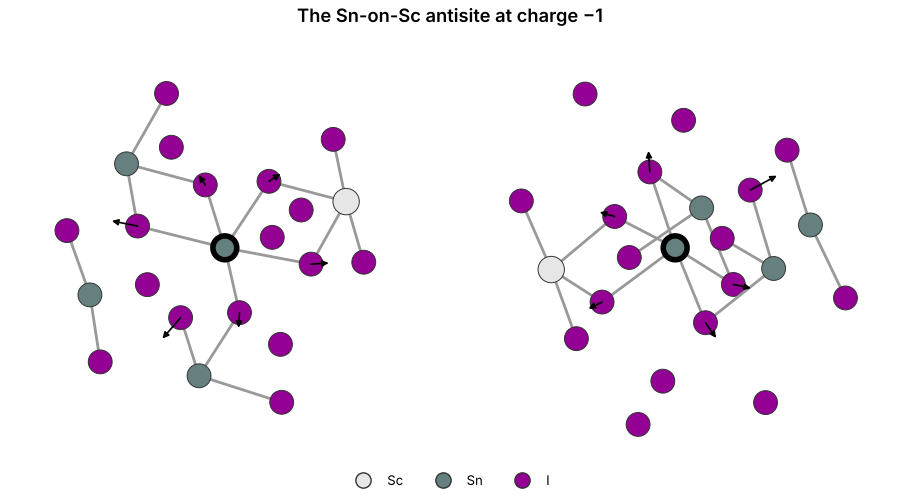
The relaxed atoms within 5.8 Å of the Sn-on-Sc antisite at charge −1, in two views. The defect's own atom has a thick black ring. An arrow starts at an atom's new place and shows the move that brought it there, 3 times enlarged, where that is over 0.1 Å.

##### Its transition levels

Its lowest states cross where E_F = (4.25 − (3.87))/1 = 0.38 eV, from +1 to 0 and E_F = (4.92 − (4.25))/1 = 0.67 eV, from 0 to −1.

#### The I vacancy, on site I6

##### Charge +1

VASP printed this energy after each step of the relaxation, in eV, and then these last iterations.

```
   1 F= -.15023087E+04 E0= -.15023087E+04  d E =-.707283E-15
   1 F= -.15027322E+04 E0= -.15027322E+04  d E =-.150273E+04
   2 F= -.15028170E+04 E0= -.15028170E+04  d E =-.150282E+04
   3 F= -.15028465E+04 E0= -.15028465E+04  d E =-.150285E+04
   4 F= -.15028552E+04 E0= -.15028552E+04  d E =-.150286E+04
   5 F= -.15028602E+04 E0= -.15028602E+04  d E =-.150286E+04
   6 F= -.15028620E+04 E0= -.15028620E+04  d E =-.150286E+04
   7 F= -.15028638E+04 E0= -.15028638E+04  d E =-.150286E+04
   1 F= -.15028641E+04 E0= -.15028641E+04  d E =-.306727E-57

       N       E                     dE             d eps       ncg     rms          rms(c)
...
DAV:   7    -0.150286494820E+04    0.88208E-03   -0.16694E-03   640   0.103E-01    0.762E-01
DAV:   8    -0.150286379325E+04    0.11549E-02   -0.78534E-03   600   0.171E-01    0.229E-01
DAV:   9    -0.150286453816E+04   -0.74491E-03   -0.70801E-03   744   0.177E-01    0.399E-01
DAV:  10    -0.150286432312E+04    0.21504E-03   -0.29620E-04   360   0.609E-02    0.355E-01
DAV:  11    -0.150286416250E+04    0.16062E-03   -0.22826E-04   336   0.428E-02    0.300E-01
DAV:  12    -0.150286409770E+04    0.64797E-04   -0.14415E-04   320   0.468E-02
   1 F= -.15028641E+04 E0= -.15028641E+04  d E =-.306727E-57

  free  energy   TOTEN  =     -1502.86409770 eV
  energy  without entropy=    -1502.86409770  energy(sigma->0) =    -1502.86409770
```

At this charge every ion could keep its nominal one. It started from the perfect crystal's positions, slightly shaken. In 9 steps F fell by 0.56 eV, E0 ended at −1502.8641 eV, and the largest force ended at 0.041 eV/Å. Its electrons are even in number, and this run had no unpaired spins.

Its atoms are Sc 1 to 12, Sn 13 to 18 and I 19 to 65. These are the relaxed atoms nearest to the defect, and any others that moved far.

| Atom | From the defect (Å) | Offset x, y, z (Å) | Moved (Å) |
|---|---|---|---|
| Sn13 | 2.99 | −1.32 −0.83 −2.55 | 0.09 |
| Sc6 | 3.32 | 2.67 −1.89 −0.55 | 0.44 |
| I19 | 3.78 | 3.28 0.60 −1.78 | 0.24 |
| I38 | 3.94 | 3.40 −0.63 1.90 | 0.12 |
| I49 | 4.05 | 1.18 −3.75 0.97 | 0.12 |
| I37 | 4.18 | 1.24 −2.73 −2.92 | 0.07 |
| I57 | 4.20 | 1.04 2.69 3.05 | 0.05 |
| I23 | 4.21 | −2.61 −3.10 −1.14 | 0.10 |
| I55 | 4.22 | 0.97 3.96 −1.08 | 0.03 |
| I20 | 4.22 | −0.01 −1.25 4.03 | 0.03 |
| I64 | 4.23 | −2.43 3.32 0.97 | 0.04 |
| I22 | 4.40 | −3.90 −0.61 1.95 | 0.02 |
| I51 | 4.44 | −3.93 0.70 −1.94 | 0.07 |
| I56 | 4.83 | −0.07 1.65 −4.54 | 0.09 |
| I34 | 5.98 | −2.19 −1.77 −5.28 | 0.39 |

VASP's levels round the last filled one were these, in eV.

```
 k-point     1 :       0.1880   -0.1880   -0.4170
  band No.  band energies     occupation
    267       1.7600      2.00000
    268       1.8952      2.00000
    269       1.9950      2.00000
    270       2.0614      2.00000
    271       2.1358      2.00000
    272       2.2938      2.00000
    273       4.2637      0.00000
    274       4.3171      0.00000
    275       4.3484      0.00000
    276       4.3578      0.00000
    277       4.3836      0.00000
    278       4.4022      0.00000
```

The mean potential at the atoms differs from the perfect cell's so that +0.137 eV is added to each, and the perfect cell's highest filled level, 2.462 eV, is taken away. The shares are from VASP's projections on the atoms.

| Band | Level (eV) | Filling | Atoms spanned | Largest shares |
|---|---|---|---|---|
| 272 | −0.03 | 1.00 | 30.3 | Sn16 8%, Sn17 6%, I65 5% |
| 273 | 1.94 | 0.00 | 5.4 | Sc12 37%, Sc11 18%, Sn13 8% |

VASP's potentials at the atoms were these, in eV.

```
       1 -53.5001       2 -53.5168       3 -53.5048       4 -53.4789       5 -53.5308
       6 -53.5489       7 -53.4896       8 -53.4670       9 -53.4847      10 -53.4768
      11 -53.5243      12 -53.5548      13-110.0426      14-109.6619      15-109.8219
      16-109.6230      17-109.6603      18-109.7076      19 -97.9231      20 -97.6382
      21 -97.8561      22 -97.6382      23 -97.7803      24 -97.6508      25 -97.9474
      26 -97.6159      27 -97.6167      28 -97.6410      29 -97.6171      30 -97.6430
      31 -97.6274      32 -97.6456      33 -97.6625      34 -98.2929      35 -97.8162
      36 -97.6054      37 -97.8662      38 -97.7624      39 -97.9374      40 -97.6520
      41 -97.9480      42 -97.6275      43 -97.6454      44 -97.6340      45 -97.6455
      46 -97.6630      47 -97.6222      48 -97.6144      49 -97.8123      50 -97.8624
      51 -97.9817      52 -97.6114      53 -97.9378      54 -97.6276      55 -97.6533
      56 -97.8771      57 -97.6169      58 -97.5994      59 -97.6372      60 -97.6007
      61 -97.5937      62 -97.6726      63 -97.6944      64 -97.6160      65 -97.8392
```

The point-charge model gives +0.159 eV for the images. Beyond 6.58 Å the 39 far atoms' potentials differ from the model's by +0.162 V, with a scatter of 0.042 V. So E_corr = 0.159 − (+1)(0.162) = −0.003 eV.

E_defect − E_perfect = −1502.8641 − (−1525.6837) = 22.820 eV.

With the second sampling of k the same atoms gave this.

```
   1 F= -.15028566E+04 E0= -.15028566E+04  d E =-.309619E-77
```

There the difference is −1502.8566 − (−1525.6805) = 22.824 eV. The error bar is √(0.004² + 0.042² + 0.001²), which is rounded to 0.04 eV.

Against the pure elements, with E_F = 0, E_f = 22.820 + (−0.003) + (−24.341) + (+1)(2.243) = 0.72 ± 0.04 eV. It becomes 0.72 + (−0.22) = 0.50 eV when I-rich and 0.72 + (−0.78) = −0.06 eV when I-poor.

##### Charge +1, another start, from the atoms of charge 0

VASP printed this energy after each step of the relaxation, in eV, and then these last iterations.

```
   1 F= -.15020328E+04 E0= -.15020328E+04  d E =-.450738E-60
   1 F= -.15024161E+04 E0= -.15024161E+04  d E =-.150242E+04
   2 F= -.15025102E+04 E0= -.15025102E+04  d E =-.150251E+04
   3 F= -.15025452E+04 E0= -.15025452E+04  d E =-.150255E+04
   4 F= -.15025619E+04 E0= -.15025619E+04  d E =-.150256E+04
   5 F= -.15025678E+04 E0= -.15025678E+04  d E =-.150257E+04
   6 F= -.15025707E+04 E0= -.15025707E+04  d E =-.150257E+04
   7 F= -.15025727E+04 E0= -.15025727E+04  d E =-.150257E+04
   1 F= -.15025736E+04 E0= -.15025736E+04  d E =-.434168E-45

       N       E                     dE             d eps       ncg     rms          rms(c)
...
DAV:   6    -0.150257409532E+04    0.25548E-03   -0.46696E-03   720   0.166E-01    0.581E-01
DAV:   7    -0.150257384560E+04    0.24972E-03   -0.43015E-04   400   0.653E-02    0.537E-01
DAV:   8    -0.150257327902E+04    0.56658E-03   -0.32750E-03   552   0.137E-01    0.192E-01
DAV:   9    -0.150257409934E+04   -0.82032E-03   -0.66090E-03   648   0.138E-01    0.389E-01
DAV:  10    -0.150257361426E+04    0.48508E-03   -0.10307E-03   536   0.898E-02    0.331E-01
DAV:  11    -0.150257359711E+04    0.17153E-04   -0.56118E-04   464   0.405E-02
   1 F= -.15025736E+04 E0= -.15025736E+04  d E =-.434168E-45

  free  energy   TOTEN  =     -1502.57359711 eV
  energy  without entropy=    -1502.57359711  energy(sigma->0) =    -1502.57359711
```

At this charge every ion could keep its nominal one. It started from an earlier relaxed structure of charge 0, whose atoms had ended in other places. In 9 steps F fell by 0.54 eV, E0 ended at −1502.5736 eV, and the largest force ended at 0.034 eV/Å. Its electrons are even in number, and this run had no unpaired spins.

Its atoms are Sc 1 to 12, Sn 13 to 18 and I 19 to 65. These are the relaxed atoms nearest to the defect, and any others that moved far.

| Atom | From the defect (Å) | Offset x, y, z (Å) | Moved (Å) |
|---|---|---|---|
| Sn13 | 2.06 | −1.02 −0.50 −1.73 | 0.98 |
| Sc6 | 3.34 | 2.69 −1.90 −0.57 | 0.45 |
| I19 | 3.79 | 3.29 0.60 −1.79 | 0.23 |
| I38 | 3.93 | 3.39 −0.63 1.88 | 0.12 |
| I37 | 4.03 | 1.07 −2.60 −2.88 | 0.20 |
| I49 | 4.05 | 1.18 −3.75 0.94 | 0.12 |
| I23 | 4.05 | −2.50 −2.97 −1.18 | 0.29 |
| I20 | 4.20 | −0.02 −1.27 4.00 | 0.03 |
| I57 | 4.20 | 1.04 2.71 3.04 | 0.03 |
| I55 | 4.22 | 0.99 3.95 −1.09 | 0.02 |
| I64 | 4.22 | −2.43 3.32 0.95 | 0.03 |
| I51 | 4.32 | −3.78 0.70 −1.97 | 0.17 |
| I22 | 4.39 | −3.89 −0.60 1.94 | 0.02 |
| I56 | 4.56 | −0.22 1.36 −4.35 | 0.30 |

VASP's levels round the last filled one were these, in eV.

```
 k-point     1 :       0.1880   -0.1880   -0.4170
  band No.  band energies     occupation
    267       1.7048      2.00000
    268       1.8909      2.00000
    269       2.0152      2.00000
    270       2.1212      2.00000
    271       2.1564      2.00000
    272       2.3067      2.00000
    273       3.7894      0.00000
    274       4.3029      0.00000
    275       4.3334      0.00000
    276       4.3508      0.00000
    277       4.3628      0.00000
    278       4.3889      0.00000
```

The mean potential at the atoms differs from the perfect cell's so that +0.139 eV is added to each, and the perfect cell's highest filled level, 2.462 eV, is taken away. The shares are from VASP's projections on the atoms.

| Band | Level (eV) | Filling | Atoms spanned | Largest shares |
|---|---|---|---|---|
| 272 | −0.02 | 1.00 | 28.8 | Sn18 8%, Sn16 7%, Sn17 5% |
| 273 | 1.47 | 0.00 | 3.9 | Sn13 47%, Sc6 15%, Sc2 7% |

VASP's potentials at the atoms were these, in eV.

```
       1 -53.5229       2 -53.5627       3 -53.4979       4 -53.4872       5 -53.5546
       6 -53.5699       7 -53.4958       8 -53.4385       9 -53.4978      10 -53.5000
      11 -53.5160      12 -53.4746      13-110.4579      14-109.6611      15-109.8321
      16-109.6004      17-109.6859      18-109.5822      19 -97.9404      20 -97.6580
      21 -97.8363      22 -97.7042      23 -97.9542      24 -97.6535      25 -97.9408
      26 -97.6332      27 -97.6324      28 -97.6239      29 -97.6204      30 -97.5875
      31 -97.6382      32 -97.6228      33 -97.7071      34 -97.6232      35 -97.8273
      36 -97.5973      37 -98.0218      38 -97.8038      39 -97.9979      40 -97.7215
      41 -97.7617      42 -97.6466      43 -97.6506      44 -97.5945      45 -97.6549
      46 -97.6126      47 -97.5976      48 -97.5945      49 -97.8793      50 -97.8759
      51 -98.1347      52 -97.6224      53 -97.9612      54 -97.6327      55 -97.6223
      56 -97.9650      57 -97.6060      58 -97.6001      59 -97.6076      60 -97.6114
      61 -97.5818      62 -97.6242      63 -97.5898      64 -97.6537      65 -97.8567
```

The point-charge model gives +0.159 eV for the images. Beyond 6.58 Å the 39 far atoms' potentials differ from the model's by +0.146 V, with a scatter of 0.042 V. So E_corr = 0.159 − (+1)(0.146) = +0.013 eV.

E_defect − E_perfect = −1502.5736 − (−1525.6837) = 23.110 eV.

With the second sampling of k the same atoms gave this.

```
   1 F= -.15025771E+04 E0= -.15025771E+04  d E =-.133076E-57
```

There the difference is −1502.5771 − (−1525.6805) = 23.103 eV. The error bar is √(0.007² + 0.042² + 0.001²), which is rounded to 0.04 eV.

Against the pure elements, with E_F = 0, E_f = 23.110 + (0.013) + (−24.341) + (+1)(2.243) = 1.03 ± 0.04 eV. It becomes 1.03 + (−0.22) = 0.81 eV when I-rich and 1.03 + (−0.78) = 0.25 eV when I-poor. The first start shown for this charge has a formation energy lower by 0.307 eV, and that one counts.

##### Charge 0

VASP printed this energy after each step of the relaxation, in eV, and then these last iterations.

```
   1 F= -.14983069E+04 E0= -.14983021E+04  d E =-.959418E-02  mag=     0.7532
   1 F= -.14985126E+04 E0= -.14985074E+04  d E =-.149851E+04  mag=     0.5476
   2 F= -.14985452E+04 E0= -.14985445E+04  d E =-.149855E+04  mag=     0.6166
   3 F= -.14985460E+04 E0= -.14985453E+04  d E =-.149855E+04  mag=    -0.7242
   4 F= -.14986257E+04 E0= -.14986257E+04  d E =-.149863E+04  mag=    -0.8199
   5 F= -.14987851E+04 E0= -.14987851E+04  d E =-.149879E+04  mag=    -1.0161
   6 F= -.14988630E+04 E0= -.14988630E+04  d E =-.149886E+04  mag=    -0.9992
   7 F= -.14989660E+04 E0= -.14989660E+04  d E =-.149897E+04  mag=    -1.0015
   8 F= -.14990411E+04 E0= -.14990411E+04  d E =-.149904E+04  mag=    -0.9959
   9 F= -.14990659E+04 E0= -.14990659E+04  d E =-.149907E+04  mag=    -1.0014
  10 F= -.14990810E+04 E0= -.14990810E+04  d E =-.149908E+04  mag=    -1.0012
  11 F= -.14990895E+04 E0= -.14990895E+04  d E =-.149909E+04  mag=    -0.9978
  12 F= -.14990820E+04 E0= -.14990820E+04  d E =-.149908E+04  mag=    -1.0008
  13 F= -.14990953E+04 E0= -.14990953E+04  d E =-.149910E+04  mag=    -0.9997
  14 F= -.14990968E+04 E0= -.14990968E+04  d E =-.149910E+04  mag=    -0.9993
   1 F= -.14990979E+04 E0= -.14990979E+04  d E =-.749440E-16  mag=    -1.0000

       N       E                     dE             d eps       ncg     rms          rms(c)
...
DAV:   6    -0.149909863403E+04    0.24128E-03   -0.41243E-03  1472   0.169E-01    0.501E-01
DAV:   7    -0.149909844403E+04    0.19000E-03   -0.43960E-04   816   0.642E-02    0.436E-01
DAV:   8    -0.149909797545E+04    0.46858E-03   -0.29091E-03  1312   0.100E-01    0.205E-01
DAV:   9    -0.149909815118E+04   -0.17573E-03   -0.20628E-03  1376   0.904E-02    0.315E-01
DAV:  10    -0.149909797951E+04    0.17168E-03   -0.28274E-04   680   0.487E-02    0.257E-01
DAV:  11    -0.149909791261E+04    0.66897E-04   -0.16627E-04   672   0.462E-02
   1 F= -.14990979E+04 E0= -.14990979E+04  d E =-.749440E-16  mag=    -1.0000

  free  energy   TOTEN  =     -1499.09791261 eV
  energy  without entropy=    -1499.09791261  energy(sigma->0) =    -1499.09791261
```

It has 1 electron more than the nominal charges would give. It started from PET-MAD's structure, with the bonds round one or two ions bent to hold the extra charge, slightly shaken. In 16 steps F fell by 0.79 eV, E0 ended at −1499.0979 eV, and the largest force ended at 0.014 eV/Å. The cell's moment is −1.00 μB.

Its atoms are Sc 1 to 12, Sn 13 to 18 and I 19 to 65. These are the relaxed atoms nearest to the defect, and any others that moved far or hold much spin, with the moments that VASP found in their spheres.

| Atom | From the defect (Å) | Offset x, y, z (Å) | Moved (Å) | Moment (μB) |
|---|---|---|---|---|
| Sn13 | 1.96 | −0.62 −0.86 −1.65 | 1.14 | −0.26 |
| Sc6 | 3.08 | 2.42 −1.81 −0.58 | 0.22 | −0.20 |
| I19 | 3.77 | 3.23 0.64 −1.84 | 0.25 | 0.00 |
| I38 | 3.84 | 3.30 −0.61 1.87 | 0.22 | 0.00 |
| I23 | 4.06 | −2.47 −3.06 −1.02 | 0.25 | −0.01 |
| I49 | 4.13 | 1.17 −3.84 0.97 | 0.11 | −0.01 |
| I57 | 4.19 | 1.02 2.71 3.03 | 0.04 | 0.00 |
| I20 | 4.20 | −0.05 −1.27 4.00 | 0.06 | 0.00 |
| I55 | 4.20 | 0.95 3.94 −1.11 | 0.05 | 0.00 |
| I64 | 4.23 | −2.45 3.31 0.97 | 0.02 | 0.00 |
| I37 | 4.28 | 1.14 −2.77 −3.06 | 0.14 | 0.00 |
| I51 | 4.28 | −3.77 0.67 −1.92 | 0.16 | −0.02 |
| I22 | 4.41 | −3.89 −0.58 1.98 | 0.05 | 0.00 |
| I56 | 4.78 | −0.10 1.53 −4.53 | 0.04 | −0.01 |

These pairs are much closer than any of their kind in the perfect crystal: Sn–Sc at 3.36 Å.

VASP's levels round the last filled one were these, in eV.

```
 spin component 1
 k-point     1 :       0.1880   -0.1880   -0.4170
  band No.  band energies     occupation
    267       1.6803      1.00000
    268       1.9013      1.00000
    269       1.9889      1.00000
    270       2.1043      1.00000
    271       2.1611      1.00000
    272       2.2916      1.00000
    273       4.1634      0.00000
    274       4.2939      0.00000
    275       4.3201      0.00000
    276       4.3294      0.00000
    277       4.3517      0.00000
    278       4.3729      0.00000
 spin component 2
 k-point     1 :       0.1880   -0.1880   -0.4170
  band No.  band energies     occupation
    268       1.8969      1.00000
    269       1.9869      1.00000
    270       2.1011      1.00000
    271       2.1535      1.00000
    272       2.2851      1.00000
    273       3.0941      1.00000
    274       4.2779      0.00000
    275       4.3102      0.00000
    276       4.3234      0.00000
    277       4.3423      0.00000
    278       4.3663      0.00000
    279       4.3735      0.00000
```

The mean potential at the atoms differs from the perfect cell's so that +0.125 eV is added to each, and the perfect cell's highest filled level, 2.462 eV, is taken away. The shares are from VASP's projections on the atoms.

| Spin | Band | Level (eV) | Filling | Atoms spanned | Largest shares |
|---|---|---|---|---|---|
| up | 272 | −0.05 | 1.00 | 29.1 | Sn18 9%, Sn16 5%, I41 5% |
| up | 273 | 1.83 | 0.00 | 5.9 | Sn13 29%, Sc6 25%, Sc2 10% |
| down | 273 | 0.76 | 1.00 | 4 | Sn13 41%, Sc6 27%, I51 6% |
| down | 274 | 1.94 | 0.00 | 7.4 | Sc5 27%, Sc3 15%, Sc7 13% |

E_defect − E_perfect = −1499.0979 − (−1525.6837) = 26.586 eV.

With the second sampling of k the same atoms gave this.

```
   1 F= -.14991095E+04 E0= -.14991095E+04  d E =-.192593E-17  mag=    -0.9998
```

There the difference is −1499.1095 − (−1525.6805) = 26.571 eV. The error bar is √(0.015² + 0.001²), which is rounded to 0.02 eV.

Against the pure elements, with E_F = 0, E_f = 26.586 + (−24.341) = 2.24 ± 0.02 eV. It becomes 2.24 + (−0.22) = 2.03 eV when I-rich and 2.24 + (−0.78) = 1.47 eV when I-poor.

Another start, from the atoms of charge +1, ended at nearly the same energy.

```
1 F= -.14990975E+04 E0= -.14990975E+04  d E =-.159551E-15  mag=     1.0000
```

##### Charge −1

VASP printed this energy after each step of the relaxation, in eV, and then these last iterations.

```
   1 F= -.14939956E+04 E0= -.14939947E+04  d E =-.187762E-02  mag=     1.9996
   1 F= -.14945304E+04 E0= -.14945286E+04  d E =-.149453E+04  mag=     1.9883
   2 F= -.14946765E+04 E0= -.14946758E+04  d E =-.149468E+04  mag=     1.9957
   3 F= -.14947523E+04 E0= -.14947521E+04  d E =-.149475E+04  mag=     2.0065
   4 F= -.14947944E+04 E0= -.14947934E+04  d E =-.149479E+04  mag=     1.9367
   5 F= -.14948235E+04 E0= -.14948199E+04  d E =-.149482E+04  mag=     1.7026
   6 F= -.14948558E+04 E0= -.14948553E+04  d E =-.149486E+04  mag=     1.3319
   7 F= -.14948795E+04 E0= -.14948795E+04  d E =-.149488E+04  mag=    -0.0008
   8 F= -.14950180E+04 E0= -.14950180E+04  d E =-.149502E+04  mag=    -0.0005
   9 F= -.14950484E+04 E0= -.14950484E+04  d E =-.149505E+04  mag=     0.0041
  10 F= -.14950561E+04 E0= -.14950561E+04  d E =-.149506E+04  mag=     0.0007
  11 F= -.14950598E+04 E0= -.14950598E+04  d E =-.149506E+04  mag=    -0.0007
  12 F= -.14950618E+04 E0= -.14950618E+04  d E =-.149506E+04  mag=    -0.0001
  13 F= -.14950628E+04 E0= -.14950628E+04  d E =-.149506E+04  mag=    -0.0004
  14 F= -.14950644E+04 E0= -.14950644E+04  d E =-.149506E+04  mag=    -0.0005
  15 F= -.14950632E+04 E0= -.14950632E+04  d E =-.149506E+04  mag=    -0.0012
  16 F= -.14950665E+04 E0= -.14950665E+04  d E =-.149507E+04  mag=    -0.0003
   1 F= -.14950672E+04 E0= -.14950672E+04  d E =-.177191E-12  mag=     0.0000

       N       E                     dE             d eps       ncg     rms          rms(c)
...
DAV:   5    -0.149506898068E+04   -0.69596E-02   -0.81425E-02  1480   0.440E-01    0.883E-01
DAV:   6    -0.149506829196E+04    0.68872E-03   -0.62853E-03  1536   0.222E-01    0.735E-01
DAV:   7    -0.149506778270E+04    0.50926E-03   -0.84174E-04  1104   0.794E-02    0.636E-01
DAV:   8    -0.149506695477E+04    0.82793E-03   -0.49146E-03  1232   0.126E-01    0.241E-01
DAV:   9    -0.149506731183E+04   -0.35705E-03   -0.37667E-03  1424   0.126E-01    0.259E-01
DAV:  10    -0.149506721741E+04    0.94419E-04   -0.18462E-04   720   0.459E-02
   1 F= -.14950672E+04 E0= -.14950672E+04  d E =-.177191E-12  mag=     0.0000

  free  energy   TOTEN  =     -1495.06721741 eV
  energy  without entropy=    -1495.06721741  energy(sigma->0) =    -1495.06721741
```

It has 2 electrons more than the nominal charges would give. It started from the perfect crystal's positions, with the bonds round one or two ions bent to hold the extra charge, slightly shaken. In 18 steps F fell by 1.07 eV, E0 ended at −1495.0672 eV, and the largest force ended at 0.036 eV/Å. The cell's moment is 0.00 μB.

Its atoms are Sc 1 to 12, Sn 13 to 18 and I 19 to 65. These are the relaxed atoms nearest to the defect, and any others that moved far or hold much spin, with the moments that VASP found in their spheres.

| Atom | From the defect (Å) | Offset x, y, z (Å) | Moved (Å) | Moment (μB) |
|---|---|---|---|---|
| Sn13 | 1.75 | −0.38 −0.77 −1.53 | 1.39 | 0.00 |
| Sc6 | 3.00 | 2.35 −1.78 −0.54 | 0.19 | 0.00 |
| I19 | 3.80 | 3.25 0.66 −1.84 | 0.22 | 0.00 |
| I38 | 3.88 | 3.32 −0.60 1.91 | 0.18 | 0.00 |
| I23 | 3.93 | −2.42 −2.94 −1.00 | 0.37 | 0.00 |
| I57 | 4.17 | 1.01 2.71 3.01 | 0.05 | 0.00 |
| I55 | 4.19 | 0.93 3.93 −1.11 | 0.08 | 0.00 |
| I20 | 4.20 | −0.05 −1.28 4.00 | 0.06 | 0.00 |
| I49 | 4.20 | 1.20 −3.89 1.02 | 0.12 | 0.00 |
| I64 | 4.24 | −2.47 3.31 0.96 | 0.04 | 0.00 |
| I37 | 4.27 | 1.16 −2.71 −3.09 | 0.14 | 0.00 |
| I22 | 4.41 | −3.90 −0.55 1.99 | 0.07 | 0.00 |
| I51 | 4.41 | −3.89 0.71 −1.95 | 0.08 | 0.00 |
| I56 | 4.88 | −0.11 1.61 −4.61 | 0.08 | 0.00 |

These pairs are much closer than any of their kind in the perfect crystal: Sn–Sc at 3.08 Å.

VASP's levels round the last filled one were these, in eV. The second spin's were the same.

```
 spin component 1
 k-point     1 :       0.1880   -0.1880   -0.4170
  band No.  band energies     occupation
    268       1.9313      1.00000
    269       1.9728      1.00000
    270       2.0955      1.00000
    271       2.1681      1.00000
    272       2.2875      1.00000
    273       3.9293      1.00000
    274       4.2600      0.00000
    275       4.2888      0.00000
    276       4.3018      0.00000
    277       4.3214      0.00000
    278       4.3389      0.00000
    279       4.3591      0.00000
```

The mean potential at the atoms differs from the perfect cell's so that +0.102 eV is added to each, and the perfect cell's highest filled level, 2.462 eV, is taken away. The shares are from VASP's projections on the atoms.

| Band | Level (eV) | Filling | Atoms spanned | Largest shares |
|---|---|---|---|---|
| 273 | 1.57 | 1.00 | 3.5 | Sn13 41%, Sc6 33%, Sc2 5% |
| 274 | 1.90 | 0.00 | 7.2 | Sc9 24%, Sc7 21%, Sc10 10% |

VASP's potentials at the atoms were these, in eV.

```
       1 -53.5795       2 -53.2618       3 -53.5904       4 -53.5250       5 -53.5256
       6 -52.6044       7 -53.5956       8 -53.4465       9 -53.6030      10 -53.5562
      11 -53.5564      12 -53.2889      13-108.5484      14-109.6566      15-109.7719
      16-109.7237      17-109.7579      18-109.5998      19 -97.8680      20 -97.7478
      21 -97.9183      22 -97.6955      23 -97.4801      24 -97.6984      25 -97.9285
      26 -97.7537      27 -97.7398      28 -97.6740      29 -97.7423      30 -97.4805
      31 -97.7603      32 -97.7356      33 -97.6510      34 -97.5986      35 -97.9532
      36 -97.7678      37 -97.8958      38 -97.7312      39 -97.6277      40 -97.6204
      41 -97.7979      42 -97.7535      43 -97.7527      44 -97.6731      45 -97.7535
      46 -97.6555      47 -97.7245      48 -97.7168      49 -97.7465      50 -97.8574
      51 -97.4345      52 -97.7281      53 -97.9510      54 -97.7764      55 -97.6946
      56 -97.6741      57 -97.7213      58 -97.7489      59 -97.6050      60 -97.7522
      61 -97.6942      62 -97.6613      63 -97.6660      64 -97.7392      65 -97.8811
```

The point-charge model gives +0.159 eV for the images. Beyond 6.58 Å the 38 far atoms' potentials differ from the model's by +0.097 V, with a scatter of 0.070 V. So E_corr = 0.159 − (−1)(0.097) = +0.256 eV.

E_defect − E_perfect = −1495.0672 − (−1525.6837) = 30.617 eV.

With the second sampling of k the same atoms gave this.

```
   1 F= -.14950856E+04 E0= -.14950856E+04  d E =-.272714E-23  mag=    -0.0000
```

There the difference is −1495.0856 − (−1525.6805) = 30.595 eV. The error bar is √(0.022² + 0.070² + 0.001²), which is rounded to 0.07 eV.

Against the pure elements, with E_F = 0, E_f = 30.617 + (0.256) + (−24.341) + (−1)(2.243) = 4.29 ± 0.07 eV. It becomes 4.29 + (−0.22) = 4.07 eV when I-rich and 4.29 + (−0.78) = 3.51 eV when I-poor.

##### Its transition levels

Its lowest states cross where E_F = (2.24 − (0.72))/1 = 1.53 eV, from +1 to 0 and E_F = (4.29 − (2.24))/1 = 2.04 eV, from 0 to −1.

#### The I interstitial, from void 1

##### Charge +1, started with one Sn oxidised by two

VASP printed this energy after each step of the relaxation, in eV, and then these last iterations.

```
   1 F= -.15491890E+04 E0= -.15491890E+04  d E =-.201551E-04
   1 F= -.15501284E+04 E0= -.15501283E+04  d E =-.155013E+04
   2 F= -.15505767E+04 E0= -.15505767E+04  d E =-.155058E+04
   3 F= -.15507372E+04 E0= -.15507372E+04  d E =-.155074E+04
   4 F= -.15509402E+04 E0= -.15509402E+04  d E =-.155094E+04
   5 F= -.15511316E+04 E0= -.15511316E+04  d E =-.155113E+04
   6 F= -.15513410E+04 E0= -.15513410E+04  d E =-.155134E+04
   7 F= -.15514092E+04 E0= -.15514092E+04  d E =-.155141E+04
   8 F= -.15514792E+04 E0= -.15514792E+04  d E =-.155148E+04
   9 F= -.15515187E+04 E0= -.15515187E+04  d E =-.155152E+04
  10 F= -.15515415E+04 E0= -.15515415E+04  d E =-.155154E+04
  11 F= -.15515540E+04 E0= -.15515540E+04  d E =-.155155E+04
  12 F= -.15515595E+04 E0= -.15515595E+04  d E =-.155156E+04
  13 F= -.15515622E+04 E0= -.15515622E+04  d E =-.155156E+04
   1 F= -.15515634E+04 E0= -.15515634E+04  d E =-.422813E-49

       N       E                     dE             d eps       ncg     rms          rms(c)
...
DAV:   5    -0.155156391900E+04   -0.32898E-02   -0.40990E-02   696   0.334E-01    0.627E-01
DAV:   6    -0.155156379978E+04    0.11923E-03   -0.40421E-03   808   0.172E-01    0.497E-01
DAV:   7    -0.155156351310E+04    0.28668E-03   -0.53079E-04   432   0.778E-02    0.414E-01
DAV:   8    -0.155156344411E+04    0.68993E-04   -0.38958E-03   600   0.115E-01    0.155E-01
DAV:   9    -0.155156353649E+04   -0.92381E-04   -0.17366E-03   592   0.868E-02    0.231E-01
DAV:  10    -0.155156344303E+04    0.93460E-04   -0.11024E-04   328   0.373E-02
   1 F= -.15515634E+04 E0= -.15515634E+04  d E =-.422813E-49

  free  energy   TOTEN  =     -1551.56344303 eV
  energy  without entropy=    -1551.56344303  energy(sigma->0) =    -1551.56344303
```

It has 2 holes more than the nominal charges would give. It started from the atoms of charge 0, with that cation's neighbours drawn in. In 15 steps F fell by 2.37 eV, E0 ended at −1551.5634 eV, and the largest force ended at 0.032 eV/Å. Its electrons are even in number, and this run had no unpaired spins.

Its atoms are Sc 1 to 12, Sn 13 to 18 and I 19 to 67. These are the relaxed atoms nearest to the defect, and any others that moved far.

| Atom | From the defect (Å) | Offset x, y, z (Å) | Moved (Å) |
|---|---|---|---|
| I67 (the defect's) | 0.00 | 0.00 0.00 0.00 |  |
| I50 | 2.83 | −0.05 0.77 −2.72 | 0.94 |
| I39 | 3.00 | −0.10 −0.30 2.99 | 0.34 |
| Sn15 | 3.13 | 1.37 2.25 1.69 | 0.67 |
| I41 | 3.62 | −1.55 −3.19 −0.75 | 0.36 |
| Sn14 | 3.77 | −2.55 2.50 −1.21 | 0.08 |
| I53 | 3.84 | 3.68 0.20 1.07 | 0.27 |
| I37 | 3.89 | −3.77 0.05 0.96 | 0.08 |
| I19 | 4.27 | −1.56 3.46 1.96 | 0.06 |
| I60 | 4.30 | 2.56 −2.40 −2.48 | 0.10 |
| Sc6 | 4.51 | −2.72 1.23 3.38 | 0.16 |
| I51 | 4.70 | 2.19 −3.72 1.88 | 0.07 |
| I25 | 4.88 | 2.23 4.26 −0.80 | 0.11 |
| Sc4 | 4.91 | 1.25 3.36 −3.35 | 0.28 |
| I24 | 5.76 | 2.65 2.83 4.26 | 0.51 |

These pairs are much closer than any of their kind in the perfect crystal: I–I at 2.83 Å and I–I at 3.00 Å.

VASP's levels round the last filled one were these, in eV.

```
 k-point     1 :       0.1880   -0.1880   -0.4170
  band No.  band energies     occupation
    274       2.1356      2.00000
    275       2.2166      2.00000
    276       2.3295      2.00000
    277       2.4065      2.00000
    278       2.4260      2.00000
    279       2.6080      2.00000
    280       3.8611      0.00000
    281       4.5766      0.00000
    282       4.6175      0.00000
    283       4.6318      0.00000
    284       4.6493      0.00000
    285       4.6568      0.00000
```

The mean potential at the atoms differs from the perfect cell's so that −0.135 eV is added to each, and the perfect cell's highest filled level, 2.462 eV, is taken away. The shares are from VASP's projections on the atoms.

| Band | Level (eV) | Filling | Atoms spanned | Largest shares |
|---|---|---|---|---|
| 279 | 0.01 | 1.00 | 32.9 | Sn17 8%, I35 5%, I55 5% |
| 280 | 1.26 | 0.00 | 4.7 | I67 35%, I50 22%, I39 17% |

VASP's potentials at the atoms were these, in eV.

```
       1 -53.2056       2 -53.1893       3 -53.2048       4 -53.3015       5 -53.2254
       6 -53.2432       7 -53.1829       8 -53.1068       9 -53.1730      10 -53.0977
      11 -53.1935      12 -53.2214      13-109.3955      14-109.5452      15-109.5924
      16-109.4131      17-109.3186      18-109.3874      19 -97.5428      20 -97.4222
      21 -97.5926      22 -97.3484      23 -97.3758      24 -97.3887      25 -97.7733
      26 -97.3780      27 -97.3543      28 -97.4134      29 -97.3291      30 -97.3179
      31 -97.5756      32 -97.5528      33 -97.3559      34 -97.6017      35 -97.5187
      36 -97.3268      37 -97.5881      38 -97.4445      39 -98.0799      40 -97.3511
      41 -97.6097      42 -97.4174      43 -97.3493      44 -97.3414      45 -97.3726
      46 -97.3951      47 -97.3568      48 -97.3562      49 -97.3995      50 -98.4394
      51 -97.5675      52 -97.3440      53 -97.5389      54 -97.3264      55 -97.3171
      56 -97.4380      57 -97.7878      58 -97.3369      59 -97.3203      60 -97.3595
      61 -97.3177      62 -97.3908      63 -97.3807      64 -97.3575      65 -97.3172
      66 -97.5946      67 -98.6160
```

The point-charge model gives +0.159 eV for the images. Beyond 6.58 Å the 36 far atoms' potentials differ from the model's by −0.125 V, with a scatter of 0.045 V. So E_corr = 0.159 − (+1)(−0.125) = +0.284 eV.

E_defect − E_perfect = −1551.5634 − (−1525.6837) = −25.880 eV.

With the second sampling of k the same atoms gave this.

```
   1 F= -.15515749E+04 E0= -.15515749E+04  d E =-.822269E-22
```

There the difference is −1551.5749 − (−1525.6805) = −25.894 eV. The error bar is √(0.015² + 0.045² + 0.001²), which is rounded to 0.05 eV.

Against the pure elements, with E_F = 0, E_f = −25.880 + (0.284) − (−24.341) + (+1)(2.243) = 0.99 ± 0.05 eV. It becomes 0.99 − (−0.22) = 1.20 eV when I-rich and 0.99 − (−0.78) = 1.77 eV when I-poor.

##### Charge +1, another start, from the atoms of charge 0

VASP printed this energy after each step of the relaxation, in eV, and then these last iterations.

```
   1 F= -.15506050E+04 E0= -.15505977E+04  d E =-.147091E-01
   1 F= -.15506613E+04 E0= -.15506562E+04  d E =-.155066E+04
   2 F= -.15507368E+04 E0= -.15507356E+04  d E =-.155074E+04
   3 F= -.15508673E+04 E0= -.15508673E+04  d E =-.155087E+04
   4 F= -.15503839E+04 E0= -.15503839E+04  d E =-.155038E+04
   5 F= -.15508509E+04 E0= -.15508509E+04  d E =-.155085E+04
   6 F= -.15509166E+04 E0= -.15509166E+04  d E =-.155092E+04
   7 F= -.15509395E+04 E0= -.15509395E+04  d E =-.155094E+04
   8 F= -.15509479E+04 E0= -.15509479E+04  d E =-.155095E+04
   9 F= -.15509514E+04 E0= -.15509514E+04  d E =-.155095E+04
  10 F= -.15509535E+04 E0= -.15509535E+04  d E =-.155095E+04
   1 F= -.15509547E+04 E0= -.15509547E+04  d E =-.562889E-42

       N       E                     dE             d eps       ncg     rms          rms(c)
...
DAV:   4    -0.155095289439E+04    0.40694E-02   -0.83121E-02   720   0.520E-01    0.313E-01
DAV:   5    -0.155095492936E+04   -0.20350E-02   -0.24301E-02   688   0.252E-01    0.480E-01
DAV:   6    -0.155095481211E+04    0.11725E-03   -0.23409E-03   728   0.127E-01    0.367E-01
DAV:   7    -0.155095467083E+04    0.14128E-03   -0.26853E-04   352   0.574E-02    0.306E-01
DAV:   8    -0.155095471484E+04   -0.44014E-04   -0.31877E-03   656   0.105E-01    0.153E-01
DAV:   9    -0.155095468926E+04    0.25581E-04   -0.11281E-03   544   0.799E-02
   1 F= -.15509547E+04 E0= -.15509547E+04  d E =-.562889E-42

  free  energy   TOTEN  =     -1550.95468926 eV
  energy  without entropy=    -1550.95468926  energy(sigma->0) =    -1550.95468926
```

It has 2 holes more than the nominal charges would give. It started from an earlier relaxed structure of charge 0, whose atoms had ended in other places. In 12 steps F fell by 0.35 eV, E0 ended at −1550.9547 eV, and the largest force ended at 0.016 eV/Å. Its electrons are even in number, and this run had no unpaired spins.

Its atoms are Sc 1 to 12, Sn 13 to 18 and I 19 to 67. These are the relaxed atoms nearest to the defect, and any others that moved far.

| Atom | From the defect (Å) | Offset x, y, z (Å) | Moved (Å) |
|---|---|---|---|
| I67 (the defect's) | 0.00 | 0.00 0.00 0.00 |  |
| I53 | 2.90 | 2.45 1.38 0.71 | 0.20 |
| I41 | 3.02 | −2.58 −1.45 −0.61 | 0.20 |
| Sn15 | 3.49 | −0.42 3.18 1.38 | 0.22 |
| I50 | 3.56 | −1.62 2.49 −1.96 | 0.45 |
| I51 | 3.56 | 1.13 −2.65 2.10 | 0.40 |
| Sn18 | 3.60 | 0.03 −3.36 −1.29 | 0.23 |
| I60 | 3.67 | 1.03 −1.32 −3.26 | 0.73 |
| I39 | 3.71 | −1.51 1.06 3.22 | 0.55 |
| I57 | 4.67 | 4.32 −1.56 −0.86 | 0.39 |
| I37 | 5.10 | −4.82 1.39 0.92 | 0.28 |
| I62 | 5.11 | 2.05 2.96 −3.62 | 0.16 |
| I65 | 5.31 | 2.36 0.28 4.75 | 0.05 |
| Sn16 | 5.42 | 3.45 4.00 −1.22 | 0.16 |

These pairs are much closer than any of their kind in the perfect crystal: I–I at 2.90 Å and I–I at 3.02 Å.

VASP's levels round the last filled one were these, in eV.

```
 k-point     1 :       0.1880   -0.1880   -0.4170
  band No.  band energies     occupation
    274       2.1673      2.00000
    275       2.2615      2.00000
    276       2.2952      2.00000
    277       2.3316      2.00000
    278       2.4384      2.00000
    279       2.6048      2.00000
    280       3.3413      0.00000
    281       4.5185      0.00000
    282       4.5686      0.00000
    283       4.5980      0.00000
    284       4.6337      0.00000
    285       4.6494      0.00000
```

The mean potential at the atoms differs from the perfect cell's so that −0.134 eV is added to each, and the perfect cell's highest filled level, 2.462 eV, is taken away. The shares are from VASP's projections on the atoms.

| Band | Level (eV) | Filling | Atoms spanned | Largest shares |
|---|---|---|---|---|
| 279 | 0.01 | 1.00 | 29.3 | Sn13 8%, Sn14 7%, I57 7% |
| 280 | 0.75 | 0.00 | 4.1 | I67 40%, I53 22%, I41 17% |

VASP's potentials at the atoms were these, in eV.

```
       1 -53.1155       2 -53.0949       3 -53.1288       4 -53.1223       5 -53.1930
       6 -53.1105       7 -53.2626       8 -53.3659       9 -53.2675      10 -53.3397
      11 -53.1786      12 -53.0682      13-109.3553      14-109.3483      15-109.5761
      16-109.4469      17-109.4599      18-109.5440      19 -97.7345      20 -97.3287
      21 -97.5808      22 -97.3140      23 -97.3464      24 -97.4839      25 -97.5656
      26 -97.3167      27 -97.3009      28 -97.3421      29 -97.3252      30 -97.4989
      31 -97.3162      32 -97.3537      33 -97.3532      34 -97.6784      35 -97.6310
      36 -97.4071      37 -97.4675      38 -97.3209      39 -97.3382      40 -97.3853
      41 -98.2783      42 -97.3811      43 -97.3620      44 -97.5931      45 -97.3301
      46 -97.3875      47 -97.5289      48 -97.4669      49 -97.3518      50 -97.5244
      51 -97.4784      52 -97.3237      53 -98.4972      54 -97.5659      55 -97.6033
      56 -97.3985      57 -97.4602      58 -97.3651      59 -97.3865      60 -97.3199
      61 -97.4024      62 -97.3866      63 -97.3095      64 -97.3131      65 -97.4764
      66 -97.6069      67 -98.4004
```

The point-charge model gives +0.159 eV for the images. Beyond 6.58 Å the 35 far atoms' potentials differ from the model's by −0.123 V, with a scatter of 0.066 V. So E_corr = 0.159 − (+1)(−0.123) = +0.282 eV.

E_defect − E_perfect = −1550.9547 − (−1525.6837) = −25.271 eV.

With the second sampling of k the same atoms gave this.

```
   1 F= -.15509376E+04 E0= -.15509376E+04  d E =-.219893E-50
```

There the difference is −1550.9376 − (−1525.6805) = −25.257 eV. The error bar is √(0.014² + 0.066² + 0.001²), which is rounded to 0.07 eV.

Against the pure elements, with E_F = 0, E_f = −25.271 + (0.282) − (−24.341) + (+1)(2.243) = 1.59 ± 0.07 eV. It becomes 1.59 − (−0.22) = 1.81 eV when I-rich and 1.59 − (−0.78) = 2.37 eV when I-poor. The first start shown for this charge has a formation energy lower by 0.607 eV, and that one counts.

##### Charge +1, another start

VASP printed this energy after each step of the relaxation, in eV, and then these last iterations.

```
   1 F= -.15498863E+04 E0= -.15498847E+04  d E =-.321141E-02  mag=     1.9992
   1 F= -.15505713E+04 E0= -.15505710E+04  d E =-.155057E+04  mag=     1.9087
   2 F= -.15506784E+04 E0= -.15506782E+04  d E =-.155068E+04  mag=     1.9664
   3 F= -.15507371E+04 E0= -.15507370E+04  d E =-.155074E+04  mag=     1.9691
   4 F= -.15507550E+04 E0= -.15507549E+04  d E =-.155076E+04  mag=     1.9833
   5 F= -.15507661E+04 E0= -.15507661E+04  d E =-.155077E+04  mag=     2.0188
   6 F= -.15507705E+04 E0= -.15507705E+04  d E =-.155077E+04  mag=     2.0062
   7 F= -.15507737E+04 E0= -.15507736E+04  d E =-.155077E+04  mag=     2.0043
   8 F= -.15507747E+04 E0= -.15507746E+04  d E =-.155077E+04  mag=     1.9906
   1 F= -.15507757E+04 E0= -.15507757E+04  d E =-.710503E-04  mag=     1.9987

       N       E                     dE             d eps       ncg     rms          rms(c)
...
DAV:   4    -0.155077469212E+04    0.24416E-02   -0.58667E-02  1408   0.462E-01    0.285E-01
DAV:   5    -0.155077587175E+04   -0.11796E-02   -0.14414E-02  1472   0.219E-01    0.393E-01
DAV:   6    -0.155077583914E+04    0.32614E-04   -0.14304E-03  1296   0.952E-02    0.294E-01
DAV:   7    -0.155077570323E+04    0.13591E-03   -0.28337E-04   688   0.608E-02    0.199E-01
DAV:   8    -0.155077573387E+04   -0.30641E-04   -0.15505E-03  1296   0.757E-02    0.120E-01
DAV:   9    -0.155077570610E+04    0.27771E-04   -0.29767E-04   736   0.457E-02
   1 F= -.15507757E+04 E0= -.15507757E+04  d E =-.710503E-04  mag=     1.9987

  free  energy   TOTEN  =     -1550.77570610 eV
  energy  without entropy=    -1550.77563505  energy(sigma->0) =    -1550.77567057
```

It started from PET-MAD's structure, with the bonds round one or two ions bent to hold the extra charge, slightly shaken. In 10 steps F fell by 0.89 eV, E0 ended at −1550.7757 eV, and the largest force ended at 0.020 eV/Å. The cell's moment is 2.00 μB.

Its atoms are Sc 1 to 12, Sn 13 to 18 and I 19 to 67. These are the relaxed atoms nearest to the defect, and any others that moved far or hold much spin, with the moments that VASP found in their spheres.

| Atom | From the defect (Å) | Offset x, y, z (Å) | Moved (Å) | Moment (μB) |
|---|---|---|---|---|
| I67 (the defect's) | 0.00 | 0.00 0.00 0.00 |  | 0.42 |
| I53 | 3.29 | 2.77 1.59 0.80 | 0.34 | 0.13 |
| I41 | 3.33 | −2.82 −1.59 −0.78 | 0.31 | 0.12 |
| Sn15 | 3.36 | −0.10 3.10 1.30 | 0.13 | 0.00 |
| Sn18 | 3.37 | 0.02 −3.12 −1.28 | 0.13 | 0.01 |
| I51 | 3.54 | 1.40 −2.56 2.01 | 0.45 | 0.04 |
| I50 | 3.54 | −1.47 2.53 −1.99 | 0.45 | 0.04 |
| I60 | 3.63 | 1.23 −1.14 −3.22 | 0.61 | 0.04 |
| I39 | 3.64 | −1.32 1.10 3.21 | 0.58 | 0.04 |
| I57 | 4.86 | 4.55 −1.50 −0.82 | 0.31 | 0.05 |
| I37 | 4.93 | −4.63 1.48 0.83 | 0.31 | 0.05 |
| I62 | 5.18 | 2.19 3.00 −3.61 | 0.20 | 0.01 |
| I40 | 5.24 | −2.27 −3.02 3.63 | 0.20 | 0.01 |
| I65 | 5.37 | 2.54 0.36 4.72 | 0.06 | 0.00 |

These pairs are much closer than any of their kind in the perfect crystal: I–I at 3.29 Å and I–I at 3.33 Å.

VASP's levels round the last filled one were these, in eV.

```
 spin component 1
 k-point     1 :       0.1880   -0.1880   -0.4170
  band No.  band energies     occupation
    275       2.2017      1.00000
    276       2.2645      1.00000
    277       2.2861      1.00000
    278       2.4444      1.00000
    279       2.4642      1.00000
    280       2.5718      0.99934
    281       4.5551      0.00000
    282       4.5821      0.00000
    283       4.6065      0.00000
    284       4.6291      0.00000
    285       4.6520      0.00000
    286       4.6652      0.00000
 spin component 2
 k-point     1 :       0.1880   -0.1880   -0.4170
  band No.  band energies     occupation
    273       2.1625      1.00000
    274       2.2241      1.00000
    275       2.3201      1.00000
    276       2.3533      1.00000
    277       2.4146      1.00000
    278       2.5630      0.99994
    279       2.6623      0.00072
    280       3.0847      0.00000
    281       4.5598      0.00000
    282       4.5852      0.00000
    283       4.6103      0.00000
    284       4.6340      0.00000
```

The mean potential at the atoms differs from the perfect cell's so that −0.118 eV is added to each, and the perfect cell's highest filled level, 2.462 eV, is taken away. The shares are from VASP's projections on the atoms.

| Spin | Band | Level (eV) | Filling | Atoms spanned | Largest shares |
|---|---|---|---|---|---|
| up | 280 | −0.01 | 1.00 | 39.5 | Sn17 5%, Sn16 5%, Sn13 5% |
| up | 281 | 1.98 | 0.00 | 10.5 | Sc9 16%, Sc7 15%, Sc11 10% |
| down | 278 | −0.02 | 1.00 | 18 | I67 17%, Sn16 6%, Sn17 6% |
| down | 279 | 0.08 | 0.00 | 25.1 | I67 8%, Sn13 8%, Sn14 7% |
| down | 280 | 0.51 | 0.00 | 3.6 | I67 47%, I53 17%, I41 15% |

The orbital that holds the hole, or part of it, spans 25.1 atoms and lies near the valence band's edge, so the hole has gone to the band. Another start for this charge left no carrier in a band, and that one counts as the defect's own state. Its cell's energy is 0.79 eV lower than this.

##### Charge 0, from the atoms of charge −1

VASP printed this energy after each step of the relaxation, in eV, and then these last iterations.

```
   1 F= -.15479950E+04 E0= -.15479932E+04  d E =-.368497E-02  mag=     0.9969
   1 F= -.15480594E+04 E0= -.15480582E+04  d E =-.154806E+04  mag=     0.9987
   2 F= -.15481474E+04 E0= -.15481474E+04  d E =-.154815E+04  mag=     1.0000
   3 F= -.15481119E+04 E0= -.15481119E+04  d E =-.154811E+04  mag=     1.0002
   4 F= -.15482406E+04 E0= -.15482406E+04  d E =-.154824E+04  mag=     1.0003
   5 F= -.15483005E+04 E0= -.15483005E+04  d E =-.154830E+04  mag=     1.0000
   6 F= -.15483164E+04 E0= -.15483164E+04  d E =-.154832E+04  mag=     1.0001
   7 F= -.15483261E+04 E0= -.15483261E+04  d E =-.154833E+04  mag=     1.0002
   8 F= -.15483355E+04 E0= -.15483355E+04  d E =-.154834E+04  mag=     1.0001
   9 F= -.15483418E+04 E0= -.15483418E+04  d E =-.154834E+04  mag=     0.9999
  10 F= -.15483465E+04 E0= -.15483465E+04  d E =-.154835E+04  mag=     0.9999
  11 F= -.15483489E+04 E0= -.15483489E+04  d E =-.154835E+04  mag=     0.9999
  12 F= -.15483518E+04 E0= -.15483518E+04  d E =-.154835E+04  mag=     1.0000
  13 F= -.15483532E+04 E0= -.15483532E+04  d E =-.154835E+04  mag=     1.0000
   1 F= -.15483545E+04 E0= -.15483545E+04  d E =-.224637E-11  mag=     1.0000

       N       E                     dE             d eps       ncg     rms          rms(c)
...
DAV:   2    -0.154841460882E+04    0.17718E+00   -0.72367E-01  1360   0.314E+00    0.165E+00
DAV:   3    -0.154835554065E+04    0.59068E-01   -0.18343E-01  1368   0.150E+00    0.777E-01
DAV:   4    -0.154835328720E+04    0.22535E-02   -0.72469E-02  1432   0.523E-01    0.308E-01
DAV:   5    -0.154835457301E+04   -0.12858E-02   -0.17234E-02  1352   0.223E-01    0.425E-01
DAV:   6    -0.154835458667E+04   -0.13663E-04   -0.19623E-03  1328   0.108E-01    0.320E-01
DAV:   7    -0.154835448994E+04    0.96727E-04   -0.24703E-04   712   0.589E-02
   1 F= -.15483545E+04 E0= -.15483545E+04  d E =-.224637E-11  mag=     1.0000

  free  energy   TOTEN  =     -1548.35448994 eV
  energy  without entropy=    -1548.35448994  energy(sigma->0) =    -1548.35448994
```

It has 1 hole more than the nominal charges would give. It started from an earlier relaxed structure of charge −1, whose atoms had ended in other places. In 15 steps F fell by 0.36 eV, E0 ended at −1548.3545 eV, and the largest force ended at 0.031 eV/Å. The cell's moment is 1.00 μB.

Its atoms are Sc 1 to 12, Sn 13 to 18 and I 19 to 67. These are the relaxed atoms nearest to the defect, and any others that moved far or hold much spin, with the moments that VASP found in their spheres.

| Atom | From the defect (Å) | Offset x, y, z (Å) | Moved (Å) | Moment (μB) |
|---|---|---|---|---|
| I67 (the defect's) | 0.00 | 0.00 0.00 0.00 |  | 0.32 |
| I60 | 3.10 | 0.24 −1.42 −2.75 | 1.23 | 0.25 |
| Sn18 | 3.13 | −0.89 −2.99 −0.22 | 0.22 | 0.00 |
| I53 | 3.33 | 2.04 1.74 1.98 | 0.45 | 0.03 |
| I50 | 3.59 | −2.30 2.61 −0.86 | 0.49 | 0.00 |
| I51 | 3.75 | 0.35 −2.29 2.95 | 0.15 | 0.00 |
| I57 | 3.86 | 3.63 −1.32 −0.02 | 0.51 | 0.00 |
| I41 | 3.89 | −3.59 −1.47 0.20 | 0.32 | 0.00 |
| Sn15 | 4.00 | −0.78 3.24 2.21 | 0.08 | 0.00 |
| I62 | 4.21 | 1.36 3.06 −2.54 | 0.33 | 0.00 |
| I39 | 4.34 | −2.15 1.00 3.64 | 0.05 | 0.01 |
| Sc12 | 4.60 | 2.87 −2.63 −2.46 | 0.25 | 0.00 |
| Sn16 | 5.04 | 2.79 4.20 −0.16 | 0.25 | 0.00 |
| I48 | 5.09 | −3.47 −0.30 −3.71 | 0.15 | 0.00 |
| I30 | 5.52 | −2.38 −4.23 −2.63 | 0.38 | 0.00 |
| I66 | 5.78 | 5.20 2.38 −0.87 | 0.32 | 0.00 |
| Sn14 | 6.37 | −4.71 4.28 −0.21 | 0.36 | 0.00 |
| I63 | 6.50 | 1.96 −3.66 −5.00 | 0.35 | 0.04 |

These pairs are much closer than any of their kind in the perfect crystal: I–I at 3.10 Å and I–I at 3.33 Å.

VASP's levels round the last filled one were these, in eV.

```
 spin component 1
 k-point     1 :       0.1880   -0.1880   -0.4170
  band No.  band energies     occupation
    275       2.2189      1.00000
    276       2.2955      1.00000
    277       2.4017      1.00000
    278       2.4845      1.00000
    279       2.6061      1.00000
    280       2.7798      1.00000
    281       4.5491      0.00000
    282       4.5804      0.00000
    283       4.5924      0.00000
    284       4.6076      0.00000
    285       4.6383      0.00000
    286       4.6465      0.00000
 spin component 2
 k-point     1 :       0.1880   -0.1880   -0.4170
  band No.  band energies     occupation
    274       2.2002      1.00000
    275       2.2499      1.00000
    276       2.3279      1.00000
    277       2.4238      1.00000
    278       2.5110      1.00000
    279       2.6251      1.00000
    280       3.5675      0.00000
    281       4.5520      0.00000
    282       4.5828      0.00000
    283       4.5945      0.00000
    284       4.6106      0.00000
    285       4.6411      0.00000
```

The mean potential at the atoms differs from the perfect cell's so that −0.139 eV is added to each, and the perfect cell's highest filled level, 2.462 eV, is taken away. The shares are from VASP's projections on the atoms.

| Spin | Band | Level (eV) | Filling | Atoms spanned | Largest shares |
|---|---|---|---|---|---|
| up | 280 | 0.18 | 1.00 | 4.5 | I67 35%, I60 29%, I63 9% |
| up | 281 | 1.95 | 0.00 | 9.9 | Sc11 18%, Sc9 15%, Sc1 13% |
| down | 279 | 0.02 | 1.00 | 34.9 | Sn16 6%, Sn17 6%, I35 4% |
| down | 280 | 0.97 | 0.00 | 3.4 | I67 43%, I60 32%, I63 6% |

E_defect − E_perfect = −1548.3545 − (−1525.6837) = −22.671 eV.

With the second sampling of k the same atoms gave this.

```
   1 F= -.15483179E+04 E0= -.15483179E+04  d E =-.653987E-12  mag=     0.9999
```

There the difference is −1548.3179 − (−1525.6805) = −22.637 eV. The error bar is √(0.033² + 0.001²), which is rounded to 0.04 eV.

Against the pure elements, with E_F = 0, E_f = −22.671 − (−24.341) = 1.67 ± 0.04 eV. It becomes 1.67 − (−0.22) = 1.89 eV when I-rich and 1.67 − (−0.78) = 2.45 eV when I-poor.

##### Charge 0, another start, from the atoms of charge +1

VASP printed this energy after each step of the relaxation, in eV, and then these last iterations.

```
   1 F= -.15475185E+04 E0= -.15475185E+04  d E =-.202136E-13  mag=     1.0000
   1 F= -.15480086E+04 E0= -.15480086E+04  d E =-.154801E+04  mag=     1.0001
   2 F= -.15481180E+04 E0= -.15481180E+04  d E =-.154812E+04  mag=     1.0001
   3 F= -.15481544E+04 E0= -.15481544E+04  d E =-.154815E+04  mag=     1.0000
   4 F= -.15481666E+04 E0= -.15481666E+04  d E =-.154817E+04  mag=     1.0000
   5 F= -.15481765E+04 E0= -.15481765E+04  d E =-.154818E+04  mag=     1.0000
   6 F= -.15481813E+04 E0= -.15481813E+04  d E =-.154818E+04  mag=     1.0000
   1 F= -.15481841E+04 E0= -.15481841E+04  d E =-.199824E-75  mag=     1.0000

       N       E                     dE             d eps       ncg     rms          rms(c)
...
DAV:   6    -0.154818781812E+04    0.64909E-03   -0.24628E-02  1512   0.390E-01    0.106E+00
DAV:   7    -0.154818683152E+04    0.98661E-03   -0.24936E-03  1368   0.138E-01    0.938E-01
DAV:   8    -0.154818443141E+04    0.24001E-02   -0.88542E-03  1360   0.182E-01    0.422E-01
DAV:   9    -0.154818477440E+04   -0.34299E-03   -0.10819E-02  1448   0.216E-01    0.710E-01
DAV:  10    -0.154818406472E+04    0.70968E-03   -0.37694E-03  1224   0.134E-01    0.580E-01
DAV:  11    -0.154818405312E+04    0.11596E-04   -0.10398E-03  1112   0.628E-02
   1 F= -.15481841E+04 E0= -.15481841E+04  d E =-.199824E-75  mag=     1.0000

  free  energy   TOTEN  =     -1548.18405312 eV
  energy  without entropy=    -1548.18405312  energy(sigma->0) =    -1548.18405312
```

It has 1 hole more than the nominal charges would give. It started from an earlier relaxed structure of charge +1, whose atoms had ended in other places. In 8 steps F fell by 0.67 eV, E0 ended at −1548.1841 eV, and the largest force ended at 0.047 eV/Å. The cell's moment is 1.00 μB.

Its atoms are Sc 1 to 12, Sn 13 to 18 and I 19 to 67. These are the relaxed atoms nearest to the defect, and any others that moved far or hold much spin, with the moments that VASP found in their spheres.

| Atom | From the defect (Å) | Offset x, y, z (Å) | Moved (Å) | Moment (μB) |
|---|---|---|---|---|
| I67 (the defect's) | 0.00 | 0.00 0.00 0.00 |  | 0.33 |
| Sn15 | 3.01 | 1.16 2.29 1.57 | 0.40 | −0.01 |
| I50 | 3.11 | −0.16 1.21 −2.86 | 1.01 | 0.18 |
| I39 | 3.32 | −0.14 0.16 3.32 | 0.73 | 0.12 |
| I41 | 3.50 | −1.71 −2.94 −0.80 | 0.51 | 0.00 |
| I53 | 3.84 | 3.68 0.47 1.02 | 0.26 | 0.00 |
| I37 | 3.92 | −3.79 0.39 0.94 | 0.14 | 0.00 |
| Sn14 | 3.94 | −2.49 2.74 −1.33 | 0.25 | 0.00 |
| I60 | 4.13 | 2.49 −2.06 −2.57 | 0.10 | 0.00 |
| I51 | 4.37 | 2.13 −3.36 1.79 | 0.09 | 0.00 |
| I19 | 4.53 | −1.62 3.79 1.88 | 0.02 | 0.00 |
| Sc6 | 4.60 | −2.71 1.59 3.36 | 0.14 | 0.01 |
| Sn18 | 4.66 | 1.05 −4.37 −1.21 | 0.11 | 0.00 |
| I25 | 5.06 | 2.07 4.53 −0.91 | 0.22 | 0.00 |
| Sc8 | 5.77 | −2.73 −3.86 −3.30 | 0.31 | 0.00 |
| I24 | 5.82 | 2.58 3.21 4.10 | 0.45 | 0.00 |
| Sn17 | 6.07 | −2.77 −5.26 1.19 | 0.30 | 0.00 |
| I31 | 6.60 | −0.06 2.75 −6.00 | 0.34 | 0.02 |

These pairs are much closer than any of their kind in the perfect crystal: I–I at 3.11 Å and I–I at 3.32 Å.

VASP's levels round the last filled one were these, in eV.

```
 spin component 1
 k-point     1 :       0.1880   -0.1880   -0.4170
  band No.  band energies     occupation
    275       2.2390      1.00000
    276       2.3285      1.00000
    277       2.3891      1.00000
    278       2.5160      1.00000
    279       2.6484      1.00000
    280       2.9502      1.00000
    281       4.5701      0.00000
    282       4.5970      0.00000
    283       4.6159      0.00000
    284       4.6256      0.00000
    285       4.6513      0.00000
    286       4.6552      0.00000
 spin component 2
 k-point     1 :       0.1880   -0.1880   -0.4170
  band No.  band energies     occupation
    274       2.1814      1.00000
    275       2.2596      1.00000
    276       2.3403      1.00000
    277       2.3943      1.00000
    278       2.5368      1.00000
    279       2.6752      1.00000
    280       3.6341      0.00000
    281       4.5750      0.00000
    282       4.6017      0.00000
    283       4.6199      0.00000
    284       4.6283      0.00000
    285       4.6549      0.00000
```

The mean potential at the atoms differs from the perfect cell's so that −0.147 eV is added to each, and the perfect cell's highest filled level, 2.462 eV, is taken away. The shares are from VASP's projections on the atoms.

| Spin | Band | Level (eV) | Filling | Atoms spanned | Largest shares |
|---|---|---|---|---|---|
| up | 280 | 0.34 | 1.00 | 4.6 | I67 35%, I50 24%, I39 18% |
| up | 281 | 1.96 | 0.00 | 10.8 | Sc5 15%, Sc1 13%, Sc11 12% |
| down | 279 | 0.07 | 1.00 | 15.2 | Sn15 14%, I24 13%, I67 12% |
| down | 280 | 1.03 | 0.00 | 4.1 | I67 41%, I50 22%, I39 15% |

E_defect − E_perfect = −1548.1841 − (−1525.6837) = −22.500 eV.

With the second sampling of k the same atoms gave this.

```
   1 F= -.15481927E+04 E0= -.15481927E+04  d E =-.166976E-18  mag=     0.9999
```

There the difference is −1548.1927 − (−1525.6805) = −22.512 eV. The error bar is √(0.012² + 0.001²), which is rounded to 0.01 eV.

Against the pure elements, with E_F = 0, E_f = −22.500 − (−24.341) = 1.84 ± 0.01 eV. It becomes 1.84 − (−0.22) = 2.06 eV when I-rich and 1.84 − (−0.78) = 2.62 eV when I-poor. The first start shown for this charge has a formation energy lower by 0.170 eV, and that one counts.

##### Charge 0, another start

VASP printed this energy after each step of the relaxation, in eV, and then these last iterations.

```
   1 F= -.15476089E+04 E0= -.15476089E+04  d E =-.116747E-11  mag=     1.0000
   1 F= -.15479553E+04 E0= -.15479553E+04  d E =-.154796E+04  mag=     0.9999
   2 F= -.15480595E+04 E0= -.15480595E+04  d E =-.154806E+04  mag=     0.9995
   3 F= -.15480960E+04 E0= -.15480960E+04  d E =-.154810E+04  mag=     0.9999
   4 F= -.15481153E+04 E0= -.15481153E+04  d E =-.154812E+04  mag=     0.9997
   5 F= -.15481268E+04 E0= -.15481268E+04  d E =-.154813E+04  mag=     1.0001
   6 F= -.15481325E+04 E0= -.15481325E+04  d E =-.154813E+04  mag=     1.0003
   7 F= -.15481357E+04 E0= -.15481357E+04  d E =-.154814E+04  mag=     1.0000
   1 F= -.15481384E+04 E0= -.15481384E+04  d E =-.794412E-57  mag=     1.0000

       N       E                     dE             d eps       ncg     rms          rms(c)
...
DAV:   6    -0.154814047884E+04    0.69786E-03   -0.12945E-02  1576   0.282E-01    0.812E-01
DAV:   7    -0.154813991223E+04    0.56662E-03   -0.16687E-03  1304   0.105E-01    0.686E-01
DAV:   8    -0.154813856519E+04    0.13470E-02   -0.64608E-03  1312   0.161E-01    0.297E-01
DAV:   9    -0.154813892137E+04   -0.35618E-03   -0.68910E-03  1528   0.176E-01    0.589E-01
DAV:  10    -0.154813839996E+04    0.52141E-03   -0.18854E-03  1232   0.937E-02    0.472E-01
DAV:  11    -0.154813842132E+04   -0.21364E-04   -0.45679E-04   880   0.473E-02
   1 F= -.15481384E+04 E0= -.15481384E+04  d E =-.794412E-57  mag=     1.0000

  free  energy   TOTEN  =     -1548.13842132 eV
  energy  without entropy=    -1548.13842132  energy(sigma->0) =    -1548.13842132
```

It has 1 hole more than the nominal charges would give. It started from PET-MAD's structure, with the bonds round one or two ions bent to hold the extra charge, slightly shaken. In 9 steps F fell by 0.53 eV, E0 ended at −1548.1384 eV, and the largest force ended at 0.024 eV/Å. The cell's moment is 1.00 μB.

Its atoms are Sc 1 to 12, Sn 13 to 18 and I 19 to 67. These are the relaxed atoms nearest to the defect, and any others that moved far or hold much spin, with the moments that VASP found in their spheres.

| Atom | From the defect (Å) | Offset x, y, z (Å) | Moved (Å) | Moment (μB) |
|---|---|---|---|---|
| I67 (the defect's) | 0.00 | 0.00 0.00 0.00 |  | 0.37 |
| I53 | 3.28 | 2.75 1.59 0.82 | 0.35 | 0.12 |
| Sn15 | 3.33 | −0.15 3.05 1.32 | 0.17 | 0.00 |
| I41 | 3.34 | −2.83 −1.60 −0.78 | 0.30 | 0.10 |
| Sn18 | 3.35 | 0.02 −3.10 −1.28 | 0.17 | 0.00 |
| I50 | 3.55 | −1.50 2.53 −1.99 | 0.46 | 0.01 |
| I51 | 3.56 | 1.34 −2.57 2.07 | 0.44 | 0.00 |
| I60 | 3.68 | 1.17 −1.19 −3.28 | 0.70 | 0.00 |
| I39 | 3.70 | −1.33 1.12 3.27 | 0.63 | 0.00 |
| I57 | 4.77 | 4.46 −1.48 −0.84 | 0.38 | 0.00 |
| I37 | 4.93 | −4.63 1.45 0.88 | 0.34 | 0.00 |
| I62 | 5.16 | 2.17 3.01 −3.58 | 0.20 | 0.00 |
| I40 | 5.30 | −2.31 −3.05 3.66 | 0.18 | 0.00 |
| I65 | 5.38 | 2.53 0.36 4.74 | 0.07 | 0.00 |

These pairs are much closer than any of their kind in the perfect crystal: I–I at 3.28 Å and I–I at 3.34 Å.

VASP's levels round the last filled one were these, in eV.

```
 spin component 1
 k-point     1 :       0.1880   -0.1880   -0.4170
  band No.  band energies     occupation
    275       2.2414      1.00000
    276       2.2812      1.00000
    277       2.3467      1.00000
    278       2.4631      1.00000
    279       2.4990      1.00000
    280       2.6009      1.00000
    281       4.5383      0.00000
    282       4.5761      0.00000
    283       4.6007      0.00000
    284       4.6158      0.00000
    285       4.6396      0.00000
    286       4.6579      0.00000
 spin component 2
 k-point     1 :       0.1880   -0.1880   -0.4170
  band No.  band energies     occupation
    274       2.2002      1.00000
    275       2.3176      1.00000
    276       2.3369      1.00000
    277       2.3825      1.00000
    278       2.5519      1.00000
    279       2.6143      1.00000
    280       3.1140      0.00000
    281       4.5432      0.00000
    282       4.5781      0.00000
    283       4.6023      0.00000
    284       4.6189      0.00000
    285       4.6436      0.00000
```

The mean potential at the atoms differs from the perfect cell's so that −0.143 eV is added to each, and the perfect cell's highest filled level, 2.462 eV, is taken away. The shares are from VASP's projections on the atoms.

| Spin | Band | Level (eV) | Filling | Atoms spanned | Largest shares |
|---|---|---|---|---|---|
| up | 280 | 0.00 | 1.00 | 36.2 | Sn13 6%, Sn14 6%, I37 5% |
| up | 281 | 1.93 | 0.00 | 7.7 | Sc9 22%, Sc7 20%, Sc10 12% |
| down | 279 | 0.01 | 1.00 | 27.1 | I67 9%, I60 6%, Sn13 6% |
| down | 280 | 0.51 | 0.00 | 3.5 | I67 49%, I53 16%, I41 14% |

E_defect − E_perfect = −1548.1384 − (−1525.6837) = −22.455 eV.

With the second sampling of k the same atoms gave this.

```
   1 F= -.15481268E+04 E0= -.15481268E+04  d E =-.679625E-38  mag=     1.0000
```

There the difference is −1548.1268 − (−1525.6805) = −22.446 eV. The error bar is √(0.008² + 0.001²), which is rounded to 0.01 eV.

Against the pure elements, with E_F = 0, E_f = −22.455 − (−24.341) = 1.89 ± 0.01 eV. It becomes 1.89 − (−0.22) = 2.10 eV when I-rich and 1.89 − (−0.78) = 2.66 eV when I-poor. The first start shown for this charge has a formation energy lower by 0.216 eV, and that one counts.

##### Charge −1, started in void 1, away from the host's anions

VASP printed this energy after each step of the relaxation, in eV, and then these last iterations.

```
   1 F= -.15422455E+04 E0= -.15422455E+04  d E =-.939392E-50
   1 F= -.15439358E+04 E0= -.15439358E+04  d E =-.154394E+04
   2 F= -.15449275E+04 E0= -.15449275E+04  d E =-.154493E+04
   3 F= -.15451449E+04 E0= -.15451449E+04  d E =-.154514E+04
   4 F= -.15452164E+04 E0= -.15452164E+04  d E =-.154522E+04
   5 F= -.15452484E+04 E0= -.15452484E+04  d E =-.154525E+04
   6 F= -.15452730E+04 E0= -.15452730E+04  d E =-.154527E+04
   7 F= -.15452835E+04 E0= -.15452835E+04  d E =-.154528E+04
   8 F= -.15452894E+04 E0= -.15452894E+04  d E =-.154529E+04
   9 F= -.15452921E+04 E0= -.15452921E+04  d E =-.154529E+04
  10 F= -.15452959E+04 E0= -.15452959E+04  d E =-.154530E+04
  11 F= -.15452981E+04 E0= -.15452981E+04  d E =-.154530E+04
  12 F= -.15453004E+04 E0= -.15453004E+04  d E =-.154530E+04
  13 F= -.15453040E+04 E0= -.15453040E+04  d E =-.154530E+04
  14 F= -.15453071E+04 E0= -.15453071E+04  d E =-.154531E+04
  15 F= -.15453150E+04 E0= -.15453150E+04  d E =-.154532E+04
  16 F= -.15453231E+04 E0= -.15453231E+04  d E =-.154532E+04
  17 F= -.15453271E+04 E0= -.15453271E+04  d E =-.154533E+04
  18 F= -.15453277E+04 E0= -.15453277E+04  d E =-.154533E+04
  19 F= -.15453329E+04 E0= -.15453329E+04  d E =-.154533E+04
   1 F= -.15453347E+04 E0= -.15453347E+04  d E =-.946780E-50

       N       E                     dE             d eps       ncg     rms          rms(c)
...
DAV:   6    -0.154533560612E+04    0.20640E-03   -0.59108E-03   824   0.225E-01    0.659E-01
DAV:   7    -0.154533543099E+04    0.17514E-03   -0.41652E-04   408   0.579E-02    0.605E-01
DAV:   8    -0.154533458954E+04    0.84144E-03   -0.59253E-03   712   0.181E-01    0.167E-01
DAV:   9    -0.154533531141E+04   -0.72187E-03   -0.67398E-03   672   0.152E-01    0.360E-01
DAV:  10    -0.154533486001E+04    0.45140E-03   -0.53480E-04   448   0.785E-02    0.262E-01
DAV:  11    -0.154533474128E+04    0.11873E-03   -0.12705E-03   584   0.588E-02
   1 F= -.15453347E+04 E0= -.15453347E+04  d E =-.946780E-50

  free  energy   TOTEN  =     -1545.33474128 eV
  energy  without entropy=    -1545.33474128  energy(sigma->0) =    -1545.33474128
```

At this charge every ion could keep its nominal one. It started from the perfect crystal's positions, slightly shaken. In 21 steps F fell by 3.09 eV, E0 ended at −1545.3347 eV, and the largest force ended at 0.024 eV/Å. Its electrons are even in number, and this run had no unpaired spins.

Its atoms are Sc 1 to 12, Sn 13 to 18 and I 19 to 67. These are the relaxed atoms nearest to the defect, and any others that moved far.

| Atom | From the defect (Å) | Offset x, y, z (Å) | Moved (Å) |
|---|---|---|---|
| I67 (the defect's) | 0.00 | 0.00 0.00 0.00 |  |
| Sn18 | 3.02 | −0.50 −2.88 −0.78 | 0.46 |
| Sn15 | 3.12 | −0.33 2.66 1.60 | 0.47 |
| I53 | 3.44 | 2.68 1.64 1.41 | 0.66 |
| I50 | 3.53 | −2.05 2.50 −1.43 | 0.64 |
| I60 | 3.54 | 0.64 −1.46 −3.16 | 1.11 |
| I51 | 3.67 | 0.84 −2.52 2.53 | 0.28 |
| I41 | 3.77 | −3.37 −1.67 −0.34 | 0.48 |
| I39 | 3.94 | −1.79 0.81 3.42 | 0.30 |
| I57 | 4.18 | 3.88 −1.47 −0.49 | 0.64 |
| I62 | 4.44 | 1.69 2.87 −2.93 | 0.46 |
| Sc12 | 5.11 | 3.13 −2.76 −2.95 | 0.30 |
| Sn16 | 5.25 | 3.20 4.11 −0.65 | 0.31 |
| I48 | 5.27 | −3.10 −0.46 −4.24 | 0.14 |
| I30 | 5.70 | −1.98 −4.33 −3.14 | 0.34 |
| Sc10 | 5.81 | 3.42 2.63 3.89 | 0.32 |
| Sn14 | 6.10 | −4.39 4.18 −0.67 | 0.46 |
| I66 | 6.14 | 5.54 2.21 −1.46 | 0.37 |
| I55 | 6.78 | 5.76 0.86 3.46 | 0.38 |
| I44 | 7.14 | −6.63 −0.99 −2.45 | 0.36 |
| I63 | 7.14 | 2.38 −3.85 −5.52 | 0.40 |
| I35 | 7.15 | 4.57 4.89 2.51 | 0.31 |
| I28 | 7.31 | −2.96 6.30 −2.23 | 0.31 |

VASP's levels round the last filled one were these, in eV.

```
 k-point     1 :       0.1880   -0.1880   -0.4170
  band No.  band energies     occupation
    275       2.2708      2.00000
    276       2.4292      2.00000
    277       2.4561      2.00000
    278       2.5552      2.00000
    279       2.6671      2.00000
    280       2.7679      2.00000
    281       4.5119      0.00000
    282       4.5473      0.00000
    283       4.5567      0.00000
    284       4.5699      0.00000
    285       4.6001      0.00000
    286       4.6117      0.00000
```

The mean potential at the atoms differs from the perfect cell's so that −0.150 eV is added to each, and the perfect cell's highest filled level, 2.462 eV, is taken away. The shares are from VASP's projections on the atoms.

| Band | Level (eV) | Filling | Atoms spanned | Largest shares |
|---|---|---|---|---|
| 280 | 0.16 | 1.00 | 4.5 | I67 44%, I60 12%, I53 6% |
| 281 | 1.90 | 0.00 | 9.1 | Sc7 18%, Sc9 16%, Sc5 15% |

VASP's potentials at the atoms were these, in eV.

```
       1 -53.2522       2 -53.1316       3 -53.3219       4 -53.2055       5 -53.3136
       6 -53.1737       7 -53.3167       8 -53.0718       9 -53.3008      10 -52.9698
      11 -53.2610      12 -53.0073      13-109.4327      14-109.4059      15-109.4492
      16-109.4032      17-109.3743      18-109.3751      19 -97.4624      20 -97.4987
      21 -97.4908      22 -97.4581      23 -97.4158      24 -97.1564      25 -97.5254
      26 -97.4852      27 -97.4790      28 -97.4330      29 -97.4957      30 -97.1525
      31 -97.4868      32 -97.4963      33 -97.4728      34 -97.4317      35 -97.4724
      36 -97.4904      37 -97.5615      38 -97.4559      39 -97.3875      40 -97.3935
      41 -97.5618      42 -97.4964      43 -97.5049      44 -97.3295      45 -97.5048
      46 -97.3851      47 -97.4630      48 -97.4513      49 -97.4564      50 -97.6315
      51 -97.5255      52 -97.4876      53 -97.5320      54 -97.4897      55 -97.2756
      56 -97.3878      57 -97.4883      58 -97.4903      59 -97.5104      60 -97.2549
      61 -97.5072      62 -97.4165      63 -97.3924      64 -97.4002      65 -97.4235
      66 -97.5408      67 -96.5450
```

The point-charge model gives +0.159 eV for the images. Beyond 6.58 Å the 32 far atoms' potentials differ from the model's by −0.156 V, with a scatter of 0.047 V. So E_corr = 0.159 − (−1)(−0.156) = +0.004 eV.

E_defect − E_perfect = −1545.3347 − (−1525.6837) = −19.651 eV.

With the second sampling of k the same atoms gave this.

```
   1 F= -.15453266E+04 E0= -.15453266E+04  d E =-.294527E-13
```

There the difference is −1545.3266 − (−1525.6805) = −19.646 eV. The error bar is √(0.005² + 0.047² + 0.002²), which is rounded to 0.05 eV.

Against the pure elements, with E_F = 0, E_f = −19.651 + (0.004) − (−24.341) + (−1)(2.243) = 2.45 ± 0.05 eV. It becomes 2.45 − (−0.22) = 2.67 eV when I-rich and 2.45 − (−0.78) = 3.23 eV when I-poor.

##### Charge −1, another start

VASP printed this energy after each step of the relaxation, in eV, and then these last iterations.

```
   1 F= -.15446948E+04 E0= -.15446948E+04  d E =-.694804E-36
   1 F= -.15450583E+04 E0= -.15450583E+04  d E =-.154506E+04
   2 F= -.15451775E+04 E0= -.15451775E+04  d E =-.154518E+04
   3 F= -.15452275E+04 E0= -.15452275E+04  d E =-.154523E+04
   4 F= -.15452572E+04 E0= -.15452572E+04  d E =-.154526E+04
   5 F= -.15452703E+04 E0= -.15452703E+04  d E =-.154527E+04
   6 F= -.15452789E+04 E0= -.15452789E+04  d E =-.154528E+04
   7 F= -.15452828E+04 E0= -.15452828E+04  d E =-.154528E+04
   1 F= -.15452848E+04 E0= -.15452848E+04  d E =-.905360E-47

       N       E                     dE             d eps       ncg     rms          rms(c)
...
DAV:   7    -0.154528501498E+04    0.71408E-03   -0.16045E-03   608   0.113E-01    0.601E-01
DAV:   8    -0.154528512962E+04   -0.11463E-03   -0.83799E-03   592   0.162E-01    0.263E-01
DAV:   9    -0.154528521904E+04   -0.89422E-04   -0.32166E-03   672   0.137E-01    0.368E-01
DAV:  10    -0.154528501735E+04    0.20169E-03   -0.26363E-04   352   0.496E-02    0.306E-01
DAV:  11    -0.154528479895E+04    0.21840E-03   -0.10210E-03   552   0.644E-02    0.128E-01
DAV:  12    -0.154528483186E+04   -0.32906E-04   -0.52379E-04   456   0.435E-02
   1 F= -.15452848E+04 E0= -.15452848E+04  d E =-.905360E-47

  free  energy   TOTEN  =     -1545.28483186 eV
  energy  without entropy=    -1545.28483186  energy(sigma->0) =    -1545.28483186
```

At this charge every ion could keep its nominal one. It started from PET-MAD's structure, slightly shaken. In 9 steps F fell by 0.59 eV, E0 ended at −1545.2848 eV, and the largest force ended at 0.027 eV/Å. Its electrons are even in number, and this run had no unpaired spins.

Its atoms are Sc 1 to 12, Sn 13 to 18 and I 19 to 67. These are the relaxed atoms nearest to the defect, and any others that moved far.

| Atom | From the defect (Å) | Offset x, y, z (Å) | Moved (Å) |
|---|---|---|---|
| I67 (the defect's) | 0.00 | 0.00 0.00 0.00 |  |
| Sn15 | 3.06 | 0.09 2.82 1.19 | 0.42 |
| Sn18 | 3.06 | −0.07 −2.81 −1.23 | 0.42 |
| I51 | 3.57 | 1.46 −2.55 2.02 | 0.48 |
| I50 | 3.57 | −1.42 2.57 −2.04 | 0.46 |
| I41 | 3.58 | −3.02 −1.70 −0.88 | 0.59 |
| I53 | 3.59 | 3.04 1.72 0.83 | 0.59 |
| I39 | 3.68 | −1.21 1.13 3.29 | 0.69 |
| I60 | 3.70 | 1.23 −1.11 −3.31 | 0.67 |
| I37 | 4.80 | −4.50 1.47 0.81 | 0.39 |
| I57 | 4.83 | 4.53 −1.46 −0.84 | 0.38 |
| I40 | 5.14 | −2.21 −3.03 3.51 | 0.27 |
| I62 | 5.17 | 2.24 3.04 −3.54 | 0.27 |
| I65 | 5.41 | 2.64 0.40 4.71 | 0.10 |
| I35 | 6.70 | −6.00 −2.21 1.99 | 0.33 |
| I66 | 6.74 | 6.03 2.23 −2.02 | 0.33 |
| I44 | 6.90 | −6.15 −0.90 −2.99 | 0.37 |
| I55 | 6.90 | 6.18 0.91 2.95 | 0.36 |

VASP's levels round the last filled one were these, in eV.

```
 k-point     1 :       0.1880   -0.1880   -0.4170
  band No.  band energies     occupation
    275       2.2555      2.00000
    276       2.4318      2.00000
    277       2.4606      2.00000
    278       2.6099      2.00000
    279       2.7123      2.00000
    280       2.7800      2.00000
    281       4.5121      0.00000
    282       4.5478      0.00000
    283       4.5616      0.00000
    284       4.5749      0.00000
    285       4.6059      0.00000
    286       4.6127      0.00000
```

The mean potential at the atoms differs from the perfect cell's so that −0.150 eV is added to each, and the perfect cell's highest filled level, 2.462 eV, is taken away. The shares are from VASP's projections on the atoms.

| Band | Level (eV) | Filling | Atoms spanned | Largest shares |
|---|---|---|---|---|
| 280 | 0.17 | 1.00 | 4 | I67 48%, I51 7%, I50 7% |
| 281 | 1.90 | 0.00 | 9.1 | Sc7 17%, Sc9 17%, Sc5 12% |

VASP's potentials at the atoms were these, in eV.

```
       1 -53.2755       2 -53.1466       3 -53.2794       4 -53.1445       5 -53.2883
       6 -53.0787       7 -53.3040       8 -53.0263       9 -53.3057      10 -53.0288
      11 -53.2858      12 -53.0898      13-109.4261      14-109.4267      15-109.4428
      16-109.3876      17-109.3901      18-109.4450      19 -97.4714      20 -97.4947
      21 -97.5065      22 -97.4634      23 -97.4169      24 -97.1930      25 -97.5077
      26 -97.4807      27 -97.4806      28 -97.4168      29 -97.4949      30 -97.1919
      31 -97.4692      32 -97.4878      33 -97.4864      34 -97.4781      35 -97.4935
      36 -97.4969      37 -97.5215      38 -97.4223      39 -97.3058      40 -97.4045
      41 -97.5428      42 -97.5009      43 -97.4958      44 -97.3092      45 -97.4870
      46 -97.3957      47 -97.4786      48 -97.4358      49 -97.4244      50 -97.5602
      51 -97.5576      52 -97.4875      53 -97.5472      54 -97.4777      55 -97.3120
      56 -97.3941      57 -97.5250      58 -97.4965      59 -97.4980      60 -97.3137
      61 -97.4968      62 -97.4042      63 -97.4258      64 -97.4259      65 -97.4345
      66 -97.4928      67 -96.4745
```

The point-charge model gives +0.159 eV for the images. Beyond 6.58 Å the 36 far atoms' potentials differ from the model's by −0.156 V, with a scatter of 0.043 V. So E_corr = 0.159 − (−1)(−0.156) = +0.004 eV.

E_defect − E_perfect = −1545.2848 − (−1525.6837) = −19.601 eV.

With the second sampling of k the same atoms gave this.

```
   1 F= -.15452884E+04 E0= -.15452884E+04  d E =-.170103E-13
```

There the difference is −1545.2884 − (−1525.6805) = −19.608 eV. The error bar is √(0.007² + 0.043² + 0.001²), which is rounded to 0.05 eV.

Against the pure elements, with E_F = 0, E_f = −19.601 + (0.004) − (−24.341) + (−1)(2.243) = 2.50 ± 0.05 eV. It becomes 2.50 − (−0.22) = 2.72 eV when I-rich and 2.50 − (−0.78) = 3.28 eV when I-poor. The first start shown for this charge has a formation energy lower by 0.050 eV, and that one counts.

##### Its transition levels

Its lowest states cross where E_F = (1.67 − (0.99))/1 = 0.68 eV, from +1 to 0 and E_F = (2.45 − (1.67))/1 = 0.78 eV, from 0 to −1.

### Self-trapping

A carrier can trap itself in the perfect crystal, if the ions' relaxation pays for its confinement. To test that, it's added to the perfect supercell and started on one ion of the kind that makes up its band's edge, which needn't be the best site.

#### An added hole

VASP printed this energy after each step of the relaxation, in eV, and then these last iterations.

```
   1 F= -.15275210E+04 E0= -.15275204E+04  d E =-.134803E-02  mag=     0.9594
   1 F= -.15281023E+04 E0= -.15281016E+04  d E =-.152810E+04  mag=     0.9628
   2 F= -.15281544E+04 E0= -.15281538E+04  d E =-.152815E+04  mag=     0.9644
   3 F= -.15281631E+04 E0= -.15281625E+04  d E =-.152816E+04  mag=     0.9659
   4 F= -.15281657E+04 E0= -.15281651E+04  d E =-.152817E+04  mag=     0.9668
   5 F= -.15281665E+04 E0= -.15281659E+04  d E =-.152817E+04  mag=     0.9663
   1 F= -.15281668E+04 E0= -.15281662E+04  d E =-.122949E-02  mag=     0.9641

       N       E                     dE             d eps       ncg     rms          rms(c)
...
DAV:   5    -0.152816802269E+04   -0.16619E-02   -0.30900E-02  1464   0.287E-01    0.549E-01
DAV:   6    -0.152816773516E+04    0.28752E-03   -0.31488E-03  1552   0.154E-01    0.430E-01
DAV:   7    -0.152816744398E+04    0.29118E-03   -0.56041E-04   952   0.711E-02    0.335E-01
DAV:   8    -0.152816687773E+04    0.56625E-03   -0.25657E-03  1368   0.113E-01    0.192E-01
DAV:   9    -0.152816690394E+04   -0.26209E-04   -0.13281E-03  1328   0.833E-02    0.165E-01
DAV:  10    -0.152816682525E+04    0.78696E-04   -0.14997E-04   672   0.367E-02
   1 F= -.15281668E+04 E0= -.15281662E+04  d E =-.122949E-02  mag=     0.9641

  free  energy   TOTEN  =     -1528.16682525 eV
  energy  without entropy=    -1528.16559575  energy(sigma->0) =    -1528.16621050
```

It started from the perfect crystal's positions, with the bonds round one or two ions bent to hold the extra charge, slightly shaken. In 7 steps F fell by 0.65 eV, E0 ended at −1528.1662 eV, and the largest force ended at 0.023 eV/Å. The cell's moment is 0.96 μB.

Its atoms are Sc 1 to 12, Sn 13 to 18 and I 19 to 66. None ended more than 0.04 Å from its place in the perfect crystal.

VASP's levels round the last filled one were these, in eV.

```
 spin component 1
 k-point     1 :       0.1880   -0.1880   -0.4170
  band No.  band energies     occupation
    271       2.0456      1.00000
    272       2.1228      1.00000
    273       2.1427      1.00000
    274       2.2090      1.00000
    275       2.2586      1.00000
    276       2.4371      0.98238
    277       4.4380      0.00000
    278       4.4604      0.00000
    279       4.4685      0.00000
    280       4.4932      0.00000
    281       4.5058      0.00000
    282       4.5164      0.00000
 spin component 2
 k-point     1 :       0.1880   -0.1880   -0.4170
  band No.  band energies     occupation
    270       1.8251      1.00000
    271       2.0880      1.00000
    272       2.1621      1.00000
    273       2.1839      1.00000
    274       2.2587      1.00000
    275       2.3097      1.00000
    276       2.4966      0.01762
    277       4.4388      0.00000
    278       4.4611      0.00000
    279       4.4698      0.00000
    280       4.4938      0.00000
    281       4.5069      0.00000
```

The mean potential at the atoms differs from the perfect cell's so that +0.028 eV is added to each, and the perfect cell's highest filled level, 2.462 eV, is taken away. The shares are from VASP's projections on the atoms.

| Spin | Band | Level (eV) | Filling | Atoms spanned | Largest shares |
|---|---|---|---|---|---|
| up | 276 | 0.00 | 0.98 | 41.5 | Sn14 4%, Sn13 4%, Sn16 4% |
| up | 277 | 2.00 | 0.00 | 12.4 | Sc7 11%, Sc5 11%, Sc9 11% |
| down | 275 | −0.12 | 1.00 | 37.3 | Sn18 5%, Sn14 4%, Sn16 4% |
| down | 276 | 0.06 | 0.02 | 41.1 | Sn13 4%, Sn15 4%, Sn16 4% |

The orbital that holds the hole, or part of it, spans 41.1 atoms and lies near the valence band's edge, so the hole has gone to the band. It didn't trap itself from this one start, though another start might find a trapped state.

#### An added electron

VASP printed this energy after each step of the relaxation, in eV, and then these last iterations.

```
   1 F= -.15210496E+04 E0= -.15210457E+04  d E =-.773732E-02  mag=     1.0000
   1 F= -.15211859E+04 E0= -.15211813E+04  d E =-.152119E+04  mag=     1.0000
   2 F= -.15211833E+04 E0= -.15211784E+04  d E =-.152118E+04  mag=     1.0000
   3 F= -.15211664E+04 E0= -.15211617E+04  d E =-.152117E+04  mag=     1.0000
   4 F= -.15212276E+04 E0= -.15212230E+04  d E =-.152123E+04  mag=     1.0000
   5 F= -.15208577E+04 E0= -.15208522E+04  d E =-.152086E+04  mag=     1.0000
   6 F= -.15212430E+04 E0= -.15212375E+04  d E =-.152124E+04  mag=     1.0000
   7 F= -.15212265E+04 E0= -.15212210E+04  d E =-.152123E+04  mag=     1.0000
   8 F= -.15212230E+04 E0= -.15212176E+04  d E =-.152122E+04  mag=     1.0000
   9 F= -.15212419E+04 E0= -.15212364E+04  d E =-.152124E+04  mag=     1.0000
  10 F= -.15212459E+04 E0= -.15212404E+04  d E =-.152125E+04  mag=     1.0000
  11 F= -.15212469E+04 E0= -.15212414E+04  d E =-.152125E+04  mag=     1.0000
  12 F= -.15212462E+04 E0= -.15212406E+04  d E =-.152125E+04  mag=     1.0000
  13 F= -.15212508E+04 E0= -.15212452E+04  d E =-.152125E+04  mag=     1.0000
  14 F= -.15212517E+04 E0= -.15212461E+04  d E =-.152125E+04  mag=     1.0000
  15 F= -.15212542E+04 E0= -.15212486E+04  d E =-.152125E+04  mag=     1.0000
  16 F= -.15212471E+04 E0= -.15212414E+04  d E =-.152125E+04  mag=     1.0000
  17 F= -.15212544E+04 E0= -.15212488E+04  d E =-.152125E+04  mag=     1.0000
  18 F= -.15212501E+04 E0= -.15212446E+04  d E =-.152125E+04  mag=     1.0000
  19 F= -.15212568E+04 E0= -.15212512E+04  d E =-.152126E+04  mag=     1.0000
  20 F= -.15212539E+04 E0= -.15212483E+04  d E =-.152125E+04  mag=     1.0000
  21 F= -.15212506E+04 E0= -.15212451E+04  d E =-.152125E+04  mag=     1.0000
   1 F= -.15212523E+04 E0= -.15212468E+04  d E =-.111357E-01  mag=     1.0000

       N       E                     dE             d eps       ncg     rms          rms(c)
DAV:   1    -0.152125261453E+04   -0.15213E+04   -0.54258E-03   704   0.116E-01    0.387E-01
DAV:   2    -0.152125227706E+04    0.33747E-03   -0.10986E-03   704   0.738E-02    0.260E-01
DAV:   3    -0.152125233189E+04   -0.54833E-04   -0.22219E-04   656   0.582E-02
   1 F= -.15212523E+04 E0= -.15212468E+04  d E =-.111357E-01  mag=     1.0000

  free  energy   TOTEN  =     -1521.25233189 eV
  energy  without entropy=    -1521.24119621  energy(sigma->0) =    -1521.24676405
```

It started from the perfect crystal's positions, with the bonds round one or two ions bent to hold the extra charge, slightly shaken. In 23 steps F fell by 0.20 eV, E0 ended at −1521.2468 eV, and the largest force ended at 0.087 eV/Å. The cell's moment is 1.00 μB.

Its atoms are Sc 1 to 12, Sn 13 to 18 and I 19 to 66. None ended more than 0.06 Å from its place in the perfect crystal.

VASP's levels round the last filled one were these, in eV.

```
 spin component 1
 k-point     1 :       0.1880   -0.1880   -0.4170
  band No.  band energies     occupation
    272       2.1292      1.00000
    273       2.1498      1.00000
    274       2.2176      1.00000
    275       2.2737      1.00000
    276       2.4619      1.00000
    277       4.4221      0.56533
    278       4.4267      0.43460
    279       4.4785      0.00006
    280       4.5015      0.00000
    281       4.5133      0.00000
    282       4.5407      0.00000
    283       4.5966      0.00000
 spin component 2
 k-point     1 :       0.1880   -0.1880   -0.4170
  band No.  band energies     occupation
    271       2.0525      1.00000
    272       2.1312      1.00000
    273       2.1515      1.00000
    274       2.2194      1.00000
    275       2.2758      1.00000
    276       2.4627      1.00000
    277       4.5671      0.00000
    278       4.5822      0.00000
    279       4.6065      0.00000
    280       4.6239      0.00000
    281       4.6350      0.00000
    282       4.6537      0.00000
```

The mean potential at the atoms differs from the perfect cell's so that −0.037 eV is added to each, and the perfect cell's highest filled level, 2.462 eV, is taken away. The shares are from VASP's projections on the atoms.

| Spin | Band | Level (eV) | Filling | Atoms spanned | Largest shares |
|---|---|---|---|---|---|
| up | 277 | 1.92 | 0.57 | 12 | Sc5 14%, Sc1 12%, Sc7 11% |
| up | 278 | 1.93 | 0.43 | 12.4 | Sc1 12%, Sc11 12%, Sc2 11% |
| down | 276 | −0.04 | 1.00 | 41.3 | Sn13 4%, Sn14 4%, Sn15 4% |
| down | 277 | 2.07 | 0.00 | 5.7 | Sc9 28%, Sc10 26%, Sc11 12% |

The orbital that holds the electron, or part of it, spans 12.4 atoms and lies near the conduction band's edge, so the electron has gone to the band. It didn't trap itself from this one start, though another start might find a trapped state.

### All the formation energies

| Defect | Charge | I-rich (eV) | I-poor (eV) | Error bar (eV) |
|---|---|---|---|---|
| Sc vacancy | 0 | 1.74 | 3.42 | 0.02 |
| Sc vacancy | −1 | 2.25 | 3.93 | 0.06 |
| Sc vacancy | −3 | 4.27 | 5.96 | 0.29 |
| Sc interstitial | +3 | 0.36 | −1.33 | 0.21 |
| Sc interstitial | +2 | 1.44 | −0.25 | 0.12 |
| Sc-on-Sn antisite | +1 | −0.12 | −0.68 | 0.04 |
| Sc-on-Sn antisite | 0 | 1.78 | 1.22 | 0.02 |
| Sc-on-Sn antisite | −1 | 3.92 | 3.36 | 0.17 |
| Sn vacancy | 0 | 1.19 | 2.31 | 0.02 |
| Sn vacancy | −2 | 2.30 | 3.42 | 0.13 |
| Sn interstitial | +2 | −0.25 | −1.38 | 0.10 |
| Sn interstitial | +1 | 1.45 | 0.32 | 0.15 |
| Sn-on-Sc antisite | +1 | −0.11 | 0.45 | 0.03 |
| Sn-on-Sc antisite | 0 | 0.27 | 0.83 | 0.01 |
| Sn-on-Sc antisite | −1 | 0.94 | 1.50 | 0.04 |
| I vacancy | +1 | 0.50 | −0.06 | 0.04 |
| I vacancy | 0 | 2.03 | 1.47 | 0.02 |
| I vacancy | −1 | 4.07 | 3.51 | 0.07 |
| I interstitial | +1 | 1.20 | 1.77 | 0.05 |
| I interstitial | 0 | 1.89 | 2.45 | 0.04 |
| I interstitial | −1 | 2.67 | 3.23 | 0.05 |

These are for a Fermi level at the valence band's top, and each grows by its charge times the Fermi level.

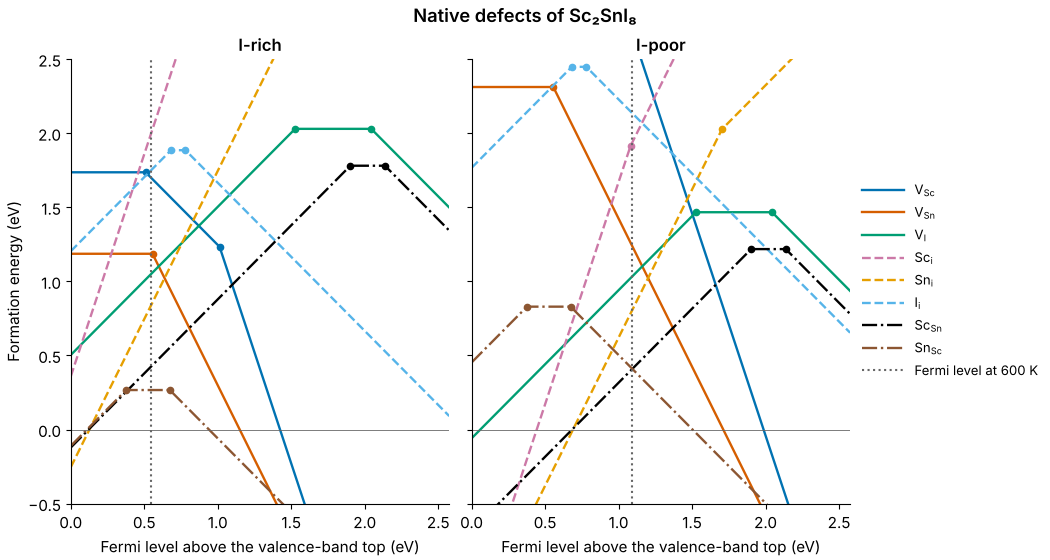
Each defect's formation energy against the Fermi level, in the lowest of the charge states that gave an energy, under I-rich and I-poor conditions. A line's slope is the charge, and a dot is a transition level. Vacancies (V) are solid, interstitials (i) dashed and antisites dash-dotted. The dotted line is the Fermi level at which the undoped crystal is neutral at 600 K. Lines above 2.5 eV or below −0.5 eV are cut off.

| Defect | Transition levels (eV above the valence band's top) |
|---|---|
| Sc vacancy | (0/−1) at 0.51 ± 0.06; (−1/−3) at 1.01 ± 0.15 |
| Sc interstitial | (+3/+2) at 1.08 ± 0.25 |
| Sc-on-Sn antisite | (+1/0) at 1.90 ± 0.03; (0/−1) at 2.14 ± 0.17 (at −1 an electron is on a host Sc 4.7 Å away) |
| Sn vacancy | (0/−2) at 0.56 ± 0.07 |
| Sn interstitial | (+2/+1) at 1.70 ± 0.18 (at +1 the electron is on a host Sc 4.4 Å away) |
| Sn-on-Sc antisite | (+1/0) at 0.38 ± 0.03; (0/−1) at 0.67 ± 0.04 |
| I vacancy | (+1/0) at 1.53 ± 0.05; (0/−1) at 2.04 ± 0.07 |
| I interstitial | (+1/0) at 0.68 ± 0.07; (0/−1) at 0.78 ± 0.05 |

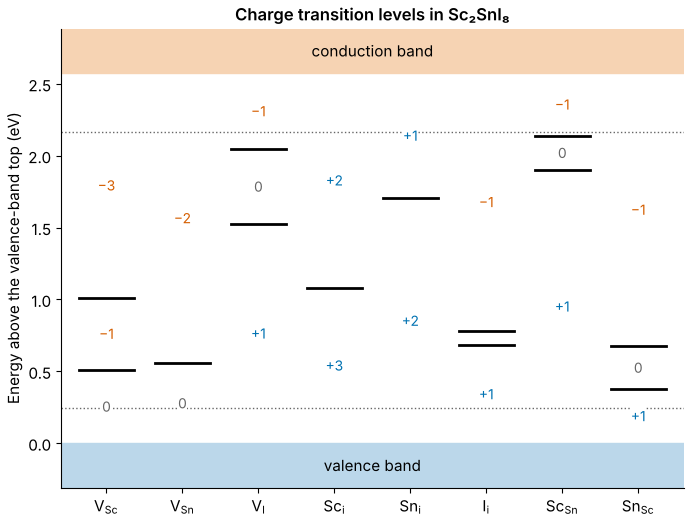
Each defect's transition levels in the gap, as black bars, with the charge that it takes for a Fermi level between them. Only some charges were tried, so a level can be missing, most of all for a dear defect. A defect without a bar keeps one of those charges across the gap, and a range too narrow for a label has none. The band edges are HSE06's, and the dotted lines are those of r²SCAN+rVV10.

### Disorder that keeps the composition

A set of defects that changes neither the composition nor the charge has an energy that depends on no chemical potential or band edge. Its members are far apart, and take the cheapest of their calculated charges that cancel, one for each kind. Where a charge gave no energy, that can force unlikely ones, and the sum is only an upper bound. In its error bar their changes with k add with their signs.

| Set | Defects | Their E_f against the pure elements (eV) | Sum (eV) | For each defect (eV) |
|---|---|---|---|---|
| Sc–Sn exchange | Sc-on-Sn antisite at +1, Sn-on-Sc antisite at −1 | (−4.10) + (4.92) | 0.82 ± 0.06 | 0.41 |
| Sn Frenkel pair | Sn vacancy at −2, Sn interstitial at +2 | (3.42) + (−1.37) | 2.04 ± 0.17 | 1.02 |
| Schottky set | 8 × I vacancy at +1, 2 × Sc vacancy at −3, Sn vacancy at −2 | 8 × (0.72) + 2 × (9.37) + (3.42), with 11 atoms returned to the crystal at −1.186 each | 14.87 ± 0.68 | 1.35 |
| I Frenkel pair | I vacancy at +1, I interstitial at −1 | (0.72) + (2.45) | 3.17 ± 0.07 | 1.58 |
| Sc Frenkel pair | Sc vacancy at −3, Sc interstitial at +3 | (9.37) + (−4.74) | 4.63 ± 0.36 | 2.31 |

### A larger supercell

The error bars leave out the supercell's size, so the leading defects were relaxed again in 132 atoms, a cell with edges of 16.14, 16.88 and 19.78 Å. Only the directions in which it grew are tested. Each started from the smaller cell's displacements, with the k-point (0.230, −0.230, 0.250).

VASP's last iterations for it, and its energy in eV, were these.

```
       N       E                     dE             d eps       ncg     rms          rms(c)
DAV:   1    -0.305137448360E+04   -0.30514E+04   -0.64364E-04   600   0.721E-02    0.400E-02
DAV:   2    -0.305137450940E+04   -0.25792E-04   -0.26030E-04   600   0.586E-02    0.243E-02
DAV:   3    -0.305137452381E+04   -0.14419E-04   -0.14658E-04   600   0.311E-02
   1 F= -.30513745E+04 E0= -.30513745E+04  d E =-.202256E-21

  free  energy   TOTEN  =     -3051.37452381 eV
  energy  without entropy=    -3051.37452381  energy(sigma->0) =    -3051.37452381
```

It printed this electrostatic potential at each atom, as an electron's energy in eV. Its atoms are Sc 1 to 24, Sn 25 to 36 and I 37 to 132.

```
       1 -53.4016       2 -53.3573       3 -53.4010       4 -53.3557       5 -53.4029
       6 -53.3566       7 -53.4081       8 -53.3566       9 -53.4027      10 -53.3567
      11 -53.4021      12 -53.3561      13 -53.4082      14 -53.3543      15 -53.4094
      16 -53.3580      17 -53.4003      18 -53.3517      19 -53.3996      20 -53.3542
      21 -53.4063      22 -53.3583      23 -53.4008      24 -53.3504      25-109.5576
      26-109.5556      27-109.5616      28-109.5586      29-109.5567      30-109.5579
      31-109.5611      32-109.5625      33-109.5562      34-109.5593      35-109.5568
      36-109.5587      37 -97.7400      38 -97.5364      39 -97.7548      40 -97.5473
      41 -97.5285      42 -97.5156      43 -97.7567      44 -97.5427      45 -97.5416
      46 -97.5308      47 -97.5359      48 -97.5245      49 -97.5487      50 -97.5505
      51 -97.5446      52 -97.7428      53 -97.7438      54 -97.5402      55 -97.7616
      56 -97.5492      57 -97.5404      58 -97.5226      59 -97.7672      60 -97.5449
      61 -97.5445      62 -97.5359      63 -97.5313      64 -97.5214      65 -97.5466
      66 -97.5519      67 -97.5481      68 -97.7472      69 -97.7397      70 -97.5381
      71 -97.7539      72 -97.5481      73 -97.5264      74 -97.5197      75 -97.7528
      76 -97.5411      77 -97.5423      78 -97.5283      79 -97.5380      80 -97.5168
      81 -97.5485      82 -97.5477      83 -97.5476      84 -97.7408      85 -97.7463
      86 -97.5357      87 -97.7665      88 -97.5474      89 -97.5368      90 -97.5218
      91 -97.7640      92 -97.5430      93 -97.5433      94 -97.5392      95 -97.5365
      96 -97.5229      97 -97.5497      98 -97.5508      99 -97.5508     100 -97.7468
     101 -97.7432     102 -97.5322     103 -97.7584     104 -97.5448     105 -97.5349
     106 -97.5234     107 -97.7556     108 -97.5365     109 -97.5421     110 -97.5298
     111 -97.5334     112 -97.5156     113 -97.5487     114 -97.5490     115 -97.5457
     116 -97.7413     117 -97.7414     118 -97.5365     119 -97.7591     120 -97.5435
     121 -97.5307     122 -97.5167     123 -97.7605     124 -97.5427     125 -97.5388
     126 -97.5369     127 -97.5389     128 -97.5262     129 -97.5437     130 -97.5440
     131 -97.5472     132 -97.7451
```

#### The Sc-on-Sn antisite at +1

VASP's energies, step by step, were these.

```
   1 F= -.30444193E+04 E0= -.30444193E+04  d E =-.936368E-17
   1 F= -.30445316E+04 E0= -.30445316E+04  d E =-.304453E+04
   2 F= -.30445368E+04 E0= -.30445368E+04  d E =-.304454E+04
   3 F= -.30445488E+04 E0= -.30445488E+04  d E =-.304455E+04
   4 F= -.30445564E+04 E0= -.30445564E+04  d E =-.304456E+04
   5 F= -.30445567E+04 E0= -.30445567E+04  d E =-.304456E+04
   6 F= -.30445555E+04 E0= -.30445555E+04  d E =-.304456E+04
   7 F= -.30445534E+04 E0= -.30445534E+04  d E =-.304455E+04
   8 F= -.30445587E+04 E0= -.30445587E+04  d E =-.304456E+04
   9 F= -.30445595E+04 E0= -.30445595E+04  d E =-.304456E+04
  10 F= -.30445557E+04 E0= -.30445557E+04  d E =-.304456E+04
  11 F= -.30445553E+04 E0= -.30445553E+04  d E =-.304456E+04
  12 F= -.30445570E+04 E0= -.30445570E+04  d E =-.304456E+04
   1 F= -.30445583E+04 E0= -.30445583E+04  d E =-.868007E-63

  free  energy   TOTEN  =     -3044.55828639 eV
  energy  without entropy=    -3044.55828639  energy(sigma->0) =    -3044.55828639
```

Its potentials at the atoms were these. Its atoms are Sc 1 to 25, Sn 26 to 36 and I 37 to 132.

```
       1 -53.4438       2 -53.5161       3 -53.3974       4 -53.3423       5 -53.4143
       6 -53.3510       7 -53.5270       8 -53.6228       9 -53.3834      10 -53.3506
      11 -53.3849      12 -53.3579      13 -53.4291      14 -53.3657      15 -53.4261
      16 -53.4049      17 -53.3816      18 -53.3492      19 -53.3931      20 -53.3883
      21 -53.4618      22 -53.5181      23 -53.4272      24 -53.3481      25 -53.7990
      26-109.6130      27-109.5305      28-109.5373      29-109.6793      30-109.5306
      31-109.5446      32-109.6150      33-109.6983      34-109.5320      35-109.5451
      36-109.5404      37 -97.7382      38 -97.5140      39 -98.0943      40 -97.6606
      41 -97.6483      42 -97.4848      43 -97.7386      44 -97.5390      45 -97.5519
      46 -97.5224      47 -97.5596      48 -97.6539      49 -97.5085      50 -97.5233
      51 -97.6170      52 -97.8820      53 -98.0972      54 -97.5802      55 -97.7495
      56 -97.5127      57 -97.5274      58 -97.7580      59 -98.1377      60 -97.5872
      61 -97.5591      62 -97.6548      63 -97.5272      64 -97.4928      65 -97.6972
      66 -97.6988      67 -97.5297      68 -97.7580      69 -97.7337      70 -97.4998
      71 -97.7654      72 -97.5297      73 -97.5130      74 -97.5018      75 -97.7520
      76 -97.5077      77 -97.5099      78 -97.5303      79 -97.5175      80 -97.5194
      81 -97.5084      82 -97.4999      83 -97.5282      84 -97.7335      85 -97.8072
      86 -97.5517      87 -97.7433      88 -97.5413      89 -97.5596      90 -97.5487
      91 -97.7723      92 -97.5506      93 -97.5505      94 -97.6384      95 -97.5693
      96 -97.5079      97 -97.5600      98 -97.5726      99 -97.5470     100 -97.7663
     101 -97.7612     102 -97.5297     103 -97.7381     104 -97.5071     105 -97.5165
     106 -97.6363     107 -97.8940     108 -97.5055     109 -97.5015     110 -97.5412
     111 -97.4958     112 -97.4954     113 -97.5565     114 -97.5479     115 -97.5158
     116 -97.7317     117 -97.7206     118 -97.5569     119 -97.8303     120 -97.6199
     121 -97.7475     122 -97.4975     123 -97.7531     124 -97.5507     125 -97.5732
     126 -97.5225     127 -97.5536     128 -97.6122     129 -97.5365     130 -97.5558
     131 -97.6584     132 -98.1311
```

The difference from the perfect cell is −3044.5583 − (−3051.3745) = 6.816 eV, and E_corr = 0.127 − (+1)(0.036) = +0.091 eV. So the formation energy changes by (6.907) − (6.905) = 0.00 eV.

#### The Sn-on-Sc antisite at −1

VASP's energies, step by step, were these.

```
   1 F= -.30574857E+04 E0= -.30574857E+04  d E =-.635199E-31
   1 F= -.30575282E+04 E0= -.30575282E+04  d E =-.305753E+04
   2 F= -.30575251E+04 E0= -.30575251E+04  d E =-.305753E+04
   3 F= -.30575370E+04 E0= -.30575370E+04  d E =-.305754E+04
   4 F= -.30575349E+04 E0= -.30575349E+04  d E =-.305753E+04
   5 F= -.30575368E+04 E0= -.30575368E+04  d E =-.305754E+04
   6 F= -.30575377E+04 E0= -.30575377E+04  d E =-.305754E+04
   7 F= -.30575389E+04 E0= -.30575389E+04  d E =-.305754E+04
   8 F= -.30575384E+04 E0= -.30575384E+04  d E =-.305754E+04
   9 F= -.30575377E+04 E0= -.30575377E+04  d E =-.305754E+04
  10 F= -.30575359E+04 E0= -.30575359E+04  d E =-.305754E+04
  11 F= -.30575376E+04 E0= -.30575376E+04  d E =-.305754E+04
  12 F= -.30575388E+04 E0= -.30575388E+04  d E =-.305754E+04
   1 F= -.30575399E+04 E0= -.30575399E+04  d E =-.216285E-54

  free  energy   TOTEN  =     -3057.53989122 eV
  energy  without entropy=    -3057.53989122  energy(sigma->0) =    -3057.53989122
```

Its potentials at the atoms were these. Its atoms are Sc 1 to 23, Sn 24 to 36 and I 37 to 132.

```
       1 -53.4064       2 -53.3123       3 -53.4361       4 -53.3724       5 -53.4166
       6 -53.3537       7 -53.3959       8 -53.2753       9 -53.4301      10 -53.3637
      11 -53.4348      12 -53.3504      13 -53.3883      14 -53.3093      15 -53.3513
      16 -53.3368      17 -53.4182      18 -53.3452      19 -53.3984      20 -53.2722
      21 -53.1847      22 -53.3521      23 -53.3324      24-109.5610      25-109.5785
      26-109.5653      27-109.3917      28-109.5758      29-109.5680      30-109.3324
      31-109.5170      32-109.5564      33-109.5254      34-109.1177      35-109.3275
      36-109.5644      37 -97.7737      38 -97.5883      39 -97.6440      40 -97.5429
      41 -97.5189      42 -97.5425      43 -97.7874      44 -97.5719      45 -97.5809
      46 -97.5550      47 -97.5237      48 -97.4825      49 -97.5910      50 -97.5842
      51 -97.5428      52 -97.7392      53 -97.3981      54 -97.5489      55 -97.7710
      56 -97.5705      57 -97.5434      58 -97.4162      59 -97.6601      60 -97.5569
      61 -97.5576      62 -97.3499      63 -97.5510      64 -97.5465      65 -97.5301
      66 -97.5329      67 -97.5478      68 -97.7630      69 -97.7699      70 -97.5693
      71 -97.7811      72 -97.5723      73 -97.5519      74 -97.5139      75 -97.7473
      76 -97.5832      77 -97.5806      78 -97.5398      79 -97.5873      80 -97.5263
      81 -97.5724      82 -97.5765      83 -97.5814      84 -97.7564      85 -97.7416
      86 -97.4658      87 -97.7548      88 -97.5356      89 -97.4366      90 -97.5309
      91 -97.7665      92 -97.5354      93 -97.5285      94 -97.5107      95 -97.5544
      96 -97.5027      97 -97.5385      98 -97.5309      99 -97.5283     100 -97.6451
     101 -97.6293     102 -97.5576     103 -97.7743     104 -97.5760     105 -97.5357
     106 -97.1826     107 -97.6786     108 -97.5455     109 -97.5691     110 -97.4988
     111 -97.5718     112 -97.5433     113 -97.5267     114 -97.5273     115 -97.5549
     116 -97.7665     117 -97.7531     118 -97.5387     119 -97.3860     120 -97.2935
     121 -97.1850     122 -97.5243     123 -97.7612     124 -97.4660     125 -97.4183
     126 -97.5182     127 -97.4207     128 -97.3363     129 -97.5345     130 -97.5255
     131 -97.2855     132 -97.6602
```

The difference from the perfect cell is −3057.5399 − (−3051.3745) = −6.165 eV, and E_corr = 0.127 − (−1)(−0.032) = +0.095 eV. So the formation energy changes by (−6.070) − (−6.086) = +0.02 eV.

#### The Sn-on-Sc antisite at 0

VASP's energies, step by step, were these.

```
   1 F= -.30603660E+04 E0= -.30603660E+04  d E =-.922718E-16  mag=     0.9994
   1 F= -.30603702E+04 E0= -.30603702E+04  d E =-.306037E+04  mag=     1.0000
   2 F= -.30603697E+04 E0= -.30603697E+04  d E =-.306037E+04  mag=     1.0000
   3 F= -.30603719E+04 E0= -.30603719E+04  d E =-.306037E+04  mag=     1.0000
   1 F= -.30603737E+04 E0= -.30603737E+04  d E =-.186834E-18  mag=     1.0000

  free  energy   TOTEN  =     -3060.37370255 eV
  energy  without entropy=    -3060.37370255  energy(sigma->0) =    -3060.37370255
```

The difference from the perfect cell is −3060.3737 − (−3051.3745) = −8.999 eV. So the formation energy changes by (−8.999) − (−9.003) = 0.00 eV.

The tables and diagrams keep the smaller cell's energies, so that all the defects are treated alike.

### Equilibrium

A charge state's concentration is its sites per cm³ times exp(−E_f/kT), held below the number of sites, which a defect's charges share, and the Fermi level is where all charges cancel. Different defects don't compete for a site. Only the chosen site and its equivalents are counted. The entropy of vibrations and of spins is left out, as are clusters of defects. Free carriers follow Boltzmann's statistics in one parabolic valley, whose mass comes from the curvatures along x, y and z at the band's very edge. Those are taken from the calculation that relaxed the crystal. In a band this undercounts the states, and so the carriers, if there are several valleys, other bands near the edge, or a heavy direction between the axes. For holes the inverse masses along x, y and z are −0.042, 0.315 and 2.142, so the mass is (1² × 23.81 × 3.17 × 0.47)^(1/3) = 3.28, where the first factor is the edge's degeneracy. For electrons the inverse masses along x, y and z are 0.509, 0.131 and 0.110, so the mass is (1² × 1.96 × 7.63 × 9.09)^(1/3) = 5.15, where the first factor is the edge's degeneracy. A band then offers 2(2πmkT/h²)^(3/2) states, which at 600 K is 4.2×10²⁰ cm⁻³ for holes and 8.3×10²⁰ cm⁻³ for electrons. The temperatures are chosen to show the trend, and aren't a recipe for growth. The crystal may not survive the higher ones.

#### I-rich

|  | 450 K | 600 K | 750 K | 900 K | E_f at 600 K (eV) |
|---|---|---|---|---|---|
| Fermi level (eV) | 0.54 | 0.55 | 0.55 | 0.56 |  |
| Sn-on-Sc antisite at 0 (cm⁻³) | 2.4×10¹⁸ | 1.3×10¹⁹ | 3.7×10¹⁹ | 7.1×10¹⁹ | 0.27 |
| Sn-on-Sc antisite at −1 (cm⁻³) | 8.0×10¹⁶ | 1.1×10¹⁸ | 5.6×10¹⁸ | 1.6×10¹⁹ | 0.39 |
| Sc-on-Sn antisite at +1 (cm⁻³) | 4.5×10¹⁶ | 6.2×10¹⁷ | 3.0×10¹⁸ | 8.3×10¹⁸ | 0.43 |
| Sn-on-Sc antisite at +1 (cm⁻³) | 3.4×10¹⁶ | 5.0×10¹⁷ | 2.5×10¹⁸ | 7.0×10¹⁸ | 0.44 |
| Sn interstitial at +2 (cm⁻³) | 1.2×10¹² | 2.1×10¹⁴ | 4.6×10¹⁵ | 3.5×10¹⁶ | 0.84 |
| I vacancy at +1 (cm⁻³) | 4.6×10⁹ | 3.5×10¹² | 1.9×10¹⁴ | 2.7×10¹⁵ | 1.05 |
| Sn vacancy at 0 (cm⁻³) | 1.2×10⁸ | 2.5×10¹¹ | 2.5×10¹³ | 5.3×10¹⁴ | 1.19 |
| Sn vacancy at −2 (cm⁻³) | 5.7×10⁷ | 1.7×10¹¹ | 2.2×10¹³ | 5.5×10¹⁴ | 1.21 |
| Sc vacancy at −1 (cm⁻³) | 1.9×10² | 1.2×10⁷ | 9.5×10⁹ | 8.1×10¹¹ | 1.70 |
| Sc vacancy at 0 (cm⁻³) | 8.3×10¹ | 6.0×10⁶ | 5.0×10⁹ | 4.4×10¹¹ | 1.74 |
| I interstitial at +1 (cm⁻³) | 6.6×10¹ | 4.6×10⁶ | 3.7×10⁹ | 3.2×10¹¹ | 1.75 |
| Sc-on-Sn antisite at 0 (cm⁻³) | 2.6×10¹ | 2.6×10⁶ | 2.5×10⁹ | 2.5×10¹¹ | 1.78 |
| I interstitial at 0 (cm⁻³) | 1.8×10⁰ | 3.4×10⁵ | 4.9×10⁸ | 6.4×10¹⁰ | 1.89 |
| Sn interstitial at +1 (cm⁻³) | under 1 | 4.0×10⁴ | 8.3×10⁷ | 1.3×10¹⁰ | 2.00 |
| Free holes (cm⁻³) | 2.3×10¹⁴ | 1.1×10¹⁶ | 1.2×10¹⁷ | 5.9×10¹⁷ |  |
| Free electrons (cm⁻³) | under 1 | 7.6×10³ | 2.9×10⁷ | 7.7×10⁹ |  |
| Fermi level after cooling to 300 K (eV) | 0.57 | 0.59 | 0.61 | 0.61 |  |
| Free holes after cooling (cm⁻³) | 3.8×10¹⁰ | 1.6×10¹⁰ | 1.0×10¹⁰ | 7.4×10⁹ |  |
| Free electrons after cooling (cm⁻³) | under 1 | under 1 | under 1 | under 1 |  |

For example, the Sn-on-Sc antisite at 0 has 2.3×10²¹ sites per cm³, and at 600 K it costs 0.267 eV, where kT is 0.0517 eV. That gives 1.3×10¹⁹ cm⁻³.

The neutrality was solved again 300 times, with each formation energy drawn independently from its error bar. The middle 68% of those put the Fermi level at 600 K at 0.53 to 0.57 eV and the Sn-on-Sc antisite at 0 at 1.1×10¹⁹ to 1.6×10¹⁹ cm⁻³, and after cooling gave 4.2×10⁹ to 7.1×10¹⁰ free holes and under 1 free electrons per cm³.

#### I-poor

|  | 450 K | 600 K | 750 K | 900 K | E_f at 600 K (eV) |
|---|---|---|---|---|---|
| Fermi level (eV) | 1.09 | 1.09 | 1.09 | 1.09 |  |
| Sn-on-Sc antisite at −1 (cm⁻³) | 6.0×10¹⁶ | 8.4×10¹⁷ | 4.1×10¹⁸ | 1.2×10¹⁹ | 0.41 |
| Sc-on-Sn antisite at +1 (cm⁻³) | 6.0×10¹⁶ | 8.4×10¹⁷ | 4.1×10¹⁸ | 1.2×10¹⁹ | 0.41 |
| Sn interstitial at +2 (cm⁻³) | 2.1×10¹² | 3.8×10¹⁴ | 8.7×10¹⁵ | 6.9×10¹⁶ | 0.81 |
| Sn-on-Sc antisite at 0 (cm⁻³) | 1.2×10¹² | 2.5×10¹⁴ | 6.2×10¹⁵ | 5.2×10¹⁶ | 0.83 |
| I vacancy at +1 (cm⁻³) | 6.1×10⁹ | 4.8×10¹² | 2.6×10¹⁴ | 3.7×10¹⁵ | 1.03 |
| Sc-on-Sn antisite at 0 (cm⁻³) | 5.3×10⁷ | 1.4×10¹¹ | 1.5×10¹³ | 3.5×10¹⁴ | 1.22 |
| Sn vacancy at −2 (cm⁻³) | 3.2×10⁷ | 9.4×10¹⁰ | 1.1×10¹³ | 2.8×10¹⁴ | 1.24 |
| Sn interstitial at +1 (cm⁻³) | 3.1×10⁵ | 2.9×10⁹ | 6.9×10¹¹ | 2.7×10¹³ | 1.42 |
| I vacancy at 0 (cm⁻³) | 8.6×10⁴ | 1.1×10⁹ | 3.2×10¹¹ | 1.4×10¹³ | 1.47 |
| Sn-on-Sc antisite at +1 (cm⁻³) | 1.1×10⁴ | 2.4×10⁸ | 9.4×10¹⁰ | 5.0×10¹² | 1.55 |
| Sc interstitial at +2 (cm⁻³) | under 1 | 1.2×10⁵ | 2.2×10⁸ | 3.2×10¹⁰ | 1.94 |
| Sc interstitial at +3 (cm⁻³) | under 1 | 9.5×10⁴ | 1.8×10⁸ | 2.7×10¹⁰ | 1.95 |
| I interstitial at −1 (cm⁻³) | under 1 | 2.7×10³ | 1.0×10⁷ | 2.6×10⁹ | 2.13 |
| Sc-on-Sn antisite at −1 (cm⁻³) | under 1 | 2.3×10² | 1.5×10⁶ | 5.0×10⁸ | 2.26 |
| Free holes (cm⁻³) | 1.5×10⁸ | 2.7×10¹¹ | 2.6×10¹³ | 5.8×10¹⁴ |  |
| Free electrons (cm⁻³) | 1.4×10⁴ | 3.0×10⁸ | 1.3×10¹¹ | 7.7×10¹² |  |
| Fermi level after cooling to 300 K (eV) | 0.95 | 0.88 | 0.84 | 0.81 |  |
| Free holes after cooling (cm⁻³) | 1.4×10⁴ | 2.1×10⁵ | 1.1×10⁶ | 3.2×10⁶ |  |
| Free electrons after cooling (cm⁻³) | under 1 | under 1 | under 1 | under 1 |  |

For example, the Sn-on-Sc antisite at −1 has 2.3×10²¹ sites per cm³, and at 600 K it costs 0.409 eV, where kT is 0.0517 eV. That gives 8.4×10¹⁷ cm⁻³.

The neutrality was solved again 300 times, with each formation energy drawn independently from its error bar. The middle 68% of those put the Fermi level at 600 K at 1.06 to 1.12 eV and the Sn-on-Sc antisite at −1 at 4.9×10¹⁷ to 1.5×10¹⁸ cm⁻³, and after cooling gave 6.1×10⁴ to 7.7×10⁵ free holes and under 1 free electrons per cm³.

In cooling, each kind of defect keeps the number that it had when hot, and only its charge changes.

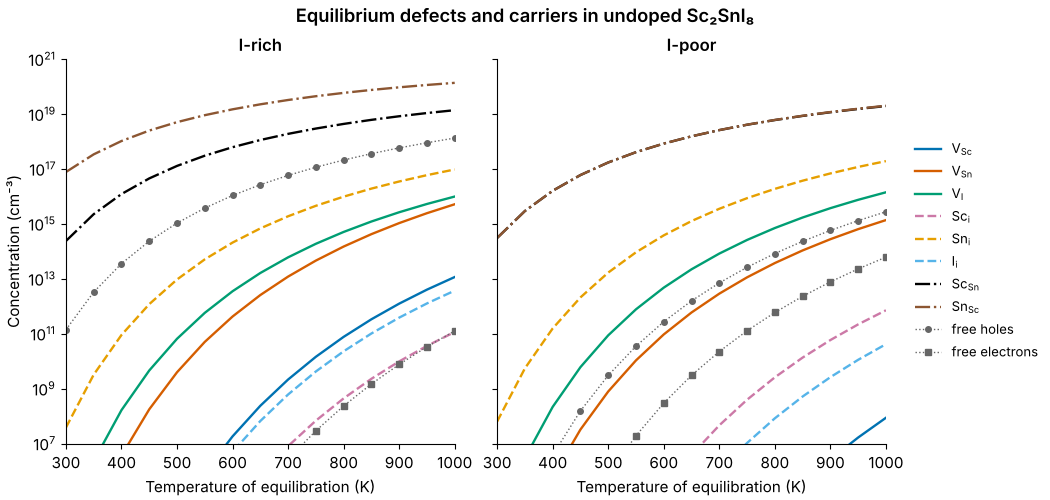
The concentrations of defects, summed over their charge states, and of carriers, if the crystal reaches equilibrium at each temperature. The formation energies and chemical potentials are those at 0 K. Two defects that compensate each other have nearly the same curve, so one can hide the other. What stays below the axis is left out.

#### With the masses of the whole bands

The calculation of the carriers' transport fitted the whole of its own r²SCAN bands, and gave density-of-states masses at 300 K of 2.17 for holes and 9.43 for electrons. Such masses change with the temperature, but held at those values they make 2(2πmkT/h²)^(3/2) at 600 K 2.3×10²⁰ and 2.1×10²¹ cm⁻³. Solving the neutrality again with them shows how much the masses matter.

| Condition | Fermi level at 600 K (eV) | Free holes (cm⁻³) | Free electrons (cm⁻³) | Holes after cooling (cm⁻³) | Electrons after cooling (cm⁻³) |
|---|---|---|---|---|---|
| I-rich | 0.55 | 5.8×10¹⁵ | 1.9×10⁴ | 8.8×10⁹ | under 1 |
| I-poor | 1.09 | 1.5×10¹¹ | 7.4×10⁸ | 1.1×10⁵ | under 1 |

Everything else here keeps the masses at the edges.

### Limits on doping

Doping moves the Fermi level towards a band, which makes the defects of opposite sign cheaper, and it stops where one of them costs nothing. Each limit is taken at the point of the chemical potentials' region that favours it most, which a linear programme finds, and which can lie between corners. For p-type doping that is Δμ = −5.10 eV for Sc, −1.12 eV for Sn and −0.22 eV for I. For n-type doping that is Δμ = −3.41 eV for Sc, 0.01 eV for Sn and −0.78 eV for I. Even under the best conditions for p-type doping, the Sn interstitial at +2 costs nothing once the Fermi level falls to 0.13 eV, which is 0.13 eV short of the valence band. Even under the best conditions for n-type doping, the Sn-on-Sc antisite at −1 costs nothing once the Fermi level rises to 1.50 eV, which is 1.07 eV short of the conduction band. This says nothing of whether a suitable dopant exists.

### Limits

The supercell has 66 atoms. In 132 atoms the energy changed by 0.00 eV for the Sc-on-Sn antisite at +1, +0.02 eV for the Sn-on-Sc antisite at −1 and 0.00 eV for the Sn-on-Sc antisite at 0. Each kind was calculated on one site, from one start for each charge, except for the few that were started again, where the lowest corrected formation energy counts. Clusters and impurities are left out, so the commonest defect is only that among defects of single atoms. The error bars cover the k-points, the charge correction and the unfinished relaxation, and leave out the cell's size, the functional and any lower minimum that no start found. The two functionals put the valence and conduction edges 0.24 and 0.41 eV apart. A level's distance from an edge depends on the functional by at least that much, and by more for any that gives a wider gap than HSE06. A level outside the semilocal gap is in the gap only by that shift, and may really be shallow. Charges beyond those listed weren't tried. Semilocal DFT tends to bind holes too weakly.

## Dopants and hydrogen in polymorph F1 of Sc₂SnI₈

### The set-up

A dopant is useful if it takes a site as an ion of another charge, and leaves its spare electron or hole in a band. For each of the crystal's ions, the ion of one charge more or less that is nearest to it in tabulated radius, from a list of common dopants, was tried where one was near enough. The table has no radius for Sn at +2, so an estimate stood in. Hydrogen, which gets into most crystals, was put between the sites.

The supercell of 66 atoms, the settings of VASP's r²SCAN+rVV10, the formation energy and the crystal's chemical potentials are those of the native point defects. There the perfect cell's energy was −1525.6837 eV, and HSE06's band edges gave E_v = 2.243 eV and a gap of 2.58 eV.

### The dopants' chemical potentials

Each dopant is as rich as it can be without forming its pure element, or one of a few of its binaries with the crystal's elements. Unlike the crystal's own competing phases, these keep their calculated energies. Its other compounds weren't calculated, and any that form first would raise its formation energy, so these values favour dissolving it. The transition levels don't depend on that. A substitute was tried ionised and neutral, and with one more carrier if the neutral one kept its first, since two carriers together can be cheaper than one.

VASP's last line for each pure dopant is this, with the cell that it's for.

```
Zn2     1 F= -.17116649E+02 E0= -.17116188E+02  d E =-.922897E-03
Te3     1 F= -.75736764E+02 E0= -.75736744E+02  d E =-.405979E-04
Zr2     1 F= -.45072217E+02 E0= -.45066985E+02  d E =-.104633E-01
Ag1     1 F= -.21045678E+02 E0= -.21044910E+02  d E =-.153641E-02
La2     1 F= -.59029349E+02 E0= -.59020514E+02  d E =-.176698E-01
H2      1 F= -.67942095E+01 E0= -.67942095E+01  d E =-.125739E-33
```

So for each atom they have −8.5581 eV for Zn, −25.2456 eV for Te, −22.5335 eV for Zr, −21.0449 eV for Ag, −29.5103 eV for La and −3.3971 eV for H.

For the binaries it printed these.

```
Zn2I4       1 F= -.11849438E+03 E0= -.11849438E+03  d E =-.123292E-28
Sc8Te12     1 F= -.42059107E+03 E0= -.42059107E+03  d E =-.106456E-16
Sc2Te2      1 F= -.78115642E+02 E0= -.78105441E+02  d E =-.204020E-01
Sn1Te1      1 F= -.50148101E+02 E0= -.50148101E+02  d E =-.519474E-34
Zr2I8       1 F= -.25043764E+03 E0= -.25043764E+03  d E =-.278826E-13
Zr2I6       1 F= -.20001999E+03 E0= -.20001977E+03  d E =-.432235E-03
Zr4I8       1 F= -.29740668E+03 E0= -.29740668E+03  d E =-.109158E-15
Ag1I1       1 F= -.45876924E+02 E0= -.45876924E+02  d E =-.789228E-16
La2I6       1 F= -.21932640E+03 E0= -.21932640E+03  d E =-.110262E-35
La4I10      1 F= -.38552962E+03 E0= -.38550536E+03  d E =-.485296E-01
La2I2       1 F= -.11292917E+03 E0= -.11292906E+03  d E =-.217224E-03
Sc2H6       1 F= -.47555041E+02 E0= -.47554186E+02  d E =-.171066E-02
Sc1H2       1 F= -.20214695E+02 E0= -.20213524E+02  d E =-.234108E-02
H8I8        1 F= -.22190326E+03 E0= -.22190326E+03  d E =-.967302E-16
```

A binary D_m X_n with a formation energy ΔH from the pure elements allows at most Δμ(D) = (ΔH − n Δμ(X))/m.

| Binary | ΔH (eV for its formula) | Most Δμ of the dopant, I-rich (eV) | Most Δμ of the dopant, I-poor (eV) |
|---|---|---|---|
| ZnI₂ | −2.01 | −1.58 | −0.45 |
| Sc₂Te₃ | −7.24 | 0.99 | −0.14 |
| ScTe | −2.72 | 2.38 | 0.69 |
| SnTe | −0.57 | 0.55 | −0.57 |
| ZrI₄ | −5.32 | −4.46 | −2.21 |
| ZrI₃ | −4.45 | −3.81 | −2.12 |
| ZrI₂ | −3.14 | −2.71 | −1.58 |
| AgI | −0.49 | −0.28 | 0.29 |
| LaI₃ | −7.13 | −6.48 | −4.80 |
| La₂I₅ | −12.03 | −5.48 | −4.07 |
| LaI | −2.61 | −2.40 | −1.84 |
| ScH₃ | −2.50 | 0.87 | 0.30 |
| ScH₂ | −2.33 | 1.38 | 0.54 |
| HI | 0.00 | 0.22 | 0.78 |

The lowest limit counts, and the pure element's is 0.

| Dopant | Δμ, I-rich (eV) | Δμ, I-poor (eV) |
|---|---|---|
| Zn | −1.58, by ZnI₂ | −0.45, by ZnI₂ |
| Te | 0.00, by Te | −0.57, by SnTe |
| Zr | −4.46, by ZrI₄ | −2.21, by ZrI₄ |
| Ag | −0.28, by AgI | 0.00, by Ag |
| La | −6.48, by LaI₃ | −4.80, by LaI₃ |
| H | 0.00, by H | 0.00, by H |

### Choosing each dopant's site

Each was first relaxed on every distinct site, neutral, in the potential PET-MAD, which returned these energies in eV. A star marks a relaxation that hadn't ended. An element's distinct sites are numbered, and so are the voids between the atoms, the widest first.

| Dopant | Sites |
|---|---|
| Zn-on-Sc substitute | Sc1 −234.590; Sc2 −234.697 |
| Te-on-I substitute | I1 −242.715; I2 −242.142; I3 −242.735; I4 −242.196; I5 −242.365; I6 −242.366; I7 −242.150; I8 −242.204 |
| Zr-on-Sc substitute | Sc1 −243.532; Sc2 −243.594 |
| Ag-on-Sn substitute | Sn1 −240.279 |
| La-on-Sn substitute | Sn1 −247.039 |
| H interstitial | void 1 −242.666*; void 2 −242.937*; void 3 −242.652*; void 4 −242.640*; void 5 −242.689*; void 6 −242.632; void 7 −244.262; void 8 −244.169 |

Together these 22 relaxations took 39 s of wall time on 60 CPU cores.

### The dopants, one by one

Each cell's orbitals, correction and error bar are found as for the native defects.

#### The Zn-on-Sc substitute, on site Sc2

##### Charge 0

VASP printed this energy after each step of the relaxation, in eV, and then these last iterations.

```
   1 F= -.15183296E+04 E0= -.15183295E+04  d E =-.365417E-03  mag=     0.9912
   1 F= -.15187174E+04 E0= -.15187173E+04  d E =-.151872E+04  mag=     0.9947
   2 F= -.15187549E+04 E0= -.15187548E+04  d E =-.151875E+04  mag=     0.9964
   3 F= -.15187654E+04 E0= -.15187653E+04  d E =-.151877E+04  mag=     0.9975
   4 F= -.15187712E+04 E0= -.15187712E+04  d E =-.151877E+04  mag=     0.9978
   5 F= -.15187766E+04 E0= -.15187766E+04  d E =-.151878E+04  mag=     0.9980
   6 F= -.15187788E+04 E0= -.15187788E+04  d E =-.151878E+04  mag=     0.9984
   7 F= -.15187801E+04 E0= -.15187801E+04  d E =-.151878E+04  mag=     0.9985
   8 F= -.15187809E+04 E0= -.15187808E+04  d E =-.151878E+04  mag=     0.9982
   1 F= -.15187816E+04 E0= -.15187815E+04  d E =-.991149E-04  mag=     0.9979

       N       E                     dE             d eps       ncg     rms          rms(c)
...
DAV:   4    -0.151878089878E+04    0.58071E-02   -0.48112E-02  1432   0.580E-01    0.341E-01
DAV:   5    -0.151878231750E+04   -0.14187E-02   -0.24610E-02  1616   0.322E-01    0.425E-01
DAV:   6    -0.151878206274E+04    0.25476E-03   -0.24411E-03  1480   0.141E-01    0.337E-01
DAV:   7    -0.151878187322E+04    0.18952E-03   -0.46444E-04   896   0.593E-02    0.232E-01
DAV:   8    -0.151878154483E+04    0.32839E-03   -0.21079E-03  1368   0.107E-01    0.202E-01
DAV:   9    -0.151878158973E+04   -0.44902E-04   -0.11401E-03  1144   0.731E-02
   1 F= -.15187816E+04 E0= -.15187815E+04  d E =-.991149E-04  mag=     0.9979

  free  energy   TOTEN  =     -1518.78158973 eV
  energy  without entropy=    -1518.78149061  energy(sigma->0) =    -1518.78154017
```

It started from PET-MAD's structure, with the bonds round one or two ions bent to hold the extra charge, slightly shaken. In 10 steps F fell by 0.45 eV, E0 ended at −1518.7815 eV, and the largest force ended at 0.043 eV/Å. The cell's moment is 1.00 μB.

Its atoms are Sc 1 to 11, Zn 12, Sn 13 to 18 and I 19 to 66. These are the relaxed atoms nearest to the defect, and any others that moved far or hold much spin, with the moments that VASP found in their spheres.

| Atom | From the defect (Å) | Offset x, y, z (Å) | Moved (Å) | Moment (μB) |
|---|---|---|---|---|
| Zn12 (the defect's) | 0.00 | 0.00 0.00 0.00 | 0.16 | 0.00 |
| I65 | 2.75 | −1.05 −2.17 1.33 | 0.04 | 0.01 |
| I54 | 2.77 | 1.15 1.06 2.28 | 0.05 | 0.01 |
| I24 | 2.81 | −2.27 1.62 0.35 | 0.10 | 0.03 |
| I55 | 2.84 | 2.32 −1.48 −0.72 | 0.06 | 0.03 |
| I53 | 3.03 | −1.11 −0.98 −2.64 | 0.07 | 0.04 |
| I35 | 3.08 | 1.13 2.39 −1.59 | 0.09 | 0.05 |
| Sc9 | 3.93 | 0.06 −1.14 3.76 | 0.07 | 0.00 |
| Sn15 | 4.21 | −3.57 0.72 −2.11 | 0.12 | 0.04 |
| Sn17 | 4.25 | 3.62 0.73 −2.11 | 0.12 | 0.05 |
| Sn16 | 4.71 | 0.07 1.45 −4.48 | 0.10 | 0.05 |
| I36 | 4.99 | −2.34 0.41 4.38 | 0.01 | 0.01 |
| I58 | 5.01 | 2.45 −2.76 3.39 | 0.02 | 0.00 |
| I39 | 5.25 | −4.97 −1.51 −0.72 | 0.05 | 0.02 |

VASP's levels round the last filled one were these, in eV.

```
 spin component 1
 k-point     1 :       0.1880   -0.1880   -0.4170
  band No.  band energies     occupation
    272       2.0415      1.00000
    273       2.1138      1.00000
    274       2.1752      1.00000
    275       2.2256      1.00000
    276       2.2782      1.00000
    277       2.4499      0.99896
    278       4.3736      0.00000
    279       4.4060      0.00000
    280       4.4216      0.00000
    281       4.4340      0.00000
    282       4.4596      0.00000
    283       4.4735      0.00000
 spin component 2
 k-point     1 :       0.1880   -0.1880   -0.4170
  band No.  band energies     occupation
    271       1.8185      1.00000
    272       2.0661      1.00000
    273       2.1428      1.00000
    274       2.2241      1.00000
    275       2.2846      1.00000
    276       2.3516      1.00000
    277       2.5369      0.00104
    278       4.3747      0.00000
    279       4.4075      0.00000
    280       4.4228      0.00000
    281       4.4356      0.00000
    282       4.4630      0.00000
```

The mean potential at the atoms differs from the perfect cell's so that +0.058 eV is added to each, and the perfect cell's highest filled level, 2.462 eV, is taken away. The shares are from VASP's projections on the atoms.

| Spin | Band | Level (eV) | Filling | Atoms spanned | Largest shares |
|---|---|---|---|---|---|
| up | 277 | 0.05 | 1.00 | 34.2 | Sn15 6%, Sn16 6%, Sn17 6% |
| up | 278 | 1.97 | 0.00 | 8.4 | Sc3 22%, Sc5 16%, Sc1 15% |
| down | 276 | −0.05 | 1.00 | 20.6 | Sn15 12%, Sn17 9%, I24 6% |
| down | 277 | 0.13 | 0.00 | 27.9 | Sn16 7%, Sn17 7%, Sn15 6% |

The orbital that holds the hole, or part of it, spans 27.9 atoms and lies near the valence band's edge, so the hole has gone to the band. From this start the defect doesn't localise that carrier, so this isn't counted as a charge state of its own. The carrier is taken as free, which leaves out any weaker binding.

##### Charge −1

VASP printed this energy after each step of the relaxation, in eV, and then these last iterations.

```
   1 F= -.15161049E+04 E0= -.15161049E+04  d E =-.318597E-36
   1 F= -.15162366E+04 E0= -.15162366E+04  d E =-.151624E+04
   2 F= -.15162500E+04 E0= -.15162500E+04  d E =-.151625E+04
   3 F= -.15162548E+04 E0= -.15162548E+04  d E =-.151625E+04
   4 F= -.15162554E+04 E0= -.15162554E+04  d E =-.151626E+04
   5 F= -.15162581E+04 E0= -.15162581E+04  d E =-.151626E+04
   6 F= -.15162629E+04 E0= -.15162629E+04  d E =-.151626E+04
   7 F= -.15162633E+04 E0= -.15162633E+04  d E =-.151626E+04
   8 F= -.15162606E+04 E0= -.15162606E+04  d E =-.151626E+04
   9 F= -.15162634E+04 E0= -.15162634E+04  d E =-.151626E+04
  10 F= -.15162628E+04 E0= -.15162628E+04  d E =-.151626E+04
  11 F= -.15162612E+04 E0= -.15162612E+04  d E =-.151626E+04
  12 F= -.15162614E+04 E0= -.15162614E+04  d E =-.151626E+04
   1 F= -.15162636E+04 E0= -.15162636E+04  d E =-.723440E-51

       N       E                     dE             d eps       ncg     rms          rms(c)
...
DAV:  10    -0.151626476228E+04    0.14648E-02   -0.13520E-03   576   0.120E-01    0.661E-01
DAV:  11    -0.151626379582E+04    0.96646E-03   -0.27873E-03   648   0.983E-02    0.436E-01
DAV:  12    -0.151626397676E+04   -0.18094E-03   -0.10858E-03   552   0.582E-02    0.286E-01
DAV:  13    -0.151626337355E+04    0.60321E-03   -0.29050E-03   624   0.139E-01    0.545E-02
DAV:  14    -0.151626366565E+04   -0.29210E-03   -0.29329E-03   672   0.865E-02    0.196E-01
DAV:  15    -0.151626364997E+04    0.15685E-04   -0.92259E-05   352   0.293E-02
   1 F= -.15162636E+04 E0= -.15162636E+04  d E =-.723440E-51

  free  energy   TOTEN  =     -1516.26364997 eV
  energy  without entropy=    -1516.26364997  energy(sigma->0) =    -1516.26364997
```

At this charge every ion could keep its nominal one. It started from the perfect crystal's positions, slightly shaken. In 14 steps F fell by 0.16 eV, E0 ended at −1516.2637 eV, and the largest force ended at 0.045 eV/Å. Its electrons are even in number, and this run had no unpaired spins.

Its atoms are Sc 1 to 11, Zn 12, Sn 13 to 18 and I 19 to 66. These are the relaxed atoms nearest to the defect, and any others that moved far.

| Atom | From the defect (Å) | Offset x, y, z (Å) | Moved (Å) |
|---|---|---|---|
| Zn12 (the defect's) | 0.00 | 0.00 0.00 0.00 | 0.10 |
| I65 | 2.79 | −1.07 −2.19 1.36 | 0.03 |
| I54 | 2.80 | 1.15 1.02 2.34 | 0.04 |
| I24 | 2.81 | −2.28 1.60 0.41 | 0.09 |
| I55 | 2.82 | 2.27 −1.53 −0.67 | 0.09 |
| I53 | 3.01 | −1.14 −1.04 −2.59 | 0.05 |
| I35 | 3.02 | 1.11 2.37 −1.50 | 0.04 |
| Sc9 | 3.96 | 0.05 −1.17 3.78 | 0.10 |
| Sn15 | 4.19 | −3.58 0.68 −2.07 | 0.12 |
| Sn17 | 4.21 | 3.59 0.69 −2.07 | 0.13 |
| Sn16 | 4.64 | 0.06 1.41 −4.42 | 0.13 |
| I36 | 5.01 | −2.35 0.37 4.41 | 0.02 |
| I58 | 5.06 | 2.44 −2.82 3.42 | 0.03 |
| I39 | 5.30 | −5.02 −1.55 −0.65 | 0.03 |

VASP's levels round the last filled one were these, in eV.

```
 k-point     1 :       0.1880   -0.1880   -0.4170
  band No.  band energies     occupation
    272       2.0489      2.00000
    273       2.1297      2.00000
    274       2.1999      2.00000
    275       2.2606      2.00000
    276       2.3212      2.00000
    277       2.4915      2.00000
    278       4.3560      0.00000
    279       4.3902      0.00000
    280       4.4002      0.00000
    281       4.4232      0.00000
    282       4.4400      0.00000
    283       4.4670      0.00000
```

The mean potential at the atoms differs from the perfect cell's so that +0.030 eV is added to each, and the perfect cell's highest filled level, 2.462 eV, is taken away. The shares are from VASP's projections on the atoms.

| Band | Level (eV) | Filling | Atoms spanned | Largest shares |
|---|---|---|---|---|
| 277 | 0.06 | 1.00 | 30.3 | Sn17 7%, Sn16 6%, I35 6% |
| 278 | 1.92 | 0.00 | 7.4 | Sc3 23%, Sc1 20%, Sc5 15% |

VASP's potentials at the atoms were these, in eV.

```
       1 -53.4935       2 -53.3960       3 -53.5011       4 -53.3874       5 -53.4925
       6 -53.3940       7 -53.4660       8 -53.3889       9 -53.3608      10 -53.4818
      11 -53.4192      12 -41.7469      13-109.6369      14-109.6252      15-109.4372
      16-109.5267      17-109.4402      18-109.6253      19 -97.7187      20 -97.6655
      21 -97.7278      22 -97.6438      23 -97.6076      24 -97.3813      25 -97.8003
      26 -97.6560      27 -97.6560      28 -97.5953      29 -97.6466      30 -97.5681
      31 -97.6253      32 -97.6299      33 -97.6470      34 -97.8146      35 -97.5394
      36 -97.5907      37 -97.8535      38 -97.6569      39 -97.5534      40 -97.5339
      41 -97.7792      42 -97.6429      43 -97.6313      44 -97.4747      45 -97.6513
      46 -97.5591      47 -97.6049      48 -97.6042      49 -97.6322      50 -97.7556
      51 -97.8442      52 -97.6452      53 -97.5475      54 -97.3540      55 -97.3943
      56 -97.5892      57 -97.8224      58 -97.5998      59 -97.5660      60 -97.5774
      61 -97.5779      62 -97.4403      63 -97.6431      64 -97.6202      65 -97.3535
      66 -97.7706
```

The point-charge model gives +0.159 eV for the images. Beyond 6.58 Å the 41 far atoms' potentials differ from the model's by +0.013 V, with a scatter of 0.044 V. So E_corr = 0.159 − (−1)(0.013) = +0.172 eV.

E_defect − E_perfect = −1516.2637 − (−1525.6837) = 9.420 eV.

With the second sampling of k the same atoms gave this.

```
   1 F= -.15162587E+04 E0= -.15162587E+04  d E =-.673010E-12
```

There the difference is −1516.2587 − (−1525.6805) = 9.422 eV. The error bar is √(0.002² + 0.044² + 0.006²), which is rounded to 0.05 eV.

Against the pure elements, with E_F = 0, E_f = 9.420 + (0.172) + (−11.085) − (−8.558) + (−1)(2.243) = 4.82 ± 0.05 eV. It becomes 4.82 + (−5.10) − (−1.58) = 1.30 eV when I-rich and 4.82 + (−3.41) − (−0.45) = 1.86 eV when I-poor.

##### Its transition levels

Only charge −1 counts as a state of its own, so no level is found.

#### The Te-on-I substitute, on site I3

##### Charge +1, with two parallel spins

VASP printed this energy after each step of the relaxation, in eV, and then these last iterations.

```
   1 F= -.15278737E+04 E0= -.15278737E+04  d E =-.185091E-07  mag=     2.0000
   1 F= -.15279827E+04 E0= -.15279827E+04  d E =-.152798E+04  mag=     2.0000
   2 F= -.15280100E+04 E0= -.15280100E+04  d E =-.152801E+04  mag=     2.0000
   3 F= -.15280164E+04 E0= -.15280164E+04  d E =-.152802E+04  mag=     2.0000
   4 F= -.15280183E+04 E0= -.15280183E+04  d E =-.152802E+04  mag=     2.0000
   1 F= -.15280194E+04 E0= -.15280194E+04  d E =-.261917E-12  mag=     2.0000

       N       E                     dE             d eps       ncg     rms          rms(c)
...
DAV:   4    -0.152801847432E+04    0.36843E-02   -0.64211E-02  1360   0.493E-01    0.299E-01
DAV:   5    -0.152801974761E+04   -0.12733E-02   -0.18387E-02  1408   0.224E-01    0.443E-01
DAV:   6    -0.152801967669E+04    0.70923E-04   -0.20424E-03  1368   0.116E-01    0.320E-01
DAV:   7    -0.152801953256E+04    0.14413E-03   -0.33923E-04   696   0.653E-02    0.264E-01
DAV:   8    -0.152801938606E+04    0.14650E-03   -0.17536E-03  1296   0.894E-02    0.161E-01
DAV:   9    -0.152801940455E+04   -0.18495E-04   -0.70799E-04  1032   0.556E-02
   1 F= -.15280194E+04 E0= -.15280194E+04  d E =-.261917E-12  mag=     2.0000

  free  energy   TOTEN  =     -1528.01940455 eV
  energy  without entropy=    -1528.01940455  energy(sigma->0) =    -1528.01940455
```

It has 2 holes more than the nominal charges would give. It started from the neutral state's atoms. In 6 steps F fell by 0.15 eV, E0 ended at −1528.0194 eV, and the largest force ended at 0.023 eV/Å. The cell's moment was held at 2.00 μB.

Its atoms are Sc 1 to 12, Sn 13 to 18, Te 19 and I 20 to 66. These are the relaxed atoms nearest to the defect, and any others that moved far or hold much spin, with the moments that VASP found in their spheres.

| Atom | From the defect (Å) | Offset x, y, z (Å) | Moved (Å) | Moment (μB) |
|---|---|---|---|---|
| Te19 (the defect's) | 0.00 | 0.00 0.00 0.00 | 0.21 | 0.33 |
| Sn15 | 2.92 | −2.42 1.52 0.59 | 0.17 | 0.18 |
| Sc10 | 3.00 | 1.16 1.00 2.58 | 0.05 | 0.01 |
| Sn16 | 3.01 | 1.12 2.19 −1.72 | 0.22 | 0.17 |
| I55 | 4.01 | 3.45 −0.62 1.94 | 0.09 | 0.03 |
| I57 | 4.09 | 2.35 −3.03 −1.43 | 0.05 | 0.01 |
| I36 | 4.16 | 2.26 3.31 1.14 | 0.11 | 0.02 |
| I25 | 4.20 | −1.25 2.61 3.04 | 0.10 | 0.04 |
| I65 | 4.21 | 0.03 −1.21 4.03 | 0.09 | 0.01 |
| I52 | 4.29 | −1.38 −3.87 1.21 | 0.04 | 0.01 |
| I40 | 4.35 | −3.82 −0.63 1.99 | 0.09 | 0.05 |
| I60 | 4.37 | −1.15 −2.56 −3.34 | 0.08 | 0.00 |
| I51 | 4.38 | −3.59 0.74 −2.39 | 0.10 | 0.03 |
| I26 | 4.43 | −1.31 4.03 −1.31 | 0.15 | 0.06 |
| I45 | 6.02 | 2.46 4.51 −3.14 | 0.20 | 0.11 |

VASP's levels round the last filled one were these, in eV.

```
 spin component 1
 k-point     1 :       0.1880   -0.1880   -0.4170
  band No.  band energies     occupation
    271       2.1021      1.00000
    272       2.1466      1.00000
    273       2.2309      1.00000
    274       2.2905      1.00000
    275       2.3841      1.00000
    276       2.5413      1.00000
    277       4.4313      0.00000
    278       4.4627      0.00000
    279       4.4831      0.00000
    280       4.4957      0.00000
    281       4.5097      0.00000
    282       4.5238      0.00000
 spin component 2
 k-point     1 :       0.1880   -0.1880   -0.4170
  band No.  band energies     occupation
    269       1.8056      1.00000
    270       1.9044      1.00000
    271       2.1270      1.00000
    272       2.1618      1.00000
    273       2.2523      1.00000
    274       2.3802      1.00000
    275       2.7659      0.00000
    276       2.8893      0.00000
    277       4.4398      0.00000
    278       4.4719      0.00000
    279       4.4881      0.00000
    280       4.4994      0.00000
```

The mean potential at the atoms differs from the perfect cell's so that +0.030 eV is added to each, and the perfect cell's highest filled level, 2.462 eV, is taken away. The shares are from VASP's projections on the atoms.

| Spin | Band | Level (eV) | Filling | Atoms spanned | Largest shares |
|---|---|---|---|---|---|
| up | 276 | 0.11 | 1.00 | 22 | Sn16 12%, Te19 10%, Sn15 8% |
| up | 277 | 2.00 | 0.00 | 6.1 | Sc4 27%, Sc3 23%, Sc5 14% |
| down | 274 | −0.05 | 1.00 | 26.3 | Sn18 9%, Sn13 7%, I35 6% |
| down | 275 | 0.33 | 0.00 | 9.6 | Te19 21%, Sn15 17%, Sn16 12% |
| down | 276 | 0.46 | 0.00 | 11.3 | Te19 18%, Sn16 15%, Sn15 12% |

VASP's potentials at the atoms were these, in eV.

```
       1 -53.3554       2 -53.3532       3 -53.4113       4 -53.4710       5 -53.3876
       6 -53.4095       7 -53.3845       8 -53.3906       9 -53.4115      10 -53.3290
      11 -53.3573      12 -53.3430      13-109.5446      14-109.5667      15-109.9575
      16-109.9818      17-109.5682      18-109.5225      19 -96.0356      20 -97.9380
      21 -97.5044      22 -97.7590      23 -97.4863      24 -97.5137      25 -97.7382
      26 -98.0340      27 -97.5000      28 -97.4809      29 -97.5902      30 -97.4654
      31 -97.5385      32 -97.5939      33 -97.5571      34 -97.4890      35 -97.7338
      36 -97.8656      37 -97.4942      38 -97.7676      39 -97.5277      40 -97.7759
      41 -97.5154      42 -97.7702      43 -97.4992      44 -97.5040      45 -97.6529
      46 -97.4965      47 -97.4966      48 -97.5087      49 -97.5720      50 -97.5741
      51 -97.8990      52 -97.7582      53 -97.4637      54 -97.5500      55 -97.6149
      56 -97.5559      57 -97.7800      58 -97.4819      59 -97.4866      60 -97.5096
      61 -97.4973      62 -97.7180      63 -97.4869      64 -97.4845      65 -97.5538
      66 -97.9496
```

The point-charge model gives +0.159 eV for the images. Beyond 6.58 Å the 39 far atoms' potentials differ from the model's by +0.032 V, with a scatter of 0.030 V. So E_corr = 0.159 − (+1)(0.032) = +0.127 eV.

E_defect − E_perfect = −1528.0194 − (−1525.6837) = −2.336 eV.

With the second sampling of k the same atoms gave this.

```
   1 F= -.15280355E+04 E0= -.15280355E+04  d E =-.100397E-13  mag=     1.9997
```

There the difference is −1528.0355 − (−1525.6805) = −2.355 eV. The error bar is √(0.019² + 0.030² + 0.001²), which is rounded to 0.04 eV.

Against the pure elements, with E_F = 0, E_f = −2.336 + (0.127) + (−24.341) − (−25.246) + (+1)(2.243) = 0.94 ± 0.04 eV. It becomes 0.94 + (−0.22) − (0.00) = 0.72 eV when I-rich and 0.94 + (−0.78) − (−0.57) = 0.73 eV when I-poor.

##### Charge +1, another start, started with one Sn oxidised by two

VASP printed this energy after each step of the relaxation, in eV, and then these last iterations.

```
   1 F= -.15272225E+04 E0= -.15272225E+04  d E =-.754910E-11
   1 F= -.15278499E+04 E0= -.15278499E+04  d E =-.152785E+04
   2 F= -.15279452E+04 E0= -.15279452E+04  d E =-.152795E+04
   3 F= -.15279748E+04 E0= -.15279748E+04  d E =-.152797E+04
   4 F= -.15279851E+04 E0= -.15279851E+04  d E =-.152799E+04
   5 F= -.15279913E+04 E0= -.15279913E+04  d E =-.152799E+04
   6 F= -.15279941E+04 E0= -.15279941E+04  d E =-.152799E+04
   7 F= -.15279960E+04 E0= -.15279960E+04  d E =-.152800E+04
   8 F= -.15279975E+04 E0= -.15279975E+04  d E =-.152800E+04
   1 F= -.15279991E+04 E0= -.15279991E+04  d E =-.372018E-12

       N       E                     dE             d eps       ncg     rms          rms(c)
...
DAV:   7    -0.152799941650E+04    0.41245E-03   -0.72405E-04   528   0.763E-02    0.519E-01
DAV:   8    -0.152799895471E+04    0.46180E-03   -0.60913E-03   608   0.175E-01    0.166E-01
DAV:   9    -0.152799983928E+04   -0.88457E-03   -0.72304E-03   688   0.167E-01    0.544E-01
DAV:  10    -0.152799924920E+04    0.59007E-03   -0.34390E-04   368   0.776E-02    0.411E-01
DAV:  11    -0.152799903382E+04    0.21538E-03   -0.14502E-03   648   0.645E-02    0.267E-01
DAV:  12    -0.152799910159E+04   -0.67773E-04   -0.18495E-04   336   0.313E-02
   1 F= -.15279991E+04 E0= -.15279991E+04  d E =-.372018E-12

  free  energy   TOTEN  =     -1527.99910159 eV
  energy  without entropy=    -1527.99910159  energy(sigma->0) =    -1527.99910159
```

It has 2 holes more than the nominal charges would give. It started from the atoms of charge 0, with that cation's neighbours drawn in. In 10 steps F fell by 0.78 eV, E0 ended at −1527.9991 eV, and the largest force ended at 0.026 eV/Å. Its electrons are even in number, and this run had no unpaired spins.

Its atoms are Sc 1 to 12, Sn 13 to 18, Te 19 and I 20 to 66. These are the relaxed atoms nearest to the defect, and any others that moved far.

| Atom | From the defect (Å) | Offset x, y, z (Å) | Moved (Å) |
|---|---|---|---|
| Te19 (the defect's) | 0.00 | 0.00 0.00 0.00 | 0.13 |
| Sn15 | 2.83 | −2.31 1.54 0.53 | 0.31 |
| Sc10 | 2.96 | 1.17 1.01 2.53 | 0.06 |
| Sn16 | 3.11 | 1.08 2.34 −1.74 | 0.21 |
| I55 | 4.02 | 3.48 −0.57 1.93 | 0.05 |
| I57 | 4.02 | 2.31 −2.95 −1.48 | 0.07 |
| I25 | 4.19 | −1.27 2.63 3.01 | 0.07 |
| I65 | 4.19 | 0.05 −1.19 4.02 | 0.03 |
| I36 | 4.20 | 2.25 3.35 1.16 | 0.04 |
| I52 | 4.22 | −1.37 −3.82 1.16 | 0.07 |
| I40 | 4.24 | −3.76 −0.56 1.88 | 0.19 |
| I60 | 4.37 | −1.18 −2.47 −3.41 | 0.09 |
| I51 | 4.40 | −3.61 0.83 −2.38 | 0.17 |
| I66 | 4.47 | 3.63 0.83 −2.48 | 0.18 |
| I20 | 5.89 | −4.81 3.21 1.08 | 0.39 |

VASP's levels round the last filled one were these, in eV.

```
 k-point     1 :       0.1880   -0.1880   -0.4170
  band No.  band energies     occupation
    270       1.8848      2.00000
    271       2.1116      2.00000
    272       2.1611      2.00000
    273       2.2537      2.00000
    274       2.3631      2.00000
    275       2.5359      2.00000
    276       2.7696      0.00000
    277       4.4157      0.00000
    278       4.4662      0.00000
    279       4.4739      0.00000
    280       4.4864      0.00000
    281       4.5079      0.00000
```

The mean potential at the atoms differs from the perfect cell's so that +0.035 eV is added to each, and the perfect cell's highest filled level, 2.462 eV, is taken away. The shares are from VASP's projections on the atoms.

| Band | Level (eV) | Filling | Atoms spanned | Largest shares |
|---|---|---|---|---|
| 275 | 0.11 | 1.00 | 12.2 | Te19 17%, Sn16 17%, I45 8% |
| 276 | 0.34 | 0.00 | 10.6 | Sn15 22%, Te19 15%, I20 9% |

VASP's potentials at the atoms were these, in eV.

```
       1 -53.3667       2 -53.3547       3 -53.4432       4 -53.4546       5 -53.4183
       6 -53.4593       7 -53.3901       8 -53.3575       9 -53.3854      10 -53.2770
      11 -53.3557      12 -53.3575      13-109.5713      14-109.5827      15-110.2599
      16-109.6558      17-109.5719      18-109.5038      19 -95.8545      20 -98.0915
      21 -97.5430      22 -97.7577      23 -97.5095      24 -97.5286      25 -97.8449
      26 -97.9675      27 -97.5295      28 -97.4924      29 -97.5434      30 -97.4700
      31 -97.4817      32 -97.5761      33 -97.5727      34 -97.5239      35 -97.7410
      36 -97.8216      37 -97.4964      38 -97.7673      39 -97.5679      40 -97.9497
      41 -97.5391      42 -97.7544      43 -97.5211      44 -97.5125      45 -97.4376
      46 -97.5253      47 -97.5296      48 -97.5067      49 -97.5372      50 -97.6508
      51 -97.9395      52 -97.7456      53 -97.4827      54 -97.5535      55 -97.6427
      56 -97.6401      57 -97.7971      58 -97.4989      59 -97.4803      60 -97.4884
      61 -97.4964      62 -97.5330      63 -97.4902      64 -97.4889      65 -97.5403
      66 -97.9105
```

The point-charge model gives +0.159 eV for the images. Beyond 6.58 Å the 39 far atoms' potentials differ from the model's by +0.041 V, with a scatter of 0.035 V. So E_corr = 0.159 − (+1)(0.041) = +0.118 eV.

E_defect − E_perfect = −1527.9991 − (−1525.6837) = −2.315 eV.

With the second sampling of k the same atoms gave this.

```
   1 F= -.15280159E+04 E0= -.15280159E+04  d E =-.610394E-14
```

There the difference is −1528.0159 − (−1525.6805) = −2.335 eV. The error bar is √(0.020² + 0.035² + 0.002²), which is rounded to 0.04 eV.

Against the pure elements, with E_F = 0, E_f = −2.315 + (0.118) + (−24.341) − (−25.246) + (+1)(2.243) = 0.95 ± 0.04 eV. It becomes 0.95 + (−0.22) − (0.00) = 0.73 eV when I-rich and 0.95 + (−0.78) − (−0.57) = 0.74 eV when I-poor. The first start shown for this charge has a formation energy lower by 0.011 eV, and that one counts.

##### Charge 0

VASP printed this energy after each step of the relaxation, in eV, and then these last iterations.

```
   1 F= -.15252104E+04 E0= -.15252104E+04  d E =-.408179E-11  mag=     1.0000
   1 F= -.15253091E+04 E0= -.15253091E+04  d E =-.152531E+04  mag=     0.9998
   2 F= -.15253293E+04 E0= -.15253293E+04  d E =-.152533E+04  mag=     0.9993
   3 F= -.15253349E+04 E0= -.15253349E+04  d E =-.152533E+04  mag=     1.0000
   1 F= -.15253375E+04 E0= -.15253375E+04  d E =-.911009E-20  mag=     1.0000

       N       E                     dE             d eps       ncg     rms          rms(c)
...
DAV:   6    -0.152533936953E+04    0.59267E-03   -0.10377E-02  1512   0.270E-01    0.748E-01
DAV:   7    -0.152533891864E+04    0.45088E-03   -0.12962E-03  1184   0.101E-01    0.634E-01
DAV:   8    -0.152533771528E+04    0.12034E-02   -0.35557E-03  1312   0.134E-01    0.276E-01
DAV:   9    -0.152533765906E+04    0.56226E-04   -0.36427E-03  1496   0.138E-01    0.379E-01
DAV:  10    -0.152533746059E+04    0.19847E-03   -0.11501E-03  1096   0.725E-02    0.296E-01
DAV:  11    -0.152533745183E+04    0.87528E-05   -0.22571E-04   672   0.369E-02
   1 F= -.15253375E+04 E0= -.15253375E+04  d E =-.911009E-20  mag=     1.0000

  free  energy   TOTEN  =     -1525.33745183 eV
  energy  without entropy=    -1525.33745183  energy(sigma->0) =    -1525.33745183
```

It has 1 hole more than the nominal charges would give. It started from PET-MAD's structure, with the bonds round one or two ions bent to hold the extra charge, slightly shaken. In 5 steps F fell by 0.13 eV, E0 ended at −1525.3374 eV, and the largest force ended at 0.028 eV/Å. The cell's moment is 1.00 μB.

Its atoms are Sc 1 to 12, Sn 13 to 18, Te 19 and I 20 to 66. These are the relaxed atoms nearest to the defect, and any others that moved far or hold much spin, with the moments that VASP found in their spheres.

| Atom | From the defect (Å) | Offset x, y, z (Å) | Moved (Å) | Moment (μB) |
|---|---|---|---|---|
| Te19 (the defect's) | 0.00 | 0.00 0.00 0.00 | 0.14 | 0.16 |
| Sc10 | 2.92 | 1.08 1.05 2.50 | 0.06 | 0.01 |
| Sn15 | 2.93 | −2.41 1.60 0.51 | 0.22 | 0.05 |
| Sn16 | 3.02 | 1.03 2.24 −1.74 | 0.27 | 0.12 |
| I55 | 4.03 | 3.46 −0.55 2.00 | 0.03 | 0.01 |
| I57 | 4.05 | 2.32 −2.98 −1.47 | 0.02 | 0.00 |
| I65 | 4.18 | 0.00 −1.18 4.01 | 0.04 | 0.01 |
| I36 | 4.18 | 2.20 3.37 1.13 | 0.07 | 0.01 |
| I25 | 4.24 | −1.27 2.64 3.07 | 0.01 | 0.01 |
| I52 | 4.24 | −1.46 −3.81 1.17 | 0.02 | 0.00 |
| I60 | 4.36 | −1.18 −2.49 −3.38 | 0.05 | 0.00 |
| I40 | 4.38 | −3.89 −0.54 1.94 | 0.07 | 0.03 |
| I66 | 4.49 | 3.64 0.79 −2.50 | 0.12 | 0.03 |
| I51 | 4.50 | −3.64 0.81 −2.52 | 0.03 | 0.01 |

VASP's levels round the last filled one were these, in eV.

```
 spin component 1
 k-point     1 :       0.1880   -0.1880   -0.4170
  band No.  band energies     occupation
    271       2.1013      1.00000
    272       2.1585      1.00000
    273       2.2430      1.00000
    274       2.3270      1.00000
    275       2.4852      1.00000
    276       2.6078      1.00000
    277       4.4238      0.00000
    278       4.4526      0.00000
    279       4.4593      0.00000
    280       4.4731      0.00000
    281       4.4964      0.00000
    282       4.5063      0.00000
 spin component 2
 k-point     1 :       0.1880   -0.1880   -0.4170
  band No.  band energies     occupation
    270       1.9431      1.00000
    271       2.1128      1.00000
    272       2.1706      1.00000
    273       2.2523      1.00000
    274       2.3546      1.00000
    275       2.6023      1.00000
    276       2.8667      0.00000
    277       4.4252      0.00000
    278       4.4551      0.00000
    279       4.4609      0.00000
    280       4.4742      0.00000
    281       4.4993      0.00000
```

The mean potential at the atoms differs from the perfect cell's so that +0.011 eV is added to each, and the perfect cell's highest filled level, 2.462 eV, is taken away. The shares are from VASP's projections on the atoms.

| Spin | Band | Level (eV) | Filling | Atoms spanned | Largest shares |
|---|---|---|---|---|---|
| up | 276 | 0.16 | 1.00 | 17.3 | Sn15 14%, Te19 12%, Sn16 8% |
| up | 277 | 1.97 | 0.00 | 10.1 | Sc3 16%, Sc1 15%, Sc5 12% |
| down | 275 | 0.15 | 1.00 | 10.4 | Te19 20%, Sn15 18%, Sn16 7% |
| down | 276 | 0.42 | 0.00 | 10.3 | Te19 19%, Sn16 19%, I45 10% |

E_defect − E_perfect = −1525.3374 − (−1525.6837) = 0.346 eV.

With the second sampling of k the same atoms gave this.

```
   1 F= -.15253428E+04 E0= -.15253428E+04  d E =-.130438E-11  mag=     0.9999
```

There the difference is −1525.3428 − (−1525.6805) = 0.338 eV. The error bar is √(0.009² + 0.001²), which is rounded to 0.01 eV.

Against the pure elements, with E_F = 0, E_f = 0.346 + (−24.341) − (−25.246) = 1.25 ± 0.01 eV. It becomes 1.25 + (−0.22) − (0.00) = 1.04 eV when I-rich and 1.25 + (−0.78) − (−0.57) = 1.05 eV when I-poor.

##### Charge −1

VASP printed this energy after each step of the relaxation, in eV, and then these last iterations.

```
   1 F= -.15220828E+04 E0= -.15220828E+04  d E =-.455287E-35
   1 F= -.15224722E+04 E0= -.15224722E+04  d E =-.152247E+04
   2 F= -.15225303E+04 E0= -.15225303E+04  d E =-.152253E+04
   3 F= -.15225425E+04 E0= -.15225425E+04  d E =-.152254E+04
   4 F= -.15225455E+04 E0= -.15225455E+04  d E =-.152255E+04
   5 F= -.15225473E+04 E0= -.15225473E+04  d E =-.152255E+04
   6 F= -.15225480E+04 E0= -.15225480E+04  d E =-.152255E+04
   1 F= -.15225483E+04 E0= -.15225483E+04  d E =-.133833E-19

       N       E                     dE             d eps       ncg     rms          rms(c)
DAV:   1    -0.152260271197E+04   -0.15226E+04   -0.15732E+00   632   0.438E+00    0.201E+00
DAV:   2    -0.152256067216E+04    0.42040E-01   -0.16914E-01   672   0.156E+00    0.786E-01
DAV:   3    -0.152254847991E+04    0.12192E-01   -0.42186E-02   784   0.763E-01    0.441E-01
DAV:   4    -0.152254794265E+04    0.53726E-03   -0.17376E-02   752   0.259E-01    0.154E-01
DAV:   5    -0.152254830164E+04   -0.35899E-03   -0.47087E-03   680   0.140E-01    0.236E-01
DAV:   6    -0.152254825223E+04    0.49406E-04   -0.22648E-04   336   0.548E-02
   1 F= -.15225483E+04 E0= -.15225483E+04  d E =-.133833E-19

  free  energy   TOTEN  =     -1522.54825223 eV
  energy  without entropy=    -1522.54825223  energy(sigma->0) =    -1522.54825223
```

At this charge every ion could keep its nominal one. It started from the perfect crystal's positions, slightly shaken. In 8 steps F fell by 0.47 eV, E0 ended at −1522.5483 eV, and the largest force ended at 0.033 eV/Å. Its electrons are even in number, and this run had no unpaired spins.

Its atoms are Sc 1 to 12, Sn 13 to 18, Te 19 and I 20 to 66. These are the relaxed atoms nearest to the defect, and any others that moved far.

| Atom | From the defect (Å) | Offset x, y, z (Å) | Moved (Å) |
|---|---|---|---|
| Te19 (the defect's) | 0.00 | 0.00 0.00 0.00 | 0.09 |
| Sc10 | 2.85 | 1.06 1.05 2.42 | 0.12 |
| Sn15 | 2.91 | −2.39 1.61 0.46 | 0.21 |
| Sn16 | 3.04 | 1.11 2.26 −1.70 | 0.30 |
| I55 | 4.03 | 3.49 −0.54 1.94 | 0.00 |
| I57 | 4.07 | 2.36 −2.95 −1.50 | 0.02 |
| I65 | 4.17 | 0.04 −1.18 4.00 | 0.02 |
| I52 | 4.21 | −1.43 −3.79 1.17 | 0.01 |
| I25 | 4.22 | −1.24 2.66 3.03 | 0.02 |
| I36 | 4.24 | 2.26 3.39 1.16 | 0.04 |
| I60 | 4.34 | −1.12 −2.46 −3.40 | 0.03 |
| I40 | 4.42 | −3.92 −0.54 1.96 | 0.03 |
| I51 | 4.52 | −3.62 0.80 −2.59 | 0.03 |
| I66 | 4.64 | 3.79 0.80 −2.56 | 0.03 |

VASP's levels round the last filled one were these, in eV.

```
 k-point     1 :       0.1880   -0.1880   -0.4170
  band No.  band energies     occupation
    271       2.1001      2.00000
    272       2.1781      2.00000
    273       2.2501      2.00000
    274       2.3443      2.00000
    275       2.5957      2.00000
    276       2.7242      2.00000
    277       4.3837      0.00000
    278       4.4226      0.00000
    279       4.4278      0.00000
    280       4.4455      0.00000
    281       4.4688      0.00000
    282       4.4824      0.00000
```

The mean potential at the atoms differs from the perfect cell's so that −0.010 eV is added to each, and the perfect cell's highest filled level, 2.462 eV, is taken away. The shares are from VASP's projections on the atoms.

| Band | Level (eV) | Filling | Atoms spanned | Largest shares |
|---|---|---|---|---|
| 275 | 0.12 | 1.00 | 10.3 | Te19 22%, Sn15 14%, Sn16 12% |
| 276 | 0.25 | 1.00 | 13.2 | Te19 17%, Sn16 12%, Sn15 12% |
| 277 | 1.91 | 0.00 | 6.6 | Sc1 28%, Sc11 18%, Sc3 16% |

VASP's potentials at the atoms were these, in eV.

```
       1 -53.4789       2 -53.4004       3 -53.4626       4 -53.3202       5 -53.4555
       6 -53.3049       7 -53.4359       8 -53.2486       9 -53.4098      10 -52.9919
      11 -53.4674      12 -53.3678      13-109.6051      14-109.5579      15-109.1626
      16-109.2917      17-109.5595      18-109.5670      19 -95.0727      20 -97.5005
      21 -97.6216      22 -97.8018      23 -97.6410      24 -97.5870      25 -97.4281
      26 -97.7036      27 -97.6303      28 -97.6258      29 -97.5219      30 -97.6353
      31 -97.4813      32 -97.5944      33 -97.5843      34 -97.6213      35 -97.7705
      36 -97.7579      37 -97.5991      38 -97.7843      39 -97.6012      40 -97.4218
      41 -97.5447      42 -97.7533      43 -97.6124      44 -97.5908      45 -97.0924
      46 -97.6228      47 -97.4740      48 -97.5616      49 -97.5381      50 -97.5590
      51 -97.7368      52 -97.7887      53 -97.6393      54 -97.4395      55 -97.4721
      56 -97.5202      57 -97.7925      58 -97.6006      59 -97.5901      60 -97.5561
      61 -97.5698      62 -97.4077      63 -97.6127      64 -97.6015      65 -97.5202
      66 -97.7089
```

The point-charge model gives +0.159 eV for the images. Beyond 6.58 Å the 38 far atoms' potentials differ from the model's by −0.015 V, with a scatter of 0.036 V. So E_corr = 0.159 − (−1)(−0.015) = +0.144 eV.

E_defect − E_perfect = −1522.5483 − (−1525.6837) = 3.135 eV.

With the second sampling of k the same atoms gave this.

```
   1 F= -.15225497E+04 E0= -.15225497E+04  d E =-.667114E-39
```

There the difference is −1522.5497 − (−1525.6805) = 3.131 eV. The error bar is √(0.005² + 0.036² + 0.002²), which is rounded to 0.04 eV.

Against the pure elements, with E_F = 0, E_f = 3.135 + (0.144) + (−24.341) − (−25.246) + (−1)(2.243) = 1.94 ± 0.04 eV. It becomes 1.94 + (−0.22) − (0.00) = 1.73 eV when I-rich and 1.94 + (−0.78) − (−0.57) = 1.74 eV when I-poor.

##### Its transition levels

Its lowest states cross where E_F = (1.25 − (0.94))/1 = 0.31 eV, from +1 to 0 and E_F = (1.94 − (1.25))/1 = 0.69 eV, from 0 to −1.

#### The Zr-on-Sc substitute, on site Sc2

##### Charge +1

VASP printed this energy after each step of the relaxation, in eV, and then these last iterations.

```
   1 F= -.15392418E+04 E0= -.15392418E+04  d E =-.882725E-18
   1 F= -.15393420E+04 E0= -.15393420E+04  d E =-.153934E+04
   2 F= -.15393721E+04 E0= -.15393721E+04  d E =-.153937E+04
   3 F= -.15393767E+04 E0= -.15393767E+04  d E =-.153938E+04
   1 F= -.15393778E+04 E0= -.15393778E+04  d E =-.281622E-39

       N       E                     dE             d eps       ncg     rms          rms(c)
...
DAV:   6    -0.153937885450E+04    0.84805E-03   -0.58424E-03   760   0.226E-01    0.738E-01
DAV:   7    -0.153937868570E+04    0.16881E-03   -0.66532E-04   536   0.594E-02    0.665E-01
DAV:   8    -0.153937794995E+04    0.73575E-03   -0.98492E-04   528   0.878E-02    0.510E-01
DAV:   9    -0.153937761663E+04    0.33332E-03   -0.48784E-03   704   0.167E-01    0.190E-01
DAV:  10    -0.153937781501E+04   -0.19838E-03   -0.31673E-03   568   0.988E-02    0.122E-01
DAV:  11    -0.153937781325E+04    0.17620E-05   -0.11626E-04   320   0.353E-02
   1 F= -.15393778E+04 E0= -.15393778E+04  d E =-.281622E-39

  free  energy   TOTEN  =     -1539.37781325 eV
  energy  without entropy=    -1539.37781325  energy(sigma->0) =    -1539.37781325
```

At this charge every ion could keep its nominal one. It started from the perfect crystal's positions, slightly shaken. In 5 steps F fell by 0.14 eV, E0 ended at −1539.3778 eV, and the largest force ended at 0.034 eV/Å. Its electrons are even in number, and this run had no unpaired spins.

Its atoms are Sc 1 to 11, Zr 12, Sn 13 to 18 and I 19 to 66. These are the relaxed atoms nearest to the defect, and any others that moved far.

| Atom | From the defect (Å) | Offset x, y, z (Å) | Moved (Å) |
|---|---|---|---|
| Zr12 (the defect's) | 0.00 | 0.00 0.00 0.00 | 0.01 |
| I35 | 2.86 | 1.10 2.28 −1.34 | 0.05 |
| I24 | 2.86 | −2.35 1.55 0.50 | 0.03 |
| I53 | 2.87 | −1.13 −1.09 −2.41 | 0.05 |
| I55 | 2.88 | 2.35 −1.57 −0.58 | 0.04 |
| I54 | 2.88 | 1.16 0.96 2.46 | 0.02 |
| I65 | 2.88 | −1.08 −2.22 1.48 | 0.01 |
| Sc9 | 4.23 | 0.05 −1.27 4.04 | 0.09 |
| Sn15 | 4.35 | −3.76 0.67 −2.09 | 0.10 |
| Sn17 | 4.38 | 3.79 0.69 −2.09 | 0.10 |
| Sn16 | 4.73 | 0.08 1.41 −4.52 | 0.06 |
| I36 | 5.09 | −2.33 0.31 4.51 | 0.01 |
| I58 | 5.13 | 2.42 −2.84 3.51 | 0.01 |
| I40 | 5.29 | 5.03 1.58 0.47 | 0.02 |

VASP's levels round the last filled one were these, in eV.

```
 k-point     1 :       0.1880   -0.1880   -0.4170
  band No.  band energies     occupation
    271       2.0596      2.00000
    272       2.1369      2.00000
    273       2.2003      2.00000
    274       2.2601      2.00000
    275       2.3043      2.00000
    276       2.4886      2.00000
    277       4.0590      0.00000
    278       4.1412      0.00000
    279       4.1727      0.00000
    280       4.5010      0.00000
    281       4.5314      0.00000
    282       4.5433      0.00000
```

The mean potential at the atoms differs from the perfect cell's so that −0.034 eV is added to each, and the perfect cell's highest filled level, 2.462 eV, is taken away. The shares are from VASP's projections on the atoms.

| Band | Level (eV) | Filling | Atoms spanned | Largest shares |
|---|---|---|---|---|
| 276 | −0.01 | 1.00 | 35.2 | Sn13 7%, Sn18 6%, Sn14 5% |
| 277 | 1.56 | 0.00 | 1.8 | Zr12 75%, Sc9 6%, I35 4% |
| 278 | 1.64 | 0.00 | 1.8 | Zr12 74%, Sc9 5%, I24 3% |
| 279 | 1.68 | 0.00 | 1.6 | Zr12 79%, I24 3%, I55 3% |

VASP's potentials at the atoms were these, in eV.

```
       1 -53.3102       2 -53.3058       3 -53.3036       4 -53.3056       5 -53.3111
       6 -53.3063       7 -53.3384       8 -53.3088       9 -53.4077      10 -53.3240
      11 -53.2876      12 -87.7916      13-109.4566      14-109.4630      15-109.6302
      16-109.5311      17-109.6257      18-109.4588      19 -97.7548      20 -97.4263
      21 -97.7756      22 -97.4530      23 -97.4521      24 -97.7666      25 -97.7017
      26 -97.4332      27 -97.4266      28 -97.4515      29 -97.4474      30 -97.4414
      31 -97.4471      32 -97.4526      33 -97.4446      34 -97.6724      35 -97.9969
      36 -97.4932      37 -97.6604      38 -97.4473      39 -97.4951      40 -97.4740
      41 -97.7531      42 -97.4384      43 -97.4518      44 -97.5223      45 -97.4329
      46 -97.4427      47 -97.4757      48 -97.4589      49 -97.4671      50 -97.7526
      51 -97.6484      52 -97.4353      53 -98.0111      54 -97.8074      55 -97.7557
      56 -97.4330      57 -97.6965      58 -97.4868      59 -97.5141      60 -97.4666
      61 -97.5231      62 -97.5116      63 -97.4560      64 -97.4577      65 -97.7997
      66 -97.7037
```

The point-charge model gives +0.159 eV for the images. Beyond 6.58 Å the 41 far atoms' potentials differ from the model's by −0.025 V, with a scatter of 0.034 V. So E_corr = 0.159 − (+1)(−0.025) = +0.184 eV.

E_defect − E_perfect = −1539.3778 − (−1525.6837) = −13.694 eV.

With the second sampling of k the same atoms gave this.

```
   1 F= -.15393752E+04 E0= -.15393752E+04  d E =-.109666E-63
```

There the difference is −1539.3752 − (−1525.6805) = −13.695 eV. The error bar is √(0.001² + 0.034² + 0.001²), which is rounded to 0.04 eV.

Against the pure elements, with E_F = 0, E_f = −13.694 + (0.184) + (−11.085) − (−22.533) + (+1)(2.243) = 0.18 ± 0.04 eV. It becomes 0.18 + (−5.10) − (−4.46) = −0.46 eV when I-rich and 0.18 + (−3.41) − (−2.21) = −1.02 eV when I-poor.

##### Charge 0

VASP printed this energy after each step of the relaxation, in eV, and then these last iterations.

```
   1 F= -.15352339E+04 E0= -.15352339E+04  d E =-.380601E-48  mag=     1.0000
   1 F= -.15353651E+04 E0= -.15353651E+04  d E =-.153537E+04  mag=     1.0000
   2 F= -.15354756E+04 E0= -.15354756E+04  d E =-.153548E+04  mag=     0.9998
   3 F= -.15354816E+04 E0= -.15354816E+04  d E =-.153548E+04  mag=     0.9999
   4 F= -.15354901E+04 E0= -.15354901E+04  d E =-.153549E+04  mag=     1.0000
   5 F= -.15354920E+04 E0= -.15354920E+04  d E =-.153549E+04  mag=     1.0001
   6 F= -.15354937E+04 E0= -.15354937E+04  d E =-.153549E+04  mag=     1.0000
   1 F= -.15354940E+04 E0= -.15354940E+04  d E =-.467532E-15  mag=     1.0000

       N       E                     dE             d eps       ncg     rms          rms(c)
...
DAV:   5    -0.153549602205E+04    0.20484E-03   -0.42869E-02  1600   0.412E-01    0.563E-01
DAV:   6    -0.153549550101E+04    0.52104E-03   -0.62456E-03  1672   0.181E-01    0.423E-01
DAV:   7    -0.153549505676E+04    0.44425E-03   -0.11746E-03  1200   0.737E-02    0.260E-01
DAV:   8    -0.153549415900E+04    0.89776E-03   -0.39427E-03  1320   0.177E-01    0.323E-01
DAV:   9    -0.153549408117E+04    0.77824E-04   -0.24839E-03  1408   0.106E-01    0.243E-01
DAV:  10    -0.153549404681E+04    0.34366E-04   -0.36074E-04   768   0.458E-02
   1 F= -.15354940E+04 E0= -.15354940E+04  d E =-.467532E-15  mag=     1.0000

  free  energy   TOTEN  =     -1535.49404681 eV
  energy  without entropy=    -1535.49404681  energy(sigma->0) =    -1535.49404681
```

It has 1 electron more than the nominal charges would give. It started from PET-MAD's structure, with the bonds round one or two ions bent to hold the extra charge, slightly shaken. In 8 steps F fell by 0.26 eV, E0 ended at −1535.4941 eV, and the largest force ended at 0.024 eV/Å. The cell's moment is 1.00 μB.

Its atoms are Sc 1 to 11, Zr 12, Sn 13 to 18 and I 19 to 66. These are the relaxed atoms nearest to the defect, and any others that moved far or hold much spin, with the moments that VASP found in their spheres.

| Atom | From the defect (Å) | Offset x, y, z (Å) | Moved (Å) | Moment (μB) |
|---|---|---|---|---|
| Zr12 (the defect's) | 0.00 | 0.00 0.00 0.00 | 0.13 | 0.57 |
| I54 | 2.89 | 1.20 1.09 2.39 | 0.10 | 0.00 |
| I65 | 2.89 | −1.15 −2.27 1.37 | 0.12 | 0.00 |
| I24 | 2.90 | −2.37 1.62 0.41 | 0.03 | −0.01 |
| I55 | 2.91 | 2.36 −1.57 −0.67 | 0.04 | −0.01 |
| I35 | 2.98 | 1.11 2.33 −1.48 | 0.02 | 0.00 |
| I53 | 2.99 | −1.14 −1.03 −2.56 | 0.01 | 0.00 |
| Sc9 | 3.92 | 0.04 −1.16 3.74 | 0.11 | 0.11 |
| Sn15 | 4.34 | −3.69 0.69 −2.18 | 0.05 | 0.00 |
| Sn17 | 4.36 | 3.71 0.72 −2.17 | 0.02 | 0.00 |
| Sn16 | 4.78 | 0.06 1.44 −4.56 | 0.01 | 0.01 |
| I36 | 4.99 | −2.35 0.38 4.38 | 0.03 | 0.00 |
| I58 | 5.01 | 2.43 −2.79 3.37 | 0.04 | 0.00 |
| I40 | 5.29 | 5.03 1.62 0.37 | 0.02 | 0.00 |

VASP's levels round the last filled one were these, in eV.

```
 spin component 1
 k-point     1 :       0.1880   -0.1880   -0.4170
  band No.  band energies     occupation
    272       2.1704      1.00000
    273       2.1936      1.00000
    274       2.2611      1.00000
    275       2.3154      1.00000
    276       2.4978      1.00000
    277       3.7477      1.00000
    278       4.4693      0.00000
    279       4.4942      0.00000
    280       4.5161      0.00000
    281       4.5320      0.00000
    282       4.5457      0.00000
    283       4.5739      0.00000
 spin component 2
 k-point     1 :       0.1880   -0.1880   -0.4170
  band No.  band energies     occupation
    271       2.0950      1.00000
    272       2.1754      1.00000
    273       2.1954      1.00000
    274       2.2680      1.00000
    275       2.3254      1.00000
    276       2.5023      1.00000
    277       4.4928      0.00000
    278       4.5214      0.00000
    279       4.5409      0.00000
    280       4.5484      0.00000
    281       4.5795      0.00000
    282       4.5927      0.00000
```

The mean potential at the atoms differs from the perfect cell's so that −0.048 eV is added to each, and the perfect cell's highest filled level, 2.462 eV, is taken away. The shares are from VASP's projections on the atoms.

| Spin | Band | Level (eV) | Filling | Atoms spanned | Largest shares |
|---|---|---|---|---|---|
| up | 277 | 1.24 | 1.00 | 2.1 | Zr12 67%, Sc9 14%, I54 3% |
| up | 278 | 1.96 | 0.00 | 7 | Zr12 31%, Sc3 13%, Sc1 11% |
| down | 276 | −0.01 | 1.00 | 40.8 | Sn16 5%, Sn18 4%, Sn13 4% |
| down | 277 | 1.98 | 0.00 | 7.6 | Sc3 25%, Sc1 16%, Sc5 14% |

E_defect − E_perfect = −1535.4941 − (−1525.6837) = −9.810 eV.

With the second sampling of k the same atoms gave this.

```
   1 F= -.15354896E+04 E0= -.15354896E+04  d E =-.754154E-12  mag=     1.0001
```

There the difference is −1535.4896 − (−1525.6805) = −9.809 eV. The error bar is √(0.001² + 0.001²), which is rounded to 0.01 eV.

Against the pure elements, with E_F = 0, E_f = −9.810 + (−11.085) − (−22.533) = 1.64 ± 0.01 eV. It becomes 1.64 + (−5.10) − (−4.46) = 1.00 eV when I-rich and 1.64 + (−3.41) − (−2.21) = 0.43 eV when I-poor.

##### Charge −1, with two parallel spins

VASP printed this energy after each step of the relaxation, in eV, and then these last iterations.

```
   1 F= -.15310241E+04 E0= -.15310213E+04  d E =-.542269E-02  mag=     2.0000
   1 F= -.15310624E+04 E0= -.15310619E+04  d E =-.153106E+04  mag=     2.0000
   2 F= -.15310799E+04 E0= -.15310798E+04  d E =-.153108E+04  mag=     2.0000
   3 F= -.15310854E+04 E0= -.15310853E+04  d E =-.153109E+04  mag=     2.0000
   4 F= -.15310869E+04 E0= -.15310868E+04  d E =-.153109E+04  mag=     2.0000
   1 F= -.15310876E+04 E0= -.15310876E+04  d E =-.228845E-04  mag=     2.0000

       N       E                     dE             d eps       ncg     rms          rms(c)
...
DAV:   6    -0.153108555308E+04    0.15722E-01   -0.74788E-02  1784   0.658E-01    0.682E-01
DAV:   7    -0.153108732256E+04   -0.17695E-02   -0.23900E-02  1792   0.285E-01    0.499E-01
DAV:   8    -0.153108761701E+04   -0.29445E-03   -0.51370E-03  1832   0.156E-01    0.367E-01
DAV:   9    -0.153108725278E+04    0.36423E-03   -0.66294E-03  1528   0.169E-01    0.139E-01
DAV:  10    -0.153108751662E+04   -0.26384E-03   -0.46452E-03  1616   0.147E-01    0.158E-01
DAV:  11    -0.153108761165E+04   -0.95030E-04   -0.91509E-04  1000   0.551E-02
   1 F= -.15310876E+04 E0= -.15310876E+04  d E =-.228845E-04  mag=     2.0000

  free  energy   TOTEN  =     -1531.08761165 eV
  energy  without entropy=    -1531.08758876  energy(sigma->0) =    -1531.08760021
```

It has 2 electrons more than the nominal charges would give. It started from the neutral state's atoms. In 6 steps F fell by 0.06 eV, E0 ended at −1531.0876 eV, and the largest force ended at 0.040 eV/Å. The cell's moment was held at 2.00 μB.

Its atoms are Sc 1 to 11, Zr 12, Sn 13 to 18 and I 19 to 66. These are the relaxed atoms nearest to the defect, and any others that moved far or hold much spin, with the moments that VASP found in their spheres.

| Atom | From the defect (Å) | Offset x, y, z (Å) | Moved (Å) | Moment (μB) |
|---|---|---|---|---|
| Zr12 (the defect's) | 0.00 | 0.00 0.00 0.00 | 0.22 | 0.92 |
| I65 | 2.88 | −1.18 −2.29 1.28 | 0.18 | −0.01 |
| I54 | 2.89 | 1.24 1.17 2.33 | 0.17 | −0.01 |
| I24 | 2.94 | −2.39 1.69 0.32 | 0.02 | −0.01 |
| I55 | 2.96 | 2.38 −1.56 −0.79 | 0.08 | −0.01 |
| I35 | 3.03 | 1.11 2.36 −1.56 | 0.05 | 0.00 |
| I53 | 3.04 | −1.14 −1.00 −2.63 | 0.03 | 0.00 |
| Sc9 | 3.72 | 0.03 −1.09 3.55 | 0.22 | 0.29 |
| Sn15 | 4.33 | −3.66 0.73 −2.20 | 0.06 | 0.01 |
| Sn17 | 4.34 | 3.66 0.72 −2.21 | 0.05 | 0.01 |
| Sn16 | 4.83 | 0.04 1.47 −4.60 | 0.06 | 0.01 |
| I36 | 4.91 | −2.39 0.43 4.27 | 0.05 | 0.00 |
| I58 | 4.94 | 2.43 −2.77 3.28 | 0.06 | 0.00 |
| I40 | 5.30 | 5.03 1.66 0.29 | 0.02 | 0.00 |

VASP's levels round the last filled one were these, in eV.

```
 spin component 1
 k-point     1 :       0.1880   -0.1880   -0.4170
  band No.  band energies     occupation
    273       2.1938      1.00000
    274       2.2581      1.00000
    275       2.3132      1.00000
    276       2.4949      1.00000
    277       4.0016      1.00000
    278       4.3819      0.99979
    279       4.4815      0.00021
    280       4.5210      0.00000
    281       4.5382      0.00000
    282       4.5676      0.00000
    283       4.5834      0.00000
    284       4.6094      0.00000
 spin component 2
 k-point     1 :       0.1880   -0.1880   -0.4170
  band No.  band energies     occupation
    271       2.0911      1.00000
    272       2.1686      1.00000
    273       2.2032      1.00000
    274       2.2638      1.00000
    275       2.3198      1.00000
    276       2.5050      1.00000
    277       4.5208      0.00000
    278       4.5391      0.00000
    279       4.5711      0.00000
    280       4.5875      0.00000
    281       4.6053      0.00000
    282       4.6220      0.00000
```

The mean potential at the atoms differs from the perfect cell's so that −0.066 eV is added to each, and the perfect cell's highest filled level, 2.462 eV, is taken away. The shares are from VASP's projections on the atoms.

| Spin | Band | Level (eV) | Filling | Atoms spanned | Largest shares |
|---|---|---|---|---|---|
| up | 277 | 1.47 | 1.00 | 2.8 | Zr12 51%, Sc9 31%, I54 4% |
| up | 278 | 1.85 | 1.00 | 2.5 | Zr12 62%, Sc9 5%, Sc3 4% |
| up | 279 | 1.95 | 0.00 | 7.3 | Sc3 27%, Sc5 16%, Sc4 14% |
| down | 276 | −0.02 | 1.00 | 39.5 | Sn16 5%, Sn17 5%, Sn15 4% |
| down | 277 | 1.99 | 0.00 | 7.5 | Sc3 21%, Sc5 20%, Sc6 14% |

VASP's potentials at the atoms were these, in eV.

```
       1 -53.2936       2 -53.3228       3 -53.3219       4 -53.2828       5 -53.3241
       6 -53.3190       7 -53.2589       8 -53.2897       9 -52.5615      10 -53.2621
      11 -53.3314      12 -85.6467      13-109.5760      14-109.5635      15-109.4854
      16-109.5019      17-109.4989      18-109.5563      19 -97.7226      20 -97.5244
      21 -97.7262      22 -97.5232      23 -97.5415      24 -97.4290      25 -97.7453
      26 -97.5136      27 -97.5172      28 -97.5391      29 -97.4640      30 -97.5099
      31 -97.5261      32 -97.5362      33 -97.5291      34 -97.7607      35 -97.5956
      36 -97.3688      37 -97.7759      38 -97.5372      39 -97.5257      40 -97.5129
      41 -97.7464      42 -97.4923      43 -97.4639      44 -97.4730      45 -97.5229
      46 -97.5178      47 -97.4807      48 -97.4884      49 -97.5247      50 -97.7432
      51 -97.7656      52 -97.4974      53 -97.5967      54 -97.3855      55 -97.4505
      56 -97.5238      57 -97.7592      58 -97.3814      59 -97.2632      60 -97.5277
      61 -97.2696      62 -97.4598      63 -97.5102      64 -97.4933      65 -97.4223
      66 -97.7210
```

The point-charge model gives +0.159 eV for the images. Beyond 6.58 Å the 41 far atoms' potentials differ from the model's by −0.087 V, with a scatter of 0.043 V. So E_corr = 0.159 − (−1)(−0.087) = +0.072 eV.

E_defect − E_perfect = −1531.0876 − (−1525.6837) = −5.404 eV.

With the second sampling of k the same atoms gave this.

```
   1 F= -.15310809E+04 E0= -.15310809E+04  d E =-.944490E-04  mag=     1.9997
```

There the difference is −1531.0809 − (−1525.6805) = −5.400 eV. The error bar is √(0.003² + 0.043² + 0.001²), which is rounded to 0.05 eV.

Against the pure elements, with E_F = 0, E_f = −5.404 + (0.072) + (−11.085) − (−22.533) + (−1)(2.243) = 3.87 ± 0.05 eV. It becomes 3.87 + (−5.10) − (−4.46) = 3.23 eV when I-rich and 3.87 + (−3.41) − (−2.21) = 2.67 eV when I-poor.

##### Charge −1, another start

VASP printed this energy after each step of the relaxation, in eV, and then these last iterations.

```
   1 F= -.15307494E+04 E0= -.15307435E+04  d E =-.116693E-01
   1 F= -.15308501E+04 E0= -.15308479E+04  d E =-.153085E+04
   2 F= -.15309101E+04 E0= -.15309101E+04  d E =-.153091E+04
   3 F= -.15309293E+04 E0= -.15309293E+04  d E =-.153093E+04
   4 F= -.15309338E+04 E0= -.15309338E+04  d E =-.153093E+04
   5 F= -.15309358E+04 E0= -.15309358E+04  d E =-.153094E+04
   1 F= -.15309361E+04 E0= -.15309361E+04  d E =-.698688E-08

       N       E                     dE             d eps       ncg     rms          rms(c)
DAV:   1    -0.153103862890E+04   -0.15310E+04   -0.25133E+00   640   0.545E+00    0.269E+00
DAV:   2    -0.153095740036E+04    0.81229E-01   -0.31201E-01   672   0.198E+00    0.945E-01
DAV:   3    -0.153093693557E+04    0.20465E-01   -0.80514E-02   776   0.949E-01    0.490E-01
DAV:   4    -0.153093635639E+04    0.57919E-03   -0.32898E-02   776   0.350E-01    0.244E-01
DAV:   5    -0.153093605297E+04    0.30342E-03   -0.10819E-02   752   0.204E-01    0.221E-01
DAV:   6    -0.153093609121E+04   -0.38243E-04   -0.95421E-04   472   0.765E-02
   1 F= -.15309361E+04 E0= -.15309361E+04  d E =-.698688E-08

  free  energy   TOTEN  =     -1530.93609121 eV
  energy  without entropy=    -1530.93609120  energy(sigma->0) =    -1530.93609120
```

It has 2 electrons more than the nominal charges would give. It started from the neutral state's atoms. In 7 steps F fell by 0.19 eV, E0 ended at −1530.9361 eV, and the largest force ended at 0.024 eV/Å. Its electrons are even in number, and this run had no unpaired spins.

Its atoms are Sc 1 to 11, Zr 12, Sn 13 to 18 and I 19 to 66. These are the relaxed atoms nearest to the defect, and any others that moved far.

| Atom | From the defect (Å) | Offset x, y, z (Å) | Moved (Å) |
|---|---|---|---|
| Zr12 (the defect's) | 0.00 | 0.00 0.00 0.00 | 0.36 |
| I54 | 2.84 | 1.28 1.29 2.18 | 0.26 |
| I65 | 2.84 | −1.25 −2.31 1.09 | 0.26 |
| I24 | 2.92 | −2.38 1.67 0.25 | 0.09 |
| I55 | 2.93 | 2.36 −1.52 −0.84 | 0.11 |
| I35 | 3.07 | 1.08 2.35 −1.64 | 0.10 |
| I53 | 3.08 | −1.12 −0.97 −2.70 | 0.09 |
| Sc9 | 3.39 | 0.02 −1.01 3.24 | 0.41 |
| Sn15 | 4.39 | −3.63 0.74 −2.35 | 0.09 |
| Sn17 | 4.40 | 3.64 0.77 −2.35 | 0.06 |
| I36 | 4.79 | −2.40 0.48 4.12 | 0.08 |
| I58 | 4.79 | 2.44 −2.72 3.10 | 0.10 |
| Sn16 | 4.94 | 0.05 1.49 −4.71 | 0.09 |
| I40 | 5.30 | 5.02 1.69 0.15 | 0.02 |

VASP's levels round the last filled one were these, in eV.

```
 k-point     1 :       0.1880   -0.1880   -0.4170
  band No.  band energies     occupation
    272       2.1523      2.00000
    273       2.1730      2.00000
    274       2.2365      2.00000
    275       2.3076      2.00000
    276       2.4942      2.00000
    277       4.3244      2.00000
    278       4.4792      0.00000
    279       4.5222      0.00000
    280       4.5427      0.00000
    281       4.5697      0.00000
    282       4.6008      0.00000
    283       4.6134      0.00000
```

The mean potential at the atoms differs from the perfect cell's so that −0.072 eV is added to each, and the perfect cell's highest filled level, 2.462 eV, is taken away. The shares are from VASP's projections on the atoms.

| Band | Level (eV) | Filling | Atoms spanned | Largest shares |
|---|---|---|---|---|
| 277 | 1.79 | 1.00 | 3 | Zr12 49%, Sc9 31%, I54 3% |
| 278 | 1.94 | 0.00 | 5.4 | Sc3 33%, Sc4 19%, Sc1 14% |

VASP's potentials at the atoms were these, in eV.

```
       1 -53.3474       2 -53.3258       3 -53.3903       4 -53.3454       5 -53.3014
       6 -53.3263       7 -53.1740       8 -53.2823       9 -52.0144      10 -53.1935
      11 -53.3391      12 -86.1034      13-109.5917      14-109.5783      15-109.5846
      16-109.4910      17-109.5869      18-109.5485      19 -97.7212      20 -97.5211
      21 -97.7220      22 -97.5382      23 -97.5623      24 -97.5949      25 -97.7621
      26 -97.5427      27 -97.5292      28 -97.5514      29 -97.4369      30 -97.4895
      31 -97.5462      32 -97.5577      33 -97.5491      34 -97.7541      35 -97.6054
      36 -97.2826      37 -97.7749      38 -97.5366      39 -97.5644      40 -97.5512
      41 -97.7719      42 -97.4710      43 -97.4164      44 -97.4618      45 -97.5340
      46 -97.5179      47 -97.4453      48 -97.4675      49 -97.5315      50 -97.7873
      51 -97.7807      52 -97.4860      53 -97.6186      54 -97.3635      55 -97.6045
      56 -97.5431      57 -97.7722      58 -97.2969      59 -97.1137      60 -97.5227
      61 -97.1132      62 -97.4564      63 -97.4887      64 -97.4577      65 -97.3702
      66 -97.7190
```

The point-charge model gives +0.159 eV for the images. Beyond 6.58 Å the 39 far atoms' potentials differ from the model's by −0.088 V, with a scatter of 0.060 V. So E_corr = 0.159 − (−1)(−0.088) = +0.071 eV.

E_defect − E_perfect = −1530.9361 − (−1525.6837) = −5.252 eV.

With the second sampling of k the same atoms gave this.

```
   1 F= -.15309286E+04 E0= -.15309286E+04  d E =-.692847E-08
```

There the difference is −1530.9286 − (−1525.6805) = −5.248 eV. The error bar is √(0.004² + 0.060² + 0.001²), which is rounded to 0.06 eV.

Against the pure elements, with E_F = 0, E_f = −5.252 + (0.071) + (−11.085) − (−22.533) + (−1)(2.243) = 4.02 ± 0.06 eV. It becomes 4.02 + (−5.10) − (−4.46) = 3.38 eV when I-rich and 4.02 + (−3.41) − (−2.21) = 2.82 eV when I-poor. The first start shown for this charge has a formation energy lower by 0.150 eV, and that one counts.

##### Its transition levels

Its lowest states cross where E_F = (1.64 − (0.18))/1 = 1.46 eV, from +1 to 0 and E_F = (3.87 − (1.64))/1 = 2.24 eV, from 0 to −1.

#### The Ag-on-Sn substitute, on site Sn1

##### Charge 0

VASP printed this energy after each step of the relaxation, in eV, and then these last iterations.

```
   1 F= -.15203175E+04 E0= -.15203171E+04  d E =-.815027E-03  mag=     0.9799
   1 F= -.15209104E+04 E0= -.15209099E+04  d E =-.152091E+04  mag=     0.9801
   2 F= -.15209598E+04 E0= -.15209594E+04  d E =-.152096E+04  mag=     0.9780
   3 F= -.15209721E+04 E0= -.15209718E+04  d E =-.152097E+04  mag=     0.9809
   4 F= -.15209783E+04 E0= -.15209780E+04  d E =-.152098E+04  mag=     0.9833
   5 F= -.15209832E+04 E0= -.15209829E+04  d E =-.152098E+04  mag=     0.9823
   6 F= -.15209880E+04 E0= -.15209877E+04  d E =-.152099E+04  mag=     0.9870
   7 F= -.15209946E+04 E0= -.15209943E+04  d E =-.152099E+04  mag=     0.9898
   8 F= -.15210015E+04 E0= -.15210013E+04  d E =-.152100E+04  mag=     0.9893
   9 F= -.15210061E+04 E0= -.15210059E+04  d E =-.152101E+04  mag=     0.9900
  10 F= -.15210106E+04 E0= -.15210105E+04  d E =-.152101E+04  mag=     0.9928
  11 F= -.15210112E+04 E0= -.15210110E+04  d E =-.152101E+04  mag=     0.9942
  12 F= -.15210145E+04 E0= -.15210143E+04  d E =-.152101E+04  mag=     0.9924
  13 F= -.15210142E+04 E0= -.15210140E+04  d E =-.152101E+04  mag=     0.9914
  14 F= -.15210163E+04 E0= -.15210162E+04  d E =-.152102E+04  mag=     0.9930
   1 F= -.15210168E+04 E0= -.15210166E+04  d E =-.295269E-03  mag=     0.9930

       N       E                     dE             d eps       ncg     rms          rms(c)
DAV:   1    -0.152108418912E+04   -0.15211E+04   -0.21811E+00  1208   0.463E+00    0.267E+00
DAV:   2    -0.152103558962E+04    0.48599E-01   -0.23800E-01  1352   0.180E+00    0.870E-01
DAV:   3    -0.152101734701E+04    0.18243E-01   -0.57852E-02  1336   0.794E-01    0.446E-01
DAV:   4    -0.152101626169E+04    0.10853E-02   -0.25474E-02  1360   0.330E-01    0.170E-01
DAV:   5    -0.152101679381E+04   -0.53212E-03   -0.62806E-03  1264   0.143E-01    0.255E-01
DAV:   6    -0.152101676809E+04    0.25720E-04   -0.56489E-04   888   0.706E-02
   1 F= -.15210168E+04 E0= -.15210166E+04  d E =-.295269E-03  mag=     0.9930

  free  energy   TOTEN  =     -1521.01676809 eV
  energy  without entropy=    -1521.01647282  energy(sigma->0) =    -1521.01662045
```

It started from PET-MAD's structure, with the bonds round one or two ions bent to hold the extra charge, slightly shaken. In 16 steps F fell by 0.70 eV, E0 ended at −1521.0166 eV, and the largest force ended at 0.027 eV/Å. The cell's moment is 0.99 μB.

Its atoms are Sc 1 to 12, Ag 13, Sn 14 to 18 and I 19 to 66. These are the relaxed atoms nearest to the defect, and any others that moved far or hold much spin, with the moments that VASP found in their spheres.

| Atom | From the defect (Å) | Offset x, y, z (Å) | Moved (Å) | Moment (μB) |
|---|---|---|---|---|
| Ag13 (the defect's) | 0.00 | 0.00 0.00 0.00 | 0.65 | 0.05 |
| I55 | 2.81 | −1.42 −2.26 0.90 | 0.29 | 0.03 |
| I40 | 2.82 | 1.39 1.34 2.05 | 0.21 | 0.03 |
| I21 | 2.86 | 2.32 −1.29 −1.07 | 0.30 | 0.05 |
| I35 | 2.87 | −2.30 1.72 −0.08 | 0.40 | 0.04 |
| I66 | 3.78 | −1.11 −0.57 −3.56 | 0.14 | 0.03 |
| Sc2 | 3.85 | 3.58 −0.31 1.41 | 0.13 | 0.00 |
| Sc10 | 3.86 | −3.58 −0.50 1.37 | 0.19 | 0.00 |
| I41 | 3.89 | 1.20 2.70 −2.54 | 0.09 | 0.02 |
| I54 | 4.63 | −2.52 0.55 3.85 | 0.09 | 0.01 |
| I33 | 4.65 | 2.57 −2.59 2.87 | 0.06 | 0.01 |
| Sn17 | 4.78 | −3.60 1.02 −2.96 | 0.08 | 0.04 |
| Sn18 | 4.83 | 3.66 1.00 −2.98 | 0.09 | 0.04 |
| I53 | 5.15 | −4.81 −1.47 −1.10 | 0.10 | 0.02 |

VASP's levels round the last filled one were these, in eV.

```
 spin component 1
 k-point     1 :       0.1880   -0.1880   -0.4170
  band No.  band energies     occupation
    270       2.0259      1.00000
    271       2.0671      1.00000
    272       2.1142      1.00000
    273       2.2255      1.00000
    274       2.2667      1.00000
    275       2.4106      0.99653
    276       4.3562      0.00000
    277       4.3820      0.00000
    278       4.3987      0.00000
    279       4.4025      0.00000
    280       4.4260      0.00000
    281       4.4403      0.00000
 spin component 2
 k-point     1 :       0.1880   -0.1880   -0.4170
  band No.  band energies     occupation
    269       1.9359      1.00000
    270       2.0573      1.00000
    271       2.1293      1.00000
    272       2.1482      1.00000
    273       2.2829      1.00000
    274       2.3269      1.00000
    275       2.4870      0.00347
    276       4.3569      0.00000
    277       4.3829      0.00000
    278       4.4002      0.00000
    279       4.4034      0.00000
    280       4.4274      0.00000
```

The mean potential at the atoms differs from the perfect cell's so that +0.071 eV is added to each, and the perfect cell's highest filled level, 2.462 eV, is taken away. The shares are from VASP's projections on the atoms.

| Spin | Band | Level (eV) | Filling | Atoms spanned | Largest shares |
|---|---|---|---|---|---|
| up | 275 | 0.02 | 1.00 | 36.1 | Sn18 6%, Sn17 5%, Ag13 5% |
| up | 276 | 1.97 | 0.00 | 9.9 | Sc3 17%, Sc1 15%, Sc5 14% |
| down | 274 | −0.06 | 1.00 | 27.1 | Sn17 9%, Sn18 8%, I35 4% |
| down | 275 | 0.10 | 0.00 | 29.2 | Ag13 8%, Sn17 7%, Sn18 6% |

The orbital that holds the hole, or part of it, spans 29.2 atoms and lies near the valence band's edge, so the hole has gone to the band. From this start the defect doesn't localise that carrier, so this isn't counted as a charge state of its own. The carrier is taken as free, which leaves out any weaker binding.

##### Charge −1

VASP printed this energy after each step of the relaxation, in eV, and then these last iterations.

```
   1 F= -.15182990E+04 E0= -.15182990E+04  d E =-.119752E-45
   1 F= -.15184995E+04 E0= -.15184995E+04  d E =-.151850E+04
   2 F= -.15185303E+04 E0= -.15185303E+04  d E =-.151853E+04
   3 F= -.15185405E+04 E0= -.15185405E+04  d E =-.151854E+04
   4 F= -.15185441E+04 E0= -.15185441E+04  d E =-.151854E+04
   5 F= -.15185457E+04 E0= -.15185457E+04  d E =-.151855E+04
   6 F= -.15185470E+04 E0= -.15185470E+04  d E =-.151855E+04
   7 F= -.15185438E+04 E0= -.15185438E+04  d E =-.151854E+04
   8 F= -.15185493E+04 E0= -.15185493E+04  d E =-.151855E+04
   9 F= -.15185501E+04 E0= -.15185501E+04  d E =-.151855E+04
   1 F= -.15185513E+04 E0= -.15185513E+04  d E =-.430607E-45

       N       E                     dE             d eps       ncg     rms          rms(c)
...
DAV:   2    -0.151858633842E+04    0.10114E+00   -0.62773E-01   784   0.263E+00    0.134E+00
DAV:   3    -0.151855451640E+04    0.31822E-01   -0.88954E-02   680   0.968E-01    0.852E-01
DAV:   4    -0.151854800961E+04    0.65068E-02   -0.94983E-02   664   0.711E-01    0.332E-01
DAV:   5    -0.151855148931E+04   -0.34797E-02   -0.39556E-02   672   0.368E-01    0.562E-01
DAV:   6    -0.151855134311E+04    0.14619E-03   -0.34690E-03   728   0.147E-01    0.492E-01
DAV:   7    -0.151855126757E+04    0.75545E-04   -0.20525E-04   344   0.408E-02
   1 F= -.15185513E+04 E0= -.15185513E+04  d E =-.430607E-45

  free  energy   TOTEN  =     -1518.55126757 eV
  energy  without entropy=    -1518.55126757  energy(sigma->0) =    -1518.55126757
```

At this charge every ion could keep its nominal one. It started from the perfect crystal's positions, slightly shaken. In 11 steps F fell by 0.25 eV, E0 ended at −1518.5513 eV, and the largest force ended at 0.024 eV/Å. Its electrons are even in number, and this run had no unpaired spins.

Its atoms are Sc 1 to 12, Ag 13, Sn 14 to 18 and I 19 to 66. These are the relaxed atoms nearest to the defect, and any others that moved far.

| Atom | From the defect (Å) | Offset x, y, z (Å) | Moved (Å) |
|---|---|---|---|
| Ag13 (the defect's) | 0.00 | 0.00 0.00 0.00 | 0.22 |
| I55 | 2.90 | −1.34 −2.26 1.23 | 0.12 |
| I40 | 2.91 | 1.34 1.11 2.33 | 0.07 |
| I35 | 2.97 | −2.42 1.69 0.35 | 0.21 |
| I21 | 2.98 | 2.45 −1.54 −0.70 | 0.18 |
| I66 | 3.37 | −1.00 −0.77 −3.13 | 0.15 |
| I41 | 3.49 | 1.20 2.53 −2.10 | 0.13 |
| Sc10 | 4.00 | −3.54 −0.61 1.76 | 0.19 |
| Sc2 | 4.01 | 3.57 −0.49 1.77 | 0.16 |
| Sn17 | 4.47 | −3.58 0.83 −2.55 | 0.08 |
| Sn18 | 4.57 | 3.71 0.84 −2.55 | 0.09 |
| Sc8 | 4.79 | 0.08 1.49 −4.56 | 0.08 |
| I54 | 4.97 | −2.50 0.41 4.27 | 0.06 |
| I33 | 5.03 | 2.59 −2.77 3.30 | 0.04 |

VASP's levels round the last filled one were these, in eV.

```
 k-point     1 :       0.1880   -0.1880   -0.4170
  band No.  band energies     occupation
    270       2.0900      2.00000
    271       2.1498      2.00000
    272       2.1800      2.00000
    273       2.3166      2.00000
    274       2.3317      2.00000
    275       2.4234      2.00000
    276       4.3327      0.00000
    277       4.3668      0.00000
    278       4.3714      0.00000
    279       4.3831      0.00000
    280       4.4062      0.00000
    281       4.4155      0.00000
```

The mean potential at the atoms differs from the perfect cell's so that +0.047 eV is added to each, and the perfect cell's highest filled level, 2.462 eV, is taken away. The shares are from VASP's projections on the atoms.

| Band | Level (eV) | Filling | Atoms spanned | Largest shares |
|---|---|---|---|---|
| 275 | 0.01 | 1.00 | 29.3 | Ag13 9%, I21 6%, Sn18 5% |
| 276 | 1.92 | 0.00 | 7.8 | Sc5 22%, Sc3 20%, Sc7 13% |

VASP's potentials at the atoms were these, in eV.

```
       1 -53.5055       2 -53.3307       3 -53.5283       4 -53.4065       5 -53.5292
       6 -53.4306       7 -53.5266       8 -53.4013       9 -53.5066      10 -53.3418
      11 -53.5117      12 -53.4079      13 -79.5127      14-109.6177      15-109.6433
      16-109.6104      17-109.5645      18-109.5583      19 -97.8333      20 -97.6872
      21 -97.5903      22 -97.5736      23 -97.5362      24 -97.5361      25 -97.7772
      26 -97.6704      27 -97.6728      28 -97.6108      29 -97.6664      30 -97.5752
      31 -97.6577      32 -97.6588      33 -97.6033      34 -97.7805      35 -97.6222
      36 -97.6622      37 -97.8397      38 -97.6705      39 -97.5800      40 -97.0918
      41 -97.6598      42 -97.6544      43 -97.6750      44 -97.5750      45 -97.6889
      46 -97.5972      47 -97.6422      48 -97.6227      49 -97.6507      50 -97.8076
      51 -97.8231      52 -97.6515      53 -97.8237      54 -97.6196      55 -97.0941
      56 -97.5771      57 -97.8163      58 -97.6477      59 -97.6523      60 -97.4793
      61 -97.6588      62 -97.4890      63 -97.6674      64 -97.6370      65 -97.5685
      66 -97.6773
```

The point-charge model gives +0.159 eV for the images. Beyond 6.58 Å the 36 far atoms' potentials differ from the model's by +0.034 V, with a scatter of 0.034 V. So E_corr = 0.159 − (−1)(0.034) = +0.193 eV.

E_defect − E_perfect = −1518.5513 − (−1525.6837) = 7.132 eV.

With the second sampling of k the same atoms gave this.

```
   1 F= -.15185551E+04 E0= -.15185551E+04  d E =-.776769E-14
```

There the difference is −1518.5551 − (−1525.6805) = 7.125 eV. The error bar is √(0.007² + 0.034² + 0.001²), which is rounded to 0.04 eV.

Against the pure elements, with E_F = 0, E_f = 7.132 + (0.193) + (−24.336) − (−21.045) + (−1)(2.243) = 1.79 ± 0.04 eV. It becomes 1.79 + (−1.12) − (−0.28) = 0.95 eV when I-rich and 1.79 + (0.01) − (0.00) = 1.80 eV when I-poor.

##### Its transition levels

Only charge −1 counts as a state of its own, so no level is found.

#### The La-on-Sn substitute, on site Sn1

##### Charge +1

VASP printed this energy after each step of the relaxation, in eV, and then these last iterations.

```
   1 F= -.15382822E+04 E0= -.15382822E+04  d E =-.285379E-36
   1 F= -.15384635E+04 E0= -.15384635E+04  d E =-.153846E+04
   2 F= -.15384906E+04 E0= -.15384906E+04  d E =-.153849E+04
   3 F= -.15384973E+04 E0= -.15384973E+04  d E =-.153850E+04
   4 F= -.15384998E+04 E0= -.15384998E+04  d E =-.153850E+04
   1 F= -.15385008E+04 E0= -.15385008E+04  d E =-.138104E-62

       N       E                     dE             d eps       ncg     rms          rms(c)
...
DAV:   8    -0.153850071109E+04    0.23681E-03   -0.66354E-03   712   0.191E-01    0.146E-01
DAV:   9    -0.153850158361E+04   -0.87251E-03   -0.83784E-03   680   0.160E-01    0.449E-01
DAV:  10    -0.153850071453E+04    0.86908E-03   -0.93518E-04   608   0.120E-01    0.340E-01
DAV:  11    -0.153850059601E+04    0.11851E-03   -0.18574E-03   656   0.734E-02    0.197E-01
DAV:  12    -0.153850087882E+04   -0.28280E-03   -0.29466E-04   360   0.668E-02    0.280E-01
DAV:  13    -0.153850079682E+04    0.81995E-04   -0.13188E-04   336   0.600E-02
   1 F= -.15385008E+04 E0= -.15385008E+04  d E =-.138104E-62

  free  energy   TOTEN  =     -1538.50079682 eV
  energy  without entropy=    -1538.50079682  energy(sigma->0) =    -1538.50079682
```

At this charge every ion could keep its nominal one. It started from the perfect crystal's positions, slightly shaken. In 6 steps F fell by 0.22 eV, E0 ended at −1538.5008 eV, and the largest force ended at 0.031 eV/Å. Its electrons are even in number, and this run had no unpaired spins.

Its atoms are Sc 1 to 12, Sn 13 to 17, I 18 to 65 and La 66. These are the relaxed atoms nearest to the defect, and any others that moved far.

| Atom | From the defect (Å) | Offset x, y, z (Å) | Moved (Å) |
|---|---|---|---|
| La66 (the defect's) | 0.00 | 0.00 0.00 0.00 | 0.08 |
| I39 | 3.10 | 1.37 0.94 2.62 | 0.07 |
| I54 | 3.11 | −1.40 −2.34 1.50 | 0.07 |
| I20 | 3.15 | 2.56 −1.80 −0.37 | 0.02 |
| I34 | 3.15 | −2.62 1.61 0.70 | 0.03 |
| I65 | 3.25 | −1.00 −0.97 −2.94 | 0.09 |
| I40 | 3.26 | 1.18 2.40 −1.86 | 0.10 |
| Sc2 | 4.38 | 3.76 −0.71 2.14 | 0.09 |
| Sc10 | 4.41 | −3.79 −0.74 2.14 | 0.09 |
| Sn16 | 4.51 | −3.75 0.70 −2.41 | 0.12 |
| Sn17 | 4.60 | 3.86 0.68 −2.41 | 0.12 |
| Sc8 | 4.65 | 0.06 1.37 −4.44 | 0.06 |
| I50 | 5.12 | 4.82 1.59 0.73 | 0.03 |
| I52 | 5.20 | −4.87 −1.79 −0.34 | 0.02 |

VASP's levels round the last filled one were these, in eV.

```
 k-point     1 :       0.1880   -0.1880   -0.4170
  band No.  band energies     occupation
    269       1.8829      2.00000
    270       2.0983      2.00000
    271       2.1858      2.00000
    272       2.2260      2.00000
    273       2.3025      2.00000
    274       2.4778      2.00000
    275       4.4232      0.00000
    276       4.4988      0.00000
    277       4.5091      0.00000
    278       4.5310      0.00000
    279       4.5529      0.00000
    280       4.5683      0.00000
```

The mean potential at the atoms differs from the perfect cell's so that −0.048 eV is added to each, and the perfect cell's highest filled level, 2.462 eV, is taken away. The shares are from VASP's projections on the atoms.

| Band | Level (eV) | Filling | Atoms spanned | Largest shares |
|---|---|---|---|---|
| 274 | −0.03 | 1.00 | 30.3 | Sn14 8%, Sn15 6%, Sn13 5% |
| 275 | 1.91 | 0.00 | 3.1 | Sc8 50%, Sc7 25%, Sc9 5% |

VASP's potentials at the atoms were these, in eV.

```
       1 -53.3062       2 -53.3728       3 -53.2907       4 -53.3018       5 -53.3007
       6 -53.2755       7 -53.3576       8 -53.4572       9 -53.3274      10 -53.3823
      11 -53.3102      12 -53.2987      13-109.4769      14-109.4564      15-109.4775
      16-109.5532      17-109.5553      18 -97.6673      19 -97.4208      20 -97.8554
      21 -97.5165      22 -97.5152      23 -97.4976      24 -97.7736      25 -97.4237
      26 -97.4148      27 -97.4558      28 -97.4292      29 -97.4944      30 -97.4387
      31 -97.4259      32 -97.4803      33 -97.7542      34 -97.8638      35 -97.4600
      36 -97.6789      37 -97.4367      38 -97.4856      39 -97.5257      40 -97.9832
      41 -97.4570      42 -97.4244      43 -97.5092      44 -97.4159      45 -97.4177
      46 -97.5468      47 -97.5449      48 -97.4491      49 -97.6663      50 -97.7046
      51 -97.4267      52 -97.7090      53 -97.4928      54 -97.5137      55 -97.4539
      56 -97.6898      57 -97.4373      58 -97.4346      59 -97.5146      60 -97.4435
      61 -97.5066      62 -97.4346      63 -97.4525      64 -97.5317      65 -97.9586
      66-107.3903
```

The point-charge model gives +0.159 eV for the images. Beyond 6.58 Å the 42 far atoms' potentials differ from the model's by −0.027 V, with a scatter of 0.030 V. So E_corr = 0.159 − (+1)(−0.027) = +0.186 eV.

E_defect − E_perfect = −1538.5008 − (−1525.6837) = −12.817 eV.

With the second sampling of k the same atoms gave this.

```
   1 F= -.15385017E+04 E0= -.15385017E+04  d E =-.891307E-13
```

There the difference is −1538.5017 − (−1525.6805) = −12.821 eV. The error bar is √(0.004² + 0.030² + 0.001²), which is rounded to 0.03 eV.

Against the pure elements, with E_F = 0, E_f = −12.817 + (0.186) + (−24.336) − (−29.510) + (+1)(2.243) = −5.21 ± 0.03 eV. It becomes −5.21 + (−1.12) − (−6.48) = 0.15 eV when I-rich and −5.21 + (0.01) − (−4.80) = −0.41 eV when I-poor.

##### Charge 0

VASP printed this energy after each step of the relaxation, in eV, and then these last iterations.

```
   1 F= -.15337894E+04 E0= -.15337845E+04  d E =-.986894E-02  mag=     0.4195
   1 F= -.15338445E+04 E0= -.15338404E+04  d E =-.153384E+04  mag=     1.0000
   2 F= -.15340913E+04 E0= -.15340878E+04  d E =-.153409E+04  mag=     1.0008
   3 F= -.15341019E+04 E0= -.15341019E+04  d E =-.153410E+04  mag=     1.0000
   4 F= -.15341049E+04 E0= -.15341049E+04  d E =-.153410E+04  mag=     1.0000
   5 F= -.15341032E+04 E0= -.15341032E+04  d E =-.153410E+04  mag=     1.0000
   6 F= -.15341135E+04 E0= -.15341135E+04  d E =-.153411E+04  mag=     1.0000
   7 F= -.15341218E+04 E0= -.15341218E+04  d E =-.153412E+04  mag=     1.0000
   8 F= -.15341232E+04 E0= -.15341232E+04  d E =-.153412E+04  mag=     1.0000
   9 F= -.15341242E+04 E0= -.15341242E+04  d E =-.153412E+04  mag=     1.0000
  10 F= -.15341243E+04 E0= -.15341243E+04  d E =-.153412E+04  mag=     1.0000
   1 F= -.15341247E+04 E0= -.15341247E+04  d E =-.671200E-08  mag=     1.0000
   1 F= -.15340937E+04 E0= -.15340937E+04  d E =-.608659E-06  mag=     0.9978
   1 F= -.15341244E+04 E0= -.15341244E+04  d E =-.587692E-08  mag=     1.0000

       N       E                     dE             d eps       ncg     rms          rms(c)
DAV:   1    -0.153412429995E+04   -0.15341E+04   -0.30339E-03   680   0.115E-01    0.470E-02
DAV:   2    -0.153412434874E+04   -0.48783E-04   -0.53155E-04   672   0.108E-01    0.425E-02
DAV:   3    -0.153412436862E+04   -0.19882E-04   -0.21113E-04   672   0.579E-02
   1 F= -.15341244E+04 E0= -.15341244E+04  d E =-.587692E-08  mag=     1.0000

  free  energy   TOTEN  =     -1534.12436862 eV
  energy  without entropy=    -1534.12436861  energy(sigma->0) =    -1534.12436862
```

It has 1 electron more than the nominal charges would give. It started from PET-MAD's structure, with the bonds round one or two ions bent to hold the extra charge, slightly shaken. In 14 steps F fell by 0.34 eV, E0 ended at −1534.1244 eV, and the largest force ended at 0.017 eV/Å. The cell's moment is 1.00 μB.

Its atoms are Sc 1 to 12, Sn 13 to 17, I 18 to 65 and La 66. These are the relaxed atoms nearest to the defect, and any others that moved far or hold much spin, with the moments that VASP found in their spheres.

| Atom | From the defect (Å) | Offset x, y, z (Å) | Moved (Å) | Moment (μB) |
|---|---|---|---|---|
| La66 (the defect's) | 0.00 | 0.00 0.00 0.00 | 0.17 | 0.02 |
| I39 | 3.12 | 1.36 0.90 2.66 | 0.07 | 0.00 |
| I54 | 3.13 | −1.37 −2.35 1.55 | 0.06 | 0.00 |
| I34 | 3.16 | −2.62 1.58 0.77 | 0.05 | 0.00 |
| I20 | 3.16 | 2.56 −1.83 −0.31 | 0.05 | 0.00 |
| I65 | 3.20 | −1.02 −1.02 −2.86 | 0.08 | 0.00 |
| I40 | 3.22 | 1.21 2.40 −1.77 | 0.09 | 0.00 |
| Sc2 | 4.41 | 3.75 −0.73 2.21 | 0.06 | 0.00 |
| Sc10 | 4.43 | −3.76 −0.79 2.21 | 0.08 | 0.00 |
| Sn16 | 4.45 | −3.72 0.68 −2.36 | 0.12 | 0.00 |
| Sn17 | 4.55 | 3.84 0.66 −2.36 | 0.12 | 0.00 |
| Sc8 | 4.65 | 0.07 1.37 −4.44 | 0.15 | 0.40 |
| I50 | 5.14 | 4.83 1.56 0.81 | 0.03 | 0.00 |
| I52 | 5.22 | −4.88 −1.83 −0.26 | 0.03 | 0.00 |
| Sc7 | 8.44 | 0.03 2.50 −8.06 | 0.21 | 0.30 |

VASP's levels round the last filled one were these, in eV.

```
 spin component 1
 k-point     1 :       0.1880   -0.1880   -0.4170
  band No.  band energies     occupation
    270       2.0770      1.00000
    271       2.1581      1.00000
    272       2.2020      1.00000
    273       2.2820      1.00000
    274       2.4508      1.00000
    275       4.3303      1.00000
    276       4.4829      0.00000
    277       4.5213      0.00000
    278       4.5459      0.00000
    279       4.5561      0.00000
    280       4.5709      0.00000
    281       4.6079      0.00000
 spin component 2
 k-point     1 :       0.1880   -0.1880   -0.4170
  band No.  band energies     occupation
    269       1.9113      1.00000
    270       2.0777      1.00000
    271       2.1587      1.00000
    272       2.2016      1.00000
    273       2.2826      1.00000
    274       2.4518      1.00000
    275       4.4872      0.00000
    276       4.5273      0.00000
    277       4.5542      0.00000
    278       4.5621      0.00000
    279       4.5786      0.00000
    280       4.6159      0.00000
```

The mean potential at the atoms differs from the perfect cell's so that −0.086 eV is added to each, and the perfect cell's highest filled level, 2.462 eV, is taken away. The shares are from VASP's projections on the atoms.

| Spin | Band | Level (eV) | Filling | Atoms spanned | Largest shares |
|---|---|---|---|---|---|
| up | 275 | 1.78 | 1.00 | 2.8 | Sc8 48%, Sc7 35% |
| up | 276 | 1.94 | 0.00 | 5.1 | Sc2 33%, Sc1 26%, Sc11 10% |
| down | 274 | −0.10 | 1.00 | 33.4 | Sn14 6%, Sn15 6%, Sn13 5% |
| down | 275 | 1.94 | 0.00 | 4.8 | Sc2 34%, Sc1 27%, Sc11 10% |

E_defect − E_perfect = −1534.1244 − (−1525.6837) = −8.441 eV.

With the second sampling of k the same atoms gave this.

```
   1 F= -.15341289E+04 E0= -.15341289E+04  d E =-.115638E-07  mag=     1.0000
```

There the difference is −1534.1289 − (−1525.6805) = −8.448 eV. The error bar is √(0.008² + 0.001²), which is rounded to 0.01 eV.

Against the pure elements, with E_F = 0, E_f = −8.441 + (−24.336) − (−29.510) = −3.27 ± 0.01 eV. It becomes −3.27 + (−1.12) − (−6.48) = 2.10 eV when I-rich and −3.27 + (0.01) − (−4.80) = 1.54 eV when I-poor.

##### Charge −1, with two parallel spins

VASP printed this energy after each step of the relaxation, in eV, and then these last iterations.

```
   1 F= -.15296139E+04 E0= -.15296099E+04  d E =-.794064E-02  mag=     2.0000
   1 F= -.15296535E+04 E0= -.15296521E+04  d E =-.152965E+04  mag=     2.0000
   2 F= -.15296720E+04 E0= -.15296713E+04  d E =-.152967E+04  mag=     2.0000
   3 F= -.15296874E+04 E0= -.15296874E+04  d E =-.152969E+04  mag=     2.0000
   4 F= -.15296904E+04 E0= -.15296904E+04  d E =-.152969E+04  mag=     2.0000
   5 F= -.15297073E+04 E0= -.15297073E+04  d E =-.152971E+04  mag=     2.0000
   6 F= -.15297102E+04 E0= -.15297102E+04  d E =-.152971E+04  mag=     2.0000
   7 F= -.15297110E+04 E0= -.15297110E+04  d E =-.152971E+04  mag=     2.0000
   1 F= -.15297111E+04 E0= -.15297111E+04  d E =-.142787E-13  mag=     2.0000

       N       E                     dE             d eps       ncg     rms          rms(c)
DAV:   1    -0.152988041527E+04   -0.15299E+04   -0.43048E+00  1272   0.757E+00    0.309E+00
DAV:   2    -0.152974173630E+04    0.13868E+00   -0.47060E-01  1416   0.294E+00    0.113E+00
DAV:   3    -0.152971211982E+04    0.29616E-01   -0.18192E-01  1648   0.132E+00    0.589E-01
DAV:   4    -0.152971087572E+04    0.12441E-02   -0.29767E-02  1704   0.420E-01    0.245E-01
DAV:   5    -0.152971116040E+04   -0.28468E-03   -0.66380E-03  1720   0.217E-01    0.248E-01
DAV:   6    -0.152971112864E+04    0.31764E-04   -0.54547E-04   904   0.854E-02
   1 F= -.15297111E+04 E0= -.15297111E+04  d E =-.142787E-13  mag=     2.0000

  free  energy   TOTEN  =     -1529.71112864 eV
  energy  without entropy=    -1529.71112864  energy(sigma->0) =    -1529.71112864
```

It has 2 electrons more than the nominal charges would give. It started from the neutral state's atoms. In 9 steps F fell by 0.10 eV, E0 ended at −1529.7111 eV, and the largest force ended at 0.034 eV/Å. The cell's moment was held at 2.00 μB.

Its atoms are Sc 1 to 12, Sn 13 to 17, I 18 to 65 and La 66. These are the relaxed atoms nearest to the defect, and any others that moved far or hold much spin, with the moments that VASP found in their spheres.

| Atom | From the defect (Å) | Offset x, y, z (Å) | Moved (Å) | Moment (μB) |
|---|---|---|---|---|
| La66 (the defect's) | 0.00 | 0.00 0.00 0.00 | 0.13 | 0.02 |
| I39 | 3.11 | 1.29 0.93 2.67 | 0.07 | 0.00 |
| I20 | 3.12 | 2.52 −1.80 −0.36 | 0.05 | 0.00 |
| I54 | 3.14 | −1.43 −2.35 1.51 | 0.07 | 0.00 |
| I34 | 3.18 | −2.66 1.58 0.72 | 0.04 | 0.00 |
| I40 | 3.22 | 1.16 2.41 −1.80 | 0.10 | 0.00 |
| I65 | 3.23 | −1.07 −0.99 −2.88 | 0.10 | 0.00 |
| Sc2 | 4.43 | 3.69 −0.77 2.34 | 0.22 | 0.39 |
| Sc10 | 4.45 | −3.81 −0.77 2.18 | 0.09 | 0.01 |
| Sn17 | 4.51 | 3.79 0.67 −2.35 | 0.09 | 0.00 |
| Sn16 | 4.51 | −3.76 0.70 −2.40 | 0.11 | 0.00 |
| Sc8 | 4.70 | 0.04 1.38 −4.49 | 0.15 | 0.41 |
| I50 | 5.08 | 4.77 1.56 0.76 | 0.04 | 0.00 |
| I52 | 5.26 | −4.93 −1.81 −0.30 | 0.04 | 0.00 |
| Sc1 | 7.20 | 3.67 −1.90 5.90 | 0.21 | 0.32 |
| Sc7 | 8.47 | −0.02 2.51 −8.09 | 0.23 | 0.31 |

VASP's levels round the last filled one were these, in eV.

```
 spin component 1
 k-point     1 :       0.1880   -0.1880   -0.4170
  band No.  band energies     occupation
    271       2.1387      1.00000
    272       2.1962      1.00000
    273       2.2717      1.00000
    274       2.4529      1.00000
    275       4.2768      1.00000
    276       4.3073      1.00000
    277       4.5195      0.00000
    278       4.5476      0.00000
    279       4.5752      0.00000
    280       4.5918      0.00000
    281       4.6114      0.00000
    282       4.6598      0.00000
 spin component 2
 k-point     1 :       0.1880   -0.1880   -0.4170
  band No.  band energies     occupation
    269       1.9288      1.00000
    270       2.0646      1.00000
    271       2.1397      1.00000
    272       2.1979      1.00000
    273       2.2747      1.00000
    274       2.4546      1.00000
    275       4.5378      0.00000
    276       4.5602      0.00000
    277       4.5913      0.00000
    278       4.6090      0.00000
    279       4.6282      0.00000
    280       4.6695      0.00000
```

The mean potential at the atoms differs from the perfect cell's so that −0.126 eV is added to each, and the perfect cell's highest filled level, 2.462 eV, is taken away. The shares are from VASP's projections on the atoms.

| Spin | Band | Level (eV) | Filling | Atoms spanned | Largest shares |
|---|---|---|---|---|---|
| up | 275 | 1.69 | 1.00 | 3 | Sc8 47%, Sc7 34% |
| up | 276 | 1.72 | 1.00 | 3.1 | Sc2 44%, Sc1 36% |
| up | 277 | 1.93 | 0.00 | 2.5 | Sc10 60%, Sc9 18%, Sc11 3% |
| down | 274 | −0.13 | 1.00 | 32.4 | Sn13 7%, I50 6%, Sn17 6% |
| down | 275 | 1.95 | 0.00 | 2.5 | Sc10 60%, Sc9 18%, Sc11 3% |

VASP's potentials at the atoms were these, in eV.

```
       1 -52.4119       2 -52.3094       3 -53.2120       4 -53.3444       5 -53.2270
       6 -53.3280       7 -52.4679       8 -52.2945       9 -53.2186      10 -53.4228
      11 -53.2049      12 -53.3173      13-109.5283      14-109.5804      15-109.6102
      16-109.6213      17-109.5457      18 -97.7777      19 -97.3961      20 -97.7315
      21 -97.2978      22 -97.4822      23 -97.6032      24 -97.8370      25 -97.3405
      26 -97.2163      27 -97.5552      28 -97.2264      29 -97.3961      30 -97.5010
      31 -97.4865      32 -97.3124      33 -97.7953      34 -97.9346      35 -97.2370
      36 -97.7147      37 -97.4781      38 -97.5805      39 -97.4392      40 -97.8761
      41 -97.2326      42 -97.3421      43 -97.5106      44 -97.4002      45 -97.5303
      46 -97.3075      47 -97.3264      48 -97.4906      49 -97.7810      50 -97.5558
      51 -97.3341      52 -97.7883      53 -97.5234      54 -97.5636      55 -97.5382
      56 -97.7707      57 -97.4016      58 -97.4127      59 -97.5582      60 -97.3545
      61 -97.6174      62 -97.4739      63 -97.4943      64 -97.5640      65 -97.8466
      66-107.3020
```

The point-charge model gives +0.159 eV for the images. Beyond 6.58 Å the 42 far atoms' potentials differ from the model's by −0.193 V, with a scatter of 0.226 V. So E_corr = 0.159 − (−1)(−0.193) = −0.034 eV.

E_defect − E_perfect = −1529.7111 − (−1525.6837) = −4.027 eV.

With the second sampling of k the same atoms gave this.

```
   1 F= -.15297154E+04 E0= -.15297154E+04  d E =-.334502E-13  mag=     2.0000
```

There the difference is −1529.7154 − (−1525.6805) = −4.035 eV. The error bar is √(0.008² + 0.226² + 0.001²), which is rounded to 0.23 eV.

Against the pure elements, with E_F = 0, E_f = −4.027 + (−0.034) + (−24.336) − (−29.510) + (−1)(2.243) = −1.13 ± 0.23 eV. It becomes −1.13 + (−1.12) − (−6.48) = 4.23 eV when I-rich and −1.13 + (0.01) − (−4.80) = 3.67 eV when I-poor.

##### Charge −1, another start

VASP printed this energy after each step of the relaxation, in eV, and then these last iterations.

```
   1 F= -.15293651E+04 E0= -.15293569E+04  d E =-.163823E-01
   1 F= -.15294089E+04 E0= -.15293989E+04  d E =-.152941E+04
   2 F= -.15294275E+04 E0= -.15294166E+04  d E =-.152943E+04
   3 F= -.15294321E+04 E0= -.15294210E+04  d E =-.152943E+04
   4 F= -.15294341E+04 E0= -.15294231E+04  d E =-.152943E+04
   1 F= -.15294345E+04 E0= -.15294235E+04  d E =-.220242E-01

       N       E                     dE             d eps       ncg     rms          rms(c)
...
DAV:  12    -0.152944019250E+04   -0.47842E-02   -0.15285E-01   824   0.303E-01    0.106E+00
DAV:  13    -0.152943351392E+04    0.66786E-02   -0.27503E-02   720   0.179E-01    0.283E-01
DAV:  14    -0.152943491172E+04   -0.13978E-02   -0.88719E-03   648   0.120E-01    0.422E-01
DAV:  15    -0.152943430569E+04    0.60603E-03   -0.45369E-03   432   0.783E-02    0.156E-01
DAV:  16    -0.152943459291E+04   -0.28722E-03   -0.16939E-03   360   0.736E-02    0.184E-01
DAV:  17    -0.152943450255E+04    0.90367E-04   -0.77420E-04   336   0.502E-02
   1 F= -.15294345E+04 E0= -.15294235E+04  d E =-.220242E-01

  free  energy   TOTEN  =     -1529.43450255 eV
  energy  without entropy=    -1529.41247835  energy(sigma->0) =    -1529.42349045
```

It started from the neutral state's atoms. In 6 steps F fell by 0.07 eV, E0 ended at −1529.4235 eV, and the largest force ended at 0.017 eV/Å. Its electrons are even in number, and this run had no unpaired spins.

Its atoms are Sc 1 to 12, Sn 13 to 17, I 18 to 65 and La 66. These are the relaxed atoms nearest to the defect, and any others that moved far.

| Atom | From the defect (Å) | Offset x, y, z (Å) | Moved (Å) |
|---|---|---|---|
| La66 (the defect's) | 0.00 | 0.00 0.00 0.00 | 0.13 |
| I39 | 3.11 | 1.35 0.93 2.65 | 0.07 |
| I54 | 3.13 | −1.38 −2.35 1.53 | 0.05 |
| I20 | 3.15 | 2.56 −1.80 −0.35 | 0.05 |
| I34 | 3.16 | −2.63 1.59 0.73 | 0.04 |
| I65 | 3.23 | −1.03 −1.00 −2.89 | 0.08 |
| I40 | 3.23 | 1.19 2.41 −1.80 | 0.10 |
| Sc2 | 4.41 | 3.73 −0.74 2.24 | 0.12 |
| Sc10 | 4.45 | −3.77 −0.78 2.24 | 0.12 |
| Sn16 | 4.50 | −3.77 0.68 −2.37 | 0.13 |
| Sn17 | 4.58 | 3.86 0.67 −2.36 | 0.12 |
| Sc8 | 4.63 | 0.06 1.36 −4.42 | 0.09 |
| I50 | 5.12 | 4.81 1.56 0.77 | 0.03 |
| I52 | 5.21 | −4.89 −1.80 −0.29 | 0.03 |

VASP's levels round the last filled one were these, in eV.

```
 k-point     1 :       0.1880   -0.1880   -0.4170
  band No.  band energies     occupation
    270       2.0747      2.00000
    271       2.1596      2.00000
    272       2.1909      2.00000
    273       2.2803      2.00000
    274       2.4650      2.00000
    275       4.6001      1.18877
    276       4.6069      0.80917
    277       4.6471      0.00205
    278       4.6663      0.00001
    279       4.6859      0.00000
    280       4.6961      0.00000
    281       4.7327      0.00000
```

The mean potential at the atoms differs from the perfect cell's so that −0.120 eV is added to each, and the perfect cell's highest filled level, 2.462 eV, is taken away. The shares are from VASP's projections on the atoms.

| Band | Level (eV) | Filling | Atoms spanned | Largest shares |
|---|---|---|---|---|
| 275 | 2.02 | 0.59 | 10.8 | Sc8 17%, Sc7 13%, Sc2 10% |
| 276 | 2.02 | 0.40 | 9.7 | Sc10 18%, Sc9 15%, Sc11 11% |

The orbital that holds the electron, or part of it, spans 9.7 atoms and lies near the conduction band's edge, so the electron has gone to the band. Another start for this charge left no carrier in a band, and that one counts as the defect's own state. Its cell's energy is 0.29 eV lower than this.

##### Its transition levels

Its lowest states cross where E_F = (−3.27 − (−5.21))/1 = 1.95 eV, from +1 to 0 and E_F = (−1.13 − (−3.27))/1 = 2.14 eV, from 0 to −1.

#### The H interstitial, from void 7

##### Charge +1

VASP printed this energy after each step of the relaxation, in eV, and then these last iterations.

```
   1 F= -.15312262E+04 E0= -.15312262E+04  d E =-.184697E-15
   1 F= -.15305985E+04 E0= -.15305985E+04  d E =-.153060E+04
   2 F= -.15312963E+04 E0= -.15312963E+04  d E =-.153130E+04
   3 F= -.15313332E+04 E0= -.15313332E+04  d E =-.153133E+04
   4 F= -.15313391E+04 E0= -.15313391E+04  d E =-.153134E+04
   1 F= -.15313412E+04 E0= -.15313412E+04  d E =-.278992E-48

       N       E                     dE             d eps       ncg     rms          rms(c)
...
DAV:   6    -0.153134172320E+04    0.40601E-03   -0.37555E-03   816   0.179E-01    0.537E-01
DAV:   7    -0.153134143501E+04    0.28819E-03   -0.73386E-04   536   0.640E-02    0.410E-01
DAV:   8    -0.153134134876E+04    0.86249E-04   -0.42429E-03   608   0.123E-01    0.212E-01
DAV:   9    -0.153134150044E+04   -0.15168E-03   -0.22986E-03   648   0.123E-01    0.352E-01
DAV:  10    -0.153134131806E+04    0.18238E-03   -0.14060E-04   336   0.466E-02    0.279E-01
DAV:  11    -0.153134119867E+04    0.11939E-03   -0.59790E-04   496   0.475E-02
   1 F= -.15313412E+04 E0= -.15313412E+04  d E =-.278992E-48

  free  energy   TOTEN  =     -1531.34119867 eV
  energy  without entropy=    -1531.34119867  energy(sigma->0) =    -1531.34119867
```

At this charge every ion could keep its nominal one. It started from PET-MAD's structure, slightly shaken. In 6 steps F fell by 0.12 eV, E0 ended at −1531.3412 eV, and the largest force ended at 0.035 eV/Å. Its electrons are even in number, and this run had no unpaired spins.

Its atoms are H 1, Sc 2 to 13, Sn 14 to 19 and I 20 to 67. These are the relaxed atoms nearest to the defect, and any others that moved far.

| Atom | From the defect (Å) | Offset x, y, z (Å) | Moved (Å) |
|---|---|---|---|
| H1 (the defect's) | 0.00 | 0.00 0.00 0.00 |  |
| I63 | 1.69 | 0.44 1.51 −0.61 | 0.16 |
| I61 | 2.42 | −0.57 −2.28 0.58 | 0.11 |
| I51 | 3.46 | −3.05 0.89 1.37 | 0.05 |
| I65 | 3.68 | 2.88 −1.75 −1.49 | 0.05 |
| I60 | 3.76 | −0.66 −1.12 −3.53 | 0.01 |
| Sn17 | 3.86 | 1.79 2.56 2.27 | 0.24 |
| Sc5 | 3.89 | −2.14 3.25 0.03 | 0.17 |
| I54 | 4.10 | 0.51 0.03 4.06 | 0.02 |
| Sc13 | 4.34 | 1.78 −3.96 0.00 | 0.03 |
| I32 | 4.56 | −3.16 2.21 −2.44 | 0.04 |
| I67 | 4.62 | 4.30 0.88 1.43 | 0.04 |
| I58 | 4.79 | 2.91 −2.89 2.47 | 0.02 |
| I26 | 4.99 | −0.85 4.26 2.45 | 0.03 |

VASP's levels round the last filled one were these, in eV.

```
 k-point     1 :       0.1880   -0.1880   -0.4170
  band No.  band energies     occupation
    271       2.0222      2.00000
    272       2.0965      2.00000
    273       2.1351      2.00000
    274       2.2267      2.00000
    275       2.2822      2.00000
    276       2.4530      2.00000
    277       4.4511      0.00000
    278       4.4768      0.00000
    279       4.4923      0.00000
    280       4.5153      0.00000
    281       4.5305      0.00000
    282       4.5452      0.00000
```

The mean potential at the atoms differs from the perfect cell's so that +0.004 eV is added to each, and the perfect cell's highest filled level, 2.462 eV, is taken away. The shares are from VASP's projections on the atoms.

| Band | Level (eV) | Filling | Atoms spanned | Largest shares |
|---|---|---|---|---|
| 276 | −0.01 | 1.00 | 36.8 | Sn14 7%, Sn16 5%, I52 4% |
| 277 | 1.99 | 0.00 | 6.6 | Sc4 25%, Sc5 24%, Sc2 13% |

VASP's potentials at the atoms were these, in eV.

```
       1 -37.8221       2 -53.3553       3 -53.3339       4 -53.3849       5 -53.4417
       6 -53.3461       7 -53.3122       8 -53.3403       9 -53.3609      10 -53.3520
      11 -53.3727      12 -53.3491      13 -53.3636      14-109.4745      15-109.5972
      16-109.5011      17-109.7390      18-109.5336      19-109.6277      20 -97.7227
      21 -97.4700      22 -97.8638      23 -97.4991      24 -97.4843      25 -97.4929
      26 -97.7406      27 -97.4898      28 -97.4765      29 -97.6558      30 -97.4722
      31 -97.5096      32 -97.5553      33 -97.6290      34 -97.4750      35 -97.6817
      36 -98.0004      37 -97.4623      38 -97.7458      39 -97.4706      40 -97.4786
      41 -97.4785      42 -97.7417      43 -97.4569      44 -97.4639      45 -97.5831
      46 -97.5043      47 -97.5001      48 -97.5047      49 -97.4837      50 -97.4740
      51 -97.7864      52 -97.7172      53 -97.4699      54 -97.7807      55 -97.5065
      56 -97.4877      57 -97.4421      58 -97.7722      59 -97.4610      60 -97.4978
      61 -97.6505      62 -97.4631      63 -98.8624      64 -97.4901      65 -97.5217
      66 -97.5256      67 -97.7598
```

The point-charge model gives +0.159 eV for the images. Beyond 6.58 Å the 35 far atoms' potentials differ from the model's by +0.018 V, with a scatter of 0.063 V. So E_corr = 0.159 − (+1)(0.018) = +0.141 eV.

E_defect − E_perfect = −1531.3412 − (−1525.6837) = −5.657 eV.

With the second sampling of k the same atoms gave this.

```
   1 F= -.15313300E+04 E0= -.15313300E+04  d E =-.797043E-13
```

There the difference is −1531.3300 − (−1525.6805) = −5.650 eV. The error bar is √(0.008² + 0.063² + 0.001²), which is rounded to 0.07 eV.

Against the pure elements, with E_F = 0, E_f = −5.657 + (0.141) − (−3.397) + (+1)(2.243) = 0.12 ± 0.07 eV. It becomes 0.12 − (0.00) = 0.12 eV when I-rich and 0.12 − (0.00) = 0.12 eV when I-poor.

##### Charge 0

VASP printed this energy after each step of the relaxation, in eV, and then these last iterations.

```
   1 F= -.15266412E+04 E0= -.15266375E+04  d E =-.749444E-02  mag=     0.9990
   1 F= -.15267653E+04 E0= -.15267603E+04  d E =-.152677E+04  mag=     1.0001
   2 F= -.15268398E+04 E0= -.15268358E+04  d E =-.152684E+04  mag=     1.0002
   3 F= -.15268818E+04 E0= -.15268778E+04  d E =-.152688E+04  mag=     1.0001
   4 F= -.15269000E+04 E0= -.15268959E+04  d E =-.152690E+04  mag=     1.0000
   5 F= -.15269036E+04 E0= -.15268994E+04  d E =-.152690E+04  mag=     1.0001
   6 F= -.15269049E+04 E0= -.15269004E+04  d E =-.152690E+04  mag=     1.0000
   7 F= -.15269061E+04 E0= -.15269017E+04  d E =-.152691E+04  mag=     1.0000
   8 F= -.15269068E+04 E0= -.15269021E+04  d E =-.152691E+04  mag=     1.0000
   1 F= -.15269071E+04 E0= -.15269023E+04  d E =-.953489E-02  mag=     1.0000

       N       E                     dE             d eps       ncg     rms          rms(c)
...
DAV:   8    -0.152690792270E+04   -0.65116E-03   -0.91232E-03  1448   0.180E-01    0.789E-01
DAV:   9    -0.152690621646E+04    0.17062E-02   -0.51360E-03  1104   0.137E-01    0.171E-01
DAV:  10    -0.152690743107E+04   -0.12146E-02   -0.15210E-03   976   0.949E-02    0.410E-01
DAV:  11    -0.152690676365E+04    0.66742E-03   -0.71341E-04   888   0.648E-02    0.505E-02
DAV:  12    -0.152690718450E+04   -0.42085E-03   -0.31964E-04   784   0.474E-02    0.184E-01
DAV:  13    -0.152690705589E+04    0.12861E-03   -0.94548E-05   688   0.390E-02
   1 F= -.15269071E+04 E0= -.15269023E+04  d E =-.953489E-02  mag=     1.0000

  free  energy   TOTEN  =     -1526.90705589 eV
  energy  without entropy=    -1526.89752100  energy(sigma->0) =    -1526.90228844
```

It has 1 electron more than the nominal charges would give. It started from PET-MAD's structure, with the bonds round one or two ions bent to hold the extra charge, slightly shaken. In 10 steps F fell by 0.27 eV, E0 ended at −1526.9023 eV, and the largest force ended at 0.021 eV/Å. The cell's moment is 1.00 μB.

Its atoms are H 1, Sc 2 to 13, Sn 14 to 19 and I 20 to 67. These are the relaxed atoms nearest to the defect, and any others that moved far or hold much spin, with the moments that VASP found in their spheres.

| Atom | From the defect (Å) | Offset x, y, z (Å) | Moved (Å) | Moment (μB) |
|---|---|---|---|---|
| H1 (the defect's) | 0.00 | 0.00 0.00 0.00 |  | 0.01 |
| I63 | 1.70 | 0.43 1.54 −0.56 | 0.14 | 0.00 |
| I61 | 2.40 | −0.57 −2.26 0.58 | 0.12 | 0.00 |
| I51 | 3.48 | −3.05 0.90 1.42 | 0.01 | 0.00 |
| I65 | 3.67 | 2.89 −1.73 −1.47 | 0.04 | 0.00 |
| I60 | 3.73 | −0.65 −1.11 −3.51 | 0.02 | 0.00 |
| Sc5 | 3.86 | −2.07 3.26 0.04 | 0.12 | 0.26 |
| Sn17 | 3.89 | 1.78 2.58 2.31 | 0.25 | 0.00 |
| I54 | 4.11 | 0.52 0.05 4.08 | 0.01 | 0.00 |
| Sc13 | 4.33 | 1.79 −3.94 0.01 | 0.04 | 0.02 |
| I32 | 4.56 | −3.16 2.23 −2.42 | 0.06 | −0.01 |
| I67 | 4.64 | 4.32 0.90 1.45 | 0.03 | 0.00 |
| I58 | 4.78 | 2.90 −2.86 2.49 | 0.01 | 0.00 |
| I26 | 5.03 | −0.81 4.28 2.51 | 0.03 | 0.00 |
| Sc4 | 6.26 | −2.01 4.44 −3.92 | 0.02 | 0.14 |

VASP's levels round the last filled one were these, in eV.

```
 spin component 1
 k-point     1 :       0.1880   -0.1880   -0.4170
  band No.  band energies     occupation
    272       2.0946      1.00000
    273       2.1287      1.00000
    274       2.2139      1.00000
    275       2.2743      1.00000
    276       2.4519      1.00000
    277       4.4192      0.71916
    278       4.4356      0.28084
    279       4.5184      0.00000
    280       4.5408      0.00000
    281       4.5608      0.00000
    282       4.5766      0.00000
    283       4.6092      0.00000
 spin component 2
 k-point     1 :       0.1880   -0.1880   -0.4170
  band No.  band energies     occupation
    271       2.0251      1.00000
    272       2.0980      1.00000
    273       2.1333      1.00000
    274       2.2154      1.00000
    275       2.2765      1.00000
    276       2.4545      1.00000
    277       4.5488      0.00000
    278       4.5627      0.00000
    279       4.5862      0.00000
    280       4.6043      0.00000
    281       4.6286      0.00000
    282       4.6501      0.00000
```

The mean potential at the atoms differs from the perfect cell's so that −0.032 eV is added to each, and the perfect cell's highest filled level, 2.462 eV, is taken away. The shares are from VASP's projections on the atoms.

| Spin | Band | Level (eV) | Filling | Atoms spanned | Largest shares |
|---|---|---|---|---|---|
| up | 277 | 1.92 | 0.72 | 4.5 | Sc5 40%, Sc4 22%, Sc2 8% |
| up | 278 | 1.94 | 0.28 | 4 | Sc11 37%, Sc10 32%, Sc8 8% |
| down | 276 | −0.04 | 1.00 | 37.2 | Sn16 6%, Sn14 6%, Sn15 4% |
| down | 277 | 2.05 | 0.00 | 6.1 | Sc12 27%, Sc13 24%, Sc2 13% |

Some of these orbitals are only partly filled, so a further distortion or another spin state could lower the energy.

E_defect − E_perfect = −1526.9023 − (−1525.6837) = −1.219 eV.

With the second sampling of k the same atoms gave this.

```
   1 F= -.15268973E+04 E0= -.15268944E+04  d E =-.591724E-02  mag=     1.0000
```

There the difference is −1526.8944 − (−1525.6805) = −1.214 eV. The error bar is √(0.005² + 0.001²), which is rounded to 0.01 eV.

Against the pure elements, with E_F = 0, E_f = −1.219 − (−3.397) = 2.18 ± 0.01 eV. It becomes 2.18 − (0.00) = 2.18 eV when I-rich and 2.18 − (0.00) = 2.18 eV when I-poor.

##### Charge −1, started in void 1, away from the host's anions

VASP printed this energy after each step of the relaxation, in eV, and then these last iterations.

```
   1 F= -.15222847E+04 E0= -.15222847E+04  d E =-.334352E-08
   1 F= -.15224860E+04 E0= -.15224860E+04  d E =-.152249E+04
   2 F= -.15227610E+04 E0= -.15227610E+04  d E =-.152276E+04
   3 F= -.15231566E+04 E0= -.15231566E+04  d E =-.152316E+04
   4 F= -.15234063E+04 E0= -.15234063E+04  d E =-.152341E+04
   5 F= -.15237403E+04 E0= -.15237403E+04  d E =-.152374E+04
   6 F= -.15240516E+04 E0= -.15240516E+04  d E =-.152405E+04
   7 F= -.15241906E+04 E0= -.15241906E+04  d E =-.152419E+04
   8 F= -.15241873E+04 E0= -.15241873E+04  d E =-.152419E+04
   9 F= -.15242116E+04 E0= -.15242116E+04  d E =-.152421E+04
  10 F= -.15242469E+04 E0= -.15242469E+04  d E =-.152425E+04
  11 F= -.15242739E+04 E0= -.15242739E+04  d E =-.152427E+04
  12 F= -.15242852E+04 E0= -.15242852E+04  d E =-.152429E+04
  13 F= -.15242961E+04 E0= -.15242961E+04  d E =-.152430E+04
  14 F= -.15242769E+04 E0= -.15242769E+04  d E =-.152428E+04
  15 F= -.15243019E+04 E0= -.15243019E+04  d E =-.152430E+04
  16 F= -.15239308E+04 E0= -.15239308E+04  d E =-.152393E+04
  17 F= -.15242974E+04 E0= -.15242974E+04  d E =-.152430E+04
  18 F= -.15243078E+04 E0= -.15243078E+04  d E =-.152431E+04
  19 F= -.15243000E+04 E0= -.15243000E+04  d E =-.152430E+04
  20 F= -.15243096E+04 E0= -.15243096E+04  d E =-.152431E+04
  21 F= -.15243058E+04 E0= -.15243058E+04  d E =-.152431E+04
  22 F= -.15243084E+04 E0= -.15243084E+04  d E =-.152431E+04
  23 F= -.15243091E+04 E0= -.15243091E+04  d E =-.152431E+04
  24 F= -.15243095E+04 E0= -.15243095E+04  d E =-.152431E+04
  25 F= -.15243083E+04 E0= -.15243083E+04  d E =-.152431E+04
   1 F= -.15243096E+04 E0= -.15243096E+04  d E =-.105924E-23

       N       E                     dE             d eps       ncg     rms          rms(c)
DAV:   1    -0.152430963496E+04   -0.15243E+04   -0.60089E-05   304   0.285E-02    0.823E-03
DAV:   2    -0.152430963741E+04   -0.24501E-05   -0.24687E-05   304   0.207E-02    0.467E-03
DAV:   3    -0.152430963887E+04   -0.14567E-05   -0.14702E-05   304   0.129E-02
   1 F= -.15243096E+04 E0= -.15243096E+04  d E =-.105924E-23

  free  energy   TOTEN  =     -1524.30963887 eV
  energy  without entropy=    -1524.30963887  energy(sigma->0) =    -1524.30963887
```

It has 2 electrons more than the nominal charges would give. It started from the perfect crystal's positions, slightly shaken. In 27 steps F fell by 2.02 eV, E0 ended at −1524.3096 eV, and the largest force ended at 0.052 eV/Å. Its electrons are even in number, and this run had no unpaired spins.

Its atoms are H 1, Sc 2 to 13, Sn 14 to 19 and I 20 to 67. These are the relaxed atoms nearest to the defect, and any others that moved far.

| Atom | From the defect (Å) | Offset x, y, z (Å) | Moved (Å) |
|---|---|---|---|
| H1 (the defect's) | 0.00 | 0.00 0.00 0.00 |  |
| Sn19 | 1.79 | 0.00 −1.70 −0.57 | 1.34 |
| I54 | 3.18 | 2.49 1.76 0.91 | 0.06 |
| I42 | 3.22 | −2.96 −1.07 −0.67 | 0.40 |
| I61 | 3.26 | 1.41 −0.48 −2.89 | 0.41 |
| I52 | 3.28 | 1.15 −1.95 2.37 | 0.42 |
| I40 | 3.37 | −1.51 1.24 2.75 | 0.05 |
| I51 | 3.39 | −1.19 2.62 −1.78 | 0.06 |
| Sn16 | 3.68 | −0.10 3.44 1.29 | 0.07 |
| I58 | 4.95 | 4.76 −1.16 −0.69 | 0.07 |
| Sn14 | 5.24 | 3.55 −3.65 1.26 | 0.09 |
| I31 | 5.29 | −1.39 −3.74 −3.47 | 0.21 |
| Sc13 | 5.30 | 3.61 −2.28 −3.13 | 0.07 |
| I35 | 5.32 | 2.45 −4.41 −1.69 | 0.22 |

VASP's levels round the last filled one were these, in eV.

```
 k-point     1 :       0.1880   -0.1880   -0.4170
  band No.  band energies     occupation
    272       2.0975      2.00000
    273       2.1779      2.00000
    274       2.2109      2.00000
    275       2.2883      2.00000
    276       2.4106      2.00000
    277       2.7762      2.00000
    278       4.3805      0.00000
    279       4.4186      0.00000
    280       4.4280      0.00000
    281       4.4356      0.00000
    282       4.4642      0.00000
    283       4.4700      0.00000
```

The mean potential at the atoms differs from the perfect cell's so that −0.023 eV is added to each, and the perfect cell's highest filled level, 2.462 eV, is taken away. The shares are from VASP's projections on the atoms.

| Band | Level (eV) | Filling | Atoms spanned | Largest shares |
|---|---|---|---|---|
| 277 | 0.29 | 1.00 | 6 | Sn19 37%, H1 9%, I61 7% |
| 278 | 1.89 | 0.00 | 7.4 | Sc4 23%, Sc6 22%, Sc2 11% |

VASP's potentials at the atoms were these, in eV.

```
       1 -33.4851       2 -53.4156       3 -53.2983       4 -53.4706       5 -53.3769
       6 -53.4728       7 -53.3614       8 -53.4409       9 -53.0892      10 -53.4393
      11 -53.3577      12 -53.4213      13 -53.2116      14-109.5421      15-109.5919
      16-109.6226      17-109.5118      18-109.5603      19-108.5138      20 -97.7758
      21 -97.6167      22 -97.5655      23 -97.5873      24 -97.5262      25 -97.5530
      26 -97.7622      27 -97.6274      28 -97.6065      29 -97.5688      30 -97.6145
      31 -96.7552      32 -97.6289      33 -97.5864      34 -97.6074      35 -97.3111
      36 -97.7149      37 -97.6168      38 -97.8102      39 -97.6341      40 -97.5769
      41 -97.5322      42 -97.6821      43 -97.6279      44 -97.6109      45 -97.3862
      46 -97.6356      47 -97.5021      48 -97.5566      49 -97.5434      50 -97.6113
      51 -97.8064      52 -97.7628      53 -97.6159      54 -97.7708      55 -97.6023
      56 -97.5282      57 -97.4409      58 -97.7775      59 -97.5964      60 -97.6342
      61 -97.2946      62 -97.6053      63 -97.5293      64 -97.5534      65 -97.4995
      66 -97.6158      67 -97.7058
```

The point-charge model gives +0.159 eV for the images. Beyond 6.58 Å the 36 far atoms' potentials differ from the model's by −0.020 V, with a scatter of 0.040 V. So E_corr = 0.159 − (−1)(−0.020) = +0.139 eV.

E_defect − E_perfect = −1524.3096 − (−1525.6837) = 1.374 eV.

With the second sampling of k the same atoms gave this.

```
   1 F= -.15243038E+04 E0= -.15243038E+04  d E =-.109999E-27
```

There the difference is −1524.3038 − (−1525.6805) = 1.377 eV. The error bar is √(0.003² + 0.040² + 0.006²), which is rounded to 0.04 eV.

Against the pure elements, with E_F = 0, E_f = 1.374 + (0.139) − (−3.397) + (−1)(2.243) = 2.67 ± 0.04 eV. It becomes 2.67 − (0.00) = 2.67 eV when I-rich and 2.67 − (0.00) = 2.67 eV when I-poor.

##### Charge −1, another start

VASP printed this energy after each step of the relaxation, in eV, and then these last iterations.

```
   1 F= -.15220130E+04 E0= -.15220084E+04  d E =-.918053E-02  mag=     0.4931
   1 F= -.15222831E+04 E0= -.15222796E+04  d E =-.152228E+04  mag=    -0.3049
   2 F= -.15223407E+04 E0= -.15223396E+04  d E =-.152234E+04  mag=     0.0771
   3 F= -.15224607E+04 E0= -.15224606E+04  d E =-.152246E+04  mag=     0.0145
   4 F= -.15224945E+04 E0= -.15224945E+04  d E =-.152249E+04  mag=     0.0096
   5 F= -.15225080E+04 E0= -.15225080E+04  d E =-.152251E+04  mag=     0.0078
   6 F= -.15225129E+04 E0= -.15225129E+04  d E =-.152251E+04  mag=     0.0021
   7 F= -.15225149E+04 E0= -.15225149E+04  d E =-.152251E+04  mag=     0.0004
   8 F= -.15225161E+04 E0= -.15225161E+04  d E =-.152252E+04  mag=     0.0006
   9 F= -.15225166E+04 E0= -.15225166E+04  d E =-.152252E+04  mag=    -0.0033
   1 F= -.15225176E+04 E0= -.15225176E+04  d E =-.268853E-07  mag=     0.0000

       N       E                     dE             d eps       ncg     rms          rms(c)
...
DAV:   4    -0.152252169921E+04    0.12947E-01   -0.93990E-02  1696   0.697E-01    0.574E-01
DAV:   5    -0.152251820569E+04    0.34935E-02   -0.21646E-02  1672   0.398E-01    0.227E-01
DAV:   6    -0.152251812165E+04    0.84042E-04   -0.95850E-03  1608   0.196E-01    0.238E-01
DAV:   7    -0.152251791348E+04    0.20817E-03   -0.97716E-04  1000   0.783E-02    0.166E-01
DAV:   8    -0.152251773850E+04    0.17498E-03   -0.53398E-04   848   0.738E-02    0.802E-02
DAV:   9    -0.152251761617E+04    0.12233E-03   -0.10539E-03  1112   0.763E-02
   1 F= -.15225176E+04 E0= -.15225176E+04  d E =-.268853E-07  mag=     0.0000

  free  energy   TOTEN  =     -1522.51761617 eV
  energy  without entropy=    -1522.51761614  energy(sigma->0) =    -1522.51761616
```

It has 2 electrons more than the nominal charges would give. It started from PET-MAD's structure, with the bonds round one or two ions bent to hold the extra charge, slightly shaken. In 11 steps F fell by 0.50 eV, E0 ended at −1522.5176 eV, and the largest force ended at 0.018 eV/Å. The cell's moment is 0.00 μB.

Its atoms are H 1, Sc 2 to 13, Sn 14 to 19 and I 20 to 67. These are the relaxed atoms nearest to the defect, and any others that moved far or hold much spin, with the moments that VASP found in their spheres.

| Atom | From the defect (Å) | Offset x, y, z (Å) | Moved (Å) | Moment (μB) |
|---|---|---|---|---|
| H1 (the defect's) | 0.00 | 0.00 0.00 0.00 |  | 0.03 |
| I63 | 1.73 | 0.42 1.59 −0.52 | 0.11 | 0.01 |
| I61 | 2.36 | −0.58 −2.21 0.59 | 0.11 | 0.00 |
| I51 | 3.52 | −3.07 0.94 1.46 | 0.03 | 0.00 |
| I65 | 3.63 | 2.88 −1.66 −1.46 | 0.03 | 0.00 |
| I60 | 3.73 | −0.65 −1.06 −3.51 | 0.04 | 0.00 |
| Sc5 | 3.84 | −2.01 3.27 0.06 | 0.06 | 0.37 |
| Sn17 | 3.94 | 1.79 2.60 2.37 | 0.28 | −0.01 |
| I54 | 4.15 | 0.55 0.11 4.11 | 0.02 | 0.00 |
| Sc13 | 4.27 | 1.79 −3.88 0.02 | 0.04 | 0.04 |
| I32 | 4.58 | −3.14 2.29 −2.41 | 0.06 | −0.01 |
| I67 | 4.68 | 4.34 0.95 1.46 | 0.03 | 0.00 |
| I58 | 4.75 | 2.90 −2.81 2.50 | 0.03 | 0.00 |
| Sc12 | 5.05 | 1.70 −2.63 −3.96 | 0.08 | −0.01 |
| Sc4 | 6.28 | −2.01 4.51 −3.89 | 0.03 | 0.15 |
| Sc10 | 6.65 | −1.97 −1.97 −6.04 | 0.21 | −0.33 |
| Sc11 | 7.03 | 1.66 1.11 6.75 | 0.22 | −0.38 |

VASP's levels round the last filled one were these, in eV.

```
 spin component 1
 k-point     1 :       0.1880   -0.1880   -0.4170
  band No.  band energies     occupation
    272       2.1063      1.00000
    273       2.1231      1.00000
    274       2.2053      1.00000
    275       2.2656      1.00000
    276       2.4540      1.00000
    277       4.3733      1.00000
    278       4.5172      0.00000
    279       4.5445      0.00000
    280       4.5605      0.00000
    281       4.5853      0.00000
    282       4.6093      0.00000
    283       4.6350      0.00000
 spin component 2
 k-point     1 :       0.1880   -0.1880   -0.4170
  band No.  band energies     occupation
    272       2.1091      1.00000
    273       2.1257      1.00000
    274       2.2081      1.00000
    275       2.2679      1.00000
    276       2.4572      1.00000
    277       4.2762      1.00000
    278       4.5521      0.00000
    279       4.5675      0.00000
    280       4.5766      0.00000
    281       4.5959      0.00000
    282       4.6411      0.00000
    283       4.6565      0.00000
```

The mean potential at the atoms differs from the perfect cell's so that −0.069 eV is added to each, and the perfect cell's highest filled level, 2.462 eV, is taken away. The shares are from VASP's projections on the atoms.

| Spin | Band | Level (eV) | Filling | Atoms spanned | Largest shares |
|---|---|---|---|---|---|
| up | 277 | 1.84 | 1.00 | 4.1 | Sc5 45%, Sc4 18%, Sc2 5% |
| up | 278 | 1.99 | 0.00 | 5.6 | Sc3 32%, Sc2 22%, Sc13 12% |
| down | 277 | 1.75 | 1.00 | 2.8 | Sc11 45%, Sc10 39% |
| down | 278 | 2.02 | 0.00 | 7.8 | Sc3 19%, Sc13 17%, Sc2 17% |

VASP's potentials at the atoms were these, in eV.

```
       1 -37.3533       2 -53.2326       3 -53.3140       4 -52.9680       5 -52.4622
       6 -53.2630       7 -53.3176       8 -53.2541       9 -53.3170      10 -52.4141
      11 -52.3253      12 -53.2657      13 -53.3301      14-109.5955      15-109.5588
      16-109.5071      17-109.6825      18-109.5884      19-109.6768      20 -97.7428
      21 -97.4482      22 -97.9004      23 -97.5384      24 -97.5737      25 -97.4074
      26 -97.7246      27 -97.4373      28 -97.4522      29 -97.4980      30 -97.4564
      31 -97.5788      32 -97.4122      33 -97.4675      34 -97.5096      35 -97.7838
      36 -97.8981      37 -97.3691      38 -97.7852      39 -97.5140      40 -97.5299
      41 -97.5591      42 -97.7934      43 -97.4624      44 -97.4537      45 -97.5559
      46 -97.4544      47 -97.5418      48 -97.5245      49 -97.5098      50 -97.5298
      51 -97.6739      52 -97.7918      53 -97.4597      54 -97.6697      55 -97.3164
      56 -97.4688      57 -97.5450      58 -97.7888      59 -97.3836      60 -97.2855
      61 -97.7294      62 -97.2621      63 -98.7098      64 -97.5279      65 -97.5494
      66 -97.3352      67 -97.7667
```

The point-charge model gives +0.159 eV for the images. Beyond 6.58 Å the 35 far atoms' potentials differ from the model's by −0.168 V, with a scatter of 0.240 V. So E_corr = 0.159 − (−1)(−0.168) = −0.009 eV.

E_defect − E_perfect = −1522.5176 − (−1525.6837) = 3.166 eV.

With the second sampling of k the same atoms gave this.

```
   1 F= -.15225050E+04 E0= -.15225050E+04  d E =-.211434E-07  mag=    -0.0000
```

There the difference is −1522.5050 − (−1525.6805) = 3.175 eV. The error bar is √(0.009² + 0.240² + 0.001²), which is rounded to 0.24 eV.

Against the pure elements, with E_F = 0, E_f = 3.166 + (−0.009) − (−3.397) + (−1)(2.243) = 4.31 ± 0.24 eV. It becomes 4.31 − (0.00) = 4.31 eV when I-rich and 4.31 − (0.00) = 4.31 eV when I-poor. The first start shown for this charge has a formation energy lower by 1.644 eV, and that one counts.

##### Its transition levels

Its lowest states cross where E_F = (2.67 − (0.12))/2 = 1.27 eV, from +1 to −1.

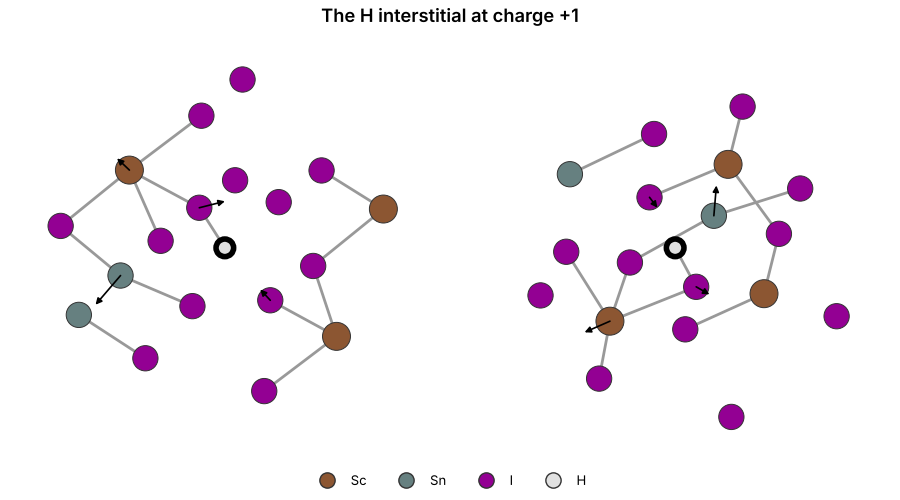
The relaxed atoms within 5.4 Å of the H interstitial at charge +1, in two views. The defect's own atom has a thick black ring. An arrow starts at an atom's new place and shows the move that brought it there, 5 times enlarged, where that is over 0.1 Å.

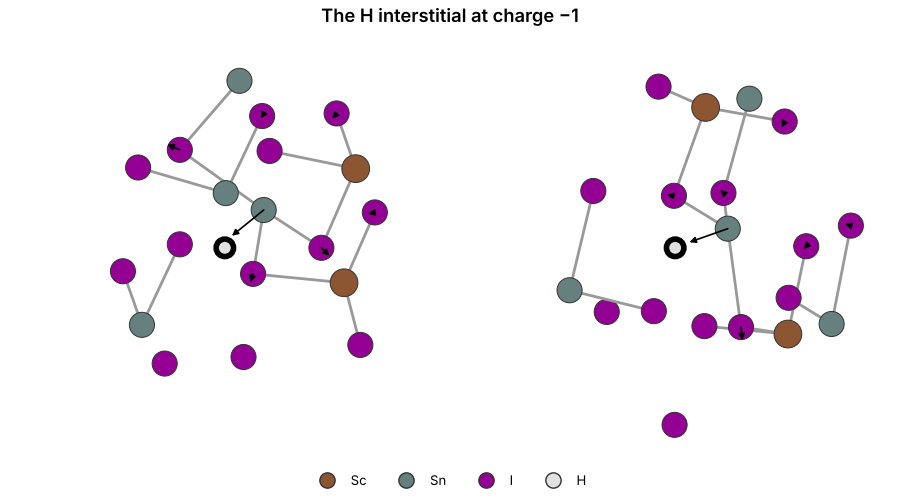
The relaxed atoms within 5.5 Å of the H interstitial at charge −1, in two views. The defect's own atom has a thick black ring. An arrow starts at an atom's new place and shows the move that brought it there, at true scale, where that is over 0.1 Å.

### All the dopants' energies

| Dopant | Charge | I-rich (eV) | I-poor (eV) | Error bar (eV) |
|---|---|---|---|---|
| Zn-on-Sc substitute | −1 | 1.30 | 1.86 | 0.05 |
| Te-on-I substitute | +1 | 0.72 | 0.73 | 0.04 |
| Te-on-I substitute | 0 | 1.04 | 1.05 | 0.01 |
| Te-on-I substitute | −1 | 1.73 | 1.74 | 0.04 |
| Zr-on-Sc substitute | +1 | −0.46 | −1.02 | 0.04 |
| Zr-on-Sc substitute | 0 | 1.00 | 0.43 | 0.01 |
| Zr-on-Sc substitute | −1 | 3.23 | 2.67 | 0.05 |
| Ag-on-Sn substitute | −1 | 0.95 | 1.80 | 0.04 |
| La-on-Sn substitute | +1 | 0.15 | −0.41 | 0.03 |
| La-on-Sn substitute | 0 | 2.10 | 1.54 | 0.01 |
| La-on-Sn substitute | −1 | 4.23 | 3.67 | 0.23 |
| H interstitial | +1 | 0.12 | 0.12 | 0.07 |
| H interstitial | 0 | 2.18 | 2.18 | 0.01 |
| H interstitial | −1 | 2.67 | 2.67 | 0.04 |

These are for a Fermi level at the valence band's top. A value that stays negative at the crystal's own Fermi level means that the dopant would alloy with it, or form a compound that wasn't counted.

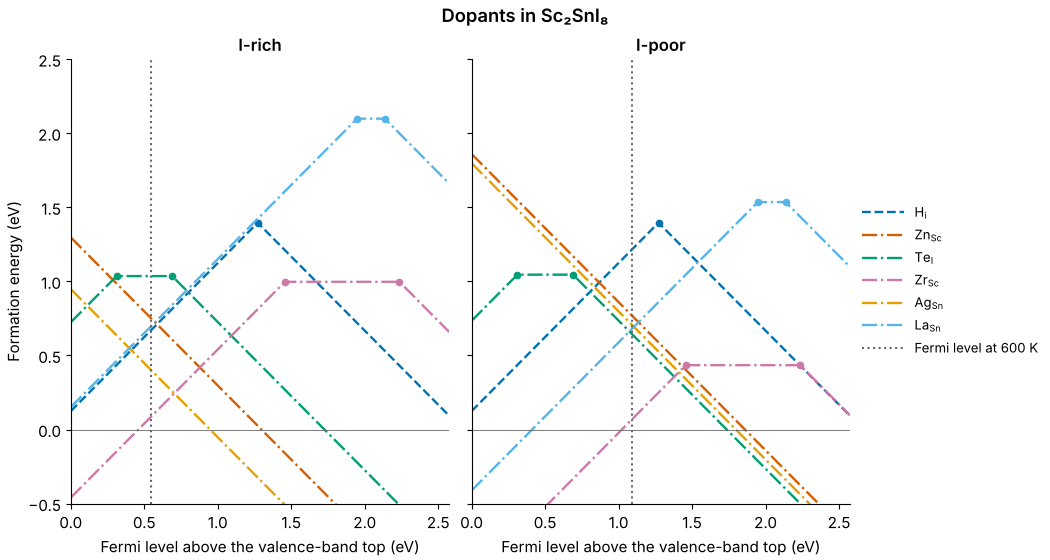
Each dopant's formation energy against the Fermi level, in the lowest of the charge states that gave an energy, under I-rich and I-poor conditions. A line's slope is the charge, and a dot is a transition level. Each dopant is as rich as its element and the binaries that were calculated allow, and its subscript is the site that it takes, or i between the sites. The dotted line is the Fermi level at which the undoped crystal is neutral at 600 K. Lines above 2.5 eV or below −0.5 eV are cut off.

| Dopant | Transition levels (eV above the valence band's top) |
|---|---|
| Zn-on-Sc substitute | −1 throughout, of the charges tried |
| Te-on-I substitute | (+1/0) at 0.31 ± 0.03; (0/−1) at 0.69 ± 0.04 |
| Zr-on-Sc substitute | (+1/0) at 1.46 ± 0.03; (0/−1) at 2.24 ± 0.04 |
| Ag-on-Sn substitute | −1 throughout, of the charges tried |
| La-on-Sn substitute | (+1/0) at 1.95 ± 0.03; (0/−1) at 2.14 ± 0.23; at 0 the electron is mainly on a host Sc |
| H interstitial | (+1/−1) at 1.27 ± 0.04 |

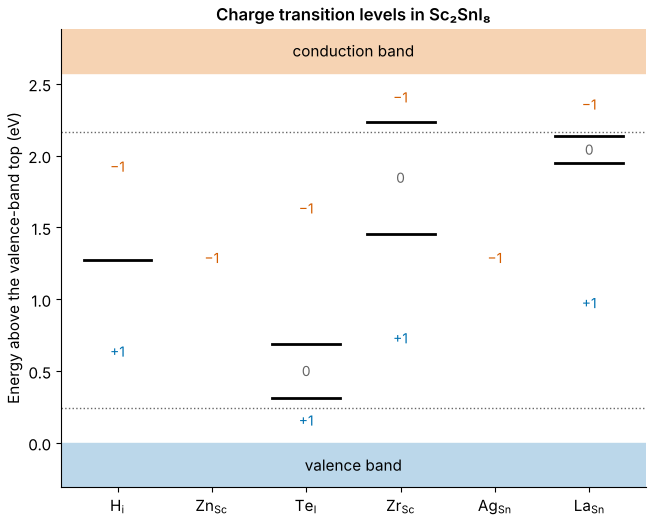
Each dopant's transition levels in the gap, as black bars, with the charge that it takes for a Fermi level between them. Only some charges were tried, so a level can be missing, most of all for a dear defect. One without a bar keeps one of those charges across the gap, and a range too narrow for a label has none. The band edges are HSE06's, and the dotted lines are those of r²SCAN+rVV10.

### What doping would give

For each dopant the neutrality of the crystal was solved again, with 1.0×10¹⁸ of its atoms per cm³ put in whether or not they would dissolve. The native defects reach equilibrium with them at 600 K, and all are then frozen and cooled to 300 K. Where native defects are cheap they take up a dopant's charge, and the carriers stay near the undoped crystal's, which has 1.6×10¹⁰ holes and under 1 electrons per cm³ when I-rich and 2.1×10⁵ holes and under 1 electrons per cm³ when I-poor.

| Dopant | Condition | Fermi level at 600 K (eV) | Commonest native defect (cm⁻³) | Fermi level at 300 K (eV) | Free holes (cm⁻³) | Free electrons (cm⁻³) | Self-trapped carriers (cm⁻³) | The sought free carrier, middle 68% of 150 draws from the error bars |
|---|---|---|---|---|---|---|---|---|
| Zn-on-Sc substitute | I-rich | 0.52 | Sn-on-Sc antisite, 1.5×10¹⁹ | 0.51 | 3.5×10¹¹ | under 1 | under 1 | holes, 2.9×10¹⁰ to 1.5×10¹² |
| Zn-on-Sc substitute | I-poor | 1.06 | Sc-on-Sn antisite, 1.5×10¹⁸ | 0.87 | 3.8×10⁵ | under 1 | under 1 | holes, 1.3×10⁵ to 9.7×10⁵ |
| Te-on-I substitute | I-rich | 0.55 | Sn-on-Sc antisite, 1.5×10¹⁹ | 0.59 | 1.7×10¹⁰ | under 1 | under 1 | holes, 6.4×10⁹ to 8.3×10¹⁰ |
| Te-on-I substitute | I-poor | 1.06 | Sc-on-Sn antisite, 1.5×10¹⁸ | 0.88 | 2.9×10⁵ | under 1 | under 1 | holes, 1.0×10⁵ to 6.2×10⁵ |
| Zr-on-Sc substitute | I-rich | 0.57 | Sn-on-Sc antisite, 1.5×10¹⁹ | 0.61 | 7.1×10⁹ | under 1 | under 1 | electrons, under 1 |
| Zr-on-Sc substitute | I-poor | 1.12 | Sn-on-Sc antisite, 1.5×10¹⁸ | 1.29 | under 1 | under 1 | under 1 | electrons, under 1 |
| Ag-on-Sn substitute | I-rich | 0.52 | Sn-on-Sc antisite, 1.5×10¹⁹ | 0.51 | 3.5×10¹¹ | under 1 | under 1 | holes, 2.9×10¹⁰ to 1.5×10¹² |
| Ag-on-Sn substitute | I-poor | 1.06 | Sc-on-Sn antisite, 1.5×10¹⁸ | 0.87 | 3.8×10⁵ | under 1 | under 1 | holes, 1.3×10⁵ to 9.7×10⁵ |
| La-on-Sn substitute | I-rich | 0.57 | Sn-on-Sc antisite, 1.5×10¹⁹ | 0.61 | 7.1×10⁹ | under 1 | under 1 | electrons, under 1 |
| La-on-Sn substitute | I-poor | 1.12 | Sn-on-Sc antisite, 1.5×10¹⁸ | 0.90 | 1.2×10⁵ | under 1 | under 1 | electrons, under 1 |
| H interstitial | I-rich | 0.57 | Sn-on-Sc antisite, 1.5×10¹⁹ | 0.61 | 7.1×10⁹ | under 1 | under 1 | electrons, under 1 |
| H interstitial | I-poor | 1.12 | Sn-on-Sc antisite, 1.5×10¹⁸ | 1.20 | 1.2×10⁰ | under 1 | under 1 | electrons, under 1 |

### Limits

Each dopant was tried on one site, from one start for each charge, or from two spin states for a second carrier on an anion or in a d shell, and all of hydrogen's charges started from its neutral structure, and −1 was also started in the void furthest from the anions, where it may have bonded to a cation. One that would rather sit elsewhere, or pair with a native defect, could compensate itself, and that wasn't tested. The error bars leave out the cell's size and the functional.

